# Simulated properties of BeXe5Cl12, polymorph S42 (part 1 of 2)

The nominal charges in BeXe5Cl12 are Be +2, Xe +2 and Cl -1. A structure search gave the polymorphs and their orderings their names. “The learned potential” is the interatomic potential of that search. PET-MAD and PET-OMat are open learned potentials, and are named wherever they're used. Our DFT code, like VASP, is a plane-wave DFT code. These logs supplement a report on the compound, whose other calculations supply the inputs that aren't derived here.

S42, an ordered state, as relaxed in r²SCAN+rVV10 with no U, in fractional coordinates:
P1; a 5.210, b 14.843, c 17.394, α 73.1, β 85.1, γ 89.3
Be 0.065 0.539 0.484
Be 0.564 0.538 0.485
Xe 0.923 0.402 0.893
Xe 0.877 0.981 0.132
Xe 0.339 0.107 0.258
Xe 0.774 0.224 0.597
Xe 0.408 0.179 0.992
Xe 0.333 0.781 0.270
Xe 0.431 0.589 0.739
Xe 0.879 0.685 0.121
Xe 0.439 0.892 0.977
Xe 0.630 0.946 0.721
Cl 0.321 0.440 0.470
Cl 0.791 0.492 0.577
Cl 0.837 0.586 0.392
Cl 0.308 0.637 0.501
Cl 0.506 0.025 0.488
Cl 0.221 0.089 0.536
Cl 0.564 0.490 0.053
Cl 0.381 0.589 0.975
Cl 0.887 0.129 0.852
Cl 0.123 0.358 0.114
Cl 0.850 0.702 0.878
Cl 0.923 0.938 0.388
Cl 0.717 0.820 0.437
Cl 0.160 0.783 0.826
Cl 0.808 0.274 0.147
Cl 0.181 0.086 0.790
Cl 0.602 0.440 0.269
Cl 0.288 0.519 0.241
Cl 0.886 0.741 0.643
Cl 0.172 0.832 0.588
Cl 0.795 0.200 0.384
Cl 0.020 0.315 0.334
Cl 0.498 0.324 0.766
Cl 0.210 0.352 0.695
Be has 4 Cl at 2.03–2.04 Å; Cl–Cl contacts of 1.99–2.01 Å.
By those neighbours, the Be polyhedra share edges with one another and form chains; no two Xe share an anion. All the bonds between cations and anions together form isolated groups and chains.

A calculation below may use another cell or other axes, or relax the structure again.

## Charges and bonding of BeXe5Cl12 in polymorph S42

It is one ordered structure, in space group P1.

Bader's analysis divides space at the surfaces across which the electron density has no gradient, so that each nucleus has a basin. The basins were found in the density of all electrons, rebuilt from the projector-augmented waves, with the weights of Yu and Trinkle in critic2. The smooth valence density was then added up in them, since a grid can't resolve the cusps at the nuclei.

The cell has 36 atoms, and these vectors in Å, which fix the axes x, y and z and all fractional coordinates: a₁ = (5.2094, -0.0079, -0.0756); a₂ = (0.2044, 14.8405, 0.1959); a₃ = (1.7312, 4.8092, 16.6265). The density is that of r²SCAN+rVV10 in VASP at 600 eV, on a 3×2×1 mesh of k-points, and is tabulated on a grid of 80×216×250 points.

```
       N       E                     dE             d eps       ncg     rms          rms(c)
DAV:   1    -0.393534820616E+03   -0.39353E+03   -0.63151E+00  1344   0.811E+00    0.394E+00
DAV:   2    -0.393505185109E+03    0.29636E-01   -0.18886E-01  1528   0.110E+00    0.240E+00
DAV:   3    -0.393502187179E+03    0.29979E-02   -0.74789E-02  1496   0.639E-01    0.464E-01
DAV:   4    -0.393502342524E+03   -0.15534E-03   -0.72333E-03  1464   0.235E-01    0.172E-01
DAV:   5    -0.393502095049E+03    0.24748E-03   -0.14705E-03  1512   0.961E-02    0.102E-01
DAV:   6    -0.393502044995E+03    0.50053E-04   -0.30089E-04  1528   0.558E-02    0.298E-02
DAV:   7    -0.393502036387E+03    0.86083E-05   -0.15938E-04  1440   0.336E-02    0.185E-02
DAV:   8    -0.393502027936E+03    0.84506E-05   -0.43804E-05  1224   0.177E-02
   1 F= -.39350203E+03 E0= -.39350203E+03  d E =-.181521E-11
```

This is critic2's table, with the atoms in order of atomic number. Volumes are in bohr³, each of 0.14818 Å³. The last column has the valence electrons in each basin, and the columns cp, ncp and mult, which label the sites, aren't used. Nor are Pop and Lap, the sums of the whole density and its Laplacian, which the cusps spoil.

```
* Integrated atomic properties
# Integrable properties 1 to 4
# Id   cp   ncp   Name  Z   mult     Volume            Pop             Lap          electrons
  1    1    1      Be   4   --   1.27004103E+01  2.28959121E+00  2.50193089E-02  3.00185107E-01
  2    2    2      Be   4   --   1.26772428E+01  2.29140236E+00 -4.15671669E-04  3.00556363E-01
  3    3    3      Cl   17  --   2.34610024E+02  1.75038426E+01  2.10951659E-01  7.85233306E+00
  4    4    4      Cl   17  --   2.17116352E+02  1.73459674E+01  7.75411714E-01  7.84892151E+00
  5    5    5      Cl   17  --   2.25318626E+02  1.79389428E+01  2.85196057E-01  7.85262245E+00
  6    6    6      Cl   17  --   2.19210323E+02  1.74361206E+01  5.51197616E-01  7.84711342E+00
  7    7    7      Cl   17  --   1.91372195E+02  1.66032624E+01  7.00087875E-02  7.00764064E+00
  8    8    8      Cl   17  --   2.18098901E+02  1.71089704E+01 -6.98253010E-01  7.01510451E+00
  9    9    9      Cl   17  --   1.88402041E+02  1.69924109E+01 -9.54866844E-02  6.97271731E+00
  10   10   10     Cl   17  --   2.08251157E+02  1.66200407E+01 -2.84910630E+00  6.98350254E+00
  11   11   11     Cl   17  --   2.20128356E+02  2.04808834E+01 -9.11170267E-01  7.02743990E+00
  12   12   12     Cl   17  --   2.00083846E+02  1.67219758E+01 -4.60215511E-02  7.01503268E+00
  13   13   13     Cl   17  --   2.09871993E+02  1.67131327E+01  1.40487542E-01  7.02380522E+00
  14   14   14     Cl   17  --   2.10623517E+02  1.71625358E+01 -3.57814158E+00  7.01263839E+00
  15   15   15     Cl   17  --   2.10973920E+02  1.67562480E+01 -1.23845548E-01  7.00494058E+00
  16   16   16     Cl   17  --   2.06591280E+02  1.68499134E+01 -4.37814125E-01  7.03782355E+00
  17   17   17     Cl   17  --   2.08475432E+02  1.68243494E+01  6.07767928E+00  7.04779099E+00
  18   18   18     Cl   17  --   2.18692521E+02  1.64305246E+01  1.19213822E+00  7.02538046E+00
  19   19   19     Cl   17  --   1.96124351E+02  1.74349361E+01 -1.40260300E-02  7.00945374E+00
  20   20   20     Cl   17  --   1.99309623E+02  1.85081238E+01  9.55700922E-01  7.04734902E+00
  21   21   21     Cl   17  --   2.04718268E+02  1.88864061E+01 -4.98357563E-01  7.02934513E+00
  22   22   22     Cl   17  --   2.08949809E+02  1.70556021E+01  7.83111246E-01  7.02993917E+00
  23   23   23     Cl   17  --   2.04788225E+02  1.69904004E+01 -9.01604729E-01  7.00837159E+00
  24   24   24     Cl   17  --   2.03355399E+02  1.66008218E+01  1.76768625E-01  6.99973349E+00
  25   25   25     Cl   17  --   1.94815025E+02  1.68764969E+01  1.37098485E+00  7.01900940E+00
  26   26   26     Cl   17  --   2.02488404E+02  1.69988380E+01 -4.39231426E-01  7.02084455E+00
  27   27   27     Xe   54  --   3.62264915E+02  5.55545300E+01 -7.41019574E-01  7.97479990E+00
  28   28   28     Xe   54  --   3.77954976E+02  6.26471451E+01 -1.10307347E+00  7.99827194E+00
  29   29   29     Xe   54  --   3.48467023E+02  5.23188356E+01  2.41657456E-01  7.94626992E+00
  30   30   30     Xe   54  --   3.51315386E+02  5.20471312E+01  1.03359721E+00  7.94125610E+00
  31   31   31     Xe   54  --   3.61084512E+02  5.21956690E+01 -2.05903486E+00  7.97091657E+00
  32   32   32     Xe   54  --   3.72971258E+02  5.16552640E+01 -6.47872577E-01  7.98651682E+00
  33   33   33     Xe   54  --   3.44401344E+02  5.26004901E+01  5.57000484E-01  7.94308023E+00
  34   34   34     Xe   54  --   3.67991838E+02  5.23186104E+01 -1.08816644E+00  7.97102781E+00
  35   35   35     Xe   54  --   3.94811715E+02  5.31487473E+01  2.03531647E+00  7.99135981E+00
  36   36   36     Xe   54  --   3.44946059E+02  5.17931900E+01 -2.49586042E-01  7.93690679E+00
------------------------------------------------------------------------------------------------
  Sum                            8.65395627E+03  9.55701352E+02 -1.19246280E-12  2.52000001E+02
```

critic2 took 18.1 s, reading the grids included, with 16 threads (AMD EPYC).

The basins hold 252.000 of the cell's 252 valence electrons, and fill 1282.38 of its 1282.38 Å³. An atom's charge is the valence count that the calculation gives it, less the electrons N in its basin. Its radius is that of a sphere of the basin's volume.

| Site | Atoms | Fractional position | Valence | N | Charge (e) | Volume (Å³) | Radius (Å) |
| --- | --- | --- | --- | --- | --- | --- | --- |
| Be1 | 1 | 0.065 0.539 0.484 | 2 | 0.300 | +1.700 | 1.88 | 0.77 |
| Be2 | 1 | 0.564 0.538 0.485 | 2 | 0.301 | +1.699 | 1.88 | 0.77 |
| Xe1 | 1 | 0.923 0.402 0.893 | 8 | 7.975 | +0.025 | 53.68 | 2.34 |
| Xe2 | 1 | 0.877 0.981 0.132 | 8 | 7.998 | +0.002 | 56.01 | 2.37 |
| Xe3 | 1 | 0.339 0.107 0.258 | 8 | 7.946 | +0.054 | 51.64 | 2.31 |
| Xe4 | 1 | 0.774 0.224 0.597 | 8 | 7.941 | +0.059 | 52.06 | 2.32 |
| Xe5 | 1 | 0.408 0.179 0.992 | 8 | 7.971 | +0.029 | 53.51 | 2.34 |
| Xe6 | 1 | 0.333 0.781 0.270 | 8 | 7.987 | +0.013 | 55.27 | 2.36 |
| Xe7 | 1 | 0.431 0.589 0.739 | 8 | 7.943 | +0.057 | 51.03 | 2.30 |
| Xe8 | 1 | 0.879 0.685 0.121 | 8 | 7.971 | +0.029 | 54.53 | 2.35 |
| Xe9 | 1 | 0.439 0.892 0.977 | 8 | 7.991 | +0.009 | 58.51 | 2.41 |
| Xe10 | 1 | 0.630 0.946 0.721 | 8 | 7.937 | +0.063 | 51.12 | 2.30 |
| Cl1 | 1 | 0.321 0.440 0.470 | 7 | 7.852 | -0.852 | 34.77 | 2.02 |
| Cl2 | 1 | 0.791 0.492 0.577 | 7 | 7.849 | -0.849 | 32.17 | 1.97 |
| Cl3 | 1 | 0.837 0.586 0.392 | 7 | 7.853 | -0.853 | 33.39 | 2.00 |
| Cl4 | 1 | 0.308 0.637 0.501 | 7 | 7.847 | -0.847 | 32.48 | 1.98 |
| Cl5 | 1 | 0.506 0.025 0.488 | 7 | 7.008 | -0.008 | 28.36 | 1.89 |
| Cl6 | 1 | 0.221 0.089 0.536 | 7 | 7.015 | -0.015 | 32.32 | 1.98 |
| Cl7 | 1 | 0.564 0.490 0.053 | 7 | 6.973 | +0.027 | 27.92 | 1.88 |
| Cl8 | 1 | 0.381 0.589 0.975 | 7 | 6.984 | +0.016 | 30.86 | 1.95 |
| Cl9 | 1 | 0.887 0.129 0.852 | 7 | 7.027 | -0.027 | 32.62 | 1.98 |
| Cl10 | 1 | 0.123 0.358 0.114 | 7 | 7.015 | -0.015 | 29.65 | 1.92 |
| Cl11 | 1 | 0.850 0.702 0.878 | 7 | 7.024 | -0.024 | 31.10 | 1.95 |
| Cl12 | 1 | 0.923 0.938 0.388 | 7 | 7.013 | -0.013 | 31.21 | 1.95 |
| Cl13 | 1 | 0.717 0.820 0.437 | 7 | 7.005 | -0.005 | 31.26 | 1.95 |
| Cl14 | 1 | 0.160 0.783 0.826 | 7 | 7.038 | -0.038 | 30.61 | 1.94 |
| Cl15 | 1 | 0.808 0.274 0.147 | 7 | 7.048 | -0.048 | 30.89 | 1.95 |
| Cl16 | 1 | 0.181 0.086 0.790 | 7 | 7.025 | -0.025 | 32.41 | 1.98 |
| Cl17 | 1 | 0.602 0.440 0.269 | 7 | 7.010 | -0.010 | 29.06 | 1.91 |
| Cl18 | 1 | 0.288 0.519 0.241 | 7 | 7.047 | -0.047 | 29.53 | 1.92 |
| Cl19 | 1 | 0.886 0.741 0.643 | 7 | 7.029 | -0.029 | 30.34 | 1.93 |
| Cl20 | 1 | 0.172 0.832 0.588 | 7 | 7.030 | -0.030 | 30.96 | 1.95 |
| Cl21 | 1 | 0.795 0.200 0.384 | 7 | 7.008 | -0.008 | 30.35 | 1.93 |
| Cl22 | 1 | 0.020 0.315 0.334 | 7 | 7.000 | 0.000 | 30.13 | 1.93 |
| Cl23 | 1 | 0.498 0.324 0.766 | 7 | 7.019 | -0.019 | 28.87 | 1.90 |
| Cl24 | 1 | 0.210 0.352 0.695 | 7 | 7.021 | -0.021 | 30.01 | 1.93 |

For an error bar the charges were found again in r²SCAN with lighter settings: 500 eV, a 2×1×1 mesh, a grid of 64×180×216 points and no rVV10.

```
* Integrated atomic properties
# Integrable properties 1 to 4
# Id   cp   ncp   Name  Z   mult     Volume            Pop             Lap          electrons
  1    1    1      Be   4   --   1.27552260E+01  2.29412409E+00  8.54962565E-03  3.02952158E-01
  2    2    2      Be   4   --   1.27313667E+01  2.29750560E+00 -6.20414712E-03  3.03304282E-01
  3    3    3      Cl   17  --   2.34805671E+02  1.70931119E+01 -1.10552673E-01  7.85120379E+00
  4    4    4      Cl   17  --   2.17038239E+02  1.71205965E+01 -6.62261176E-01  7.84805015E+00
  5    5    5      Cl   17  --   2.25424130E+02  1.70460372E+01 -3.65397819E-01  7.85195655E+00
  6    6    6      Cl   17  --   2.19066921E+02  1.74858684E+01  4.26542781E-01  7.84568656E+00
  7    7    7      Cl   17  --   1.91443785E+02  1.61613974E+01  3.97155007E-01  7.00732709E+00
  8    8    8      Cl   17  --   2.17734979E+02  1.96994189E+01  1.36235134E+00  7.01438604E+00
  9    9    9      Cl   17  --   1.88488631E+02  1.68441249E+01 -3.28562512E-01  6.97186145E+00
  10   10   10     Cl   17  --   2.08384746E+02  1.63414013E+01 -5.46778852E-01  6.98305484E+00
  11   11   11     Cl   17  --   2.20139301E+02  1.72873823E+01  1.71404259E+00  7.02722373E+00
  12   12   12     Cl   17  --   1.99926242E+02  1.66119203E+01 -1.60261814E+00  7.01490287E+00
  13   13   13     Cl   17  --   2.09815853E+02  1.63101131E+01 -5.97462464E-01  7.02340240E+00
  14   14   14     Cl   17  --   2.10761522E+02  1.77122599E+01  4.33261421E-01  7.01255522E+00
  15   15   15     Cl   17  --   2.10912270E+02  1.65619114E+01  1.67904148E-01  7.00449801E+00
  16   16   16     Cl   17  --   2.06399559E+02  1.71573898E+01 -2.96241615E-02  7.03721295E+00
  17   17   17     Cl   17  --   2.08462408E+02  1.65171672E+01 -4.37273119E-01  7.04742674E+00
  18   18   18     Cl   17  --   2.18602088E+02  1.62267483E+01 -1.82690981E+00  7.02480357E+00
  19   19   19     Cl   17  --   1.95879877E+02  1.66906535E+01  4.28449494E-01  7.00971109E+00
  20   20   20     Cl   17  --   1.99213006E+02  1.64417402E+01  2.19661197E-02  7.04746182E+00
  21   21   21     Cl   17  --   2.04597346E+02  1.67686884E+01 -2.79223194E-01  7.02892007E+00
  22   22   22     Cl   17  --   2.08960985E+02  1.84944197E+01  4.33745765E-01  7.02992146E+00
  23   23   23     Cl   17  --   2.04955749E+02  2.08772379E+01 -8.98988785E-01  7.00790779E+00
  24   24   24     Cl   17  --   2.03380662E+02  1.65858473E+01  5.23982316E-01  6.99859201E+00
  25   25   25     Cl   17  --   1.94744789E+02  1.65165584E+01 -1.02891119E+00  7.01875496E+00
  26   26   26     Cl   17  --   2.02360680E+02  1.63553384E+01  3.51044357E-01  7.02026182E+00
  27   27   27     Xe   54  --   3.62232534E+02  5.40093434E+01 -1.21061639E+00  7.97506942E+00
  28   28   28     Xe   54  --   3.77755329E+02  5.13042295E+01 -5.12777781E-01  7.99781909E+00
  29   29   29     Xe   54  --   3.48477070E+02  5.16570295E+01 -2.06020779E-01  7.94694701E+00
  30   30   30     Xe   54  --   3.51448934E+02  5.09386159E+01  1.84096420E+00  7.94192842E+00
  31   31   31     Xe   54  --   3.61232473E+02  5.36126328E+01  2.65645150E-01  7.97163977E+00
  32   32   32     Xe   54  --   3.73064317E+02  5.08042821E+01  6.90223175E-02  7.98728530E+00
  33   33   33     Xe   54  --   3.44677708E+02  5.17441239E+01 -9.88319949E-01  7.94401893E+00
  34   34   34     Xe   54  --   3.68036479E+02  5.23353791E+01  2.03635366E+00  7.97186605E+00
  35   35   35     Xe   54  --   3.95037563E+02  5.33438129E+01  8.49730118E-01  7.99214641E+00
  36   36   36     Xe   54  --   3.45007826E+02  5.15195550E+01  3.07792529E-01  7.93793927E+00
------------------------------------------------------------------------------------------------
  Sum                            8.65395627E+03  9.36767967E+02 -6.62142563E-12  2.51999999E+02
```

critic2 took 9.0 s, reading the grids included, with 16 threads (AMD EPYC).

Then they were found with those settings in the hybrid HSE06.

```
       N       E                     dE             d eps       ncg     rms          rms(c)
DAV:   1    -0.797035764403E+02   -0.79704E+02   -0.59657E+00   608   0.875E+00    0.666E+00
DAV:   2    -0.797445277691E+02   -0.40951E-01   -0.22436E-01   640   0.132E+00    0.547E+00
DAV:   3    -0.797383109825E+02    0.62168E-02   -0.84598E-03   680   0.272E-01    0.420E+00
DAV:   4    -0.797344922137E+02    0.38188E-02   -0.30693E-03   576   0.128E-01    0.315E+00
DAV:   5    -0.797327722445E+02    0.17200E-02   -0.13740E-03   392   0.881E-02    0.236E+00
DAV:   6    -0.797319899356E+02    0.78231E-03   -0.77190E-04   336   0.665E-02    0.175E+00
DAV:   7    -0.797316475855E+02    0.34235E-03   -0.33572E-04   336   0.458E-02    0.130E+00
DAV:   8    -0.797314981773E+02    0.14941E-03   -0.17191E-04   336   0.351E-02    0.972E-01
DAV:   9    -0.797314368364E+02    0.61341E-04   -0.90416E-05   336   0.273E-02    0.723E-01
DAV:  10    -0.797314136910E+02    0.23145E-04   -0.54113E-05   336   0.221E-02    0.537E-01
DAV:  11    -0.797314089788E+02    0.47121E-05   -0.30198E-05   336   0.173E-02    0.398E-01
DAV:  12    -0.797314112622E+02   -0.22833E-05   -0.18420E-05   336   0.141E-02    0.295E-01
DAV:  13    -0.797314155089E+02   -0.42467E-05   -0.11055E-05   336   0.113E-02    0.218E-01
DAV:  14    -0.797314195253E+02   -0.40164E-05   -0.71084E-06   336   0.932E-03
   1 F= -.79731420E+02 E0= -.79731420E+02  d E =-.169865E-14
```

```
* Integrated atomic properties
# Integrable properties 1 to 4
# Id   cp   ncp   Name  Z   mult     Volume            Pop             Lap          electrons
  1    1    1      Be   4   --   1.32193709E+01  2.31087530E+00  9.09604244E-03  3.19210598E-01
  2    2    2      Be   4   --   1.31950264E+01  2.31424071E+00 -6.39160837E-03  3.19545281E-01
  3    3    3      Cl   17  --   2.34702547E+02  1.70851212E+01 -1.03854335E-01  7.84160178E+00
  4    4    4      Cl   17  --   2.16797563E+02  1.71132676E+01 -6.36845603E-01  7.83913843E+00
  5    5    5      Cl   17  --   2.25186500E+02  1.70380196E+01 -3.44643339E-01  7.84216402E+00
  6    6    6      Cl   17  --   2.18841088E+02  1.74793105E+01  4.21697525E-01  7.83739791E+00
  7    7    7      Cl   17  --   1.91544275E+02  1.61639658E+01  4.04844178E-01  7.01045388E+00
  8    8    8      Cl   17  --   2.17691663E+02  1.96951242E+01  1.34660996E+00  7.01106827E+00
  9    9    9      Cl   17  --   1.88743282E+02  1.68503703E+01 -3.18783214E-01  6.97837586E+00
  10   10   10     Cl   17  --   2.08728476E+02  1.63458501E+01 -5.52072776E-01  6.98786095E+00
  11   11   11     Cl   17  --   2.20169764E+02  1.72845990E+01  1.73415065E+00  7.02446718E+00
  12   12   12     Cl   17  --   1.99717737E+02  1.66061227E+01 -1.60822971E+00  7.00990322E+00
  13   13   13     Cl   17  --   2.09652999E+02  1.63045914E+01 -5.92350634E-01  7.01849608E+00
  14   14   14     Cl   17  --   2.10926451E+02  1.77128622E+01  4.24650623E-01  7.01356899E+00
  15   15   15     Cl   17  --   2.10956348E+02  1.65603752E+01  1.82758286E-01  7.00317720E+00
  16   16   16     Cl   17  --   2.06310008E+02  1.71531644E+01 -1.62244488E-02  7.03335709E+00
  17   17   17     Cl   17  --   2.08408518E+02  1.65126522E+01 -4.34872216E-01  7.04361282E+00
  18   18   18     Cl   17  --   2.18581277E+02  1.62229905E+01 -1.87772479E+00  7.02126379E+00
  19   19   19     Cl   17  --   1.95561174E+02  1.66844317E+01  4.08930826E-01  7.00376935E+00
  20   20   20     Cl   17  --   1.99085165E+02  1.64375078E+01  1.42296378E-02  7.04337074E+00
  21   21   21     Cl   17  --   2.04470179E+02  1.67645747E+01 -3.09761215E-01  7.02503890E+00
  22   22   22     Cl   17  --   2.08768586E+02  1.84893816E+01  3.94593908E-01  7.02527126E+00
  23   23   23     Cl   17  --   2.04820620E+02  2.08729025E+01 -8.39016479E-01  7.00412868E+00
  24   24   24     Cl   17  --   2.03660603E+02  1.65898642E+01  5.45552241E-01  7.00290355E+00
  25   25   25     Cl   17  --   1.94625242E+02  1.65136491E+01 -9.92742379E-01  7.01584493E+00
  26   26   26     Cl   17  --   2.02303528E+02  1.63526377E+01  3.42863492E-01  7.01764539E+00
  27   27   27     Xe   54  --   3.62235409E+02  5.40117895E+01 -1.22906084E+00  7.97797179E+00
  28   28   28     Xe   54  --   3.77672469E+02  5.13041916E+01 -5.23618844E-01  7.99797537E+00
  29   29   29     Xe   54  --   3.48627509E+02  5.16639610E+01 -1.69666191E-01  7.95458863E+00
  30   30   30     Xe   54  --   3.51521864E+02  5.09463648E+01  1.74694903E+00  7.94964873E+00
  31   31   31     Xe   54  --   3.61297111E+02  5.36165636E+01  3.16996530E-01  7.97546382E+00
  32   32   32     Xe   54  --   3.72944310E+02  5.08049022E+01  4.40478836E-02  7.98758254E+00
  33   33   33     Xe   54  --   3.44784179E+02  5.17510199E+01 -1.07541269E+00  7.95058237E+00
  34   34   34     Xe   54  --   3.68028666E+02  5.23386243E+01  2.04227375E+00  7.97510075E+00
  35   35   35     Xe   54  --   3.95062305E+02  5.33443038E+01  9.42535624E-01  7.99232794E+00
  36   36   36     Xe   54  --   3.45114456E+02  5.15277669E+01  3.08491123E-01  7.94612106E+00
------------------------------------------------------------------------------------------------
  Sum                            8.65395627E+03  9.36767940E+02  3.70525832E-12  2.51999999E+02
```

The error bar is the root of the sum of the squares of the two changes in each element's mean. It covers the settings and the choice between these two functionals, and not the choice of how to divide space.

| Element | First run (e) | Lighter settings (e) | HSE06 (e) | ± |
| --- | --- | --- | --- | --- |
| Be | +1.700 | +1.697 | +1.681 | 0.016 |
| Xe | +0.034 | +0.033 | +0.029 | 0.004 |
| Cl | -0.156 | -0.155 | -0.152 | 0.003 |

Hirshfeld's rule divides space otherwise. It shares the density at each point among the atoms in proportion to their free, neutral densities, and usually gives smaller charges. Here it was applied to the smooth valence density of the first run.

```
* Integrated atomic properties
# Integrable properties 1 to 4
# Id   cp   ncp   Name  Z   mult     Volume            Pop             Lap          electrons
  1    1    1      Be   4   --   1.07110234E+02  3.86391960E+00  2.49038787E+00  1.87960117E+00
  2    2    2      Be   4   --   1.06169644E+02  3.86665487E+00  2.48930170E+00  1.88090696E+00
  3    3    3      Cl   17  --   1.92095391E+02  1.67249065E+01 -1.20860627E+00  7.07071181E+00
  4    4    4      Cl   17  --   1.75436694E+02  1.65730202E+01 -1.22018785E+00  7.07334681E+00
  5    5    5      Cl   17  --   1.82741650E+02  1.71615587E+01 -1.22340663E+00  7.07249311E+00
  6    6    6      Cl   17  --   1.76554378E+02  1.66597975E+01 -1.22043392E+00  7.06818693E+00
  7    7    7      Cl   17  --   1.91270042E+02  1.65871909E+01 -4.09537544E-02  6.99151429E+00
  8    8    8      Cl   17  --   2.14382220E+02  1.71126816E+01 -3.55739123E-02  7.01852016E+00
  9    9    9      Cl   17  --   1.91447505E+02  1.69859829E+01 -3.66280243E-02  6.96618863E+00
  10   10   10     Cl   17  --   2.07723193E+02  1.66122375E+01 -3.06559597E-02  6.97563890E+00
  11   11   11     Cl   17  --   2.17261867E+02  2.04762716E+01 -7.05015155E-02  7.02262534E+00
  12   12   12     Cl   17  --   1.98040361E+02  1.67343940E+01  7.17044527E-03  7.02738223E+00
  13   13   13     Cl   17  --   2.07445307E+02  1.67169677E+01 -1.20882182E-02  7.02756598E+00
  14   14   14     Cl   17  --   2.09868314E+02  1.71522699E+01 -5.49048936E-02  7.00216688E+00
  15   15   15     Cl   17  --   2.07515089E+02  1.67485377E+01 -3.57570989E-02  6.99719090E+00
  16   16   16     Cl   17  --   2.03963203E+02  1.68363153E+01 -6.94581942E-02  7.02391996E+00
  17   17   17     Cl   17  --   2.05147429E+02  1.68071361E+01 -6.36609800E-02  7.03036851E+00
  18   18   18     Cl   17  --   2.17120084E+02  1.64279293E+01 -9.70748694E-03  7.02253942E+00
  19   19   19     Cl   17  --   1.93490302E+02  1.74471406E+01  1.43002803E-02  7.02162392E+00
  20   20   20     Cl   17  --   1.95812253E+02  1.84839563E+01 -8.29767197E-02  7.02299965E+00
  21   21   21     Cl   17  --   2.01416116E+02  1.88844888E+01 -6.51111301E-02  7.02700276E+00
  22   22   22     Cl   17  --   2.07417619E+02  1.70521722E+01  4.07141963E-03  7.02645301E+00
  23   23   23     Cl   17  --   2.04287535E+02  1.70014983E+01 -3.85164851E-03  7.01934687E+00
  24   24   24     Cl   17  --   2.01808194E+02  1.65872388E+01 -2.60942155E-02  6.98611698E+00
  25   25   25     Cl   17  --   1.94323619E+02  1.68708797E+01 -4.89450994E-02  7.01314198E+00
  26   26   26     Cl   17  --   1.97633457E+02  1.69830121E+01 -7.03732192E-02  7.00489630E+00
  27   27   27     Xe   54  --   3.63999463E+02  5.55643418E+01  7.30443573E-02  7.98491195E+00
  28   28   28     Xe   54  --   3.78426089E+02  6.26483094E+01  9.52652382E-03  7.99946760E+00
  29   29   29     Xe   54  --   3.51714576E+02  5.23265959E+01  8.26184392E-02  7.95455003E+00
  30   30   30     Xe   54  --   3.52844222E+02  5.20522377E+01  8.53964964E-02  7.94699131E+00
  31   31   31     Xe   54  --   3.63715178E+02  5.22004942E+01  4.68722241E-02  7.97597946E+00
  32   32   32     Xe   54  --   3.71953607E+02  5.16556919E+01  3.24001343E-02  7.98719984E+00
  33   33   33     Xe   54  --   3.48237086E+02  5.26118473E+01  9.89316318E-02  7.95509020E+00
  34   34   34     Xe   54  --   3.69837792E+02  5.23253183E+01  5.92811155E-02  7.97801820E+00
  35   35   35     Xe   54  --   3.95791485E+02  5.31564388E+01  4.32532642E-02  7.99914920E+00
  36   36   36     Xe   54  --   3.49955069E+02  5.18019184E+01  9.33208461E-02  7.94619340E+00
------------------------------------------------------------------------------------------------
  Sum                            8.65395627E+03  9.55701352E+02 -2.83511201E-10  2.52000001E+02
```

critic2 took 15.1 s, reading the grids included, with 16 threads (AMD EPYC).

| Element | Valence | Mean N | Hirshfeld charge (e) | Bader charge (e) |
| --- | --- | --- | --- | --- |
| Be | 2 | 1.880 | +0.120 | +1.700 |
| Xe | 8 | 7.973 | +0.027 | +0.034 |
| Cl | 7 | 7.021 | -0.021 | -0.156 |

The nominal charges are oxidation states that were assumed with the composition, and not calculated, so they need not be this structure's. Against them the mean Bader charges are Be +1.70 for +2 (85%), Xe +0.03 for +2 (2%) and Cl -0.16 for -1 (16%).

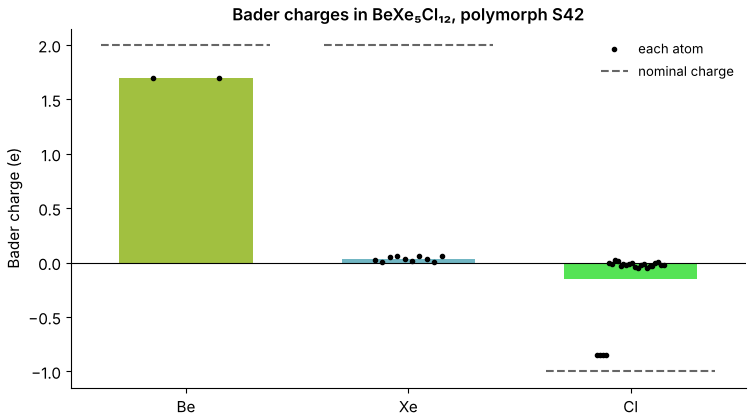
The Bader charge of each atom (dots) and each element's mean (bars), with the assumed nominal charges (dashed).

Neighbours are pairs with no third atom in the sphere that they span, and within 1.2 times either atom's nearest distance, with each distance scaled by the two covalent radii. A contact with under a fifth of the density of the densest one between the same elements is left out, as is one whose line dips twice. Along each pair's straight line the density of all electrons was interpolated, and its least value found. That lies close to the bond critical point of an unbent bond. It is low where closed shells touch, and higher where electrons are shared. Its place divides the distance into two radii.

| Pair | Distance (Å) | In the cell | Least density (e/Å³) | First radius (Å) | Second radius (Å) |
| --- | --- | --- | --- | --- | --- |
| Cl7–Cl8 | 1.991 | 1 | 1.124 | 1.00 | 1.00 |
| Cl23–Cl24 | 1.992 | 1 | 1.119 | 1.00 | 1.00 |
| Cl12–Cl13 | 1.999 | 1 | 1.105 | 1.00 | 1.00 |
| Cl16–Cl9 | 2.001 | 1 | 1.099 | 1.00 | 1.00 |
| Cl19–Cl20 | 2.004 | 1 | 1.094 | 1.00 | 1.00 |
| Cl21–Cl22 | 2.004 | 1 | 1.095 | 1.00 | 1.00 |
| Cl5–Cl6 | 2.006 | 1 | 1.092 | 1.00 | 1.00 |
| Cl11–Cl14 | 2.008 | 1 | 1.085 | 1.00 | 1.00 |
| Cl10–Cl15 | 2.011 | 1 | 1.080 | 1.01 | 1.01 |
| Cl17–Cl18 | 2.013 | 1 | 1.075 | 1.01 | 1.01 |
| Be1–Cl3 | 2.025 | 1 | 0.376 | 0.61 | 1.42 |
| Be2–Cl1 | 2.026 | 1 | 0.375 | 0.61 | 1.42 |
| Be2–Cl3 | 2.026 | 1 | 0.375 | 0.61 | 1.42 |
| Be1–Cl1 | 2.028 | 1 | 0.373 | 0.61 | 1.42 |
| Be1–Cl2 | 2.030 | 1 | 0.371 | 0.61 | 1.42 |
| Be2–Cl4 | 2.032 | 1 | 0.369 | 0.61 | 1.42 |
| Be2–Cl2 | 2.033 | 1 | 0.366 | 0.61 | 1.42 |
| Be1–Cl4 | 2.037 | 1 | 0.363 | 0.61 | 1.43 |
| Xe7–Cl19 | 3.283 | 1 | 0.098 | 1.81 | 1.48 |
| Xe4–Cl6 | 3.361 | 1 | 0.085 | 1.85 | 1.51 |
| Xe10–Cl14 | 3.467 | 1 | 0.068 | 1.91 | 1.56 |
| Xe3–Cl12 | 3.475 | 1 | 0.068 | 1.88 | 1.60 |
| Xe10–Cl16 | 3.481 | 1 | 0.067 | 1.88 | 1.60 |
| Xe3–Cl15 | 3.519 | 1 | 0.062 | 1.90 | 1.62 |
| Xe8–Cl18 | 3.545 | 1 | 0.061 | 1.91 | 1.63 |
| Xe5–Cl9 | 3.556 | 1 | 0.057 | 1.96 | 1.60 |
| Xe1–Cl23 | 3.675 | 1 | 0.049 | 1.98 | 1.69 |
| Xe1–Cl7 | 3.764 | 1 | 0.047 | 1.96 | 1.81 |
| Xe4–Cl24 | 3.775 | 1 | 0.042 | 2.00 | 1.77 |
| Xe7–Cl19 | 3.796 | 1 | 0.044 | 1.97 | 1.82 |
| Xe4–Cl23 | 3.821 | 1 | 0.042 | 1.99 | 1.83 |
| Xe7–Cl14 | 3.821 | 1 | 0.043 | 1.99 | 1.83 |
| Xe4–Cl21 | 3.826 | 1 | 0.042 | 1.99 | 1.84 |
| Xe7–Cl23 | 3.835 | 1 | 0.041 | 2.03 | 1.80 |
| Xe6–Cl13 | 3.843 | 1 | 0.041 | 2.00 | 1.84 |
| Xe10–Cl19 | 3.852 | 1 | 0.039 | 2.00 | 1.85 |
| Xe8–Cl7 | 3.855 | 1 | 0.039 | 2.04 | 1.81 |
| Xe7–Cl2 | 3.856 | 1 | 0.038 | 2.04 | 1.81 |
| Xe9–Cl14 | 3.862 | 1 | 0.039 | 2.05 | 1.82 |
| Xe10–Cl14 | 3.862 | 1 | 0.038 | 2.05 | 1.82 |
| Xe3–Cl21 | 3.876 | 1 | 0.037 | 2.05 | 1.82 |
| Xe5–Cl23 | 3.886 | 1 | 0.037 | 2.06 | 1.83 |
| Xe4–Cl2 | 3.896 | 1 | 0.037 | 2.03 | 1.87 |
| Xe6–Cl3 | 3.902 | 1 | 0.034 | 2.07 | 1.83 |
| Xe1–Cl24 | 3.904 | 1 | 0.036 | 2.07 | 1.83 |
| Xe3–Cl21 | 3.910 | 1 | 0.036 | 2.07 | 1.84 |
| Xe4–Cl6 | 3.919 | 1 | 0.035 | 2.04 | 1.88 |
| Xe1–Cl23 | 3.931 | 1 | 0.034 | 2.08 | 1.85 |
| Xe3–Cl15 | 3.938 | 1 | 0.034 | 2.09 | 1.85 |
| Xe1–Cl10 | 3.946 | 1 | 0.034 | 2.05 | 1.89 |
| Xe6–Cl4 | 3.955 | 1 | 0.034 | 2.06 | 1.90 |
| Xe3–Cl22 | 3.980 | 1 | 0.031 | 2.11 | 1.87 |
| Xe9–Cl16 | 3.981 | 1 | 0.032 | 2.07 | 1.91 |
| Xe10–Cl5 | 3.982 | 1 | 0.031 | 2.11 | 1.87 |
| Xe3–Cl5 | 3.996 | 1 | 0.031 | 2.08 | 1.92 |
| Xe4–Cl24 | 3.998 | 1 | 0.030 | 2.08 | 1.92 |
| Xe8–Cl18 | 3.999 | 1 | 0.030 | 2.12 | 1.88 |
| Xe8–Cl17 | 3.999 | 1 | 0.030 | 2.12 | 1.88 |
| Xe5–Cl9 | 4.005 | 1 | 0.030 | 2.08 | 1.92 |
| Xe6–Cl12 | 4.011 | 1 | 0.029 | 2.13 | 1.89 |
| Xe10–Cl16 | 4.024 | 1 | 0.029 | 2.09 | 1.93 |
| Xe8–Cl8 | 4.032 | 1 | 0.028 | 2.14 | 1.90 |
| Xe3–Cl10 | 4.042 | 1 | 0.028 | 2.14 | 1.90 |
| Xe10–Cl6 | 4.056 | 1 | 0.027 | 2.15 | 1.91 |
| Xe5–Cl10 | 4.062 | 1 | 0.027 | 2.11 | 1.95 |
| Xe10–Cl11 | 4.070 | 1 | 0.027 | 2.16 | 1.91 |
| Xe6–Cl18 | 4.085 | 1 | 0.026 | 2.17 | 1.92 |
| Xe5–Cl15 | 4.113 | 1 | 0.024 | 2.18 | 1.93 |
| Xe6–Cl3 | 4.122 | 1 | 0.023 | 2.18 | 1.94 |
| Xe10–Cl20 | 4.148 | 1 | 0.023 | 2.16 | 1.99 |
| Xe10–Cl20 | 4.151 | 1 | 0.023 | 2.20 | 1.95 |
| Xe8–Cl11 | 4.176 | 1 | 0.022 | 2.17 | 2.00 |
| Xe9–Cl9 | 4.176 | 1 | 0.022 | 2.17 | 2.00 |
| Xe9–Cl11 | 4.189 | 1 | 0.022 | 2.18 | 2.01 |
| Xe1–Xe7 | 4.059 | 1 | 0.040 | 2.03 | 2.03 |
| Xe2–Xe6 | 4.106 | 1 | 0.037 | 2.05 | 2.05 |
| Xe10–Xe4 | 4.109 | 1 | 0.037 | 2.05 | 2.05 |
| Xe2–Xe5 | 4.138 | 1 | 0.035 | 2.07 | 2.07 |
| Xe2–Xe5 | 4.151 | 1 | 0.035 | 2.08 | 2.08 |
| Xe1–Xe5 | 4.153 | 1 | 0.035 | 2.08 | 2.08 |
| Xe2–Xe9 | 4.168 | 1 | 0.034 | 2.08 | 2.08 |
| Xe8–Xe9 | 4.168 | 1 | 0.033 | 2.08 | 2.08 |
| Xe2–Xe3 | 4.174 | 1 | 0.033 | 2.09 | 2.09 |
| Xe2–Xe6 | 4.184 | 1 | 0.033 | 2.09 | 2.09 |
| Xe1–Xe5 | 4.187 | 1 | 0.032 | 2.09 | 2.09 |
| Xe2–Xe3 | 4.189 | 1 | 0.032 | 2.09 | 2.09 |
| Xe6–Xe8 | 4.198 | 1 | 0.032 | 2.10 | 2.10 |
| Xe6–Xe8 | 4.203 | 1 | 0.032 | 2.10 | 2.10 |
| Xe1–Xe7 | 4.253 | 1 | 0.029 | 2.13 | 2.13 |
| Xe2–Xe9 | 4.265 | 1 | 0.028 | 2.13 | 2.13 |
| Xe10–Xe9 | 4.323 | 1 | 0.026 | 2.16 | 2.16 |
| Xe5–Xe9 | 4.334 | 1 | 0.025 | 2.17 | 2.17 |
| Xe8–Xe9 | 4.335 | 1 | 0.025 | 2.17 | 2.17 |
| Xe3–Xe5 | 4.427 | 1 | 0.021 | 2.21 | 2.21 |
| Xe2–Xe8 | 4.456 | 1 | 0.020 | 2.23 | 2.23 |

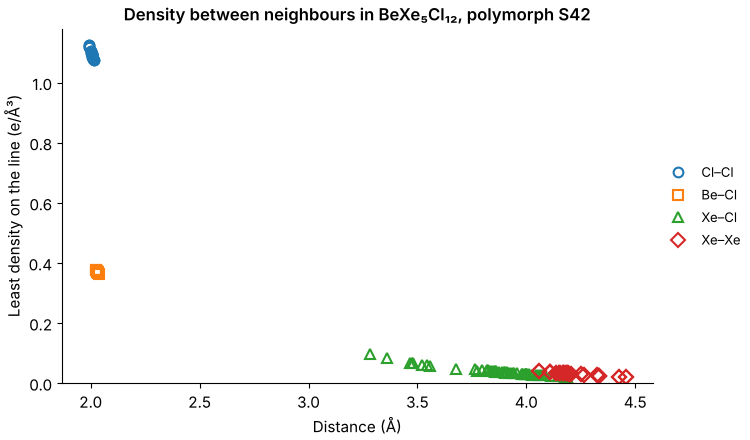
The least electron density on the straight line between each pair of neighbours, against their distance.

This is the density in e/Å³ along the densest contact of each pair of elements, against the share of the way from the first atom to the second.

| Share | Cl–Cl, 1.99 Å | Be–Cl, 2.03 Å | Xe–Cl, 3.28 Å | Xe–Xe, 4.06 Å |
| --- | --- | --- | --- | --- |
| 0.15 | 15.6 | 3.23 | 12.3 | 4.49 |
| 0.20 | 3.99 | 0.993 | 3.15 | 1.42 |
| 0.25 | 2.03 | 0.466 | 1.37 | 0.736 |
| 0.30 | 1.66 | 0.376 | 0.81 | 0.383 |
| 0.35 | 1.45 | 0.408 | 0.49 | 0.191 |
| 0.40 | 1.27 | 0.486 | 0.29 | 0.0953 |
| 0.45 | 1.16 | 0.601 | 0.175 | 0.0525 |
| 0.50 | 1.12 | 0.758 | 0.116 | 0.0403 |
| 0.55 | 1.16 | 0.972 | 0.0983 | 0.0516 |
| 0.60 | 1.27 | 1.25 | 0.123 | 0.0932 |
| 0.65 | 1.45 | 1.58 | 0.209 | 0.188 |
| 0.70 | 1.66 | 1.91 | 0.398 | 0.377 |
| 0.75 | 2.04 | 2.28 | 0.744 | 0.728 |
| 0.80 | 3.99 | 3.89 | 1.25 | 1.42 |
| 0.85 | 15.6 | 14.3 | 1.94 | 4.49 |

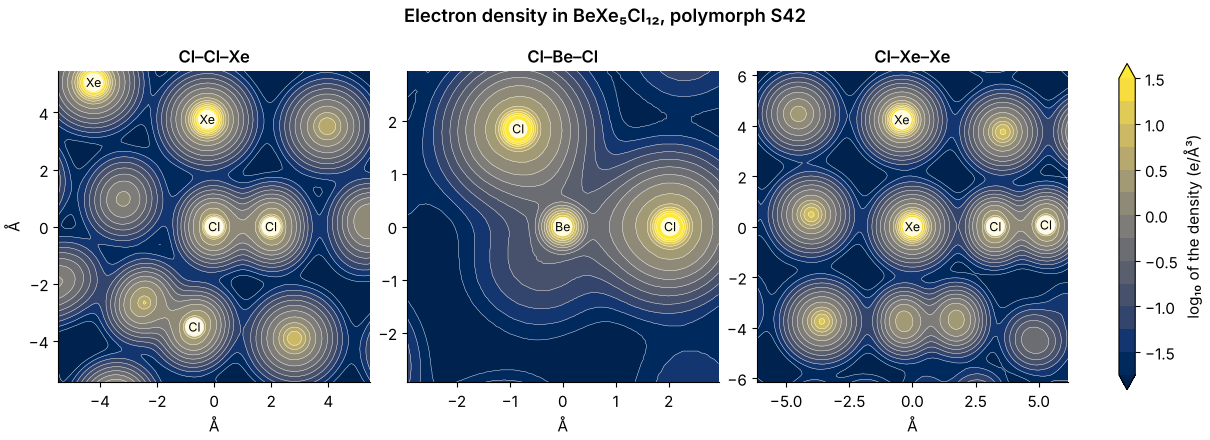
The density of all electrons in planes through Cl–Cl–Xe, Cl–Be–Cl and Cl–Xe–Xe, with contours a quarter of a decade apart. Atoms within 0.35 Å of a plane are labelled.

The electron localisation function, ELF, is near 1 where electrons pair, 0.5 in a uniform gas, and near 0 between closed shells. It was found from the smooth valence orbitals on a grid of 32×90×108 points, so it is only qualitative near a nucleus, and means nothing inside the cores. These are its values along the same lines.

| Share | Cl–Cl | Be–Cl | Xe–Cl | Xe–Xe |
| --- | --- | --- | --- | --- |
| 0.25 | 0.50 | 0.40 | 0.89 | 0.90 |
| 0.30 | 0.63 | 0.65 | 0.90 | 0.86 |
| 0.35 | 0.71 | 0.79 | 0.87 | 0.76 |
| 0.40 | 0.75 | 0.85 | 0.78 | 0.45 |
| 0.45 | 0.76 | 0.87 | 0.52 | 0.09 |
| 0.50 | 0.76 | 0.88 | 0.16 | 0.03 |
| 0.55 | 0.76 | 0.89 | 0.06 | 0.08 |
| 0.60 | 0.75 | 0.88 | 0.10 | 0.42 |
| 0.65 | 0.71 | 0.87 | 0.29 | 0.75 |
| 0.70 | 0.63 | 0.83 | 0.53 | 0.85 |
| 0.75 | 0.50 | 0.75 | 0.66 | 0.89 |

| Pair | Mean ELF where the density is least |
| --- | --- |
| Cl–Cl | 0.75 |
| Be–Cl | 0.64 |
| Xe–Cl | 0.02 |
| Xe–Xe | 0.02 |

Only the outer shell of Be counts in this ELF, which raises it beside that element even where a bond is ionic. A high value there doesn't show covalent bonding.

Its maxima above 0.6 that lie over 0.45 Å from every nucleus mark bonding pairs, lone pairs, or the closed outer shell of an anion or a cation. One this close to a heavy atom can lie inside its core. In a void with almost no density the function is unreliable. Those over 0.5 Å beyond the nearest atom's covalent radius aren't listed. This is the highest beside each site.

| Nearest site | ELF | Fractional position | Distance (Å) | Next nearest | Its distance (Å) |
| --- | --- | --- | --- | --- | --- |
| Cl8 | 0.94 | 0.344 0.622 0.000 | 0.77 | Cl7 | 2.26 |
| Cl7 | 0.94 | 0.656 0.467 0.028 | 0.77 | Cl8 | 2.32 |
| Cl22 | 0.94 | 0.031 0.333 0.370 | 0.76 | Cl21 | 2.28 |
| Cl12 | 0.94 | 0.062 0.922 0.398 | 0.78 | Cl13 | 2.30 |
| Cl5 | 0.94 | 0.438 0.011 0.454 | 0.80 | Cl6 | 2.31 |
| Cl6 | 0.94 | 0.094 0.067 0.528 | 0.79 | Cl5 | 2.33 |
| Cl13 | 0.94 | 0.688 0.822 0.481 | 0.78 | Cl12 | 2.29 |
| Cl11 | 0.94 | 0.844 0.667 0.852 | 0.80 | Cl14 | 2.32 |
| Cl17 | 0.94 | 0.688 0.478 0.278 | 0.78 | Cl18 | 2.26 |
| Cl24 | 0.94 | 0.219 0.311 0.676 | 0.77 | Cl23 | 2.27 |
| Cl10 | 0.94 | 0.219 0.333 0.148 | 0.81 | Cl15 | 2.33 |
| Cl21 | 0.94 | 0.688 0.222 0.407 | 0.79 | Cl22 | 2.27 |
| Cl16 | 0.94 | 0.188 0.033 0.815 | 0.77 | Cl9 | 2.28 |
| Cl19 | 0.94 | 0.938 0.722 0.685 | 0.77 | Cl20 | 2.26 |
| Cl14 | 0.93 | 0.188 0.767 0.787 | 0.78 | Cl11 | 2.28 |
| Cl23 | 0.93 | 0.438 0.333 0.806 | 0.78 | Cl24 | 2.30 |
| Cl9 | 0.93 | 0.906 0.100 0.898 | 0.81 | Cl16 | 2.32 |
| Cl20 | 0.93 | 0.188 0.822 0.546 | 0.78 | Cl19 | 2.28 |
| Cl15 | 0.93 | 0.812 0.256 0.194 | 0.79 | Cl10 | 2.31 |
| Cl18 | 0.93 | 0.281 0.522 0.194 | 0.79 | Cl17 | 2.32 |
| Cl1 | 0.91 | 0.344 0.433 0.426 | 0.80 | Be2 | 2.44 |
| Cl3 | 0.91 | 0.844 0.556 0.361 | 0.80 | Be2 | 2.45 |
| Cl2 | 0.91 | 0.781 0.522 0.611 | 0.83 | Be1 | 2.50 |
| Cl4 | 0.91 | 0.281 0.633 0.546 | 0.78 | Be1 | 2.35 |
| Xe10 | 0.91 | 0.750 0.944 0.759 | 0.95 | Cl14 | 3.21 |
| Xe4 | 0.91 | 0.719 0.256 0.546 | 0.94 | Cl21 | 3.16 |
| Xe7 | 0.91 | 0.531 0.533 0.750 | 0.95 | Cl23 | 3.04 |
| Xe3 | 0.90 | 0.500 0.078 0.269 | 0.95 | Cl15 | 3.39 |
| Xe5 | 0.90 | 0.375 0.244 0.972 | 0.95 | Xe1 | 3.38 |
| Xe1 | 0.90 | 0.906 0.356 0.944 | 0.96 | Cl10 | 3.26 |
| Xe8 | 0.90 | 0.906 0.744 0.130 | 0.96 | Xe2 | 3.52 |
| Xe9 | 0.90 | 0.281 0.911 0.954 | 0.95 | Cl16 | 3.32 |
| Xe6 | 0.90 | 0.344 0.800 0.213 | 0.95 | Xe2 | 3.65 |
| Xe2 | 0.90 | 0.906 0.000 0.074 | 0.96 | Xe5 | 3.64 |

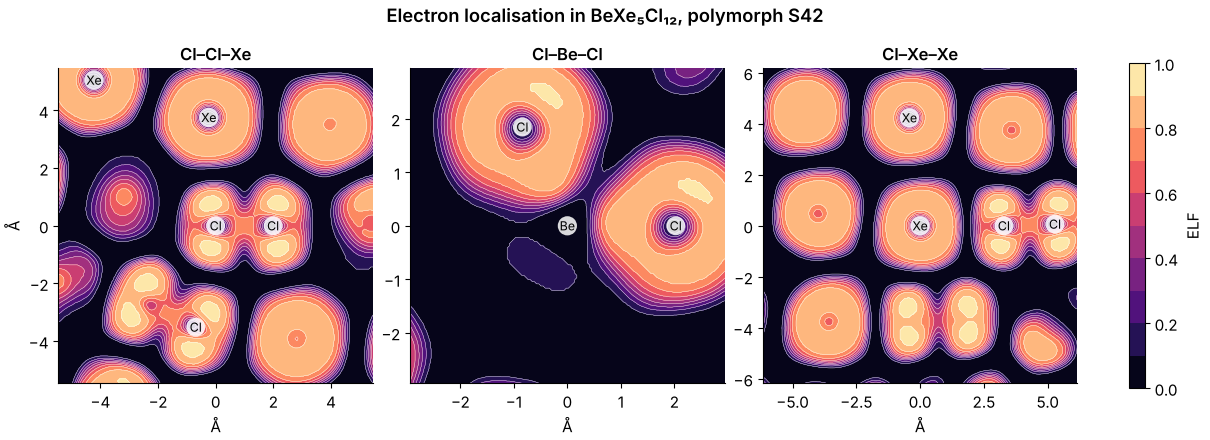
The electron localisation function of the valence electrons in planes through Cl–Cl–Xe, Cl–Be–Cl and Cl–Xe–Xe. Atoms within 0.35 Å of a plane are labelled, and values inside their cores mean nothing. Any specks or ragged edges where the density is low are numerical noise.

VASP averages an electron's electrostatic energy in the smooth density over a small sphere round each nucleus. Between atoms of one element, a lower energy tends to bind the core electrons more tightly. It isn't a core level, which also feels exchange and correlation, and the true shape of the atom's own shells inside its sphere. So calculated core levels can split by more or less. These are VASP's values in eV, with the atoms in order of atomic number.

```
 average (electrostatic) potential at core
       1 -41.0707       2 -41.0585       3-154.0908       4-154.1302       5-154.0835
       6-154.1343       7-155.1755       8-154.9712       9-155.3004      10-155.2982
      11-154.8288      12-154.8630      13-154.8685      14-155.0811      15-154.9306
      16-154.8223      17-154.8312      18-154.8098      19-154.8027      20-154.7749
      21-154.7165      22-154.6690      23-154.9083      24-155.0388      25-154.8775
      26-154.9088      27 -60.9828      28 -60.9421      29 -61.2273      30 -61.1701
      31 -61.0662      32 -60.8995      33 -61.0593      34 -61.0060      35 -60.8601
      36 -61.1770
```

| Site | Energy at the core (eV) | Below the element's mean (eV) | Madelung potential of the Bader charges (V) | Of the nominal charges (V) |
| --- | --- | --- | --- | --- |
| Be1 | -41.071 | +0.01 | -11.69 | -20.47 |
| Be2 | -41.059 | -0.01 | -11.69 | -20.43 |
| Xe1 | -60.983 | -0.06 | -0.32 | -7.19 |
| Xe2 | -60.942 | -0.10 | -0.15 | +14.61 |
| Xe3 | -61.227 | +0.19 | -0.58 | -10.91 |
| Xe4 | -61.170 | +0.13 | -0.47 | -20.16 |
| Xe5 | -61.066 | +0.03 | -0.39 | +4.74 |
| Xe6 | -60.900 | -0.14 | -0.20 | +2.11 |
| Xe7 | -61.059 | +0.02 | -0.57 | -14.46 |
| Xe8 | -61.006 | -0.03 | -0.44 | -1.54 |
| Xe9 | -60.860 | -0.18 | -0.27 | +8.29 |
| Xe10 | -61.177 | +0.14 | -0.69 | -15.72 |
| Cl1 | -154.091 | -0.70 | +12.67 | +4.91 |
| Cl2 | -154.130 | -0.66 | +12.61 | +8.92 |
| Cl3 | -154.083 | -0.70 | +12.65 | +10.90 |
| Cl4 | -154.134 | -0.65 | +12.50 | +7.86 |
| Cl5 | -155.175 | +0.39 | -0.38 | -13.45 |
| Cl6 | -154.971 | +0.18 | -0.22 | -9.96 |
| Cl7 | -155.300 | +0.51 | -0.40 | -3.82 |
| Cl8 | -155.298 | +0.51 | -0.25 | +0.90 |
| Cl9 | -154.829 | +0.04 | -0.17 | +12.88 |
| Cl10 | -154.863 | +0.07 | -0.32 | -4.37 |
| Cl11 | -154.869 | +0.08 | -0.18 | +2.91 |
| Cl12 | -155.081 | +0.29 | -0.26 | -2.73 |
| Cl13 | -154.931 | +0.14 | -0.27 | -4.35 |
| Cl14 | -154.822 | +0.03 | -0.12 | +3.84 |
| Cl15 | -154.831 | +0.04 | -0.05 | +0.75 |
| Cl16 | -154.810 | +0.02 | -0.17 | +8.14 |
| Cl17 | -154.803 | +0.01 | -0.44 | -12.39 |
| Cl18 | -154.775 | -0.01 | -0.04 | -4.85 |
| Cl19 | -154.716 | -0.07 | -0.24 | -5.51 |
| Cl20 | -154.669 | -0.12 | -0.43 | -10.86 |
| Cl21 | -154.908 | +0.12 | -0.29 | -13.30 |
| Cl22 | -155.039 | +0.25 | – | -15.43 |
| Cl23 | -154.877 | +0.09 | -0.21 | +5.44 |
| Cl24 | -154.909 | +0.12 | +0.03 | +1.63 |

The Madelung potentials are Ewald sums over point charges at the other nuclei. A higher one binds electrons more tightly, but it leaves out the atom's own charge and the shapes of its neighbours, so it need not follow small shifts. Their energy, E = ½ Σ qV, is -1.15 eV per atom with the Bader charges and -1.81 with the nominal ones.

## Elastic constants of BeXe5Cl12, polymorph S42

The elastic tensor says how hard the crystal is to deform in each way, and so whether it is mechanically stable, how stiff a polycrystal or a film of it would be, and how fast sound travels in it. It is found here by straining the cell a little, relaxing the atoms and reading the stress.

### The set-up

The calculations are in VASP, with the projector augmented-wave method, plane waves up to 600 eV and r²SCAN+rVV10. The cell has 36 atoms, and its k-mesh is 3×2×1, centred on Γ. There is no spin polarisation or spin–orbit coupling. Every distorted cell keeps that mesh and the same Fourier grids, of which the finer is 80×216×250, so that the errors of the grids cancel between cells. VASP calculates one fixed geometry at a time, which is called a point, and a quasi-Newton optimiser outside it moves the atoms between points, with a first guess at the curvatures that it corrects as it goes. The first point of a run starts from rough orbitals in PBE.

These settings move the minimum a little, so the cell was relaxed again, from where an earlier relaxation had ended, and then the atoms alone. The points' volumes were 1282.38, 1308.19, 1280.95, 1280.95, 1280.95, 1280.95, 1280.95, 1280.95, 1280.95 and 1280.95 Å³. The second is a deliberate change, which tests the stress against the energy. A soft crystal's stress depends strongly on where its atoms sit, so the limit on forces is 3 meV/Å, or 6 after eight points. VASP's input for the last of these points was:

```
ENCUT = 600
PREC = Normal
LASPH = True
GGA_COMPAT = False
LMAXMIX = 6
LREAL = False
ISIF = 2
ALGO = Normal
EDIFF = 1.8e-06
NELM = 100
NELMIN = 14
NBANDS = 159
ISMEAR = 0
SIGMA = 0.03
NGXF = 80
NGYF = 216
NGZF = 250
NGX = 36
NGY = 96
NGZ = 108
AMIX = 0.4
AMIX_MAG = 0.6
BMIX_MAG = 0.3
AMIN = 0.1
METAGGA = R2SCAN
LUSE_VDW = True
IVDW_NL = 2
BPARAM = 11.95
CPARAM = 0.0093
```

At the first point the electrons settled in these cycles, whose columns are the step, the energy in eV, its change, the change of the band energy, the number of evaluations, and the residuals of the orbitals and of the density:

```
DAV:   1    -0.393535112038E+03   -0.39354E+03   -0.63145E+00  1344   0.811E+00    0.394E+00
DAV:   2    -0.393505467776E+03    0.29644E-01   -0.18884E-01  1528   0.110E+00    0.240E+00
DAV:   3    -0.393502470846E+03    0.29969E-02   -0.74793E-02  1496   0.639E-01    0.464E-01
DAV:   4    -0.393502624842E+03   -0.15400E-03   -0.72341E-03  1464   0.235E-01    0.172E-01
DAV:   5    -0.393502377577E+03    0.24726E-03   -0.14709E-03  1512   0.962E-02    0.102E-01
DAV:   6    -0.393502328112E+03    0.49466E-04   -0.30097E-04  1528   0.558E-02    0.298E-02
DAV:   7    -0.393502319798E+03    0.83131E-05   -0.15961E-04  1544   0.336E-02    0.185E-02
DAV:   8    -0.393502311481E+03    0.83169E-05   -0.44800E-05  1504   0.175E-02    0.132E-02
DAV:   9    -0.393502305385E+03    0.60964E-05   -0.54003E-06  1344   0.106E-02    0.658E-03
DAV:  10    -0.393502298936E+03    0.64488E-05   -0.69965E-06  1312   0.146E-02    0.452E-03
DAV:  11    -0.393502299375E+03   -0.43876E-06   -0.11502E-05  1248   0.699E-03
```

For each point the next listing has VASP's last cycle, its energy in eV and its stress, and then the largest force. The stress is in kbar, in the order xx, yy, zz, xy, yz, zx, and is positive in compression. Below, stresses are multiplied by −0.1, to be in GPa and positive in tension, and are put in the order xx, yy, zz, yz, xz, xy.

```
point 1
DAV:  11    -0.393502299375E+03   -0.43876E-06   -0.11502E-05  1248   0.699E-03
   1 F= -.39350230E+03 E0= -.39350230E+03  d E =-.123997E-10
  in kB      -0.27661    -0.27319    -0.25815    -0.00006    -0.02571    -0.00393
  largest force 27.1 meV/Å
point 2
DAV:  10    -0.393491220888E+03    0.96938E-07   -0.41789E-07   848   0.235E-03
   1 F= -.39349122E+03 E0= -.39349122E+03  d E =-.275438E-25
  in kB      -1.55932    -1.44130    -1.38914     0.01700     0.05203     0.03144
  largest force 29.7 meV/Å
point 3
DAV:  10    -0.393502704413E+03   -0.24245E-07   -0.83423E-07   848   0.311E-03
   1 F= -.39350270E+03 E0= -.39350270E+03  d E =-.193063E-23
  in kB      -0.21843    -0.14537    -0.17097    -0.01608    -0.03590     0.00887
  largest force 6.4 meV/Å
point 4
DAV:   5    -0.393502703237E+03    0.51768E-07   -0.42627E-08   736   0.603E-04
   1 F= -.39350270E+03 E0= -.39350270E+03  d E =-.339124E-23
  in kB      -0.21752    -0.14416    -0.17020    -0.01616    -0.03614     0.00853
  largest force 6.4 meV/Å
point 5
DAV:   7    -0.393502778290E+03    0.12020E-05   -0.48618E-06  1120   0.550E-03
   1 F= -.39350278E+03 E0= -.39350278E+03  d E =-.626389E-23
  in kB      -0.20854    -0.15255    -0.18285    -0.00682    -0.03885     0.01453
  largest force 7.2 meV/Å
point 6
DAV:   6    -0.393502896730E+03   -0.12713E-05   -0.45978E-06  1144   0.559E-03
   1 F= -.39350290E+03 E0= -.39350290E+03  d E =-.335212E-23
  in kB      -0.23286    -0.13866    -0.18341    -0.02427    -0.03668     0.01805
  largest force 4.1 meV/Å
point 7
DAV:   7    -0.393502909556E+03    0.45048E-06   -0.14352E-06   784   0.316E-03
   1 F= -.39350291E+03 E0= -.39350291E+03  d E =-.311075E-23
  in kB      -0.24490    -0.13640    -0.18434    -0.03656    -0.03953     0.02263
  largest force 3.8 meV/Å
point 8
DAV:  14    -0.393502938803E+03    0.85129E-09   -0.34122E-10   712   0.520E-05
   1 F= -.39350294E+03 E0= -.39350294E+03  d E =-.230057E-23
  in kB      -0.24913    -0.13649    -0.18098    -0.03278    -0.04105     0.02668
  largest force 1.7 meV/Å
point 9
DAV:  14    -0.393502950646E+03   -0.11205E-08   -0.25599E-10   712   0.453E-05
   1 F= -.39350295E+03 E0= -.39350295E+03  d E =-.226154E-23
  in kB      -0.25352    -0.13726    -0.17737    -0.03179    -0.03922     0.03050
  largest force 1.2 meV/Å
point 10
DAV:  14    -0.393502950645E+03    0.64756E-09    0.10707E-11   712   0.562E-06
   1 F= -.39350295E+03 E0= -.39350295E+03  d E =-.226452E-23
  in kB      -0.25352    -0.13725    -0.17736    -0.03179    -0.03922     0.03049
  largest force 1.2 meV/Å
```

The last point's cell, and its atoms' positions in Å and forces in eV/Å, follow. The atoms are in the order 2 Be, 24 Cl and 10 Xe.

```
  volume of cell :     1280.95
      direct lattice vectors                 reciprocal lattice vectors
     5.206357408 -0.001294009  0.000577907     0.192074133 -0.002274524 -0.016484717
     0.175343678 14.843815439 -0.005072839     0.000019011  0.067360914 -0.020440109
     1.481950674  5.028621238 16.573330890    -0.000006692  0.000020697  0.060332220

 POSITION                                       TOTAL-FORCE (eV/Angst)
 -----------------------------------------------------------------------------------
      1.14490     10.43718      8.02205         0.000050     -0.000342      0.000118
      3.74423     10.42549      8.03429        -0.000122     -0.000124      0.000036
      2.44062      8.89475      7.78666         0.000089      0.000293      0.000217
      5.05838     10.21387      9.57103         0.000005      0.000031     -0.000062
      5.04023     10.67026      6.49667         0.000060     -0.000010     -0.000250
      2.45394     11.97151      8.30141         0.000115     -0.000104      0.000190
      3.34315      2.82324      8.08735        -0.000551      0.000101      0.000502
      1.95136      4.02172      8.89279        -0.000269      0.000314      0.000191
      3.12729      7.54576      0.89203         0.000221     -0.000149      0.000027
      3.53039     13.62163     16.16001        -0.000413     -0.000909      0.000106
      5.89999      6.20033     14.10777        -0.000008      0.000013      0.000269
      0.89177      5.88560      1.89933         0.000312      0.000504     -0.000156
      5.86108     14.83905     14.54805         0.000512      0.000919     -0.000619
      5.53234     15.87643      6.40595        -0.000195     -0.000248     -0.000319
      4.52874     14.37127      7.25385         0.000501      0.000206      0.000020
      2.19236     15.77966     13.65906        -0.000009     -0.000396      0.000250
      4.48991      4.80642      2.44280        -0.000299     -0.000064     -0.000158
      2.13319      5.25466     13.09001         0.000029     -0.000040     -0.000030
      3.61002      7.87751      4.45247        -0.000416      0.000330      0.000011
      1.94932      8.91172      3.97881         0.000211      0.000209      0.000161
      5.69055     14.22936     10.66542        -0.000073     -0.000217     -0.000132
      1.89826     15.30836      9.73918         0.000040      0.000004     -0.000043
      4.73697      4.90198      6.36254         0.000146     -0.000099     -0.000107
      0.64923      6.35147      5.54853         0.000004     -0.000493      0.000145
      3.78570      8.66861     12.69422        -0.000067     -0.000020     -0.000073
      2.18252      8.71950     11.51268        -0.000050      0.000080      0.000076
      6.19845     10.44539     14.80398         0.000103     -0.000067      0.000468
      4.93710     15.21787      2.18363         0.000058     -0.000216     -0.000200
      2.16892      2.89041      4.27785        -0.000090     -0.000515      0.000190
      4.95156      6.33982      9.89737         0.000280      0.000184     -0.000381
      3.62473      7.62937     16.43703        -0.000149      0.000217     -0.000244
      2.27355     12.95987      4.48213         0.000218      0.000768      0.000660
      3.43921     12.45751     12.25687        -0.000240      0.000235     -0.000473
      4.88275     10.78138      2.01489         0.000155     -0.000175      0.000209
      3.89645     18.15093     16.18070         0.000055      0.000210     -0.000841
      4.51914     17.66515     11.93597        -0.000214     -0.000429      0.000240
 -----------------------------------------------------------------------------------
    total drift:                                0.000726     -0.003210      0.001763
```

This is the unstrained structure of polymorph S42. Reduced by its symmetry, with the conventional cell in Å and degrees and one atom of each site, it is:

```
P1; a 5.206, b 14.845, c 17.383, α 73.1, β 85.1, γ 89.3
Be 0.064 0.539 0.484
Be 0.563 0.538 0.485
Xe 0.923 0.401 0.893
Xe 0.878 0.981 0.132
Xe 0.340 0.107 0.258
Xe 0.773 0.225 0.597
Xe 0.408 0.178 0.992
Xe 0.333 0.781 0.271
Xe 0.430 0.589 0.740
Xe 0.880 0.685 0.122
Xe 0.440 0.892 0.977
Xe 0.631 0.946 0.720
Cl 0.320 0.440 0.470
Cl 0.791 0.492 0.578
Cl 0.837 0.586 0.392
Cl 0.307 0.637 0.501
Cl 0.502 0.025 0.488
Cl 0.219 0.089 0.537
Cl 0.569 0.490 0.054
Cl 0.381 0.587 0.975
Cl 0.887 0.129 0.851
Cl 0.127 0.358 0.115
Cl 0.852 0.702 0.878
Cl 0.921 0.939 0.387
Cl 0.718 0.820 0.438
Cl 0.160 0.784 0.824
Cl 0.811 0.274 0.147
Cl 0.182 0.086 0.790
Cl 0.602 0.440 0.269
Cl 0.289 0.519 0.240
Cl 0.885 0.741 0.644
Cl 0.169 0.832 0.588
Cl 0.794 0.200 0.384
Cl 0.019 0.314 0.335
Cl 0.498 0.325 0.766
Cl 0.210 0.352 0.695
Be has 4 Cl at 2.03–2.04 Å; Xe has 0 to 9 Cl at 3.28–4.54 Å; Cl–Cl contacts of 1.99–2.01 Å.
```

Tensors and directions refer to the frame that has x along a and y in the plane of a and b. In it the conventional cell's vectors, in Å, are:

```
a = 5.2064 -0.0013 0.0006
b = 0.1753 14.8438 -0.0051
c = 1.4820 5.0286 16.5733
```

### The strained cells

Hooke's law in Voigt's notation is σ = C ε, where the indices 1 to 6 stand for xx, yy, zz, yz, xz and xy, and a shear is the engineering strain, twice the tensor's entry. The symmetry of this cell leaves 21 independent constants. Each strain gives six stresses, and 6 strains fix them all. Each is taken with both signs, and half the difference of the two stresses is used, which cancels the stress at rest and the term of second order. In each run the first point has the atoms carried along by the strain, and the later ones relax them at a fixed cell. The last geometry is calculated again, from its own orbitals, since the stress settles later than the energy. The forces' change between such repeats is their noise, and can take them a little over the limit.

Strain 1 is ε₁ = 1%.

```
point 1
DAV:  11    -0.393485541972E+03   -0.36921E-06   -0.11783E-05  1248   0.702E-03
   1 F= -.39348554E+03 E0= -.39348554E+03  d E =-.321917E-13
  in kB      -4.47081    -2.13726    -1.79727    -0.17531     0.47675     0.42723
  largest force 232.1 meV/Å
point 2
DAV:   9    -0.393496938318E+03    0.42864E-06   -0.37044E-06  1016   0.476E-03
   1 F= -.39349694E+03 E0= -.39349694E+03  d E =-.236653E-22
  in kB      -1.22653    -0.70688    -0.59886    -0.02724     0.07368    -0.06465
  largest force 42.0 meV/Å
point 3
DAV:   8    -0.393496737841E+03   -0.58373E-06   -0.98390E-06  1440   0.711E-03
   1 F= -.39349674E+03 E0= -.39349674E+03  d E =-.421802E-23
  in kB      -1.25337    -0.48723    -0.44380    -0.11660    -0.08013     0.02779
  largest force 49.8 meV/Å
point 4
DAV:   7    -0.393497723386E+03    0.15965E-05   -0.34882E-06  1224   0.429E-03
   1 F= -.39349772E+03 E0= -.39349772E+03  d E =-.142340E-22
  in kB      -1.45125    -0.72503    -0.62086    -0.06116     0.02659     0.01187
  largest force 8.6 meV/Å
point 5
DAV:  14    -0.393497907071E+03    0.12951E-08   -0.10590E-09   736   0.107E-04
   1 F= -.39349791E+03 E0= -.39349791E+03  d E =-.143245E-22
  in kB      -1.44873    -0.72222    -0.64286    -0.06110     0.03305    -0.01831
  largest force 7.0 meV/Å
point 6
DAV:  14    -0.393498020255E+03   -0.54933E-09   -0.11111E-09   736   0.105E-04
   1 F= -.39349802E+03 E0= -.39349802E+03  d E =-.115150E-22
  in kB      -1.41334    -0.70557    -0.63805    -0.08221     0.02903    -0.02838
  largest force 4.6 meV/Å
point 7
DAV:  14    -0.393498107938E+03    0.15280E-09   -0.10456E-09   736   0.896E-05
   1 F= -.39349811E+03 E0= -.39349811E+03  d E =-.179896E-22
  in kB      -1.37703    -0.71446    -0.64320    -0.08724     0.02972    -0.04188
  largest force 2.9 meV/Å
point 8
DAV:  14    -0.393498155201E+03   -0.68194E-08   -0.95685E-10   712   0.117E-04
   1 F= -.39349816E+03 E0= -.39349816E+03  d E =-.338965E-22
  in kB      -1.34096    -0.72173    -0.64519    -0.08360     0.02694    -0.05299
  largest force 1.8 meV/Å
point 9
DAV:  14    -0.393498155200E+03   -0.29104E-10    0.20059E-11   712   0.971E-06
   1 F= -.39349816E+03 E0= -.39349816E+03  d E =-.339354E-22
  in kB      -1.34097    -0.72175    -0.64521    -0.08361     0.02696    -0.05298
  largest force 1.8 meV/Å
```

The last point's cell, positions and forces are:

```
  volume of cell :     1293.76
      direct lattice vectors                 reciprocal lattice vectors
     5.258421000 -0.001294000  0.000577900     0.190172408 -0.002274523 -0.016484717
     0.177097100 14.843815400 -0.005072800     0.000018823  0.067360914 -0.020440109
     1.496770200  5.028621200 16.573330900    -0.000006625  0.000020697  0.060332220

 POSITION                                       TOTAL-FORCE (eV/Angst)
 -----------------------------------------------------------------------------------
      1.17459     10.43090      8.01740        -0.000511     -0.000133      0.000072
      3.80015     10.41863      8.02992        -0.000259     -0.000340     -0.000070
      2.48296      8.89435      7.78386        -0.000091      0.000339      0.000220
      5.12755     10.20856      9.56055        -0.000223     -0.000133      0.000110
      5.10866     10.66132      6.49771        -0.000085     -0.000180     -0.000390
      2.49710     11.95934      8.29349        -0.000097     -0.000210      0.000059
      3.39036      2.83635      8.09043        -0.000017      0.000128      0.000076
      1.99338      4.03172      8.89226         0.000212     -0.000666     -0.000227
      3.11478      7.50256      0.87020         0.001667     -0.000353      0.000505
      3.57482     13.63981     16.15386        -0.000379      0.001438     -0.000942
      5.96169      6.19216     14.11038         0.000174     -0.000341     -0.000207
      0.86321      5.89053      1.87752        -0.001048     -0.000327      0.000375
      5.90097     14.83957     14.57226        -0.000269      0.000144      0.000048
      5.58115     15.88719      6.40672         0.000790      0.001082      0.000035
      4.58029     14.37267      7.24055        -0.000358     -0.000930      0.000350
      2.21054     15.75795     13.71293        -0.000615     -0.000307     -0.001000
      4.49966      4.83439      2.42802         0.000910      0.000958     -0.000278
      2.15473      5.24346     13.11281        -0.000172      0.000178      0.000350
      3.62266      7.87753      4.45361        -0.000226      0.000371      0.000020
      1.95172      8.89372      3.97399         0.000318     -0.000357     -0.000159
      5.77153     14.23019     10.65852         0.000483      0.000525     -0.000204
      1.93103     15.30874      9.73780        -0.000460     -0.000180      0.000049
      4.78615      4.91845      6.36680         0.000195      0.000115      0.000082
      0.62087      6.37809      5.53382        -0.000095      0.000436      0.000290
      3.83277      8.67855     12.68925        -0.000901     -0.000153     -0.000520
      2.23500      8.70223     11.49914         0.000533      0.000101      0.000804
      6.26965     10.44250     14.77359        -0.000897      0.000665     -0.001228
      4.97590     15.24464      2.19431         0.000090     -0.000404      0.000644
      2.17280      2.92149      4.28026         0.000021      0.000819      0.000242
      5.02556      6.32622      9.91746         0.000173      0.000095     -0.000334
      3.65943      7.63649     16.42853        -0.000110     -0.000235      0.000037
      2.28776     12.96325      4.46865         0.000020     -0.001807      0.000322
      3.49033     12.46939     12.23692         0.001077     -0.000810      0.001259
      4.91211     10.75104      2.02038        -0.000308      0.000238     -0.000001
      3.92054     18.15255     16.22164         0.000386      0.000213      0.000118
      4.56351     17.64850     11.96983         0.000074      0.000020     -0.000508
 -----------------------------------------------------------------------------------
    total drift:                                0.003099      0.000423     -0.000089
```

Strain 1 reversed is ε₁ = −1%.

```
point 1
DAV:  11    -0.393485932160E+03   -0.48658E-06   -0.11050E-05  1232   0.697E-03
   1 F= -.39348593E+03 E0= -.39348593E+03  d E =-.456725E-18
  in kB       4.14774     1.99609     1.55031     0.11566    -0.59298    -0.38462
  largest force 245.3 meV/Å
point 2
DAV:   9    -0.393497180588E+03   -0.74857E-06   -0.82414E-06  1320   0.651E-03
   1 F= -.39349718E+03 E0= -.39349718E+03  d E =-.139714E-11
  in kB       0.71463     0.47196     0.24218     0.02050    -0.08131     0.01036
  largest force 48.9 meV/Å
point 3
DAV:   8    -0.393497770326E+03   -0.13869E-05   -0.10293E-05  1424   0.730E-03
   1 F= -.39349777E+03 E0= -.39349777E+03  d E =-.806855E-23
  in kB       0.84168     0.27696     0.20395     0.00833    -0.09477     0.12490
  largest force 31.6 meV/Å
point 4
DAV:   7    -0.393498577408E+03    0.16443E-05   -0.72568E-06  1344   0.559E-03
   1 F= -.39349858E+03 E0= -.39349858E+03  d E =-.764027E-24
  in kB       1.02370     0.48609     0.34241     0.00486    -0.13224     0.08358
  largest force 12.4 meV/Å
point 5
DAV:  14    -0.393498651640E+03    0.51114E-09   -0.11475E-09   736   0.954E-05
   1 F= -.39349865E+03 E0= -.39349865E+03  d E =-.116922E-24
  in kB       0.97301     0.49453     0.33368     0.02953    -0.11116     0.07185
  largest force 7.1 meV/Å
point 6
DAV:  14    -0.393498718258E+03    0.18917E-09   -0.32688E-10   736   0.615E-05
   1 F= -.39349872E+03 E0= -.39349872E+03  d E =-.133216E-24
  in kB       0.93489     0.47954     0.32603     0.03476    -0.11026     0.08278
  largest force 6.2 meV/Å
point 7
DAV:  14    -0.393498754720E+03   -0.57844E-09   -0.78588E-10   736   0.796E-05
   1 F= -.39349875E+03 E0= -.39349875E+03  d E =-.917363E-25
  in kB       0.91265     0.47391     0.32300     0.02985    -0.11250     0.10286
  largest force 4.4 meV/Å
point 8
DAV:  14    -0.393498769713E+03    0.24047E-08   -0.29593E-10   736   0.572E-05
   1 F= -.39349877E+03 E0= -.39349877E+03  d E =-.118041E-24
  in kB       0.90990     0.48046     0.33773     0.03444    -0.11641     0.10552
  largest force 1.6 meV/Å
point 9
DAV:  14    -0.393498769714E+03   -0.82582E-09   -0.49144E-11   688   0.500E-06
   1 F= -.39349877E+03 E0= -.39349877E+03  d E =-.118133E-24
  in kB       0.90990     0.48047     0.33774     0.03445    -0.11642     0.10552
  largest force 1.6 meV/Å
```

The last point's cell, positions and forces are:

```
  volume of cell :     1268.14
      direct lattice vectors                 reciprocal lattice vectors
     5.154293800 -0.001294000  0.000577900     0.194014277 -0.002274524 -0.016484717
     0.173590300 14.843815400 -0.005072800     0.000019203  0.067360914 -0.020440109
     1.467131200  5.028621200 16.573330900    -0.000006759  0.000020697  0.060332220

 POSITION                                       TOTAL-FORCE (eV/Angst)
 -----------------------------------------------------------------------------------
      1.11838     10.44117      8.02833         0.000232      0.000129     -0.000107
      3.69138     10.43009      8.03986         0.000004      0.000185     -0.000209
      2.40129      8.89314      7.78876         0.000134      0.000174      0.000073
      4.99200     10.21498      9.58281         0.000246      0.000225     -0.000443
      4.97515     10.67911      6.49726         0.000021     -0.000001      0.000450
      2.41403     11.98108      8.31319         0.000039     -0.000228     -0.000253
      3.29108      2.81412      8.08228        -0.000238      0.000356      0.000191
      1.90630      4.01571      8.89456         0.000338     -0.000168     -0.000008
      3.13583      7.57924      0.91191         0.000988     -0.000218      0.000530
      3.48434     13.59487     16.16666        -0.001479      0.000189     -0.000487
      5.83838      6.20866     14.10728         0.000075     -0.000362     -0.000153
      0.91692      5.88418      1.91493        -0.000173     -0.000107      0.000345
      5.82432     14.83162     14.53363         0.000554      0.000569     -0.000503
      5.47738     15.86823      6.40228        -0.000088     -0.000209      0.000483
      4.47956     14.37176      7.27221         0.000053      0.000215      0.000086
      2.17594     15.79797     13.61889        -0.000519     -0.000689      0.000611
      4.47155      4.78868      2.44942        -0.000083     -0.000016     -0.000230
      2.10633      5.26100     13.06684        -0.000036      0.000311      0.000427
      3.60147      7.88096      4.45160        -0.000429      0.000182     -0.000195
      1.95458      8.93781      3.98321         0.000466     -0.000183      0.000421
      5.60979     14.22756     10.67193         0.000253      0.000245     -0.000382
      1.86421     15.30896      9.73996        -0.000190      0.000037      0.000191
      4.68787      4.88751      6.35397        -0.000459     -0.000284     -0.000125
      0.68343      6.32090      5.55782         0.000374     -0.000272      0.000176
      3.73800      8.65832     12.69839        -0.000307      0.000054     -0.000179
      2.13047      8.73646     11.52459         0.000653     -0.000103      0.000111
      6.12808     10.44731     14.83219         0.000279     -0.000236      0.000039
      4.89819     15.19498      2.16836        -0.000046      0.000258     -0.000832
      2.16200      2.85915      4.27151        -0.000085     -0.000769      0.000113
      4.87440      6.35020      9.88033         0.000034      0.000213     -0.000018
      3.59145      7.62624     16.44467        -0.000319      0.000113     -0.000289
      2.26138     12.96773      4.49861        -0.000174      0.000708     -0.000570
      3.38715     12.44699     12.27373        -0.000293      0.000130     -0.000256
      4.85630     10.81091      2.00929        -0.000109     -0.000329      0.000231
      3.87230     18.15247     16.13899         0.000190     -0.000242      0.000356
      4.46949     17.67501     11.90514         0.000091      0.000121      0.000404
 -----------------------------------------------------------------------------------
    total drift:                                0.000311     -0.001893      0.003678
```

Strain 2 is ε₂ = 1%.

```
point 1
DAV:  11    -0.393492431410E+03   -0.46405E-06   -0.11440E-05  1232   0.702E-03
   1 F= -.39349243E+03 E0= -.39349243E+03  d E =-.147517E-14
  in kB      -2.26728    -2.88144    -1.12259    -0.34848     0.32727     0.58389
  largest force 206.6 meV/Å
point 2
DAV:   8    -0.393499976059E+03    0.12004E-06   -0.90245E-06  1464   0.724E-03
   1 F= -.39349998E+03 E0= -.39349998E+03  d E =-.369237E-13
  in kB      -0.79079    -0.80502    -0.58345    -0.05369    -0.05187     0.07627
  largest force 17.6 meV/Å
point 3
DAV:   7    -0.393500146170E+03    0.12083E-05   -0.25910E-06   960   0.400E-03
   1 F= -.39350015E+03 E0= -.39350015E+03  d E =-.551848E-12
  in kB      -0.74072    -0.91710    -0.59078    -0.06797    -0.01118     0.09266
  largest force 7.1 meV/Å
point 4
DAV:   6    -0.393500231942E+03   -0.16121E-05   -0.51241E-06  1216   0.569E-03
   1 F= -.39350023E+03 E0= -.39350023E+03  d E =-.835162E-12
  in kB      -0.83674    -0.96542    -0.61347    -0.09150    -0.01295     0.11201
  largest force 3.1 meV/Å
point 5
DAV:  14    -0.393500238976E+03   -0.17171E-08   -0.46236E-10   712   0.712E-05
   1 F= -.39350024E+03 E0= -.39350024E+03  d E =-.115179E-10
  in kB      -0.84824    -0.94733    -0.61992    -0.09724    -0.01359     0.10791
  largest force 2.3 meV/Å
point 6
DAV:  14    -0.393500238977E+03   -0.36380E-11    0.36395E-11   688   0.537E-06
   1 F= -.39350024E+03 E0= -.39350024E+03  d E =-.117627E-24
  in kB      -0.84824    -0.94733    -0.61993    -0.09724    -0.01360     0.10791
  largest force 2.3 meV/Å
```

The last point's cell, positions and forces are:

```
  volume of cell :     1293.76
      direct lattice vectors                 reciprocal lattice vectors
     5.206357400 -0.001306900  0.000577900     0.192074133 -0.002252004 -0.016484717
     0.175343700 14.992253600 -0.005072800     0.000019010  0.066693974 -0.020440109
     1.481950700  5.078907400 16.573330900    -0.000006692  0.000020492  0.060332220

 POSITION                                       TOTAL-FORCE (eV/Angst)
 -----------------------------------------------------------------------------------
      1.13942     10.54878      8.02218         0.000353      0.000014     -0.000009
      3.73859     10.53701      8.03366        -0.000581     -0.000170      0.000292
      2.43476      9.00758      7.77756         0.000068      0.002103      0.000366
      5.05230     10.31195      9.56879        -0.000170      0.000102     -0.000304
      5.03485     10.79254      6.49740        -0.000115     -0.000193      0.000582
      2.44847     12.08237      8.30932        -0.000115     -0.001817     -0.000223
      3.33789      2.85191      8.08176        -0.001290      0.000127      0.000895
      1.95024      4.04833      8.89680         0.000590     -0.000654     -0.000407
      3.13962      7.62434      0.89475        -0.001240      0.000243     -0.000085
      3.53300     13.74736     16.16809         0.001521      0.000869     -0.000325
      5.90350      6.25994     14.08798         0.000444     -0.000777     -0.001575
      0.90036      5.94463      1.90152        -0.000433     -0.000853      0.000156
      5.87183     14.98336     14.54649        -0.000263     -0.000730      0.001161
      5.51978     16.03751      6.40886        -0.000838     -0.001911      0.000429
      4.52689     14.52453      7.25465         0.001334      0.001700     -0.000837
      2.20229     15.92486     13.65822        -0.000700     -0.000530      0.000283
      4.49631      4.86619      2.43860         0.001231      0.000431      0.000028
      2.14509      5.32061     13.07707        -0.001534      0.000905      0.000701
      3.60573      7.95398      4.45668         0.000988     -0.000567      0.000598
      1.95122      8.99639      3.98193        -0.000406     -0.000418      0.000145
      5.69169     14.37580     10.66996         0.000843      0.000797     -0.000152
      1.89816     15.45388      9.74138        -0.000908     -0.000697      0.000359
      4.73270      4.94958      6.36077         0.001125      0.001365     -0.000955
      0.64789      6.40208      5.55706        -0.001210      0.000113     -0.000703
      3.79025      8.77093     12.69022         0.000115     -0.000292      0.000168
      2.18343      8.80547     11.51289        -0.000033      0.000520     -0.000465
      6.19650     10.53596     14.81085         0.000397     -0.000074     -0.000220
      4.93397     15.36643      2.18762        -0.000092     -0.000138      0.000357
      2.16479      2.92320      4.27154        -0.000011     -0.000320      0.000106
      4.95165      6.40483      9.89778        -0.000022      0.000443      0.001007
      3.62414      7.69526     16.43372         0.000362     -0.000249     -0.000292
      2.26831     13.08864      4.48494        -0.000105      0.000465      0.000716
      3.44112     12.57822     12.26164        -0.000203      0.000163     -0.000157
      4.88016     10.88647      2.02003         0.000088      0.000202     -0.000163
      3.89310     18.33695     16.17765         0.000153     -0.000658     -0.001017
      4.52828     17.83864     11.93501         0.000657      0.000483     -0.000461
 -----------------------------------------------------------------------------------
    total drift:                               -0.000250     -0.002103     -0.002971
```

Strain 2 reversed is ε₂ = −1%.

```
point 1
DAV:  11    -0.393490877521E+03   -0.44929E-06   -0.11586E-05  1248   0.702E-03
   1 F= -.39349088E+03 E0= -.39349088E+03  d E =-.765983E-20
  in kB       1.86215     2.75479     0.81085     0.30257    -0.41248    -0.56270
  largest force 217.4 meV/Å
point 2
DAV:   8    -0.393498538649E+03    0.52803E-06   -0.11102E-05  1520   0.803E-03
   1 F= -.39349854E+03 E0= -.39349854E+03  d E =-.176323E-22
  in kB       0.39715     0.66738     0.27045     0.04043    -0.03765    -0.06765
  largest force 16.5 meV/Å
point 3
DAV:   8    -0.393498591988E+03   -0.46624E-06   -0.50481E-06  1120   0.501E-03
   1 F= -.39349859E+03 E0= -.39349859E+03  d E =-.255168E-23
  in kB       0.23395     0.71282     0.28624    -0.02283    -0.06753    -0.01103
  largest force 13.2 meV/Å
point 4
DAV:   6    -0.393498852610E+03   -0.68631E-06   -0.79675E-06  1336   0.664E-03
   1 F= -.39349885E+03 E0= -.39349885E+03  d E =-.170516E-22
  in kB       0.38252     0.76552     0.30699     0.02216    -0.07738    -0.05291
  largest force 4.9 meV/Å
point 5
DAV:  14    -0.393498863628E+03   -0.56389E-09   -0.10530E-10   736   0.369E-05
   1 F= -.39349886E+03 E0= -.39349886E+03  d E =-.175563E-22
  in kB       0.38385     0.74882     0.31566     0.02701    -0.07620    -0.05380
  largest force 1.7 meV/Å
point 6
DAV:  14    -0.393498863628E+03   -0.42564E-09    0.53936E-11   712   0.562E-06
   1 F= -.39349886E+03 E0= -.39349886E+03  d E =-.181392E-22
  in kB       0.38385     0.74882     0.31566     0.02702    -0.07620    -0.05380
  largest force 1.6 meV/Å
```

The last point's cell, positions and forces are:

```
  volume of cell :     1268.14
      direct lattice vectors                 reciprocal lattice vectors
     5.206357400 -0.001281100  0.000577900     0.192074133 -0.002297499 -0.016484717
     0.175343700 14.695377200 -0.005072800     0.000019011  0.068041328 -0.020440109
     1.481950700  4.978335000 16.573330900    -0.000006692  0.000020906  0.060332220

 POSITION                                       TOTAL-FORCE (eV/Angst)
 -----------------------------------------------------------------------------------
      1.15083     10.32524      8.02239         0.000267     -0.000075      0.000043
      3.75035     10.31390      8.03487         0.000393     -0.000192      0.000003
      2.44701      8.78194      7.79503        -0.000163     -0.001391     -0.000066
      5.06466     10.11430      9.57316         0.000402     -0.000118      0.000709
      5.04644     10.54936      6.49638         0.000245     -0.000157      0.000117
      2.45985     11.86000      8.29524         0.000501      0.000536      0.000468
      3.34348      2.79795      8.09403         0.000526     -0.000321     -0.001003
      1.94895      4.00016      8.88992         0.000021     -0.000042      0.000729
      3.11642      7.46662      0.89046         0.000899      0.000027      0.000050
      3.52439     13.49026     16.15304        -0.000482     -0.001023      0.000000
      5.89773      6.13692     14.12325        -0.000423      0.000185     -0.000199
      0.88371      5.82741      1.89779         0.001103      0.000407      0.000225
      5.85239     14.69447     14.54949        -0.000860      0.000637     -0.001137
      5.54334     15.72051      6.40265        -0.000055      0.000579     -0.000096
      4.53350     14.22280      7.25707        -0.000989     -0.000864      0.000707
      2.18116     15.63635     13.65658         0.000991      0.000163      0.000412
      4.48391      4.74689      2.44635        -0.000942      0.000529     -0.000499
      2.12092      5.18190     13.09905         0.000011     -0.000106      0.000211
      3.61477      7.80233      4.44834        -0.000278      0.000160     -0.000237
      1.95032      8.83166      3.97531         0.000139      0.000006     -0.000327
      5.68927     14.07876     10.66014         0.000048      0.000128     -0.000239
      1.89646     15.16181      9.73696         0.000345     -0.000015     -0.000276
      4.74034      4.85387      6.36550        -0.001230     -0.001036     -0.000389
      0.65223      6.29763      5.54014         0.001046      0.000179      0.000450
      3.78112      8.56807     12.69841        -0.001300      0.000413     -0.000605
      2.18161      8.63183     11.51257         0.000850     -0.000368      0.001196
      6.20002     10.35261     14.79762        -0.000617     -0.000036      0.000719
      4.94225     15.07019      2.17675        -0.000061      0.000344     -0.000718
      2.17416      2.85720      4.28214        -0.000144     -0.000283      0.000123
      4.94932      6.27285      9.90039        -0.000202      0.000935     -0.000986
      3.62614      7.56201     16.43792         0.000035      0.000343     -0.000119
      2.28164     12.84008      4.48312         0.000064      0.000122     -0.000080
      3.43698     12.33672     12.25215         0.000172      0.000096      0.000036
      4.88686     10.67859      2.01336        -0.000107      0.000165      0.000365
      3.89942     17.96564     16.18218        -0.000110      0.000147      0.000415
      4.50635     17.48478     11.93563        -0.000096     -0.000074      0.000003
 -----------------------------------------------------------------------------------
    total drift:                                0.000530     -0.000646      0.002333
```

Strain 3 is ε₃ = 1%.

```
point 1
DAV:  11    -0.393494227041E+03   -0.40271E-06   -0.11321E-05  1248   0.697E-03
   1 F= -.39349423E+03 E0= -.39349423E+03  d E =-.106137E-14
  in kB      -1.89022    -1.08840    -2.39075    -0.03802     0.29565     0.05934
  largest force 205.9 meV/Å
point 2
DAV:   8    -0.393499749924E+03    0.15070E-06   -0.78066E-06  1328   0.658E-03
   1 F= -.39349975E+03 E0= -.39349975E+03  d E =-.338839E-25
  in kB      -0.66186    -0.53770    -0.91397    -0.05840    -0.06188     0.05223
  largest force 15.9 meV/Å
point 3
DAV:   7    -0.393499849968E+03    0.96578E-06   -0.20222E-06   840   0.374E-03
   1 F= -.39349985E+03 E0= -.39349985E+03  d E =-.321051E-24
  in kB      -0.67699    -0.57162    -0.96966    -0.00947    -0.05522     0.04315
  largest force 6.7 meV/Å
point 4
DAV:   6    -0.393499924795E+03   -0.77175E-06   -0.28356E-06  1048   0.426E-03
   1 F= -.39349992E+03 E0= -.39349992E+03  d E =-.198281E-24
  in kB      -0.73241    -0.58195    -0.99792    -0.02731    -0.05051     0.05119
  largest force 2.7 meV/Å
point 5
DAV:  14    -0.393499935839E+03   -0.12315E-08   -0.80508E-10   736   0.760E-05
   1 F= -.39349994E+03 E0= -.39349994E+03  d E =-.195427E-24
  in kB      -0.73262    -0.58460    -0.98155    -0.03319    -0.05244     0.05630
  largest force 2.5 meV/Å
point 6
DAV:  14    -0.393499935841E+03   -0.16735E-09    0.35437E-11   712   0.839E-06
   1 F= -.39349994E+03 E0= -.39349994E+03  d E =-.208216E-24
  in kB      -0.73263    -0.58460    -0.98154    -0.03319    -0.05243     0.05629
  largest force 2.5 meV/Å
```

The last point's cell, positions and forces are:

```
  volume of cell :     1293.76
      direct lattice vectors                 reciprocal lattice vectors
     5.206357400 -0.001294000  0.000583700     0.192074133 -0.002274524 -0.016321502
     0.175343700 14.843815400 -0.005123500     0.000019011  0.067360914 -0.020237732
     1.481950700  5.028621200 16.739064200    -0.000006692  0.000020697  0.059734871

 POSITION                                       TOTAL-FORCE (eV/Angst)
 -----------------------------------------------------------------------------------
      1.15018     10.43056      8.11218        -0.000536     -0.000126     -0.000104
      3.74956     10.41898      8.12354         0.000519      0.000371     -0.000201
      2.44593      8.88785      7.87712         0.000465      0.000329      0.000047
      5.06309     10.21020      9.66219         0.000061      0.000255     -0.001721
      5.04616     10.66052      6.58571         0.000166     -0.000392      0.002445
      2.45925     11.96561      8.38843         0.000252     -0.000769     -0.000041
      3.34385      2.83468      8.16091         0.000165     -0.000217     -0.000260
      1.94941      4.02691      8.97148         0.000236     -0.000045     -0.000275
      3.12276      7.54393      0.90021        -0.000253     -0.000200     -0.000027
      3.52932     13.60967     16.32288         0.000807      0.000595     -0.000808
      5.89898      6.20740     14.25258         0.000097      0.000119     -0.000414
      0.88281      5.88399      1.92281         0.000816      0.000356     -0.000105
      5.87106     14.83790     14.68705        -0.000738     -0.001099      0.001023
      5.52932     15.87729      6.48149        -0.000513     -0.000531      0.000310
      4.53222     14.37330      7.33870         0.000310      0.000554     -0.000199
      2.18611     15.78765     13.78090        -0.000854      0.000222      0.000192
      4.48322      4.80656      2.47565         0.000057      0.000145     -0.000002
      2.11986      5.25406     13.22471         0.000014      0.000432     -0.000362
      3.60699      7.88364      4.49738        -0.000254      0.000160     -0.000057
      1.94380      8.91144      4.01767         0.000039     -0.000068      0.000291
      5.69682     14.23018     10.76112         0.000255      0.000250      0.000105
      1.90066     15.30961      9.82990        -0.000675     -0.000545      0.000144
      4.73921      4.91205      6.42497        -0.000003     -0.000011     -0.000096
      0.64585      6.35433      5.59004        -0.000466     -0.000519      0.000307
      3.78282      8.65700     12.81050        -0.001022     -0.000104     -0.000741
      2.17659      8.73188     11.63404         0.001545     -0.000051      0.001005
      6.20458     10.45651     14.95199         0.000016      0.000574     -0.000203
      4.94021     15.20991      2.20171        -0.000086      0.000180      0.000008
      2.16723      2.88445      4.32332         0.000065     -0.000389      0.000450
      4.94981      6.33562      9.99270        -0.000917     -0.000190      0.000497
      3.62975      7.63371     16.59601        -0.000123     -0.000160     -0.000177
      2.27687     12.95896      4.54756         0.000070      0.000569      0.000018
      3.44916     12.46008     12.37446         0.000131      0.000114      0.000096
      4.88328     10.78491      2.03376        -0.000037      0.000398     -0.000270
      3.90006     18.14976     16.32505         0.000147     -0.000788     -0.001006
      4.50149     17.66394     12.04538         0.000244      0.000582      0.000129
 -----------------------------------------------------------------------------------
    total drift:                                0.001198     -0.003180      0.003072
```

Strain 3 reversed is ε₃ = −1%.

```
point 1
DAV:  11    -0.393493339508E+03   -0.48317E-06   -0.11598E-05  1232   0.704E-03
   1 F= -.39349334E+03 E0= -.39349334E+03  d E =-.585120E-20
  in kB       1.45429     0.84374     2.18229    -0.03193    -0.38179     0.01086
  largest force 218.0 meV/Å
point 2
DAV:   8    -0.393498911777E+03    0.26328E-07   -0.78190E-06  1304   0.672E-03
   1 F= -.39349891E+03 E0= -.39349891E+03  d E =-.231108E-23
  in kB       0.20980     0.30947     0.68821    -0.01686    -0.03276     0.01378
  largest force 8.3 meV/Å
point 3
DAV:   7    -0.393498903583E+03    0.10904E-05   -0.25753E-06   984   0.394E-03
   1 F= -.39349890E+03 E0= -.39349890E+03  d E =-.644384E-24
  in kB       0.15227     0.32288     0.70942    -0.05814    -0.01158     0.03130
  largest force 13.6 meV/Å
point 4
DAV:   6    -0.393499097651E+03   -0.12958E-05   -0.80220E-06  1392   0.661E-03
   1 F= -.39349910E+03 E0= -.39349910E+03  d E =-.102145E-22
  in kB       0.26416     0.33282     0.75032    -0.03186    -0.01977     0.00947
  largest force 1.9 meV/Å
point 5
DAV:  14    -0.393499110901E+03   -0.36252E-08   -0.31788E-10   736   0.682E-05
   1 F= -.39349911E+03 E0= -.39349911E+03  d E =-.161505E-22
  in kB       0.25380     0.34988     0.73447    -0.03304    -0.02981     0.00762
  largest force 1.6 meV/Å
point 6
DAV:  14    -0.393499110904E+03   -0.65120E-09    0.31906E-11   712   0.500E-06
   1 F= -.39349911E+03 E0= -.39349911E+03  d E =-.169774E-22
  in kB       0.25379     0.34987     0.73445    -0.03303    -0.02982     0.00763
  largest force 1.6 meV/Å
```

The last point's cell, positions and forces are:

```
  volume of cell :     1268.14
      direct lattice vectors                 reciprocal lattice vectors
     5.206357400 -0.001294000  0.000572100     0.192074133 -0.002274524 -0.016651230
     0.175343700 14.843815400 -0.005022100     0.000019011  0.067360914 -0.020646575
     1.481950700  5.028621200 16.407597600    -0.000006691  0.000020697  0.060941636

 POSITION                                       TOTAL-FORCE (eV/Angst)
 -----------------------------------------------------------------------------------
      1.14027     10.44290      7.93546         0.000326      0.000387     -0.000113
      3.73948     10.43092      7.94807        -0.000540      0.000547      0.000586
      2.43571      8.90065      7.69975         0.000012     -0.000379     -0.000102
      5.05407     10.21710      9.48318         0.000044     -0.000140      0.001144
      5.03518     10.67838      6.41086        -0.000229      0.000311     -0.001596
      2.44934     11.97640      8.21731        -0.000075      0.000418     -0.000006
      3.33697      2.81368      8.01474         0.000549      0.000021     -0.000293
      1.95089      4.02122      8.81572        -0.000297     -0.000341      0.000218
      3.13429      7.54627      0.88247         0.000251     -0.000243      0.000800
      3.53005     13.62891     15.99653        -0.001127      0.001052     -0.000349
      5.89902      6.19180     13.96819         0.000715      0.000271     -0.000645
      0.90228      5.88727      1.87329         0.000193     -0.000385     -0.000054
      5.85301     14.84365     14.40795         0.000122     -0.000657     -0.000012
      5.53423     15.87751      6.32319        -0.000125      0.000537     -0.000366
      4.52763     14.37378      7.17058        -0.000944     -0.000959      0.000455
      2.19916     15.77560     13.53541         0.000928      0.000488     -0.000035
      4.49745      4.80632      2.40523         0.000033     -0.000302     -0.000023
      2.14430      5.25633     12.95801        -0.000824     -0.001096      0.000909
      3.61543      7.87138      4.40937         0.001349     -0.000778      0.000124
      1.95898      8.91377      3.94024        -0.000690     -0.000126     -0.000062
      5.68182     14.22857     10.56694         0.000105      0.000068     -0.000015
      1.89205     15.30882      9.64552         0.000073      0.000118     -0.000081
      4.73482      4.88983      6.29735         0.000113     -0.000588      0.000589
      0.65647      6.34406      5.50610        -0.000378      0.000534     -0.001129
      3.78688      8.68031     12.57729         0.000616     -0.000261     -0.000655
      2.18750      8.70452     11.38992        -0.000349      0.000278      0.000483
      6.18989     10.43097     14.65389         0.000180     -0.000048      0.000414
      4.93544     15.22375      2.16242        -0.000077      0.000037     -0.000135
      2.17088      2.89366      4.22928         0.000325      0.000609     -0.000186
      4.95329      6.34485      9.79939         0.000362      0.000705     -0.000028
      3.61925      7.62483     16.27783        -0.000068     -0.000054     -0.000074
      2.27192     12.96507      4.42147         0.000144     -0.000773     -0.000176
      3.42613     12.45629     12.13894        -0.000487      0.000282     -0.000593
      4.88475     10.77696      1.99994         0.000142     -0.000013     -0.000225
      3.89399     18.15241     16.03680         0.000152      0.000038      0.000380
      4.53550     17.66632     11.82601        -0.000525      0.000441      0.000854
 -----------------------------------------------------------------------------------
    total drift:                               -0.000413     -0.001637     -0.002470
```

Strain 4 is ε₄ = 1.5%.

```
point 1
DAV:  11    -0.393492590116E+03   -0.36964E-06   -0.11376E-05  1264   0.707E-03
   1 F= -.39349259E+03 E0= -.39349259E+03  d E =-.170882E-15
  in kB       0.58902     0.44285     0.34296     0.86205    -1.69233     0.00378
  largest force 201.6 meV/Å
point 2
DAV:   9    -0.393498839557E+03   -0.13461E-09   -0.39804E-06   928   0.511E-03
   1 F= -.39349884E+03 E0= -.39349884E+03  d E =-.107937E-19
  in kB      -0.15964    -0.12885    -0.20492     0.16887    -0.44152    -0.10809
  largest force 39.5 meV/Å
point 3
DAV:   8    -0.393499188854E+03   -0.16218E-06   -0.70082E-06  1368   0.637E-03
   1 F= -.39349919E+03 E0= -.39349919E+03  d E =-.389791E-21
  in kB      -0.18464    -0.09433    -0.18928     0.12589    -0.50694    -0.00423
  largest force 19.6 meV/Å
point 4
DAV:   7    -0.393499431111E+03    0.73235E-06   -0.20584E-06  1024   0.330E-03
   1 F= -.39349943E+03 E0= -.39349943E+03  d E =-.944007E-20
  in kB      -0.08626    -0.08744    -0.17205     0.22024    -0.56659    -0.04005
  largest force 8.6 meV/Å
point 5
DAV:  14    -0.393499458345E+03    0.33651E-08   -0.54440E-10   736   0.917E-05
   1 F= -.39349946E+03 E0= -.39349946E+03  d E =-.981701E-20
  in kB      -0.12394    -0.06948    -0.16776     0.20942    -0.54860    -0.05480
  largest force 8.4 meV/Å
point 6
DAV:  14    -0.393499486527E+03   -0.87675E-09   -0.46446E-11   712   0.345E-05
   1 F= -.39349949E+03 E0= -.39349949E+03  d E =-.773013E-20
  in kB      -0.12431    -0.07724    -0.17473     0.20294    -0.53604    -0.04762
  largest force 1.7 meV/Å
point 7
DAV:  14    -0.393499486528E+03   -0.20736E-09   -0.21561E-12   688   0.523E-06
   1 F= -.39349949E+03 E0= -.39349949E+03  d E =-.780054E-20
  in kB      -0.12431    -0.07725    -0.17473     0.20293    -0.53603    -0.04762
  largest force 1.7 meV/Å
```

The last point's cell, positions and forces are:

```
  volume of cell :     1280.88
      direct lattice vectors                 reciprocal lattice vectors
     5.206357400 -0.001289700  0.000568200     0.192074133 -0.002151010 -0.016468585
     0.175343700 14.843777400  0.106255800     0.000019011  0.067518013 -0.020946494
     1.481950700  5.152921200 16.611045600    -0.000006692 -0.000431819  0.060335458

 POSITION                                       TOTAL-FORCE (eV/Angst)
 -----------------------------------------------------------------------------------
      1.13109     10.50609      8.10074        -0.000197      0.000090     -0.000011
      3.73036     10.49479      8.11247        -0.000070     -0.000089      0.000109
      2.42700      8.96447      7.86215        -0.000187      0.000327     -0.000156
      5.04462     10.28682      9.65033        -0.000230      0.000200     -0.000034
      5.02703     10.73493      6.57498        -0.000181      0.000022      0.000074
      2.43977     12.03991      8.38524        -0.000264      0.000022      0.000067
      3.34169      2.87054      8.12476         0.000019     -0.000188      0.000018
      1.96657      4.09113      8.92257         0.000299      0.000250      0.000063
      3.13525      7.55121      0.94657        -0.000140     -0.000333      0.000426
      3.52824     13.75965     16.26723         0.000130      0.000621     -0.000468
      5.91438      6.30687     14.15502        -0.000278      0.000219      0.000505
      0.90122      5.89941      1.94494         0.000061     -0.000089      0.000077
      5.84872     14.95303     14.66855         0.000716     -0.000294      0.000158
      5.53642     15.90757      6.50560        -0.001025     -0.001019     -0.000092
      4.49994     14.42858      7.36236         0.000777      0.000646     -0.000511
      2.20286     15.86653     13.78958        -0.000385      0.000173      0.000178
      4.49212      4.83079      2.48943         0.000211     -0.000212     -0.000248
      2.12860      5.35646     13.11584         0.000562     -0.000334     -0.000326
      3.62289      7.91117      4.52867        -0.000372      0.000055     -0.000206
      1.95826      8.93618      4.04545         0.000316      0.000013      0.000236
      5.68518     14.31379     10.77900        -0.000009     -0.000142     -0.000182
      1.89499     15.38856      9.84950        -0.000381     -0.000031      0.000288
      4.74992      4.92638      6.39940        -0.000223     -0.000190     -0.000351
      0.66300      6.37913      5.59211         0.000451     -0.000271      0.000262
      3.77876      8.73553     12.74735        -0.001332      0.000293     -0.001052
      2.16843      8.83760     11.57912         0.001384      0.000036      0.000881
      6.20238     10.56073     14.89006        -0.000073      0.000411     -0.000151
      4.94059     15.23420      2.29314         0.000131     -0.000158      0.000236
      2.17904      2.90659      4.30185         0.000042     -0.000303      0.000259
      4.96348      6.41989      9.91935        -0.000107      0.000121      0.000006
      3.63693      7.75450     16.49255        -0.000093     -0.000122     -0.000206
      2.28076     12.98006      4.56683         0.000238      0.000499     -0.000058
      3.44011     12.54381     12.35195         0.000239      0.000145      0.000171
      4.88425     10.79537      2.09459         0.000014     -0.000513     -0.000106
      3.88645     18.28068     16.31499         0.000189     -0.000136     -0.000114
      4.52703     17.75517     12.07470        -0.000232      0.000281      0.000255
 -----------------------------------------------------------------------------------
    total drift:                                0.000336     -0.000491     -0.002118
```

Strain 4 reversed is ε₄ = −1.5%.

```
point 1
DAV:  11    -0.393493527124E+03   -0.39050E-06   -0.12024E-05  1256   0.744E-03
   1 F= -.39349353E+03 E0= -.39349353E+03  d E =-.194163E-15
  in kB      -1.01317    -0.66779    -0.67328    -0.91668     1.60995     0.04113
  largest force 193.6 meV/Å
point 2
DAV:   9    -0.393499942154E+03    0.28499E-06   -0.31008E-06   872   0.466E-03
   1 F= -.39349994E+03 E0= -.39349994E+03  d E =-.338399E-12
  in kB      -0.39553    -0.08171    -0.14957    -0.21600     0.36145     0.07483
  largest force 22.4 meV/Å
point 3
DAV:   8    -0.393500272788E+03    0.11445E-05   -0.72489E-06  1280   0.681E-03
   1 F= -.39350027E+03 E0= -.39350027E+03  d E =-.501079E-11
  in kB      -0.22567    -0.13598    -0.09397    -0.20165     0.41642     0.10353
  largest force 17.4 meV/Å
point 4
DAV:   7    -0.393500490348E+03    0.48540E-06   -0.14235E-06   824   0.318E-03
   1 F= -.39350049E+03 E0= -.39350049E+03  d E =-.980118E-12
  in kB      -0.33612    -0.16680    -0.13713    -0.25547     0.46440     0.10684
  largest force 3.9 meV/Å
point 5
DAV:  14    -0.393500497484E+03   -0.20009E-08   -0.53850E-10   736   0.779E-05
   1 F= -.39350050E+03 E0= -.39350050E+03  d E =-.109987E-11
  in kB      -0.34107    -0.16280    -0.14261    -0.25122     0.45376     0.09925
  largest force 2.9 meV/Å
point 6
DAV:  14    -0.393500497484E+03   -0.20009E-09   -0.14561E-11   736   0.634E-06
   1 F= -.39350050E+03 E0= -.39350050E+03  d E =-.110763E-11
  in kB      -0.34109    -0.16281    -0.14263    -0.25121     0.45376     0.09925
  largest force 2.9 meV/Å
```

The last point's cell, positions and forces are:

```
  volume of cell :     1280.88
      direct lattice vectors                 reciprocal lattice vectors
     5.206357400 -0.001298300  0.000587600     0.192074133 -0.002398294 -0.016502705
     0.175343700 14.843853400 -0.116401400     0.000019010  0.067211394 -0.019936024
     1.481950700  4.904321200 16.535616200    -0.000006692  0.000473215  0.060335769

 POSITION                                       TOTAL-FORCE (eV/Angst)
 -----------------------------------------------------------------------------------
      1.15784     10.36776      7.94643        -0.000103     -0.000049      0.000101
      3.75709     10.35585      7.95830         0.000286      0.000993      0.000899
      2.45341      8.82443      7.71532         0.000134     -0.000377      0.000112
      5.07075     10.14252      9.49465         0.000497     -0.000069     -0.000355
      5.05296     10.60320      6.42083         0.000208     -0.000208      0.000382
      2.46709     11.90267      8.21895         0.000588      0.000325      0.000327
      3.34245      2.77375      8.05413         0.001311     -0.000079     -0.001512
      1.93732      3.95571      8.86271        -0.000944     -0.000064      0.000729
      3.12071      7.54036      0.84446        -0.000929      0.000901     -0.001236
      3.53422     13.47622     16.05379         0.000730     -0.001299      0.001117
      5.87825      6.09551     14.05479         0.000221     -0.000271      0.000469
      0.88446      5.87010      1.85412        -0.000736     -0.000798      0.000372
      5.87825     14.72838     14.42832         0.000225     -0.000531     -0.000017
      5.53474     15.83857      6.29318        -0.000904      0.001083      0.000784
      4.56137     14.31703      7.14528        -0.000581     -0.000798      0.000473
      2.18164     15.70041     13.52721        -0.001222     -0.000285     -0.000204
      4.48997      4.77764      2.39165         0.001040      0.000537     -0.000372
      2.13241      5.15489     13.06200        -0.000052      0.000049     -0.000273
      3.59987      7.84156      4.38047         0.000379     -0.000376      0.000101
      1.94433      8.88752      3.91845        -0.000098     -0.000288      0.000290
      5.69249     14.14507     10.55015         0.000984      0.000782     -0.000512
      1.89705     15.23035      9.62764        -0.001014     -0.000902      0.000530
      4.72663      4.87167      6.32416         0.000407      0.000319     -0.000081
      0.63857      6.31758      5.50401        -0.000900     -0.000781      0.000614
      3.79060      8.60990     12.63748        -0.000910      0.000277     -0.000577
      2.19163      8.60775     11.44846         0.000201      0.000421      0.000430
      6.18895     10.33165     14.72002         0.000609      0.000145      0.001093
      4.93554     15.20002      2.07071        -0.000102      0.000249     -0.000296
      2.16116      2.86750      4.25278         0.000460      0.000579     -0.000048
      4.94055      6.26138      9.87195         0.000909     -0.000094     -0.000233
      3.60624      7.50446     16.37753         0.000243     -0.000621      0.000080
      2.27122     12.93945      4.39774         0.000007     -0.000208      0.000143
      3.43468     12.37592     12.16499        -0.001036      0.000857     -0.002545
      4.88572     10.76599      1.93695        -0.000155      0.000562     -0.000126
      3.90889     18.02287     16.04519        -0.000027     -0.000210     -0.000286
      4.50925     17.57634     11.79699         0.000276      0.000226     -0.000375
 -----------------------------------------------------------------------------------
    total drift:                                0.001688      0.000054      0.002253
```

Strain 5 is ε₅ = 1.5%.

```
point 1
DAV:  11    -0.393487048129E+03   -0.37812E-06   -0.11411E-05  1232   0.704E-03
   1 F= -.39348705E+03 E0= -.39348705E+03  d E =-.419864E-23
  in kB       0.42905     0.76697    -0.10235     0.79759    -0.06543    -2.69740
  largest force 256.1 meV/Å
point 2
DAV:   9    -0.393499895111E+03    0.30308E-06   -0.41024E-06  1080   0.527E-03
   1 F= -.39349990E+03 E0= -.39349990E+03  d E =-.391598E-24
  in kB      -0.24511    -0.03587    -0.11700    -0.01549    -0.10436    -0.36483
  largest force 26.2 meV/Å
point 3
DAV:   8    -0.393500245205E+03    0.49096E-06   -0.87822E-06  1432   0.715E-03
   1 F= -.39350025E+03 E0= -.39350025E+03  d E =-.208588E-22
  in kB      -0.30865    -0.00674    -0.16170     0.08455    -0.10248    -0.42913
  largest force 20.2 meV/Å
point 4
DAV:   7    -0.393500611986E+03    0.93073E-06   -0.30587E-06   952   0.451E-03
   1 F= -.39350061E+03 E0= -.39350061E+03  d E =-.319961E-23
  in kB      -0.31007    -0.00708    -0.15581     0.10562    -0.10694    -0.48942
  largest force 5.8 meV/Å
point 5
DAV:  14    -0.393500674131E+03    0.19390E-08   -0.72946E-10   712   0.920E-05
   1 F= -.39350067E+03 E0= -.39350067E+03  d E =-.198096E-23
  in kB      -0.31604    -0.01027    -0.15168     0.09351    -0.10564    -0.46357
  largest force 5.7 meV/Å
point 6
DAV:  14    -0.393500731882E+03    0.65629E-08   -0.84291E-10   736   0.101E-04
   1 F= -.39350073E+03 E0= -.39350073E+03  d E =-.815381E-24
  in kB      -0.33538    -0.00951    -0.13893     0.09706    -0.10808    -0.42492
  largest force 4.7 meV/Å
point 7
DAV:  14    -0.393500750424E+03    0.10696E-08   -0.38687E-10   736   0.640E-05
   1 F= -.39350075E+03 E0= -.39350075E+03  d E =-.927366E-24
  in kB      -0.34673    -0.00421    -0.12859     0.10975    -0.11687    -0.41195
  largest force 1.2 meV/Å
point 8
DAV:  14    -0.393500750424E+03   -0.19281E-09   -0.31863E-11   712   0.795E-06
   1 F= -.39350075E+03 E0= -.39350075E+03  d E =-.928985E-24
  in kB      -0.34673    -0.00421    -0.12858     0.10975    -0.11687    -0.41195
  largest force 1.2 meV/Å
```

The last point's cell, positions and forces are:

```
  volume of cell :     1280.88
      direct lattice vectors                 reciprocal lattice vectors
     5.206361700 -0.001294000  0.039625600     0.192208581 -0.002274524 -0.017926282
     0.175305700 14.843815400 -0.003757700     0.000172321  0.067360914 -0.020441402
     1.606250700  5.028621200 16.584445500    -0.000459209  0.000020697  0.060335664

 POSITION                                       TOTAL-FORCE (eV/Angst)
 -----------------------------------------------------------------------------------
      1.20299     10.42030      8.04423         0.000385      0.000454     -0.000219
      3.80193     10.40809      8.07807        -0.000211      0.000242     -0.000373
      2.50030      8.87754      7.81888         0.000020     -0.000153     -0.000052
      5.10643     10.19833      9.62337         0.000457      0.000142      0.000445
      5.10778     10.65328      6.54932         0.000035      0.000200     -0.000023
      2.51007     11.95392      8.33496         0.000201      0.000111      0.000025
      3.39631      2.82354      8.09487         0.000356     -0.000082     -0.000400
      2.00485      4.02273      8.90141         0.000194      0.000161      0.000451
      3.14694      7.60845      0.92589        -0.000652      0.000386     -0.000122
      3.64034     13.58610     16.15943         0.000170     -0.000565      0.000461
      6.00598      6.21500     14.15265         0.000334     -0.000181     -0.000564
      0.91986      5.90094      1.89707         0.000117      0.000410      0.000019
      5.97692     14.83418     14.57526        -0.000289     -0.000517      0.000180
      5.58175     15.87318      6.45036        -0.000640      0.000955     -0.000008
      4.59375     14.35872      7.29943        -0.000273     -0.000948      0.000463
      2.28956     15.81219     13.65532         0.000116      0.000210     -0.000023
      4.53035      4.79761      2.46490        -0.000265     -0.000805      0.000341
      2.22056      5.24293     13.09369        -0.000364      0.000140      0.000483
      3.65754      7.88673      4.46877        -0.000755      0.000160      0.000000
      1.99387      8.92497      4.01518         0.000470      0.000119      0.000177
      5.76686     14.22318     10.71122         0.000120     -0.000022      0.000249
      1.97246     15.30151      9.74171        -0.000234     -0.000034     -0.000070
      4.78467      4.90888      6.39600         0.000085      0.000357     -0.000520
      0.68846      6.36319      5.53813        -0.000361     -0.000902      0.000380
      3.83891      8.66241     12.73455         0.001028     -0.000144      0.000652
      2.24475      8.72172     11.54143        -0.000770     -0.000005     -0.000786
      6.26309     10.44588     14.86573         0.000459     -0.000092      0.000229
      4.96557     15.20508      2.22177         0.000027      0.000125     -0.000522
      2.20608      2.89648      4.28742         0.000290     -0.000386     -0.000076
      5.01147      6.34121      9.93713         0.000365      0.000303     -0.000345
      3.73696      7.62662     16.47403         0.000093      0.000018     -0.000380
      2.31854     12.96797      4.52180        -0.000017      0.000834      0.000072
      3.50800     12.46102     12.29515        -0.000270      0.000189     -0.000099
      4.94478     10.80881      2.05295        -0.000011     -0.000384      0.000111
      4.07664     18.14829     16.17998        -0.000059     -0.000089     -0.000240
      4.60606     17.66407     11.93900        -0.000153     -0.000209      0.000084
 -----------------------------------------------------------------------------------
    total drift:                                0.001691     -0.002948      0.008419
```

Strain 5 reversed is ε₅ = −1.5%.

```
point 1
DAV:  11    -0.393486131151E+03   -0.46317E-06   -0.11371E-05  1264   0.695E-03
   1 F= -.39348613E+03 E0= -.39348613E+03  d E =-.484934E-24
  in kB      -0.79070    -0.95620    -0.17509    -0.85898    -0.02836     2.76038
  largest force 274.8 meV/Å
point 2
DAV:   9    -0.393498708127E+03    0.41915E-06   -0.34098E-06  1008   0.482E-03
   1 F= -.39349871E+03 E0= -.39349871E+03  d E =-.102401E-23
  in kB      -0.10022    -0.27106    -0.17262    -0.02263     0.07901     0.37357
  largest force 48.5 meV/Å
point 3
DAV:   8    -0.393498251269E+03   -0.10564E-05   -0.12981E-05  1464   0.802E-03
   1 F= -.39349825E+03 E0= -.39349825E+03  d E =-.991774E-11
  in kB      -0.23689    -0.07000    -0.11478    -0.10702    -0.04528     0.38242
  largest force 45.7 meV/Å
point 4
DAV:   8    -0.393499560963E+03    0.21737E-06   -0.95701E-06  1472   0.690E-03
   1 F= -.39349956E+03 E0= -.39349956E+03  d E =-.191239E-23
  in kB      -0.20466    -0.25844    -0.16762    -0.12353     0.02201     0.53813
  largest force 7.0 meV/Å
point 5
DAV:  14    -0.393499759664E+03   -0.98953E-09   -0.11503E-09   736   0.112E-04
   1 F= -.39349976E+03 E0= -.39349976E+03  d E =-.136185E-23
  in kB      -0.17661    -0.24906    -0.19319    -0.13081     0.02260     0.50541
  largest force 6.1 meV/Å
point 6
DAV:  14    -0.393499827984E+03   -0.24884E-08   -0.19469E-09   736   0.142E-04
   1 F= -.39349983E+03 E0= -.39349983E+03  d E =-.146157E-23
  in kB      -0.16562    -0.22378    -0.19015    -0.15021     0.02679     0.46716
  largest force 6.2 meV/Å
point 7
DAV:  14    -0.393499877940E+03   -0.26193E-09   -0.51513E-10   736   0.716E-05
   1 F= -.39349988E+03 E0= -.39349988E+03  d E =-.347875E-23
  in kB      -0.13982    -0.23639    -0.19143    -0.14595     0.02564     0.46735
  largest force 2.3 meV/Å
point 8
DAV:  14    -0.393499895006E+03   -0.66211E-09   -0.25214E-10   712   0.499E-05
   1 F= -.39349990E+03 E0= -.39349990E+03  d E =-.652958E-23
  in kB      -0.12631    -0.24053    -0.19434    -0.13776     0.02765     0.46204
  largest force 1.2 meV/Å
point 9
DAV:  14    -0.393499895007E+03   -0.55479E-09    0.10136E-11   688   0.360E-06
   1 F= -.39349990E+03 E0= -.39349990E+03  d E =-.655061E-23
  in kB      -0.12631    -0.24052    -0.19434    -0.13776     0.02766     0.46204
  largest force 1.2 meV/Å
```

The last point's cell, positions and forces are:

```
  volume of cell :     1280.88
      direct lattice vectors                 reciprocal lattice vectors
     5.206353100 -0.001294000 -0.038469800     0.191961294 -0.002274523 -0.015045008
     0.175381700 14.843815400 -0.006387900    -0.000134298  0.067360914 -0.020441116
     1.357650700  5.028621200 16.562216300     0.000445825  0.000020697  0.060335563

 POSITION                                       TOTAL-FORCE (eV/Angst)
 -----------------------------------------------------------------------------------
      1.08724     10.45539      8.00236         0.000045     -0.000189      0.000398
      3.68686     10.44463      7.99263        -0.000060      0.000063      0.000030
      2.38147      8.91346      7.75707        -0.000393      0.000109      0.000055
      5.01039     10.23167      9.52087         0.000253     -0.000073     -0.000100
      4.97345     10.68782      6.44643        -0.000109      0.000099     -0.000503
      2.39802     11.99051      8.26997         0.000100     -0.000000     -0.000170
      3.28369      2.82094      8.08742        -0.000263      0.000595      0.000217
      1.89456      4.02473      8.88696         0.000513     -0.000375     -0.000383
      3.10006      7.48858      0.85662         0.000623     -0.000246      0.000244
      3.41857     13.63974     16.14356        -0.001082      0.000250     -0.000397
      5.79174      6.18704     14.06601         0.000493     -0.000481      0.000034
      0.86207      5.87471      1.90078        -0.000007      0.000439      0.000060
      5.73929     14.84088     14.51894         0.001053      0.000110     -0.000431
      5.48728     15.87640      6.34994        -0.000101     -0.000189     -0.000090
      4.46403     14.39051      7.20932         0.000156      0.000067     -0.000208
      2.09231     15.74641     13.67085        -0.000759     -0.000718      0.000471
      4.44777      4.81973      2.41769        -0.000314     -0.000244     -0.000123
      2.04320      5.26776     13.08977         0.000087     -0.000200      0.000284
      3.57245      7.86721      4.44157        -0.000020     -0.000195      0.000116
      1.91501      8.90051      3.95535         0.000275      0.000400     -0.000443
      5.60667     14.23751     10.61752         0.000179      0.000321     -0.000148
      1.81552     15.31937      9.73538        -0.000176     -0.000140      0.000184
      4.69205      4.88875      6.32616         0.000141     -0.000014      0.000019
      0.61940      6.33008      5.56004        -0.000254      0.000026      0.000216
      3.73060      8.67799     12.65311        -0.000119      0.000204      0.000526
      2.11764      8.71713     11.48446        -0.000108      0.000200     -0.000352
      6.12928     10.45285     14.74276         0.000104      0.000186      0.000032
      4.91237     15.22626      2.14110         0.000073     -0.000086      0.000382
      2.13397      2.87836      4.26518         0.000011      0.000510      0.000165
      4.88827      6.34043      9.85570         0.000417     -0.000120     -0.000276
      3.51219      7.63512     16.39850        -0.000193     -0.000237      0.000031
      2.23674     12.95053      4.44252         0.000062     -0.000526     -0.000248
      3.36218     12.45537     12.21222        -0.000390      0.000361     -0.000551
      4.83470     10.74836      1.97561         0.000003     -0.000715      0.000447
      3.72401     18.15064     16.17970         0.000112      0.000669      0.000167
      4.43019     17.66769     11.93563        -0.000354      0.000139      0.000345
 -----------------------------------------------------------------------------------
    total drift:                                0.000204     -0.000422     -0.001995
```

Strain 6 is ε₆ = 1.5%.

```
point 1
DAV:  11    -0.393482806044E+03   -0.34184E-06   -0.11865E-05  1264   0.752E-03
   1 F= -.39348281E+03 E0= -.39348281E+03  d E =-.546632E-13
  in kB      -0.38484    -0.56840    -0.13914    -3.32738     0.83570     0.83148
  largest force 228.3 meV/Å
point 2
DAV:   9    -0.393497820452E+03    0.59476E-06   -0.47755E-06  1080   0.553E-03
   1 F= -.39349782E+03 E0= -.39349782E+03  d E =-.405838E-12
  in kB      -0.20595    -0.18698    -0.21887    -0.44023     0.15028    -0.01994
  largest force 51.1 meV/Å
point 3
DAV:   9    -0.393497056603E+03   -0.11260E-07   -0.24718E-06  1016   0.432E-03
   1 F= -.39349706E+03 E0= -.39349706E+03  d E =-.658016E-13
  in kB      -0.39068    -0.02975    -0.07171    -0.42601     0.05947     0.10591
  largest force 53.1 meV/Å
point 4
DAV:   8    -0.393498943025E+03   -0.27346E-06   -0.94051E-06  1504   0.713E-03
   1 F= -.39349894E+03 E0= -.39349894E+03  d E =-.235495E-25
  in kB      -0.27412    -0.20581    -0.13484    -0.66378     0.15893     0.14932
  largest force 15.0 meV/Å
point 5
DAV:  14    -0.393499129049E+03    0.34797E-08   -0.19802E-09   736   0.156E-04
   1 F= -.39349913E+03 E0= -.39349913E+03  d E =-.111530E-24
  in kB      -0.30310    -0.21166    -0.14355    -0.61891     0.18503     0.13196
  largest force 6.7 meV/Å
point 6
DAV:  14    -0.393499187736E+03    0.34197E-09   -0.13837E-09   736   0.128E-04
   1 F= -.39349919E+03 E0= -.39349919E+03  d E =-.669026E-25
  in kB      -0.34316    -0.20378    -0.13370    -0.57027     0.18472     0.14175
  largest force 8.5 meV/Å
point 7
DAV:  14    -0.393499229395E+03   -0.20736E-09   -0.42217E-10   712   0.619E-05
   1 F= -.39349923E+03 E0= -.39349923E+03  d E =-.249064E-24
  in kB      -0.31336    -0.20772    -0.12617    -0.58325     0.18276     0.15423
  largest force 3.2 meV/Å
point 8
DAV:  14    -0.393499240897E+03    0.88039E-09   -0.21818E-10   712   0.474E-05
   1 F= -.39349924E+03 E0= -.39349924E+03  d E =-.264488E-24
  in kB      -0.31093    -0.21015    -0.13065    -0.58885     0.18885     0.15144
  largest force 1.5 meV/Å
point 9
DAV:  14    -0.393499240894E+03   -0.58208E-09    0.52380E-12   664   0.407E-06
   1 F= -.39349924E+03 E0= -.39349924E+03  d E =-.269273E-24
  in kB      -0.31093    -0.21014    -0.13065    -0.58884     0.18884     0.15145
  largest force 1.5 meV/Å
```

The last point's cell, positions and forces are:

```
  volume of cell :     1280.88
      direct lattice vectors                 reciprocal lattice vectors
     5.206347700  0.037753700  0.000577900     0.192101997 -0.003715289 -0.016484718
     0.286672300 14.845130500 -0.005072800    -0.000486224  0.067364561 -0.020440109
     1.519665400  5.039735800 16.573330900    -0.000006847  0.000020749  0.060332220

 POSITION                                       TOTAL-FORCE (eV/Angst)
 -----------------------------------------------------------------------------------
      1.22144     10.44410      8.01440         0.000014      0.000335      0.000120
      3.81909     10.45050      8.02520         0.000014     -0.000260      0.000168
      2.52670      8.90982      7.78284         0.000594      0.000089     -0.000033
      5.13503     10.25179      9.56320         0.000086      0.000115     -0.000248
      5.11491     10.70291      6.48869        -0.000042      0.000233     -0.000035
      2.51947     11.98821      8.28973        -0.000254      0.000116     -0.000124
      3.37583      2.83828      8.09465         0.000553     -0.000427     -0.000053
      1.99120      4.04514      8.90085        -0.000440      0.000459      0.000162
      3.15882      7.58072      0.91303        -0.000076     -0.000049      0.000095
      3.63425     13.63065     16.12515        -0.001017     -0.000010     -0.000039
      5.94092      6.27975     14.13886        -0.000640      0.000615      0.001029
      0.92782      5.89949      1.91376        -0.000132     -0.000181      0.000417
      5.95651     14.87638     14.54177         0.001152      0.000209     -0.000352
      5.66478     15.89380      6.39371        -0.000476     -0.000773      0.000307
      4.64209     14.39522      7.23013         0.000461      0.000660     -0.000294
      2.29833     15.79432     13.68942        -0.000484     -0.000563      0.000325
      4.53962      4.83593      2.44969         0.000375     -0.000050      0.000125
      2.14832      5.28760     13.09114         0.000863     -0.000797     -0.000895
      3.68600      7.89199      4.46170         0.000290     -0.000027      0.000269
      2.02226      8.92644      4.00424         0.000275      0.000132      0.000024
      5.78981     14.28491     10.65818         0.000453      0.000319     -0.000282
      2.00012     15.32752      9.73935        -0.000623     -0.000315      0.000256
      4.78573      4.91911      6.36460         0.000388      0.000099     -0.000355
      0.72573      6.31933      5.57274        -0.000360     -0.000662     -0.000110
      3.82683      8.67939     12.69168         0.000936     -0.000053      0.000505
      2.22785      8.79409     11.50905        -0.001219     -0.000162     -0.000779
      6.26389     10.52435     14.80979         0.000511     -0.000292      0.000387
      5.06694     15.24799      2.16937         0.000004      0.000015     -0.000250
      2.21380      2.87947      4.28586        -0.000123     -0.000304     -0.000100
      4.99293      6.37940      9.89569        -0.000451      0.000537      0.000243
      3.68280      7.68713     16.45084        -0.000137      0.000063     -0.000167
      2.38146     12.95489      4.46672         0.000217      0.000249     -0.000459
      3.53963     12.48922     12.24716        -0.000774      0.000537     -0.000784
      4.97843     10.80024      1.99416         0.000165     -0.000227      0.000404
      4.04875     18.19446     16.16613         0.000180      0.000091      0.000207
      4.63379     17.70622     11.94189        -0.000282      0.000281      0.000317
 -----------------------------------------------------------------------------------
    total drift:                               -0.000384     -0.001126     -0.002442
```

Strain 6 reversed is ε₆ = −1.5%.

```
point 1
DAV:  11    -0.393483507983E+03   -0.13574E-06   -0.11343E-05  1248   0.750E-03
   1 F= -.39348351E+03 E0= -.39348351E+03  d E =-.595404E-23
  in kB       0.05246     0.41138    -0.12757     3.27633    -0.94225    -0.82483
  largest force 234.7 meV/Å
point 2
DAV:   9    -0.393499111756E+03    0.28374E-06   -0.43196E-06  1016   0.529E-03
   1 F= -.39349911E+03 E0= -.39349911E+03  d E =-.564629E-23
  in kB      -0.13681    -0.01495    -0.13062     0.46847    -0.23108    -0.03752
  largest force 18.8 meV/Å
point 3
DAV:   8    -0.393499621475E+03   -0.65236E-07   -0.77191E-06  1384   0.679E-03
   1 F= -.39349962E+03 E0= -.39349962E+03  d E =-.109542E-21
  in kB      -0.18007    -0.02762    -0.17415     0.53409    -0.26343    -0.07544
  largest force 24.6 meV/Å
point 4
DAV:   7    -0.393499927225E+03    0.95024E-06   -0.20980E-06   848   0.377E-03
   1 F= -.39349993E+03 E0= -.39349993E+03  d E =-.239323E-22
  in kB      -0.16006    -0.05298    -0.16307     0.57538    -0.27598    -0.06819
  largest force 8.0 meV/Å
point 5
DAV:  14    -0.393500001203E+03   -0.66029E-09   -0.76227E-10   736   0.790E-05
   1 F= -.39350000E+03 E0= -.39350000E+03  d E =-.145918E-22
  in kB      -0.16538    -0.03042    -0.16201     0.55589    -0.27887    -0.09158
  largest force 6.0 meV/Å
point 6
DAV:  14    -0.393500065624E+03   -0.74033E-09   -0.46053E-10   736   0.696E-05
   1 F= -.39350007E+03 E0= -.39350007E+03  d E =-.118860E-22
  in kB      -0.14236    -0.02113    -0.16368     0.51208    -0.27558    -0.09458
  largest force 3.8 meV/Å
point 7
DAV:  14    -0.393500099518E+03   -0.23938E-08   -0.47654E-10   736   0.805E-05
   1 F= -.39350010E+03 E0= -.39350010E+03  d E =-.104096E-22
  in kB      -0.11644    -0.02062    -0.15429     0.49127    -0.28078    -0.08262
  largest force 3.2 meV/Å
point 8
DAV:  14    -0.393500112776E+03   -0.29468E-09   -0.25677E-10   736   0.550E-05
   1 F= -.39350011E+03 E0= -.39350011E+03  d E =-.806685E-23
  in kB      -0.12105    -0.02714    -0.15755     0.48842    -0.28347    -0.08528
  largest force 2.1 meV/Å
point 9
DAV:  14    -0.393500112777E+03    0.71304E-09   -0.33706E-11   688   0.106E-05
   1 F= -.39350011E+03 E0= -.39350011E+03  d E =-.805119E-23
  in kB      -0.12106    -0.02714    -0.15756     0.48843    -0.28347    -0.08529
  largest force 2.1 meV/Å
```

The last point's cell, positions and forces are:

```
  volume of cell :     1280.88
      direct lattice vectors                 reciprocal lattice vectors
     5.206367100 -0.040341700  0.000577900     0.192067878 -0.000834015 -0.016484717
     0.064015100 14.842500300 -0.005072800     0.000524247  0.067364846 -0.020440109
     1.444236000  5.017506600 16.573330900    -0.000006537  0.000020648  0.060332220

 POSITION                                       TOTAL-FORCE (eV/Angst)
 -----------------------------------------------------------------------------------
      1.07065     10.42774      8.03747        -0.000277     -0.000227      0.000207
      3.67147     10.39783      8.05096         0.000445     -0.000278     -0.000007
      2.35654      8.87761      7.79595         0.000229     -0.000237      0.000056
      4.98381     10.17161      9.58611         0.000031      0.000086     -0.000023
      4.96784     10.63722      6.51278        -0.000003     -0.000040     -0.000263
      2.39094     11.95149      8.32335        -0.000196      0.000174      0.000042
      3.30977      2.81278      8.07738        -0.000207     -0.000241      0.000162
      1.91151      4.00079      8.88620        -0.000480      0.000354     -0.000189
      3.09100      7.52320      0.86605         0.000046      0.000047      0.000319
      3.42217     13.61574     16.18611        -0.000180      0.000051      0.000014
      5.85564      6.10719     14.06175         0.000063     -0.000225      0.000261
      0.85458      5.87696      1.87488        -0.000799     -0.000205     -0.000061
      5.75949     14.80610     14.55558        -0.000037      0.000941     -0.000107
      5.39574     15.86279      6.41568         0.000113     -0.000615     -0.000010
      4.41843     14.35195      7.28408         0.000443      0.000332     -0.000429
      2.08614     15.76446     13.63667        -0.000137     -0.000312     -0.000151
      4.43878      4.78038      2.42009         0.000771      0.000460     -0.000138
      2.11915      5.20840     13.08223        -0.000124      0.000030      0.000127
      3.53596      7.86512      4.44467         0.000661     -0.000274     -0.000020
      1.87698      8.90081      3.96300        -0.000324      0.000475     -0.000528
      5.59133     14.16995     10.67122         0.000098      0.000149     -0.000219
      1.79557     15.28719      9.73844        -0.000228      0.000008      0.000001
      4.68998      4.88669      6.35729         0.000227      0.000386      0.000125
      0.57236      6.38229      5.51386        -0.000129     -0.000172     -0.000015
      3.74574      8.65924     12.70094         0.000464      0.000124      0.000517
      2.14168      8.64136     11.51910        -0.000481      0.000317     -0.000256
      6.13291     10.36366     14.80232        -0.001160      0.000206     -0.001327
      4.80605     15.18785      2.19539        -0.000051     -0.000260      0.000074
      2.12199      2.90278      4.26685        -0.000145      0.000439     -0.000302
      4.91085      6.29929      9.90206         0.000286     -0.000266     -0.000491
      3.56310      7.56541     16.41920         0.000067      0.000364      0.000572
      2.16605     12.97543      4.50778        -0.000082     -0.000523      0.000187
      3.33665     12.42692     12.26613         0.001280     -0.000997      0.001412
      4.78950     10.76871      2.03918         0.000086     -0.000199      0.000269
      3.74701     18.10725     16.19060        -0.000213      0.000204      0.000064
      4.40733     17.61520     11.92401        -0.000058     -0.000077      0.000123
 -----------------------------------------------------------------------------------
    total drift:                               -0.001163     -0.005203      0.004797
```

### From the stresses to their changes

With a finite basis, VASP's normal stresses carry an offset, which its energies don't, and which falls as one over the volume. It can be read from any strain that changes the volume, provided that both its cells settled and stayed in the same state. Between the two signs, Simpson's rule gives the work per volume as (σ₊ + 4σ₀ + σ₋)·ε/3, and the excess of that over the rise in energy per volume, divided by the change in relative volume, is the offset.

| strain | work (MPa) | rise in energy (MPa) | change in relative volume | offset (GPa) |
| --- | --- | --- | --- | --- |
| 1 | 0.48 | 0.08 | 0.020 | 0.020 |
| 2 | 0.25 | -0.17 | 0.020 | 0.021 |
| 3 | 0.32 | -0.10 | 0.020 | 0.021 |

Their median, 0.021 GPa, times the unstrained volume over the cell's own, is taken off every normal stress from here on. The values span 0.001 GPa. That leaves the unstrained cell with a stress of 0.004 -0.007 -0.003 0.004 -0.003 0.003 GPa.

Strain 1. Less the offset, the relaxed stress is 0.113 0.051 0.044 -0.003 0.005 0.008 GPa, and the opposite strain's -0.112 -0.069 -0.055 0.012 -0.011 -0.003. Half their difference is 0.113 0.060 0.049 -0.007 0.008 0.006 GPa. From the first points, with the atoms clamped, it is 0.431 0.207 0.168 -0.053 -0.041 0.015 GPa. The atoms relaxed away from where the strain put them. Taking half the difference between the two signs, the root mean square and the largest shift of each element are, in mÅ: Be 18.4 and 18.6; Cl 29.8 and 60.4; Xe 31.6 and 43.9.

Strain 2. Less the offset, the relaxed stress is 0.064 0.074 0.041 0.001 -0.011 0.010 GPa, and the opposite strain's -0.060 -0.096 -0.053 0.008 0.005 -0.003. Half their difference is 0.062 0.085 0.047 -0.003 -0.008 0.006 GPa. From the first points, with the atoms clamped, it is 0.207 0.282 0.097 -0.037 -0.057 0.033 GPa. The atoms relaxed away from where the strain put them. Taking half the difference between the two signs, the root mean square and the largest shift of each element are, in mÅ: Be 9.4 and 9.4; Cl 13.2 and 26.1; Xe 8.7 and 14.5.

Strain 3. Less the offset, the relaxed stress is 0.052 0.038 0.077 0.005 -0.006 0.003 GPa, and the opposite strain's -0.047 -0.056 -0.095 0.003 -0.001 0.003. Half their difference is 0.050 0.047 0.086 0.001 -0.002 0.000 GPa. From the first points, with the atoms clamped, it is 0.167 0.097 0.229 -0.034 -0.002 0.000 GPa. The atoms relaxed away from where the strain put them. Taking half the difference between the two signs, the root mean square and the largest shift of each element are, in mÅ: Be 11.1 and 11.4; Cl 12.7 and 24.8; Xe 12.9 and 19.6.

Strain 4. Less the offset, the relaxed stress is -0.009 -0.013 -0.004 0.054 0.005 -0.020 GPa, and the opposite strain's 0.013 -0.005 -0.007 -0.045 -0.010 0.025. Half their difference is -0.011 -0.004 0.002 0.049 0.007 -0.023 GPa. From the first points, with the atoms clamped, it is -0.080 -0.056 -0.051 0.165 0.002 -0.089 GPa. The atoms relaxed away from where the strain put them. Taking half the difference between the two signs, the root mean square and the largest shift of each element are, in mÅ: Be 16.2 and 16.3; Cl 19.4 and 34.4; Xe 14.4 and 26.9.

Strain 5. Less the offset, the relaxed stress is 0.014 -0.021 -0.008 0.012 0.041 -0.011 GPa, and the opposite strain's -0.008 0.003 -0.002 -0.003 -0.046 0.014. Half their difference is 0.011 -0.012 -0.003 0.007 0.044 -0.012 GPa. From the first points, with the atoms clamped, it is -0.061 -0.086 -0.004 0.002 0.273 -0.083 GPa. The atoms relaxed away from where the strain put them. Taking half the difference between the two signs, the root mean square and the largest shift of each element are, in mÅ: Be 22.6 and 23.6; Cl 27.1 and 63.2; Xe 34.1 and 62.2.

Strain 6. Less the offset, the relaxed stress is 0.010 0.000 -0.008 -0.019 -0.015 0.059 GPa, and the opposite strain's -0.009 -0.018 -0.005 0.028 0.009 -0.049. Half their difference is 0.009 0.009 -0.001 -0.024 -0.012 0.054 GPa. From the first points, with the atoms clamped, it is 0.022 0.049 0.001 -0.089 -0.083 0.330 GPa. The atoms relaxed away from where the strain put them. Taking half the difference between the two signs, the root mean square and the largest shift of each element are, in mÅ: Be 12.8 and 13.7; Cl 31.1 and 64.2; Xe 29.1 and 38.2.

### Checks

The energies give a second estimate of each strain's stiffness, ε·Cε/|ε|², which owes nothing to the stresses. It can be much noisier, since the number of plane waves changes in steps with the cell, and so is only a check against gross errors. The sag is the work done on a cell, by the trapezoid rule, less its rise in energy, as a mean over the two signs. It is near zero if the response is linear, and large if the atoms or electrons fell into another state.

| strain | stiffness from the stresses (GPa) | from the energies (GPa) | mean sag (meV/atom) | largest shift of an atom (mÅ) | largest stress that the fit misses (GPa) |
| --- | --- | --- | --- | --- | --- |
| 1 | 11.3 | 11.2 | 0.001 | 65.3 | 0.001 |
| 2 | 8.5 | 8.5 | 0.000 | 26.2 | 0.001 |
| 3 | 8.6 | 8.6 | 0.000 | 26.6 | 0.001 |
| 4 | 3.3 | 3.3 | 0.000 | 37.7 | 0.000 |
| 5 | 2.9 | 2.9 | 0.000 | 66.1 | 0.000 |
| 6 | 3.6 | 3.6 | -0.001 | 67.2 | 0.000 |

To test the k-mesh, strain 1's relaxed cells were calculated again on a 5×2×2 mesh, without relaxing further. Less the offset, the stress came out, in GPa, as:

```
strain 1          0.1127 0.0511 0.0435 -0.0030 0.0053 0.0084
strain 1 reversed -0.1124 -0.0697 -0.0553 0.0116 -0.0104 -0.0032
```

Divided by the strain's smallest component, 1%, the change in half their difference moves a constant by at most 0.02 GPa.

To test the strain's size, strain 6 was repeated at half of it.

For ε₆ = 0.75%, the points were:

```
point 1
DAV:  11    -0.393497818197E+03   -0.36356E-06   -0.11728E-05  1264   0.730E-03
   1 F= -.39349782E+03 E0= -.39349782E+03  d E =-.682816E-12
  in kB      -0.34809    -0.37503    -0.17705    -1.68101     0.40294     0.43668
  largest force 112.3 meV/Å
point 2
DAV:   8    -0.393501634746E+03    0.47201E-07   -0.79443E-06  1328   0.658E-03
   1 F= -.39350163E+03 E0= -.39350163E+03  d E =-.107792E-10
  in kB      -0.25348    -0.17166    -0.19721    -0.25944     0.05602     0.02141
  largest force 14.2 meV/Å
point 3
DAV:   7    -0.393501679531E+03    0.13791E-05   -0.46254E-06  1256   0.461E-03
   1 F= -.39350168E+03 E0= -.39350168E+03  d E =-.944448E-11
  in kB      -0.31481    -0.12284    -0.14169    -0.28868     0.03349     0.07980
  largest force 14.9 meV/Å
point 4
DAV:   6    -0.393501895901E+03   -0.67786E-06   -0.69130E-06  1312   0.611E-03
   1 F= -.39350190E+03 E0= -.39350190E+03  d E =-.255023E-24
  in kB      -0.28255    -0.17787    -0.15959    -0.34486     0.07316     0.09311
  largest force 2.8 meV/Å
point 5
DAV:  14    -0.393501912842E+03   -0.12551E-09   -0.27858E-10   736   0.485E-05
   1 F= -.39350191E+03 E0= -.39350191E+03  d E =-.529752E-24
  in kB      -0.29037    -0.18573    -0.16310    -0.32416     0.07342     0.08825
  largest force 1.9 meV/Å
point 6
DAV:  14    -0.393501912842E+03    0.77671E-09   -0.50907E-11   712   0.508E-06
   1 F= -.39350191E+03 E0= -.39350191E+03  d E =-.610383E-24
  in kB      -0.29037    -0.18574    -0.16310    -0.32416     0.07342     0.08825
  largest force 1.9 meV/Å
```

For ε₆ = −0.75%, the points were:

```
point 1
DAV:  11    -0.393498186793E+03   -0.32863E-06   -0.11455E-05  1248   0.712E-03
   1 F= -.39349819E+03 E0= -.39349819E+03  d E =-.310208E-23
  in kB      -0.12908     0.11557    -0.17073     1.62010    -0.48619    -0.39142
  largest force 115.7 meV/Å
point 2
DAV:   8    -0.393502049386E+03   -0.28487E-06   -0.71454E-06  1328   0.650E-03
   1 F= -.39350205E+03 E0= -.39350205E+03  d E =-.266217E-23
  in kB      -0.22394    -0.08298    -0.15919     0.21968    -0.13634     0.00477
  largest force 9.9 meV/Å
point 3
DAV:   7    -0.393502163022E+03    0.90325E-06   -0.18580E-06   888   0.348E-03
   1 F= -.39350216E+03 E0= -.39350216E+03  d E =-.200135E-22
  in kB      -0.19530    -0.11050    -0.18286     0.24795    -0.13257    -0.01186
  largest force 9.1 meV/Å
point 4
DAV:   6    -0.393502256576E+03   -0.11380E-05   -0.54113E-06  1216   0.576E-03
   1 F= -.39350226E+03 E0= -.39350226E+03  d E =-.674728E-23
  in kB      -0.22745    -0.09149    -0.17538     0.28316    -0.15651    -0.02096
  largest force 3.9 meV/Å
point 5
DAV:  14    -0.393502275925E+03   -0.27649E-09   -0.10604E-09   736   0.975E-05
   1 F= -.39350228E+03 E0= -.39350228E+03  d E =-.410032E-23
  in kB      -0.21868    -0.08227    -0.17100     0.26886    -0.15762    -0.02937
  largest force 3.9 meV/Å
point 6
DAV:  14    -0.393502299073E+03   -0.22737E-09   -0.29207E-10   712   0.549E-05
   1 F= -.39350230E+03 E0= -.39350230E+03  d E =-.409625E-23
  in kB      -0.21481    -0.08125    -0.17172     0.24566    -0.15538    -0.02697
  largest force 1.8 meV/Å
point 7
DAV:  14    -0.393502299075E+03    0.12224E-08    0.49476E-11   712   0.477E-06
   1 F= -.39350230E+03 E0= -.39350230E+03  d E =-.409961E-23
  in kB      -0.21483    -0.08125    -0.17173     0.24566    -0.15539    -0.02698
  largest force 1.8 meV/Å
```

Less the offset, the relaxed stress is 0.008 -0.002 -0.005 -0.007 -0.009 0.032 GPa, and the opposite strain's 0.000 -0.013 -0.004 0.016 0.003 -0.025. Half their difference is 0.004 0.005 0.000 -0.011 -0.006 0.028 GPa. Doubled, that is 0.008 0.010 -0.001 -0.023 -0.012 0.057 GPa, against the whole strain's 0.009 0.009 -0.001 -0.024 -0.012 0.054. The difference has a part of 0.0001 GPa that is common to the three normal stresses, and at most 0.0031 GPa besides. The first is read as noise in the pressure, which any strain would have, and over a normal strain of 1% it is 0.01 GPa in a constant. The second holds noise as well as any curvature, and over the whole strain's smallest component, 1.5%, it is 0.21 GPa.

### The tensor

A least-squares fit of a tensor with the crystal's symmetry to all these stresses has 15 to spare. It leaves at most 0.07 GPa unexplained in a constant, and a standard deviation of 0.04 GPa. With the atoms relaxed it is, in GPa:

```
    11.3      6.1      4.9     -0.7      0.8      0.6
     6.1      8.5      4.7     -0.3     -0.8      0.6
     4.9      4.7      8.6      0.1     -0.2     -0.1
    -0.7     -0.3      0.1      3.3      0.5     -1.5
     0.8     -0.8     -0.2      0.5      2.9     -0.8
     0.6      0.6     -0.1     -1.5     -0.8      3.6
```

With the atoms clamped it is:

```
    43.1     20.7     16.8     -5.3     -4.1      1.5
    20.7     28.2      9.7     -3.7     -5.7      3.3
    16.8      9.7     22.9     -3.4     -0.2      0.0
    -5.3     -3.7     -3.4     11.0      0.1     -5.9
    -4.1     -5.7     -0.2      0.1     18.2     -5.5
     1.5      3.3      0.0     -5.9     -5.5     22.0
```

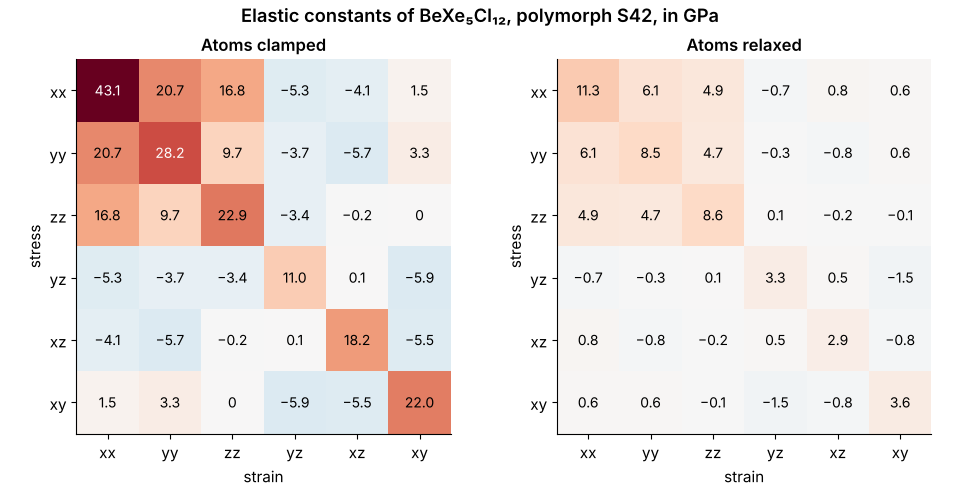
The elastic constants of polymorph S42 in GPa, with the atoms carried along by the strain (left) and after they relax (right). The atoms' own relaxation lowers the six diagonal constants by 62 to 84%.

The error bar of a constant is taken as the root of the summed squares of the fit's scatter, the change with the mesh and the change with the size of the strain, which is √(0.04² + 0.02² + 0.21²) = 0.21 GPa. A constant with an index of 1, 2 or 3 also has the noise in the pressure, which makes √(0.21² + 0.01²) = 0.21 GPa. It covers those alone, as far as the runs here test them. It leaves out the cutoff, the Fourier grids, the limit on forces, the stress left in the unstrained cell, the functional's error and the effect of temperature.

A crystal is mechanically stable if every strain costs energy, which needs all six eigenvalues to be positive in Kelvin's form, where each shear's row and column is multiplied by √2. They are 2.7, 3.7, 4.2, 6.5, 10.7 and 20.3 GPa. It is mechanically stable, since the tensor's least eigenvalue is 2.7 GPa, for a strain in the proportions ε₁ = −0.76, ε₂ = 1, ε₃ = −0.11, ε₄ = −0.31, ε₅ = 0.99, ε₆ = 0.08. This tests uniform strains only. The atoms relax within each strained cell's own size and symmetry, so an unstable vibration need not show.

### A polycrystal's moduli

The compliance is the tensor's inverse. In 1/TPa it is:

```
  175.67  -106.81   -45.58    35.17   -88.80   -17.70
 -106.81   239.79   -67.08   -18.20    87.49   -11.85
  -45.58   -67.08   179.83   -15.04    15.36    19.41
   35.17   -18.20   -15.04   387.72   -36.85   155.22
  -88.80    87.49    15.36   -36.85   419.27    79.04
  -17.70   -11.85    19.41   155.22    79.04   368.40
```

Voigt's bound gives every grain the same strain. With A = C₁₁ + C₂₂ + C₃₃ = 28.4, B = C₁₂ + C₁₃ + C₂₃ = 15.7 and D = C₄₄ + C₅₅ + C₆₆ = 9.8 GPa, the bulk modulus is (A + 2B)/9 = 6.7 GPa and the shear modulus (A − B + 3D)/15 = 2.8 GPa. Reuss's bound gives every grain the same stress. The same sums of the compliance are A′ = 595.30, B′ = -219.47 and D′ = 1175.39 per TPa, so the bulk modulus is 1/(A′ + 2B′) = 6.4 GPa and the shear modulus 15/(4A′ − 4B′ + 3D′) = 2.2 GPa.

Hill's means of the two bounds are K = 6.5 GPa and G = 2.5 GPa. Young's modulus is then 9KG/(3K + G) = 6.7 GPa, and Poisson's ratio (3K − 2G)/(6K + 2G) = 0.330. The universal index of anisotropy comes from the ratios of the bounds, as 5 × 2.803/2.211 + 6.653/6.396 − 6 = 1.38, where an isotropic solid has 0.

Pugh's ratio K/G is 2.60. The larger it is, the more easily the crystal shears for its resistance to compression.

### How it depends on direction

Written with four indices, C_ijkl is the entry of Voigt's matrix, and S_ijkl is that of the compliance above, halved for each of its two pairs of indices that is a shear. Along a unit vector n, Young's modulus is 1/(S_ijkl n_i n_j n_k n_l), and the linear compressibility, by which a pressure shortens that direction, is S_ijkk n_i n_j. The shear modulus and Poisson's ratio also depend on a second direction at right angles, so the table has their ranges. The squares of the three sound speeds are the eigenvalues of C_ijkl n_j n_l over the density. The directions are those of the conventional cell.

| direction | Young's modulus (GPa) | linear compressibility (1/TPa) | shear modulus (GPa) | Poisson's ratio | sound speeds (km/s) |
| --- | --- | --- | --- | --- | --- |
| [1 0 0] | 5.7 | 23.29 | 2.1 to 3.2 | 0.23 to 0.63 | 0.90, 1.21, 2.01 |
| [0 1 0] | 4.2 | 65.78 | 1.9 to 4.5 | 0.16 to 0.57 | 0.82, 1.31, 1.75 |
| [0 0 1] | 5.9 | 68.17 | 2.0 to 2.6 | 0.12 to 0.48 | 0.92, 1.00, 1.79 |
| [1 1 0] | 5.1 | 57.70 | 1.8 to 3.5 | 0.16 to 0.55 | 0.82, 1.15, 1.99 |
| [1 −1 0] | 4.6 | 64.60 | 2.1 to 2.5 | 0.29 to 0.41 | 0.90, 1.11, 1.77 |
| [1 0 1] | 5.6 | 65.38 | 2.0 to 3.2 | 0.10 to 0.53 | 0.84, 1.08, 1.80 |
| [1 0 −1] | 6.4 | 63.48 | 1.8 to 2.6 | 0.10 to 0.49 | 0.85, 1.06, 1.82 |
| [0 1 1] | 5.9 | 67.27 | 1.9 to 2.3 | 0.16 to 0.44 | 0.84, 0.99, 1.84 |
| [0 1 −1] | 5.4 | 66.97 | 1.8 to 3.9 | 0.17 to 0.47 | 0.83, 1.20, 1.84 |
| [1 1 1] | 5.1 | 64.77 | 2.0 to 3.2 | 0.17 to 0.50 | 0.88, 1.14, 1.77 |
| [1 1 −1] | 6.9 | 60.96 | 1.6 to 3.0 | 0.18 to 0.40 | 0.79, 1.06, 2.03 |
| [1 −1 1] | 5.1 | 66.85 | 1.8 to 3.9 | 0.18 to 0.48 | 0.83, 1.22, 1.77 |
| [1 −1 −1] | 7.3 | 66.39 | 1.7 to 1.9 | 0.13 to 0.39 | 0.81, 0.83, 1.90 |

Over all directions, given as Cartesian unit vectors, Young's modulus runs from 4.0 GPa along (-0.17, 0.96, -0.23) to 13.3 GPa along (0.59, 0.66, -0.46), and the linear compressibility runs from 21.58 per TPa along (0.98, 0.12, -0.15) to 68.28 per TPa along (0.14, 0.09, 0.99). The shear modulus runs from 1.3 to 4.9 GPa, and Poisson's ratio from 0.04 to 0.74.

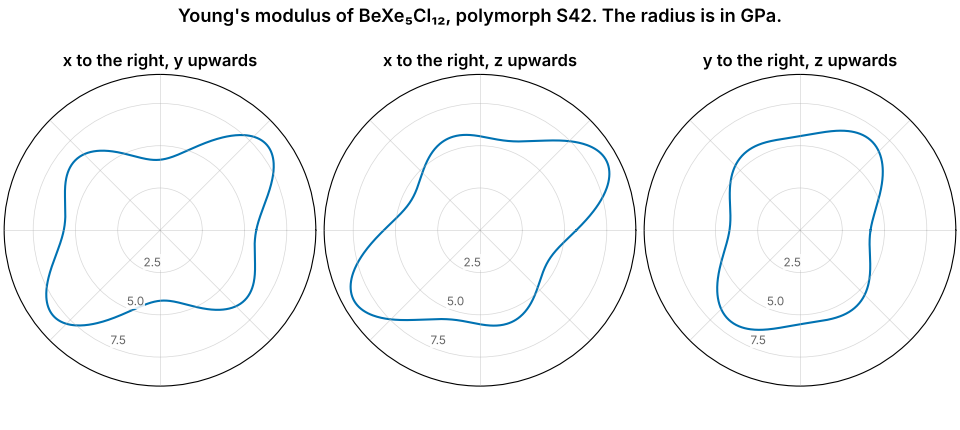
Young's modulus of polymorph S42 along each direction in the three Cartesian planes. An isotropic solid would give three equal circles. Over all directions, in these planes or not, it runs from 4.0 to 13.3 GPa.

### Sound and the Debye temperature

With the standard atomic masses, the cell's 2181.75 u in 1280.95 Å³ make a density ρ of 2.828 g/cm³. In a polycrystal the longitudinal speed is √((K + 4G/3)/ρ) = 1.868 km/s and the transverse √(G/ρ) = 0.941 km/s. With these as v_l and v_t, Debye's mean speed is v = [(2/v_t³ + 1/v_l³)/3]^(−1/3) = 1.056 km/s. Averaging the single crystal's own 1/v³ over directions gives 1.030 km/s instead. With 36 atoms in the cell, Debye's wave number is k_D = (6π² N/V)^(1/3) = 1.1851 per Å, and the Debye temperature is ħ k_D v/k_B = 96 K. It governs the lattice's heat capacity at low temperatures, and ignores the optical branches.

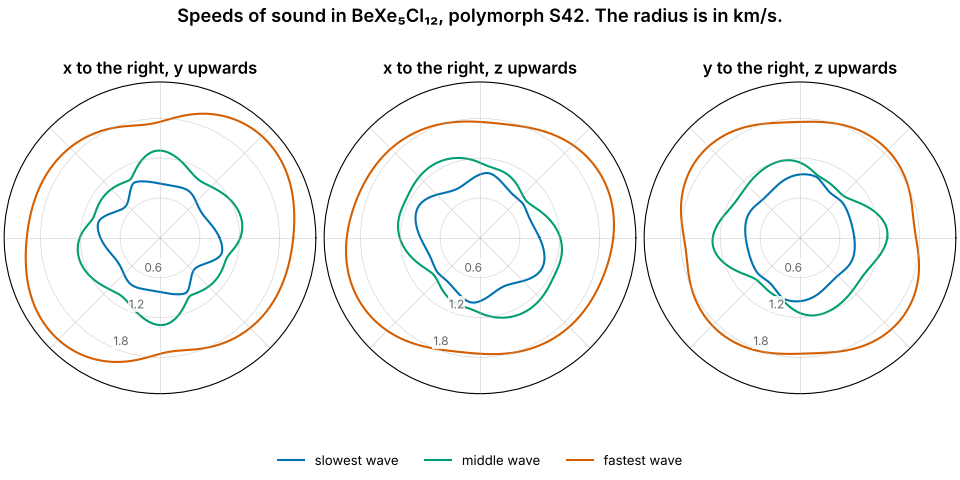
The phase speeds of the three sound waves of polymorph S42 along each direction in the three Cartesian planes. In these planes the slowest falls to 0.70 km/s, and the fastest reaches 2.17 km/s.

For error bars, the working above was repeated on 1,000 tensors. In each, every independent constant was shifted by a Gaussian draw with a standard deviation of 0.21 GPa. The noise in the pressure, 0.01 GPa, was drawn once for all the constants whose indices are both at most 3, and separately for each that has one such index. Half the range that holds the middle 68% of the results gives K = 6.5 ± 0.1 GPa, G = 2.5 ± 0.1 GPa, a Young's modulus of 6.7 ± 0.2 GPa, a Poisson's ratio of 0.330 ± 0.007, a longitudinal speed of 1.87 ± 0.01 km/s, a transverse speed of 0.94 ± 0.02 km/s and a Debye temperature of 96 ± 2 K. These leave out the uncertainty of Hill's mean itself, which the bounds put within ±0.1 GPa for K and ±0.3 GPa for G.

### Films

A film that is held to a substrate has an equal strain e in its plane and no stress on its faces. Its energy per volume is M e², where M is the plane's biaxial modulus, and its strain along the normal is proportional to e. The tensor gives these for the low-index planes:

| plane | biaxial modulus (GPa) | normal strain over e | energy at a misfit of 2% (meV/atom) |
| --- | --- | --- | --- |
| (1 0 0) | 6.8 | -1.09 | 0.6 |
| (0 1 0) | 8.0 | -1.26 | 0.7 |
| (0 0 1) | 10.4 | -1.13 | 0.9 |
| (1 1 0) | 8.0 | -0.93 | 0.7 |
| (1 0 1) | 8.7 | -0.89 | 0.8 |
| (1 0 −1) | 6.2 | -1.19 | 0.5 |
| (1 −1 0) | 8.1 | -1.00 | 0.7 |
| (0 1 1) | 10.0 | -1.11 | 0.9 |
| (0 1 −1) | 9.8 | -1.09 | 0.9 |
| (1 1 1) | 8.9 | -0.86 | 0.8 |
| (1 1 −1) | 7.7 | -1.01 | 0.7 |
| (1 −1 1) | 10.5 | -0.80 | 0.9 |
| (1 −1 −1) | 6.7 | -1.16 | 0.6 |

### How far to trust it

These are the constants of a perfect crystal at 0 K without vibrations. Warming usually softens a crystal, and pores soften a polycrystal much more. No error bar here covers the functional's own error. The cell has no centre of inversion, so a strain may polarise it. These constants are at zero electric field, and the sound speeds leave out the stiffening that such a polarisation would bring.

## Ideal strength of BeXe5Cl12, polymorph S42

The ideal strength is the highest stress that a perfect crystal bears before it gives way. A real one fails at its flaws far sooner, but the ideal strength sets the limit, and shows which bonds go first and whether shear or tension is the easier way to fail.

The settings and the unstrained structure are those of the elastic constants: VASP with plane waves up to 600 eV and r²SCAN+rVV10, in a cell of 36 atoms with a 3×2×1 k-mesh. There is no spin polarisation or spin–orbit coupling. A load is applied in steps, each to the last one's relaxed cell. One strain is imposed, and the other five and the atoms relax until those stresses match the unstrained cell's, to forces under 10 meV/Å, or 20 after eight points. A relaxation starts from a guess in the open learned potential PET-OMat, where that stays near the start. That guess could break a bond too soon, so where the stress falls by over 3% straight after its highest, the step is done again without it. A load ends once its stress has fallen by about 2% from its highest, or after twelve steps, or at a step that doesn't settle. So only the first peak is found, which may be a slip or a change of structure rather than a fracture. The first pull is across the most widely spaced planes. The shear slides the most widely spaced planes along their shortest repeat, in one sense only. The cell keeps whatever symmetry the load leaves it, so a weaker way of failing that breaks that symmetry, or needs a larger cell, would be missed. The numbers of k-points and of points in the Fourier grids stay as they were, so along a stretch the k-mesh gets finer and the grids coarser.

For each point the listings have VASP's last cycle, its energy in eV and its stress, and then the largest force. The stress is in kbar, in the order xx, yy, zz, xy, yz, zx, and is positive in compression. In the tables it is multiplied by −0.1 and resolved on the load. It is the true stress, and the strain is the engineering one. Normal stresses first have the finite basis's offset taken off, which is 0.021 GPa, with tension positive, times the unstrained volume over the cell's own. The unstrained cell keeps a stress of 0.004 -0.007 -0.003 0.004 -0.003 0.003 GPa, with tension positive and in the order xx, yy, zz, yz, xz, xy. Indices are the conventional cell's, and Cartesian directions refer to the frame that has x along a and y in the plane of a and b. The unstrained cell's last point was:

```
DAV:  14    -0.393502950645E+03    0.64756E-09    0.10707E-11   712   0.562E-06
   1 F= -.39350295E+03 E0= -.39350295E+03  d E =-.226452E-23
  in kB      -0.25352    -0.13725    -0.17736    -0.03179    -0.03922     0.03049
```

Gaps are followed on the k-mesh alone, whose points are in the calculated cell's reciprocal vectors, so the true one may be smaller.

The levels, in eV, are:

```
on the mesh  k = 0.3333 0.5000 0.0000  highest filled -1.6790  lowest empty 1.1876
on the mesh  k = 0.0000 0.0000 0.0000  highest filled -1.7479  lowest empty 1.1517
```

The gap is 1.1517 − (-1.6790) = 2.8307 eV.

### The pull across (0 0 1)

In Cartesian axes the pull is along (0.00, 0.00, 1.00). Each step adds a strain of 4% to the last cell.

Step 1:

```
point 1
DAV:  11    -0.393370497764E+03   -0.17022E-06   -0.11916E-05  1264   0.716E-03
   1 F= -.39337050E+03 E0= -.39337050E+03  d E =-.425263E-24
  in kB      -6.27691    -3.65326    -8.17000    -0.08267     1.24131     0.21716
  largest force 767.6 meV/Å
point 2
DAV:   9    -0.393466780524E+03    0.16100E-05   -0.12223E-05  1496   0.856E-03
   1 F= -.39346678E+03 E0= -.39346678E+03  d E =-.148697E-22
  in kB       0.40614    -0.01280    -1.54596    -0.20740    -0.17964    -0.03195
  largest force 127.9 meV/Å
point 3
DAV:   9    -0.393470768631E+03    0.28881E-06   -0.30326E-06   952   0.490E-03
   1 F= -.39347077E+03 E0= -.39347077E+03  d E =-.100005E-23
  in kB      -0.23044    -0.24585    -2.08675     0.00796    -0.11169     0.07901
  largest force 28.2 meV/Å
point 4
DAV:   9    -0.393472466915E+03   -0.37126E-06   -0.11390E-06   800   0.302E-03
   1 F= -.39347247E+03 E0= -.39347247E+03  d E =-.398139E-25
  in kB      -0.45717    -0.23030    -2.27615     0.04652     0.00420     0.01006
  largest force 54.8 meV/Å
point 5
DAV:   7    -0.393473158259E+03   -0.17660E-05   -0.66278E-06  1224   0.625E-03
   1 F= -.39347316E+03 E0= -.39347316E+03  d E =-.342677E-25
  in kB      -0.29207    -0.16684    -2.02245    -0.01903    -0.00921     0.04106
  largest force 17.3 meV/Å
point 6
DAV:   8    -0.393473714523E+03   -0.65491E-06   -0.40037E-06  1040   0.570E-03
   1 F= -.39347371E+03 E0= -.39347371E+03  d E =-.105812E-23
  in kB      -0.14321    -0.12054    -1.78765    -0.02322    -0.02307     0.02341
  largest force 29.1 meV/Å
point 7
DAV:   7    -0.393474036664E+03    0.16811E-05   -0.55191E-06  1168   0.567E-03
   1 F= -.39347404E+03 E0= -.39347404E+03  d E =-.430929E-24
  in kB      -0.19464    -0.13191    -1.78927    -0.00191    -0.03660     0.03982
  largest force 21.8 meV/Å
point 8
DAV:   7    -0.393474203638E+03    0.16673E-05   -0.13141E-05  1392   0.857E-03
   1 F= -.39347420E+03 E0= -.39347420E+03  d E =-.273065E-24
  in kB      -0.28369    -0.14874    -1.87585     0.00115    -0.02134     0.02577
  largest force 12.9 meV/Å
point 9
DAV:   7    -0.393474386722E+03    0.47788E-06   -0.31914E-06   952   0.465E-03
   1 F= -.39347439E+03 E0= -.39347439E+03  d E =-.808627E-24
  in kB      -0.25074    -0.15363    -1.86234    -0.01178    -0.01824     0.03842
  largest force 14.5 meV/Å
```

The last point's cell, positions and forces are:

```
  volume of cell :     1300.57
      direct lattice vectors                 reciprocal lattice vectors
     5.167509933  0.007522528  0.001440106     0.193525116 -0.002669287 -0.015885878
     0.199113412 14.600877693 -0.027728446    -0.000094201  0.068453190 -0.019550192
     1.482164904  4.922604934 17.228904901    -0.000016328  0.000110393  0.058011858

 POSITION                                       TOTAL-FORCE (eV/Angst)
 -----------------------------------------------------------------------------------
      1.20130     10.20570      8.37024        -0.007565      0.000493      0.000054
      3.78125     10.19880      8.38011         0.006884      0.000982     -0.001739
      2.49014      8.65746      8.15317         0.000043     -0.000518      0.000512
      5.08350     10.02036      9.93189         0.002142      0.002577     -0.014122
      5.06987     10.41996      6.83591        -0.001248     -0.002456      0.014056
      2.49818     11.75107      8.62283         0.000504     -0.002305     -0.000362
      3.34559      2.80586      8.37235         0.000861     -0.000988     -0.000023
      1.92773      3.96877      9.18923        -0.001316      0.002202      0.001260
      3.10003      7.38921      0.91760        -0.003759      0.003760     -0.005719
      3.51072     13.33206     16.81293         0.003075     -0.003883      0.005065
      5.87091      6.15047     14.69352         0.003047     -0.003839     -0.000280
      0.85583      5.77202      2.01243        -0.001045     -0.000510      0.001317
      5.85532     14.56472     15.11950        -0.003328     -0.000490      0.000223
      5.53796     15.61089      6.69557        -0.000194      0.000658     -0.000570
      4.54176     14.10774      7.55465         0.000513     -0.000468      0.000157
      2.14310     15.53765     14.14154         0.003081      0.001240     -0.001092
      4.43085      4.71336      2.62262        -0.000167      0.000302     -0.001141
      2.04574      5.13211     13.60412        -0.003545      0.002123      0.001914
      3.57121      7.81012      4.59348        -0.000865     -0.000668     -0.000167
      1.90178      8.80136      4.05869         0.000911      0.000058     -0.000720
      5.69947     13.96736     10.99862        -0.000064     -0.000297     -0.000064
      1.92866     15.04421     10.05389        -0.000947     -0.000225      0.000062
      4.70892      4.89198      6.62546         0.000986      0.000602     -0.001561
      0.63971      6.29935      5.72637        -0.000253      0.000441      0.000153
      3.75183      8.42947     13.16155         0.008845      0.000203      0.005589
      2.15818      8.62898     11.98258        -0.007922      0.000932     -0.005537
      6.21224     10.33507     15.36282        -0.000596      0.000156      0.000538
      4.94398     14.97248      2.21930         0.000228     -0.000547      0.000400
      2.15978      2.81540      4.50056         0.000115      0.000295     -0.001792
      4.90136      6.19075     10.29940         0.000239     -0.000021     -0.002050
      3.64690      7.54378     17.07108         0.000897      0.000732      0.001074
      2.29409     12.75080      4.70999         0.000213     -0.001323      0.000088
      3.48955     12.25381     12.70575         0.000260     -0.000508      0.000084
      4.84302     10.65351      2.02264         0.000368      0.000240      0.003783
      3.91301     17.85689     16.69301        -0.000403     -0.000178      0.001148
      4.41045     17.33179     12.33404         0.000004      0.001227     -0.000541
 -----------------------------------------------------------------------------------
    total drift:                               -0.000351     -0.001173      0.008030
```

The levels, in eV, are:

```
on the mesh  k = 0.3333 0.5000 0.0000  highest filled -1.7771  lowest empty 1.1045
on the mesh  k = 0.0000 0.0000 0.0000  highest filled -1.8126  lowest empty 1.0643
```

The gap is 1.0643 − (-1.7771) = 2.8414 eV.

Step 2:

```
point 1
DAV:  11    -0.393293745015E+03    0.88286E-07   -0.11352E-05  1280   0.714E-03
   1 F= -.39329375E+03 E0= -.39329375E+03  d E =-.319580E-22
  in kB      -6.35082    -3.75682    -9.38125    -0.03901     1.40350     0.43833
  largest force 784.4 meV/Å
point 2
DAV:  12    -0.393397435273E+03    0.43880E-06   -0.93001E-07   792   0.257E-03
   1 F= -.39339744E+03 E0= -.39339744E+03  d E =-.143598E-17
  in kB       0.67310     0.01615    -2.11710    -0.13898    -0.17116    -0.13148
  largest force 156.2 meV/Å
point 3
DAV:   9    -0.393400069186E+03   -0.41964E-06   -0.15268E-05  1504   0.106E-02
   1 F= -.39340007E+03 E0= -.39340007E+03  d E =-.577182E-18
  in kB      -0.13201    -0.17908    -2.71910     0.00150    -0.11304     0.08259
  largest force 65.2 meV/Å
point 4
DAV:   9    -0.393405638717E+03   -0.51949E-06   -0.44545E-06  1120   0.538E-03
   1 F= -.39340564E+03 E0= -.39340564E+03  d E =-.226008E-20
  in kB      -0.54703    -0.34568    -3.20150    -0.00636     0.01531     0.06952
  largest force 67.6 meV/Å
point 5
DAV:   9    -0.393407574222E+03   -0.46034E-06   -0.12025E-06   792   0.311E-03
   1 F= -.39340757E+03 E0= -.39340757E+03  d E =-.251210E-18
  in kB      -0.28692    -0.19995    -2.81689    -0.03117    -0.01034    -0.02788
  largest force 19.2 meV/Å
point 6
DAV:   9    -0.393409775533E+03   -0.31519E-06   -0.22522E-06   904   0.415E-03
   1 F= -.39340978E+03 E0= -.39340978E+03  d E =-.895163E-17
  in kB      -0.08407    -0.06463    -2.40122    -0.04763    -0.01919    -0.04584
  largest force 39.6 meV/Å
point 7
DAV:  10    -0.393412151903E+03   -0.11916E-05   -0.39131E-06  1104   0.594E-03
   1 F= -.39341215E+03 E0= -.39341215E+03  d E =-.239853E-14
  in kB      -0.23059    -0.07951    -1.97095    -0.00005     0.02428    -0.03681
  largest force 59.1 meV/Å
point 8
DAV:   8    -0.393414288783E+03    0.41855E-06   -0.17758E-05  1624   0.101E-02
   1 F= -.39341429E+03 E0= -.39341429E+03  d E =-.236993E-14
  in kB      -0.16669    -0.05347    -1.94509    -0.05925    -0.01661     0.03687
  largest force 23.7 meV/Å
point 9
DAV:   9    -0.393416621439E+03   -0.84780E-06   -0.79841E-06  1320   0.757E-03
   1 F= -.39341662E+03 E0= -.39341662E+03  d E =-.997874E-12
  in kB      -0.19787    -0.08147    -2.02144    -0.06816    -0.03849     0.02889
  largest force 46.7 meV/Å
point 10
DAV:  10    -0.393417627729E+03   -0.28445E-06   -0.13803E-06   800   0.334E-03
   1 F= -.39341763E+03 E0= -.39341763E+03  d E =-.313970E-12
  in kB      -0.38515    -0.22293    -2.05235    -0.10780    -0.00617     0.12537
  largest force 75.4 meV/Å
point 11
DAV:   8    -0.393418529806E+03    0.74379E-06   -0.88291E-06  1360   0.722E-03
   1 F= -.39341853E+03 E0= -.39341853E+03  d E =-.427756E-11
  in kB      -0.22124    -0.17992    -1.91093    -0.10326    -0.05063     0.06584
  largest force 20.9 meV/Å
point 12
DAV:   9    -0.393419022818E+03   -0.18870E-07   -0.11889E-06   784   0.303E-03
   1 F= -.39341902E+03 E0= -.39341902E+03  d E =-.120684E-10
  in kB      -0.23710    -0.15863    -1.83823    -0.01841    -0.03816    -0.00345
  largest force 17.8 meV/Å
```

The last point's cell, positions and forces are:

```
  volume of cell :     1315.44
      direct lattice vectors                 reciprocal lattice vectors
     5.193805982  0.028063844 -0.046103963     0.192436177 -0.003483105 -0.013482176
     0.259093263 14.130523813  0.047530391    -0.000553071  0.070843451 -0.019182842
     1.344301095  4.865722131 17.930661797     0.000496265 -0.000196747  0.055786574

 POSITION                                       TOTAL-FORCE (eV/Angst)
 -----------------------------------------------------------------------------------
      1.30631      9.77718      8.76499         0.002539     -0.006259      0.008710
      3.90002      9.77793      8.74847        -0.002028      0.001400      0.000624
      2.60564      8.22516      8.61278         0.000738      0.010660     -0.004048
      5.22102      9.69108     10.29646         0.005563      0.001649     -0.000629
      5.18451      9.93557      7.19099        -0.003505      0.002083     -0.003324
      2.60669     11.33142      8.92559         0.003445     -0.007415     -0.000530
      3.43596      2.81931      8.58569        -0.005036      0.003020      0.000271
      1.99419      3.93651      9.42901         0.005393     -0.002281     -0.000678
      2.98699      6.99207      0.90983         0.005695     -0.004721      0.004572
      3.29687     13.10023     17.67666        -0.014087      0.004384     -0.004793
      5.81118      6.16513     15.45104        -0.010207      0.006363      0.008371
      0.72288      5.57931      2.14412         0.005262      0.003327     -0.003170
      5.51679     14.25531     16.03215         0.012591      0.009814     -0.005165
      5.60295     15.14561      6.90318         0.002424      0.002681     -0.002489
      4.61649     13.64612      7.78081         0.000924     -0.002500     -0.001015
      1.87148     14.99272     15.04689        -0.005444     -0.011814      0.002914
      4.28936      4.67896      2.83141        -0.003702     -0.001052      0.000078
      1.73033      5.01195     14.27325         0.013386     -0.006946     -0.006986
      3.43159      7.74354      4.73607        -0.016096      0.004203     -0.006279
      1.73980      8.58706      4.02796         0.012571     -0.002877      0.005873
      5.85657     13.63237     11.21506        -0.003599     -0.004228      0.003559
      2.05829     14.59263     10.21778         0.004156      0.003303     -0.001485
      4.70558      4.95414      6.89687         0.002941      0.003856     -0.001485
      5.70171      6.36506      5.87509         0.000064     -0.006264      0.000817
      3.74957      8.06795     13.69609         0.004001     -0.002071      0.002440
      2.21485      8.47046     12.48449        -0.007540      0.001781     -0.003290
      6.30535     10.28848     15.84141        -0.001036      0.000399      0.000059
      4.99884     14.64157      2.40365        -0.001020     -0.000160      0.001397
      2.09385      2.85845      4.77069        -0.002795     -0.000195      0.005773
      4.98214      5.89936     10.78801        -0.004709      0.000251      0.002146
      3.66347      7.62894     17.78152         0.000870     -0.000413     -0.001790
      2.31512     12.32387      4.95929        -0.001682      0.003549      0.000844
      3.66404     12.05521     13.09730        -0.000664      0.001449     -0.000081
      4.68431     10.37962      2.04823         0.001974     -0.002533      0.000755
      3.64235     17.54082     17.48037        -0.000527     -0.002873     -0.001603
      4.10216     16.67731     12.99153        -0.000862      0.000431     -0.000361
 -----------------------------------------------------------------------------------
    total drift:                                0.000472      0.001409      0.001517
```

The levels, in eV, are:

```
on the mesh  k = 0.0000 0.0000 0.0000  highest filled -1.8128  lowest empty 0.9780
on the mesh  k = 0.0000 0.5000 0.0000  highest filled -1.8154  lowest empty 0.9774
```

The gap is 0.9774 − (-1.8128) = 2.7902 eV.

Step 3:

```
point 1
DAV:  11    -0.393236441265E+03    0.49914E-06   -0.15042E-05  1328   0.851E-03
   1 F= -.39323644E+03 E0= -.39323644E+03  d E =-.169154E-17
  in kB      -6.68204    -4.02167    -9.40945     0.07721     1.40320     0.83335
  largest force 771.3 meV/Å
point 2
DAV:   9    -0.393344769499E+03   -0.50943E-06   -0.12699E-05  1472   0.824E-03
   1 F= -.39334477E+03 E0= -.39334477E+03  d E =-.123178E-20
  in kB       0.38563    -0.25736    -2.40349    -0.05603    -0.21992    -0.16474
  largest force 130.8 meV/Å
point 3
DAV:   9    -0.393350794927E+03   -0.14797E-05   -0.35154E-06  1096   0.496E-03
   1 F= -.39335079E+03 E0= -.39335079E+03  d E =-.340484E-23
  in kB      -0.23040    -0.31376    -2.78658    -0.07228    -0.03644     0.04876
  largest force 36.3 meV/Å
point 4
DAV:  10    -0.393353090238E+03   -0.62362E-06   -0.15928E-06   808   0.342E-03
   1 F= -.39335309E+03 E0= -.39335309E+03  d E =-.456482E-25
  in kB      -0.58071    -0.26283    -2.95972    -0.09132     0.12312     0.06305
  largest force 75.2 meV/Å
point 5
DAV:   9    -0.393356353651E+03   -0.48870E-06   -0.37908E-06  1032   0.526E-03
   1 F= -.39335635E+03 E0= -.39335635E+03  d E =-.119490E-11
  in kB      -0.52480    -0.19786    -2.67287    -0.04860     0.08135     0.05461
  largest force 55.5 meV/Å
point 6
DAV:  10    -0.393359473122E+03    0.18857E-06   -0.19424E-06   824   0.392E-03
   1 F= -.39335947E+03 E0= -.39335947E+03  d E =-.264717E-11
  in kB      -0.24478    -0.12115    -2.04651    -0.05068     0.00367     0.02747
  largest force 36.5 meV/Å
point 7
DAV:   9    -0.393361493854E+03   -0.22362E-06   -0.42574E-06  1120   0.536E-03
   1 F= -.39336149E+03 E0= -.39336149E+03  d E =-.140877E-12
  in kB      -0.23028    -0.13232    -1.93270    -0.05606    -0.03206     0.02654
  largest force 54.3 meV/Å
point 8
DAV:   9    -0.393363019907E+03   -0.19365E-06   -0.28815E-06  1008   0.481E-03
   1 F= -.39336302E+03 E0= -.39336302E+03  d E =-.143516E-11
  in kB      -0.24930    -0.09378    -1.99013    -0.05094    -0.05110    -0.02448
  largest force 14.4 meV/Å
point 9
DAV:   9    -0.393363925653E+03   -0.23444E-06   -0.15310E-06   808   0.355E-03
   1 F= -.39336393E+03 E0= -.39336393E+03  d E =-.519827E-12
  in kB      -0.36017    -0.16271    -2.04799    -0.01567    -0.02099    -0.02564
  largest force 35.5 meV/Å
point 10
DAV:   8    -0.393364448107E+03    0.54682E-06   -0.73470E-06  1256   0.626E-03
   1 F= -.39336445E+03 E0= -.39336445E+03  d E =-.100827E-10
  in kB      -0.15015    -0.07474    -1.93836    -0.08779    -0.09548     0.01234
  largest force 28.6 meV/Å
point 11
DAV:   9    -0.393364848983E+03   -0.35191E-06   -0.82074E-07   768   0.261E-03
   1 F= -.39336485E+03 E0= -.39336485E+03  d E =-.666770E-12
  in kB      -0.23773    -0.11053    -1.95307    -0.07835    -0.01869     0.08520
  largest force 34.9 meV/Å
point 12
DAV:   7    -0.393365138179E+03   -0.28841E-06   -0.51467E-06  1120   0.559E-03
   1 F= -.39336514E+03 E0= -.39336514E+03  d E =-.902658E-12
  in kB      -0.23314    -0.06100    -1.96220    -0.06326    -0.03078     0.03991
  largest force 16.2 meV/Å
```

The last point's cell, positions and forces are:

```
  volume of cell :     1328.90
      direct lattice vectors                 reciprocal lattice vectors
     5.153355292 -0.010373807 -0.115998929     0.193809223 -0.002134716 -0.010431735
     0.153104461 13.836219234  0.013099575    -0.000265941  0.072294328 -0.018279959
     1.054057030  4.711759809 18.618925265     0.001207650 -0.000064163  0.053656663

 POSITION                                       TOTAL-FORCE (eV/Angst)
 -----------------------------------------------------------------------------------
      1.18825      9.47222      9.10409        -0.000880     -0.009209      0.007870
      3.76241      9.45443      9.05326        -0.001533      0.003042     -0.003741
      2.46472      7.90522      8.95059         0.001909      0.000493     -0.001693
      5.09333      9.37660     10.58901         0.007117      0.000737      0.006182
      5.01684      9.59396      7.47156        -0.006104      0.002213     -0.006193
      2.49148     11.02216      9.23060         0.002266      0.000607     -0.000288
      3.33298      2.79448      8.74377         0.002962      0.001007     -0.006703
      1.87899      3.85637      9.63343         0.000075     -0.001155      0.001990
      2.86609      6.82539      0.84842         0.005574     -0.009367      0.000742
      2.75994     12.87050     18.55254        -0.004573      0.006518     -0.001478
      5.40354      5.95575     16.07372         0.000516     -0.000015     -0.001004
      0.59034      5.37529      2.19581         0.006590      0.004180     -0.002688
      4.94911     13.88053     16.67872         0.004069      0.003207     -0.001699
      5.40166     14.81052      7.10284         0.000176      0.003924      0.002611
      4.45954     13.31024      8.02512        -0.001273     -0.001429      0.002043
      1.28257     14.41129     15.55027        -0.006091     -0.003124      0.003573
      4.15230      4.49576      2.94618        -0.007689     -0.002065      0.001806
      1.28452      4.81798     14.91522        -0.001741      0.001718      0.003141
      3.26497      7.61408      4.77714         0.004510     -0.004066      0.001596
      1.57019      8.42209      4.03673        -0.004227      0.000128     -0.001462
      5.72181     13.42168     11.47565         0.010364      0.003266     -0.008754
      1.97569     14.26560     10.43492        -0.012941     -0.002928      0.009304
      4.58841      4.91141      7.05288        -0.000122      0.000827      0.001028
      0.39885      6.26642      6.03251         0.000420     -0.000682     -0.000051
      3.51403      7.67725     14.19260        -0.002146      0.000637     -0.001954
      2.08927      8.25023     12.90971         0.002229     -0.002011      0.002496
      6.11385     10.08641     16.26087         0.000425     -0.000952      0.000426
      4.78728     14.34554      2.42035         0.000031     -0.000084     -0.002374
      1.99553      2.79600      4.97719        -0.000064     -0.000030      0.001012
      4.84811      5.58945     11.19370         0.000464      0.003215      0.000961
      3.41189      7.48109     18.38825        -0.000888      0.000216      0.001297
      2.14373     12.07542      5.19246        -0.002032     -0.001455     -0.004818
      3.56229     11.83942     13.45301         0.000179      0.000322     -0.002733
      4.41788     10.21331      2.08323         0.000669      0.005139      0.002448
      2.98057     17.06563     18.09974        -0.001034     -0.002027      0.000393
      3.46603     16.23910     13.47427         0.002796     -0.000795     -0.003284
 -----------------------------------------------------------------------------------
    total drift:                                0.002835     -0.000191     -0.003866
```

The levels, in eV, are:

```
on the mesh  k = 0.0000 0.0000 0.0000  highest filled -1.8574  lowest empty 0.9365
on the mesh  k = 0.0000 0.5000 0.0000  highest filled -1.8635  lowest empty 0.9343
```

The gap is 0.9343 − (-1.8574) = 2.7917 eV.

Step 4:

```
point 1
DAV:  11    -0.393167916171E+03    0.61841E-06   -0.16092E-05  1328   0.869E-03
   1 F= -.39316792E+03 E0= -.39316792E+03  d E =-.277724E-14
  in kB      -6.94025    -3.86173   -10.02669    -0.04448     1.48636     1.55420
  largest force 775.2 meV/Å
point 2
DAV:  12    -0.393285682801E+03    0.13300E-06   -0.13898E-06   792   0.320E-03
   1 F= -.39328568E+03 E0= -.39328568E+03  d E =-.192278E-21
  in kB       0.55476     0.00480    -1.89633     0.10912    -0.20945    -0.48651
  largest force 149.4 meV/Å
point 3
DAV:  10    -0.393284371757E+03    0.55150E-06   -0.99238E-06  1376   0.768E-03
   1 F= -.39328437E+03 E0= -.39328437E+03  d E =-.744194E-12
  in kB       0.05666     0.02278    -2.35318    -0.14054    -0.05944     0.07031
  largest force 117.1 meV/Å
point 4
DAV:   9    -0.393294988277E+03   -0.42294E-06   -0.15290E-05  1528   0.124E-02
   1 F= -.39329499E+03 E0= -.39329499E+03  d E =-.185531E-23
  in kB      -0.53580    -0.27895    -3.05944    -0.18761     0.13921     0.17568
  largest force 55.7 meV/Å
point 5
DAV:   9    -0.393296108930E+03   -0.42506E-06   -0.28209E-06   896   0.464E-03
   1 F= -.39329611E+03 E0= -.39329611E+03  d E =-.443627E-24
  in kB      -0.30298    -0.22904    -2.66891     0.04971    -0.02152    -0.06418
  largest force 30.2 meV/Å
point 6
DAV:   9    -0.393297596289E+03   -0.62019E-06   -0.10316E-06   768   0.303E-03
   1 F= -.39329760E+03 E0= -.39329760E+03  d E =-.400037E-24
  in kB      -0.14502    -0.09383    -2.44465    -0.04104    -0.01572    -0.03646
  largest force 20.5 meV/Å
point 7
DAV:   9    -0.393298180751E+03   -0.43477E-06   -0.17939E-06   816   0.385E-03
   1 F= -.39329818E+03 E0= -.39329818E+03  d E =-.899482E-24
  in kB      -0.22078    -0.08234    -2.43201    -0.12042     0.02667     0.07321
  largest force 11.9 meV/Å
point 8
DAV:   9    -0.393298439467E+03   -0.78948E-06   -0.29968E-06   944   0.469E-03
   1 F= -.39329844E+03 E0= -.39329844E+03  d E =-.124255E-10
  in kB      -0.28852    -0.09389    -2.45469    -0.09689     0.00674     0.08540
  largest force 19.6 meV/Å
point 9
DAV:   7    -0.393298883946E+03    0.16146E-05   -0.63171E-06  1208   0.591E-03
   1 F= -.39329888E+03 E0= -.39329888E+03  d E =-.383103E-11
  in kB      -0.23174    -0.08936    -2.33731    -0.04978    -0.02139     0.02728
  largest force 11.8 meV/Å
```

The last point's cell, positions and forces are:

```
  volume of cell :     1342.77
      direct lattice vectors                 reciprocal lattice vectors
     5.097917026 -0.008279366 -0.160530112     0.195887035 -0.002231720 -0.008507251
     0.157689760 13.592739181  0.065143121    -0.000442800  0.073659424 -0.017860904
     0.894955579  4.703032396 19.373396528     0.001624631 -0.000266172  0.051606740

 POSITION                                       TOTAL-FORCE (eV/Angst)
 -----------------------------------------------------------------------------------
      1.09612      9.30878      9.54950         0.001580      0.002748     -0.000280
      3.64506      9.29933      9.47523        -0.001502     -0.001057      0.002445
      2.36347      7.73655      9.44692         0.000440     -0.000574     -0.000424
      4.97662      9.27815     11.00944        -0.001520     -0.001414      0.001879
      4.86927      9.37631      7.87069        -0.000218     -0.002144      0.001646
      2.38340     10.87470      9.60105        -0.000875     -0.001909     -0.002361
      3.28068      2.87789      9.04298         0.004112     -0.001944     -0.003209
      1.84517      3.90031     10.00395        -0.000566      0.000527     -0.001409
      2.83422      6.68681      0.74928        -0.006894      0.007776     -0.005483
      2.49382     12.72983     19.31854         0.005823     -0.007408      0.006278
      5.14515      5.90961     16.74924        -0.000287      0.001161      0.001492
      0.50642      5.22778      2.26178        -0.005729     -0.002636     -0.001025
      4.65843     13.70859     17.32914        -0.001906     -0.000817      0.002902
      5.34148     14.59881      7.46956        -0.002314     -0.001608      0.001700
      4.34929     13.13268      8.39409        -0.000648      0.000226     -0.001271
      1.01075     14.18751     16.18749         0.002601      0.001304     -0.000155
      4.08955      4.39011      3.12467         0.003026      0.003692     -0.000735
      0.99312      4.74475     15.58989         0.000545      0.000849     -0.000105
      3.27635      7.53215      4.88149        -0.002329      0.000402      0.000988
      1.57526      8.26568      4.08298         0.000705     -0.001413      0.002000
      5.58231     13.32667     11.88519         0.003327      0.002824     -0.002622
      1.91440     14.09150     10.86746        -0.004125     -0.002362      0.003130
      4.57874      4.95695      7.31171        -0.002348     -0.005100      0.003211
      0.47449      6.21890      6.26215         0.001400      0.002739     -0.003650
      3.33764      7.49546     14.79635         0.003986     -0.000262      0.001800
      2.00719      8.14618     13.44788        -0.001545      0.001874     -0.002137
      0.87552      9.99185     16.95951         0.001430     -0.000120      0.001173
      4.81263     14.11730      2.55378        -0.000848     -0.000208     -0.003443
      2.01602      2.73659      5.23946        -0.000214      0.003667      0.001423
      4.79445      5.47933     11.72078        -0.000592      0.001284     -0.001660
      3.30657      7.46763     19.15340         0.001300      0.000601     -0.001397
      2.12839     11.83125      5.47949         0.000158     -0.004835     -0.001068
      3.44967     11.73593     13.94541         0.000319      0.000271      0.000669
      4.32709     10.05515      2.11048         0.001747      0.002340     -0.000980
      2.69721     16.82948     18.84239         0.000582      0.000303      0.001087
      3.11498     16.03530     14.01920         0.001379      0.001221     -0.000409
 -----------------------------------------------------------------------------------
    total drift:                               -0.001507      0.001879      0.003721
```

The levels, in eV, are:

```
on the mesh  k = 0.0000 0.0000 0.0000  highest filled -1.8919  lowest empty 0.9021
on the mesh  k = 0.0000 0.5000 0.0000  highest filled -1.8999  lowest empty 0.8985
```

The gap is 0.8985 − (-1.8919) = 2.7904 eV.

Step 5:

```
point 1
DAV:  11    -0.393079228871E+03    0.96207E-06   -0.17768E-05  1328   0.927E-03
   1 F= -.39307923E+03 E0= -.39307923E+03  d E =-.219916E-14
  in kB      -7.03827    -3.78601   -10.79508    -0.07128     1.47771     1.90703
  largest force 791.7 meV/Å
point 2
DAV:  11    -0.393208165273E+03    0.10827E-05   -0.31727E-06  1024   0.501E-03
   1 F= -.39320817E+03 E0= -.39320817E+03  d E =-.365937E-19
  in kB       0.50421     0.12090    -2.07842     0.05168    -0.07256    -0.56372
  largest force 152.3 meV/Å
point 3
DAV:   9    -0.393213784872E+03   -0.29436E-06   -0.91996E-06  1424   0.856E-03
   1 F= -.39321378E+03 E0= -.39321378E+03  d E =-.135859E-23
  in kB      -0.15848    -0.12106    -2.87444     0.02572    -0.09154     0.13234
  largest force 53.6 meV/Å
point 4
DAV:   9    -0.393218172102E+03    0.41726E-06   -0.49845E-06  1136   0.595E-03
   1 F= -.39321817E+03 E0= -.39321817E+03  d E =-.237240E-24
  in kB      -0.53900    -0.32946    -3.33640    -0.02972     0.08962     0.11089
  largest force 55.7 meV/Å
point 5
DAV:   9    -0.393220044357E+03    0.26695E-06   -0.24001E-06   808   0.440E-03
   1 F= -.39322004E+03 E0= -.39322004E+03  d E =-.340019E-25
  in kB      -0.37221    -0.22629    -2.96594    -0.01372     0.04790     0.00079
  largest force 24.3 meV/Å
point 6
DAV:   9    -0.393221882477E+03    0.15987E-06   -0.55190E-06  1256   0.609E-03
   1 F= -.39322188E+03 E0= -.39322188E+03  d E =-.571698E-13
  in kB      -0.09216    -0.01106    -2.41500    -0.02413    -0.00900    -0.10573
  largest force 42.6 meV/Å
point 7
DAV:   9    -0.393223448150E+03    0.92973E-06   -0.12014E-05  1456   0.901E-03
   1 F= -.39322345E+03 E0= -.39322345E+03  d E =-.176644E-14
  in kB      -0.15862    -0.07582    -2.32433    -0.02208     0.02730     0.03358
  largest force 47.9 meV/Å
point 8
DAV:   9    -0.393224180414E+03   -0.32079E-06   -0.83768E-06  1288   0.696E-03
   1 F= -.39322418E+03 E0= -.39322418E+03  d E =-.198587E-15
  in kB      -0.11395    -0.00978    -2.43467    -0.11210    -0.09169     0.08971
  largest force 55.6 meV/Å
point 9
DAV:   8    -0.393225085640E+03    0.12810E-05   -0.12991E-05  1504   0.946E-03
   1 F= -.39322509E+03 E0= -.39322509E+03  d E =-.827155E-16
  in kB      -0.31623    -0.11084    -2.61910    -0.02061    -0.03865     0.02791
  largest force 28.0 meV/Å
point 10
DAV:   9    -0.393225649109E+03    0.30359E-06   -0.24077E-06   904   0.451E-03
   1 F= -.39322565E+03 E0= -.39322565E+03  d E =-.955884E-15
  in kB      -0.32902    -0.11861    -2.60496    -0.07304    -0.00273     0.08094
  largest force 45.4 meV/Å
point 11
DAV:   7    -0.393226032992E+03    0.12602E-05   -0.17354E-06   880   0.382E-03
   1 F= -.39322603E+03 E0= -.39322603E+03  d E =-.296666E-15
  in kB      -0.24488    -0.09694    -2.48632    -0.05511    -0.02255     0.04495
  largest force 15.1 meV/Å
```

The last point's cell, positions and forces are:

```
  volume of cell :     1357.04
      direct lattice vectors                 reciprocal lattice vectors
     5.046448223 -0.003206753 -0.196617083     0.197884270 -0.002464071 -0.007015547
     0.171505461 13.347738698  0.149447540    -0.000639320  0.075124714 -0.017634296
     0.774181688  4.741543498 20.171609897     0.001933558 -0.000580602  0.049636892

 POSITION                                       TOTAL-FORCE (eV/Angst)
 -----------------------------------------------------------------------------------
      0.92651      9.16352     10.05557         0.003125     -0.001779     -0.001084
      3.45090      9.15700      9.96466        -0.003610     -0.001830      0.001155
      2.18582      7.58617     10.02173         0.004060      0.006261     -0.001642
      4.78149      9.20977     11.49394         0.000124      0.003105      0.004587
      4.64806      9.15448      8.34192        -0.002400     -0.001748     -0.002628
      2.19731     10.73911     10.01497        -0.001496     -0.003495     -0.002571
      3.21772      2.97650      9.41993        -0.001126     -0.000984      0.001511
      1.78363      3.92702     10.45249         0.003166     -0.002027     -0.003125
      2.97187      6.62207      0.61809        -0.012156      0.008969      0.001043
      2.33930     12.61624     20.10783         0.010944     -0.009510      0.002096
      5.00540      5.95529     17.37022        -0.000939      0.001666      0.004490
      0.24341      5.05310      2.13353        -0.001766     -0.006532      0.000444
      4.47696     13.61494     18.03427         0.001406      0.002997     -0.003520
      5.31266     14.40318      7.95469         0.001881      0.001139     -0.002200
      4.23470     12.96858      8.82859        -0.001532     -0.001710     -0.000052
      0.86964     14.08361     16.91655        -0.000991     -0.000953      0.000325
      3.99607      4.29392      3.26171         0.002157      0.003293     -0.000071
      0.85973      4.76963     16.23058        -0.000011     -0.002384     -0.001065
      3.29111      7.41261      5.01703         0.000885      0.000575      0.002681
      1.59767      8.01292      4.10672        -0.000877     -0.002066     -0.000983
      5.49277     13.20849     12.38023        -0.002440     -0.001395      0.001624
      1.92138     13.89771     11.41385         0.001072      0.000078     -0.000151
      4.56637      5.04216      7.67163        -0.000085     -0.000400      0.000138
      0.56088      6.20301      6.60525         0.000010      0.000374      0.001705
      3.22641      7.47984     15.37305        -0.000478     -0.001557      0.000788
      1.89574      8.11735     14.01810        -0.001468      0.003016     -0.002667
      0.86712      9.93685     17.62584        -0.000098      0.000526     -0.001976
      5.00379     13.91252      2.72015         0.001773      0.002484     -0.002721
      2.08228      2.72866      5.56111         0.001838      0.000932      0.000030
      4.71988      5.40418     12.27432        -0.002037     -0.000082      0.000310
      3.29762      7.46778     19.93224         0.001538      0.002651      0.003117
      2.06559     11.47572      5.86658        -0.002595      0.000195     -0.001382
      3.39712     11.64807     14.54362         0.000269      0.000138      0.004027
      4.28299      9.91347      2.17067         0.000752      0.002618      0.000547
      2.50960     16.67166     19.64268         0.000118     -0.000051     -0.000479
      2.91226     15.86096     14.64730         0.000985     -0.002513     -0.002301
 -----------------------------------------------------------------------------------
    total drift:                                0.003139     -0.001348      0.009665
```

The levels, in eV, are:

```
on the mesh  k = 0.3333 0.5000 0.0000  highest filled -1.9645  lowest empty 0.8971
on the mesh  k = 0.0000 0.5000 0.0000  highest filled -2.0031  lowest empty 0.8613
```

The gap is 0.8613 − (-1.9645) = 2.8258 eV.

Step 6:

```
point 1
DAV:  12    -0.392988881479E+03    0.38286E-07   -0.34182E-06  1104   0.451E-03
   1 F= -.39298888E+03 E0= -.39298888E+03  d E =-.163137E-24
  in kB      -7.18013    -3.53262   -11.41556    -0.16205     1.41708     2.30020
  largest force 795.5 meV/Å
point 2
DAV:  11    -0.393130426812E+03   -0.97584E-06   -0.38773E-06  1144   0.614E-03
   1 F= -.39313043E+03 E0= -.39313043E+03  d E =-.681916E-14
  in kB       0.72192     0.04012    -2.05918    -0.06740    -0.02669    -0.38970
  largest force 159.1 meV/Å
point 3
DAV:   9    -0.393136782752E+03    0.17886E-05   -0.37612E-06  1024   0.553E-03
   1 F= -.39313678E+03 E0= -.39313678E+03  d E =-.372328E-14
  in kB      -0.19089    -0.19544    -3.04859    -0.01124     0.01272     0.01131
  largest force 34.8 meV/Å
point 4
DAV:   9    -0.393139745219E+03   -0.95358E-06   -0.32366E-06  1032   0.492E-03
   1 F= -.39313975E+03 E0= -.39313975E+03  d E =-.868000E-15
  in kB      -0.53174    -0.31886    -3.38616    -0.05082     0.08624     0.18801
  largest force 72.4 meV/Å
point 5
DAV:   9    -0.393142495484E+03    0.74323E-06   -0.35834E-06  1016   0.557E-03
   1 F= -.39314250E+03 E0= -.39314250E+03  d E =-.624119E-15
  in kB      -0.48836    -0.26121    -3.04547    -0.06577     0.06012     0.19898
  largest force 44.1 meV/Å
point 6
DAV:  10    -0.393145018984E+03    0.35767E-06   -0.32881E-06   920   0.492E-03
   1 F= -.39314502E+03 E0= -.39314502E+03  d E =-.584377E-18
  in kB      -0.29437    -0.15154    -2.28603    -0.09763     0.04060     0.08780
  largest force 71.3 meV/Å
point 7
DAV:   9    -0.393147910398E+03    0.75373E-06   -0.88284E-06  1432   0.764E-03
   1 F= -.39314791E+03 E0= -.39314791E+03  d E =-.562914E-21
  in kB      -0.20789    -0.09909    -1.87028    -0.17265    -0.01837     0.10194
  largest force 104.9 meV/Å
point 8
DAV:   9    -0.393152322372E+03    0.54279E-06   -0.10089E-05  1448   0.785E-03
   1 F= -.39315232E+03 E0= -.39315232E+03  d E =-.606560E-20
  in kB       0.04212    -0.02638    -1.83816    -0.02714    -0.11966     0.00095
  largest force 42.6 meV/Å
point 9
DAV:  10    -0.393160218871E+03    0.40094E-06   -0.33239E-06  1032   0.460E-03
   1 F= -.39316022E+03 E0= -.39316022E+03  d E =-.610619E-21
  in kB      -0.49343    -0.35064    -2.22362    -0.16447    -0.01122     0.17722
  largest force 103.1 meV/Å
point 10
DAV:  10    -0.393169950911E+03   -0.38600E-06   -0.49386E-06  1232   0.530E-03
   1 F= -.39316995E+03 E0= -.39316995E+03  d E =-.345696E-22
  in kB      -1.11922    -0.50446    -2.40703    -0.27258     0.12262     0.36333
  largest force 190.6 meV/Å
point 11
DAV:  10    -0.393177256098E+03   -0.76733E-06   -0.88732E-06  1344   0.714E-03
   1 F= -.39317726E+03 E0= -.39317726E+03  d E =-.169095E-19
  in kB      -0.78173    -0.40132    -2.25409    -0.18991     0.22599     0.32611
  largest force 125.3 meV/Å
point 12
DAV:  10    -0.393174429875E+03    0.98993E-07   -0.55394E-06  1208   0.548E-03
   1 F= -.39317443E+03 E0= -.39317443E+03  d E =-.136337E-10
  in kB      -1.88973    -0.50586    -1.74400    -0.27570     0.09822     0.66895
  largest force 485.5 meV/Å
point 13
DAV:  10    -0.393184441048E+03    0.66430E-06   -0.17083E-06   960   0.339E-03
   1 F= -.39318444E+03 E0= -.39318444E+03  d E =-.718870E-19
  in kB       0.20351    -0.05055    -1.26824    -0.07159     0.06280    -0.05173
  largest force 98.2 meV/Å
point 14
DAV:   9    -0.393189855931E+03    0.75698E-06   -0.45261E-06  1104   0.558E-03
   1 F= -.39318986E+03 E0= -.39318986E+03  d E =-.178431E-21
  in kB      -0.30745    -0.23838    -1.40728    -0.03969     0.01453     0.14213
  largest force 50.6 meV/Å
point 15
DAV:  10    -0.393190496857E+03   -0.25226E-06   -0.15870E-06   848   0.335E-03
   1 F= -.39319050E+03 E0= -.39319050E+03  d E =-.100422E-12
  in kB      -1.03182    -0.64745    -1.37248    -0.44828    -0.00988     0.16860
  largest force 407.5 meV/Å
point 16
DAV:  10    -0.393192935482E+03   -0.14531E-06   -0.38518E-06  1032   0.519E-03
   1 F= -.39319294E+03 E0= -.39319294E+03  d E =-.863270E-21
  in kB      -0.99523    -0.08428    -1.01848     0.05538    -0.11740     0.21445
  largest force 250.7 meV/Å
point 17
DAV:   9    -0.393199174236E+03   -0.14397E-06   -0.10850E-05  1392   0.829E-03
   1 F= -.39319917E+03 E0= -.39319917E+03  d E =-.372966E-22
  in kB      -0.06959    -0.18713    -0.70861     0.37169     0.00456    -0.04798
  largest force 96.5 meV/Å
point 18
DAV:   9    -0.393200627807E+03    0.19893E-06   -0.12792E-05  1456   0.882E-03
   1 F= -.39320063E+03 E0= -.39320063E+03  d E =-.340599E-23
  in kB       0.05463    -0.04262    -0.34900     0.05779     0.00067     0.04429
  largest force 103.1 meV/Å
```

The last point's cell, positions and forces are:

```
  volume of cell :     1341.41
      direct lattice vectors                 reciprocal lattice vectors
     5.009030220  0.092294047 -0.244823061     0.199514535 -0.006563112 -0.005029749
     0.431362660 12.802621255  0.405205981    -0.002353545  0.078772478 -0.018457203
     0.693968055  4.955592534 21.061209640     0.002364509 -0.001591831  0.047777292

 POSITION                                       TOTAL-FORCE (eV/Angst)
 -----------------------------------------------------------------------------------
      5.55481      9.16007     10.38896         0.006202     -0.002392     -0.001421
      3.05248      9.11146     10.52532         0.002106      0.000515     -0.013290
      1.83858      7.52778     10.76945         0.000328     -0.041598      0.014262
      4.38319      9.37663     12.02196         0.008423     -0.001826      0.063139
      4.22503      8.94081      8.89915        -0.015939     -0.005746     -0.053980
      1.76592     10.65143     10.38363        -0.008747      0.046153     -0.018288
      3.08661      3.23572      9.82834        -0.005579     -0.006920     -0.002131
      1.62893      3.87608     11.04589         0.008080     -0.005216     -0.010077
      3.30163      6.40803      0.76677        -0.023791      0.021576     -0.009620
      1.83955      7.65628      0.19984         0.025783     -0.016819      0.002094
      4.82475      6.20388     17.84897        -0.010148      0.014143     -0.012429
      0.60222      4.64251      2.19591         0.052136      0.026340     -0.037976
      4.62579     13.54316     19.00408        -0.054339     -0.011602      0.049603
      5.63624     14.03496      8.77838        -0.067479     -0.072473      0.028741
      4.10471     12.76222      8.94247         0.065567      0.069233     -0.023273
      1.05144     13.82034     17.91024         0.044235      0.005497     -0.048222
      4.34720      4.12824      3.37264        -0.035566     -0.014508      0.041510
      0.66645      4.87239     16.77511        -0.008933     -0.004430     -0.020091
      3.47763      7.19909      5.27755         0.015491      0.007063      0.012127
      1.81800      7.52320      4.20156        -0.010838     -0.009393     -0.018249
      0.87364     13.16307     13.02785        -0.069932     -0.021132      0.037407
      2.71994     13.32965     12.29513         0.078365      0.026176     -0.037453
      4.64925      5.31300      8.19868         0.006364      0.008942      0.007171
      0.87412      6.27031      7.26529        -0.013572     -0.005579      0.004483
      2.93041      7.57208     15.90450         0.028353     -0.012738      0.015836
      1.54859      8.30076     14.65050        -0.017454      0.007758     -0.017405
      1.27504      9.85774     18.74416         0.007071      0.001877      0.006977
      1.38493     13.34948      3.29524         0.011058      0.018154     -0.036311
      2.46405      2.90353      5.91449        -0.002127      0.007272      0.005574
      4.53236      5.47342     12.81699         0.000923      0.010225      0.014720
      3.89391      7.44218     20.94992        -0.028864     -0.022969      0.007974
      1.53515     10.71879      6.44133         0.005703     -0.017722      0.022972
      3.73438     11.40218     15.53407        -0.000956      0.003767     -0.000029
      4.32842      9.86734      2.43057        -0.006124     -0.003640     -0.002142
      2.38165     16.44784     20.54056         0.012295      0.005387      0.025524
      3.02739     15.49110     15.50227         0.001905     -0.003375      0.002273
 -----------------------------------------------------------------------------------
    total drift:                                0.002913     -0.002603     -0.012594
```

The levels, in eV, are:

```
on the mesh  k = 0.3333 0.5000 0.0000  highest filled -1.9469  lowest empty 0.8492
on the mesh  k = 0.3333 0.0000 0.0000  highest filled -1.9482  lowest empty 0.8491
```

The gap is 0.8491 − (-1.9469) = 2.7960 eV.

The table follows the longest of each kind of bond that the unstrained crystal has, which are the contacts within 1.2 times an atom's nearest distance and under 1 Å longer than the sum of the covalent radii, or else under 1.1 times that sum, counting only a cation's distances to anions. Together, the steps are:

| strain (%) | stress (GPa) | energy (meV/atom) | volume (Å³/atom) | space group | gap on the mesh (eV) | longest Be–Cl (Å) | longest Xe–Cl (Å) |
| --- | --- | --- | --- | --- | --- | --- | --- |
| 0.00 | -0.003 | 0.00 | 35.582 | P1 | 2.831 | 2.036 | 3.355 |
| 4.00 | 0.165 | 0.79 | 36.127 | P1 | 2.841 | 2.034 | 3.309 |
| 8.16 | 0.163 | 2.33 | 36.540 | P1 | 2.790 | 2.037 | 3.292 |
| 12.50 | 0.176 | 3.83 | 36.914 | P1 | 2.792 | 2.034 | 3.328 |
| 17.02 | 0.214 | 5.67 | 37.299 | P1 | 2.790 | 2.032 | 3.365 |
| 21.72 | 0.229 | 7.69 | 37.696 | P1 | 2.826 | 2.028 | 3.392 |
| 26.65 | 0.015 | 8.40 | 37.261 | P1 | 2.796 | 2.021 | 3.952 |

At step 6 the atoms were still moving when the relaxation stopped, with a force of 103 meV/Å, so that row is no relaxed state. In the relaxed steps the other five stresses stay within 0.007 GPa of the unstrained cell's. The first step's rise in stress over its strain is 4.2 GPa, where the elastic tensor, calculated separately, gives 5.6 for a very small one. The work of a step is the mean of stress times volume at its two ends, times its logarithmic strain, summed over the components. Up to step 5 that comes to 7.7 meV per atom, against a rise in energy of 7.7.

The stress was at its highest in the last relaxed step, and the next step did not settle, so that stress, 0.23 GPa at a strain of 21.7%, is only a lower bound on this path's strength.

### The shear on (0 0 −1) along [1 0 0]

In Cartesian axes the plane's normal is (0.00, 0.00, -1.00), and the side that it faces slides along (1.00, 0.00, 0.00). Each step adds a strain of 5.3% to the last cell.

Step 1:

```
point 1
DAV:  11    -0.393295097344E+03   -0.39247E-06   -0.11603E-05  1264   0.711E-03
   1 F= -.39329510E+03 E0= -.39329510E+03  d E =-.158283E-15
  in kB      -1.93676    -2.58330     0.62930    -2.95929    -0.14359     9.71242
  largest force 1060.9 meV/Å
point 2
DAV:  10    -0.393455709195E+03   -0.46996E-06   -0.58329E-06  1280   0.598E-03
   1 F= -.39345571E+03 E0= -.39345571E+03  d E =-.363733E-11
  in kB       1.08065    -0.08139     0.23028     0.18490     0.10454     1.33737
  largest force 144.0 meV/Å
point 3
DAV:   9    -0.393455572764E+03   -0.15808E-05   -0.10720E-05  1504   0.877E-03
   1 F= -.39345557E+03 E0= -.39345557E+03  d E =-.624729E-11
  in kB      -0.58756     0.21032    -0.14202    -0.02328    -0.15302     1.59292
  largest force 101.5 meV/Å
point 4
DAV:  10    -0.393467999152E+03    0.29234E-06   -0.11954E-06   800   0.296E-03
   1 F= -.39346800E+03 E0= -.39346800E+03  d E =-.138330E-10
  in kB      -0.68393    -0.42735    -0.48090    -0.16813     0.00357     1.90034
  largest force 64.6 meV/Å
point 5
DAV:   9    -0.393470165867E+03   -0.45129E-06   -0.27052E-06   872   0.471E-03
   1 F= -.39347017E+03 E0= -.39347017E+03  d E =-.400820E-23
  in kB      -0.24269    -0.43130    -0.27623    -0.02112     0.10814     1.54847
  largest force 72.6 meV/Å
point 6
DAV:   9    -0.393472899772E+03   -0.97052E-07   -0.19181E-06   832   0.402E-03
   1 F= -.39347290E+03 E0= -.39347290E+03  d E =-.473725E-22
  in kB      -0.02094    -0.19669    -0.10811     0.03330     0.02895     1.26695
  largest force 50.5 meV/Å
point 7
DAV:   9    -0.393474575988E+03    0.21670E-06   -0.75363E-06  1352   0.734E-03
   1 F= -.39347458E+03 E0= -.39347458E+03  d E =-.687983E-21
  in kB      -0.34253    -0.24743    -0.12416     0.00461    -0.01876     1.10210
  largest force 106.0 meV/Å
point 8
DAV:   8    -0.393476055721E+03    0.30923E-08   -0.79631E-06  1360   0.712E-03
   1 F= -.39347606E+03 E0= -.39347606E+03  d E =-.299536E-20
  in kB      -0.27991    -0.11353    -0.09722     0.04185    -0.09276     1.10283
  largest force 48.7 meV/Å
point 9
DAV:   9    -0.393476921897E+03   -0.13033E-06   -0.21062E-06   824   0.418E-03
   1 F= -.39347692E+03 E0= -.39347692E+03  d E =-.132054E-18
  in kB      -0.29988    -0.26164    -0.18000    -0.18633     0.03409     1.19724
  largest force 162.5 meV/Å
point 10
DAV:   8    -0.393479369721E+03   -0.37749E-07   -0.14813E-05  1568   0.917E-03
   1 F= -.39347937E+03 E0= -.39347937E+03  d E =-.353253E-19
  in kB      -0.13327    -0.26028    -0.16080    -0.00703     0.00152     0.97974
  largest force 58.8 meV/Å
point 11
DAV:   9    -0.393481714846E+03    0.19998E-06   -0.81654E-06  1384   0.728E-03
   1 F= -.39348171E+03 E0= -.39348171E+03  d E =-.893396E-21
  in kB      -0.36048    -0.38794    -0.24186    -0.03654     0.00685     0.93352
  largest force 86.7 meV/Å
point 12
DAV:   9    -0.393483015518E+03   -0.12399E-05   -0.12334E-05  1464   0.963E-03
   1 F= -.39348302E+03 E0= -.39348302E+03  d E =-.231109E-21
  in kB      -0.62358    -0.27219    -0.40297    -0.23184     0.04096     0.96543
  largest force 88.6 meV/Å
point 13
DAV:   9    -0.393483915021E+03    0.63977E-06   -0.58807E-06  1288   0.651E-03
   1 F= -.39348392E+03 E0= -.39348392E+03  d E =-.336816E-18
  in kB      -0.50595    -0.25176    -0.31666     0.07919    -0.22141     0.91545
  largest force 111.9 meV/Å
point 14
DAV:   9    -0.393481176803E+03    0.11235E-05   -0.93548E-06  1376   0.758E-03
   1 F= -.39348118E+03 E0= -.39348118E+03  d E =-.307763E-21
  in kB       0.15711     0.29652     0.01803    -0.03255    -0.03157     0.66527
  largest force 226.1 meV/Å
point 15
DAV:   9    -0.393485854238E+03   -0.11766E-05   -0.72152E-06  1256   0.737E-03
   1 F= -.39348585E+03 E0= -.39348585E+03  d E =-.964107E-21
  in kB      -0.36191    -0.15771    -0.28635    -0.15771     0.08810     0.84927
  largest force 107.8 meV/Å
point 16
DAV:   8    -0.393486237211E+03   -0.11647E-05   -0.56894E-06  1224   0.637E-03
   1 F= -.39348624E+03 E0= -.39348624E+03  d E =-.285201E-20
  in kB      -0.17704    -0.08113    -0.10645    -0.01298    -0.08741     0.75927
  largest force 84.0 meV/Å
point 17
DAV:   8    -0.393486897522E+03   -0.20394E-06   -0.51422E-06  1216   0.686E-03
   1 F= -.39348690E+03 E0= -.39348690E+03  d E =-.806879E-20
  in kB      -0.30281    -0.09832    -0.18298    -0.04458    -0.06487     0.75731
  largest force 24.8 meV/Å
point 18
DAV:   8    -0.393486825242E+03    0.50761E-06   -0.80079E-06  1296   0.636E-03
   1 F= -.39348683E+03 E0= -.39348683E+03  d E =-.527842E-20
  in kB      -0.31240    -0.14024    -0.24087    -0.04306    -0.02610     0.77644
  largest force 43.5 meV/Å
point 19
DAV:   8    -0.393486897647E+03   -0.54174E-06   -0.73525E-06  1288   0.612E-03
   1 F= -.39348690E+03 E0= -.39348690E+03  d E =-.959501E-20
  in kB      -0.30294    -0.09892    -0.18349    -0.04484    -0.06275     0.75606
  largest force 24.9 meV/Å
```

The last point's cell, positions and forces are:

```
  volume of cell :     1278.45
      direct lattice vectors                 reciprocal lattice vectors
     5.282980281  0.015160750  0.000580754     0.189295984 -0.002858929 -0.006213032
     0.224761831 14.596968319  0.131146006    -0.000194834  0.068699620 -0.021063463
     0.622671324  5.099018952 16.624965627    -0.000005076 -0.000541837  0.060316876

 POSITION                                       TOTAL-FORCE (eV/Angst)
 -----------------------------------------------------------------------------------
      0.78677     10.55520      8.09575         0.000614      0.001053     -0.000890
      3.43013     10.56359      8.09501         0.000021      0.002414     -0.001712
      2.11208      9.02572      7.90954        -0.000514     -0.000149      0.000953
      4.75192     10.40561      9.63636        -0.000717      0.000296     -0.000085
      4.75489     10.73681      6.56182        -0.000930      0.000897      0.000154
      2.10442     12.09941      8.29990        -0.001301     -0.000996     -0.000290
      2.80548      2.61842      8.30671        -0.001028     -0.007752      0.000498
      1.71072      4.16677      8.95874        -0.004341      0.011771      0.002317
      2.99187      7.18095      0.88630        -0.005539     -0.008506      0.007652
      2.78220     13.54215     16.20710        -0.015960      0.005633     -0.002215
      5.21927      6.18942     14.30985         0.006667     -0.004977     -0.003941
      0.70225      5.77134      1.99122         0.004381      0.000373      0.001199
      5.11155     14.69708     14.69912         0.020577      0.006092     -0.005034
      5.48881     15.55548      6.25211         0.004010     -0.002052     -0.003587
      4.11279     14.51793      7.26917        -0.002773     -0.000224      0.003598
      1.47195     15.54041     13.92370        -0.011027     -0.006035      0.002920
      4.33074      4.79893      2.57585         0.005060      0.001119     -0.002255
      1.43778      5.28727     13.32534        -0.006332      0.001994      0.004177
      3.52062      7.67109      4.77760        -0.003921      0.003787     -0.006661
      1.86505      8.64841      4.18149         0.003693     -0.003679      0.004782
      4.98289     14.21732     10.74131         0.001436     -0.000306      0.000604
      1.14036     15.31701      9.89194         0.000659      0.001453     -0.000190
      4.58011      4.61374      6.42572        -0.004678     -0.005329      0.002718
      0.49073      6.07217      5.80401         0.005248      0.004639     -0.002561
      3.32663      8.69998     12.74105        -0.016598      0.002796     -0.013186
      1.70483      8.57507     11.58651         0.019642     -0.005427      0.014377
      5.59118     10.48318     14.82261        -0.000062     -0.004048     -0.001481
      5.00024     14.98672      2.21255        -0.000449      0.000692     -0.001311
      2.06445      2.73736      4.28030         0.004945      0.001165     -0.002563
      4.67453      6.50021      9.80786         0.002551     -0.001419     -0.001151
      2.85354      7.71134     16.47837        -0.001507      0.001096      0.000335
      2.24969     12.65745      4.37274        -0.002287      0.001759      0.002206
      2.70478     12.38762     12.22853        -0.000758      0.002532     -0.000175
      4.88966     10.31244      2.11286         0.001743      0.000291     -0.000662
      3.05712     17.88197     16.49322         0.000838     -0.000054      0.000466
      3.94078     17.61686     12.25025        -0.001359     -0.000902      0.000994
 -----------------------------------------------------------------------------------
    total drift:                               -0.001344      0.002139     -0.001449
```

The levels, in eV, are:

```
on the mesh  k = 0.0000 0.0000 0.0000  highest filled -1.6660  lowest empty 1.1273
on the mesh  k = 0.0000 0.5000 0.0000  highest filled -1.6679  lowest empty 1.1264
```

The gap is 1.1264 − (-1.6660) = 2.7924 eV.

Step 2:

```
point 1
DAV:  11    -0.393253785834E+03    0.52012E-06   -0.13113E-05  1280   0.807E-03
   1 F= -.39325379E+03 E0= -.39325379E+03  d E =-.485122E-17
  in kB      -2.33654    -1.90021     0.69430    -3.07145     0.02461    10.18909
  largest force 1007.3 meV/Å
point 2
DAV:  10    -0.393409367440E+03   -0.30820E-06   -0.48502E-06  1168   0.563E-03
   1 F= -.39340937E+03 E0= -.39340937E+03  d E =-.149637E-15
  in kB       1.01280     0.03894     0.44693     0.00795    -0.13978     2.13140
  largest force 159.6 meV/Å
point 3
DAV:   9    -0.393410259643E+03   -0.37063E-06   -0.65282E-06  1328   0.679E-03
   1 F= -.39341026E+03 E0= -.39341026E+03  d E =-.140927E-15
  in kB      -0.22769     0.20203    -0.19550     0.24617    -0.24565     2.26312
  largest force 113.8 meV/Å
point 4
DAV:   9    -0.393420528762E+03   -0.15033E-05   -0.51646E-06  1168   0.602E-03
   1 F= -.39342053E+03 E0= -.39342053E+03  d E =-.106246E-14
  in kB      -0.80557    -0.27923    -0.40885    -0.23016    -0.14135     2.67645
  largest force 76.4 meV/Å
point 5
DAV:   9    -0.393422783794E+03   -0.76019E-07   -0.32508E-06  1000   0.473E-03
   1 F= -.39342278E+03 E0= -.39342278E+03  d E =-.308094E-14
  in kB      -0.18610    -0.17110    -0.14972    -0.06777    -0.10668     2.34845
  largest force 28.5 meV/Å
point 6
DAV:   9    -0.393424353693E+03   -0.27955E-06   -0.13269E-06   808   0.324E-03
   1 F= -.39342435E+03 E0= -.39342435E+03  d E =-.567592E-14
  in kB      -0.06515    -0.04888    -0.07395    -0.01280    -0.13458     2.13455
  largest force 36.8 meV/Å
point 7
DAV:   8    -0.393425490369E+03   -0.86849E-06   -0.16525E-05  1648   0.102E-02
   1 F= -.39342549E+03 E0= -.39342549E+03  d E =-.404765E-15
  in kB      -0.24737    -0.04953    -0.21728     0.02614    -0.09506     2.00513
  largest force 31.5 meV/Å
point 8
DAV:   8    -0.393426871674E+03    0.15536E-05   -0.10859E-05  1432   0.784E-03
   1 F= -.39342687E+03 E0= -.39342687E+03  d E =-.357702E-14
  in kB      -0.39186    -0.10110    -0.29146    -0.03385    -0.05911     2.04611
  largest force 32.8 meV/Å
point 9
DAV:   9    -0.393428459783E+03    0.60467E-06   -0.82251E-06  1272   0.721E-03
   1 F= -.39342846E+03 E0= -.39342846E+03  d E =-.404886E-11
  in kB      -0.42576    -0.11456    -0.30900    -0.06672    -0.04726     1.91665
  largest force 70.3 meV/Å
point 10
DAV:   9    -0.393429714742E+03    0.81672E-06   -0.75821E-06  1256   0.687E-03
   1 F= -.39342971E+03 E0= -.39342971E+03  d E =-.110245E-22
  in kB      -0.39395    -0.10821    -0.29998    -0.12329    -0.04316     1.78676
  largest force 117.9 meV/Å
point 11
DAV:   9    -0.393431805938E+03   -0.28231E-06   -0.50955E-06  1080   0.551E-03
   1 F= -.39343181E+03 E0= -.39343181E+03  d E =-.247217E-19
  in kB      -0.20150    -0.12082    -0.19249    -0.03638     0.01481     1.94959
  largest force 37.9 meV/Å
point 12
DAV:   9    -0.393433143103E+03    0.79118E-06   -0.60911E-06  1224   0.605E-03
   1 F= -.39343314E+03 E0= -.39343314E+03  d E =-.326121E-17
  in kB      -0.43575    -0.12510    -0.32086    -0.05020    -0.07796     1.83931
  largest force 134.2 meV/Å
point 13
DAV:   9    -0.393433722654E+03    0.19563E-06   -0.27918E-06   968   0.464E-03
   1 F= -.39343372E+03 E0= -.39343372E+03  d E =-.138231E-17
  in kB      -0.12561    -0.11449    -0.12521     0.05180    -0.02839     2.06363
  largest force 75.4 meV/Å
point 14
DAV:   8    -0.393434956040E+03    0.60606E-06   -0.87337E-06  1456   0.709E-03
   1 F= -.39343496E+03 E0= -.39343496E+03  d E =-.221829E-17
  in kB      -0.26802    -0.16126    -0.22075     0.00494    -0.00462     1.91967
  largest force 15.4 meV/Å
```

The last point's cell, positions and forces are:

```
  volume of cell :     1283.52
      direct lattice vectors                 reciprocal lattice vectors
     5.302115719  0.001873363  0.000521733     0.188604416 -0.002375537  0.003858998
     0.181724162 14.547131576  0.073404939    -0.000022286  0.068846923 -0.020723433
    -0.277817954  5.016548073 16.666162356    -0.000005806 -0.000303157  0.060092970

 POSITION                                       TOTAL-FORCE (eV/Angst)
 -----------------------------------------------------------------------------------
      0.43341     10.58383      8.08992        -0.005324     -0.005069     -0.000392
      3.09179     10.59024      8.08571         0.003004     -0.001472     -0.001748
      1.76353      9.05088      7.95569        -0.000267      0.007566      0.001288
      4.41200     10.46922      9.63022        -0.001286      0.001117     -0.004869
      4.42241     10.70926      6.54892         0.001708      0.001066      0.008008
      1.75933     12.13232      8.22676        -0.002556     -0.000033      0.000308
      2.39891      2.54699      8.32447        -0.002009      0.007287      0.001790
      1.34966      4.14191      8.94423         0.004793     -0.002206     -0.000928
      2.86099      7.03120      0.79222        -0.007398      0.008148     -0.008460
      1.82174     13.40648     16.20082         0.003031     -0.011680      0.009559
      4.27288      5.94250     14.45119        -0.001882     -0.000548      0.002940
      0.54268      5.71936      1.96236         0.006532      0.003805     -0.001854
      4.18210     14.55609     14.73071         0.000655      0.003323     -0.000445
      5.18367     15.48063      6.17447         0.001040     -0.002581      0.001258
      3.74217     14.50454      7.15747         0.002976     -0.002237     -0.002540
      0.53972     15.36183     13.93826         0.000047     -0.001548      0.001060
      4.16311      4.79609      2.56884        -0.002551     -0.003981     -0.000775
      0.49364      5.03944     13.51371         0.005493     -0.002473     -0.006373
      3.31041      7.61273      4.83785        -0.003027     -0.000330     -0.000291
      1.66735      8.57820      4.19241         0.003140     -0.000417     -0.000280
      4.30559     14.22247     10.65881         0.002788      0.001964      0.001292
      0.50895     15.30441      9.89163        -0.002000     -0.001429     -0.001444
      4.31989      4.54845      6.39190        -0.000409     -0.003412      0.001632
      0.26515      6.00597      5.85215        -0.001488      0.001430     -0.001404
      2.76669      8.74786     12.73173        -0.006880      0.004500     -0.006305
      1.20947      8.13863     11.62841         0.007116     -0.003234      0.007878
      4.85207     10.44595     14.74101         0.001605      0.004208     -0.000147
      4.81921     14.94414      2.12665         0.001586      0.001303     -0.000761
      1.86306      2.70364      4.26068        -0.002954     -0.002854      0.003416
      4.26986      6.49075      9.76461         0.001230     -0.003232      0.002635
      1.91270      7.62440     16.42758        -0.003302      0.002611     -0.001068
      2.00089     12.59291      4.28654        -0.000951      0.002403      0.001847
      1.98973     12.35058     12.10578         0.002304     -0.000608     -0.001351
      4.70850     10.14919      2.12540         0.000665     -0.002258     -0.001670
      1.97815     17.64458     16.61238        -0.001082     -0.001450     -0.006399
      3.02015     17.45964     12.32258        -0.004345      0.002322      0.004591
 -----------------------------------------------------------------------------------
    total drift:                                0.001255     -0.002023     -0.001089
```

The levels, in eV, are:

```
on the mesh  k = 0.0000 0.5000 0.0000  highest filled -1.5574  lowest empty 1.0860
```

The gap is 1.0860 − (-1.5574) = 2.6434 eV.

Step 3:

```
point 1
DAV:  11    -0.393157698078E+03    0.16736E-05   -0.14661E-05  1344   0.946E-03
   1 F= -.39315770E+03 E0= -.39315770E+03  d E =-.561468E-21
  in kB      -2.66618    -1.15415     0.88435    -2.32266     0.45916    11.04109
  largest force 886.3 meV/Å
point 2
DAV:  10    -0.393314191694E+03    0.65076E-07   -0.49542E-06  1152   0.582E-03
   1 F= -.39331419E+03 E0= -.39331419E+03  d E =-.138979E-17
  in kB       0.77549     0.06883     0.53908    -0.01802    -0.10327     2.74471
  largest force 151.7 meV/Å
point 3
DAV:  10    -0.393314222181E+03    0.14394E-05   -0.15745E-05  1456   0.100E-02
   1 F= -.39331422E+03 E0= -.39331422E+03  d E =-.222354E-13
  in kB      -0.01136     0.29444    -0.25272     0.17907    -0.11443     2.92952
  largest force 103.1 meV/Å
point 4
DAV:  10    -0.393328386977E+03    0.19466E-06   -0.15070E-06   768   0.334E-03
   1 F= -.39332839E+03 E0= -.39332839E+03  d E =-.292858E-14
  in kB      -0.68352    -0.15147    -0.38469    -0.14927    -0.08725     3.45855
  largest force 70.0 meV/Å
point 5
DAV:   9    -0.393329834255E+03    0.33500E-07   -0.21887E-06   816   0.410E-03
   1 F= -.39332983E+03 E0= -.39332983E+03  d E =-.330777E-14
  in kB      -0.46035    -0.19480    -0.19860    -0.23722    -0.10219     3.03099
  largest force 67.6 meV/Å
point 6
DAV:   8    -0.393332708096E+03   -0.15015E-05   -0.84134E-06  1352   0.758E-03
   1 F= -.39333271E+03 E0= -.39333271E+03  d E =-.259147E-15
  in kB       0.00564    -0.07358    -0.05350    -0.01213    -0.06307     2.78602
  largest force 39.1 meV/Å
point 7
DAV:   8    -0.393334022664E+03   -0.13213E-06   -0.14290E-05  1520   0.926E-03
   1 F= -.39333402E+03 E0= -.39333402E+03  d E =-.327409E-15
  in kB      -0.22264    -0.08914    -0.19740     0.05105    -0.03884     2.81301
  largest force 28.0 meV/Å
point 8
DAV:   9    -0.393335032269E+03   -0.38468E-06   -0.46283E-06  1088   0.530E-03
   1 F= -.39333503E+03 E0= -.39333503E+03  d E =-.767998E-14
  in kB      -0.40999    -0.13801    -0.22588    -0.00906    -0.01488     2.79367
  largest force 23.9 meV/Å
point 9
DAV:  10    -0.393336517612E+03    0.54203E-06   -0.21673E-06   792   0.399E-03
   1 F= -.39333652E+03 E0= -.39333652E+03  d E =-.312868E-14
  in kB      -0.38434    -0.14522    -0.18175    -0.01212    -0.00616     2.60608
  largest force 38.4 meV/Å
point 10
DAV:  10    -0.393338350712E+03    0.56032E-06   -0.21229E-06   848   0.400E-03
   1 F= -.39333835E+03 E0= -.39333835E+03  d E =-.163526E-14
  in kB      -0.26140    -0.15497    -0.05796    -0.03563     0.03002     2.50777
  largest force 20.5 meV/Å
point 11
DAV:  10    -0.393342103549E+03    0.90293E-06   -0.44579E-06  1104   0.565E-03
   1 F= -.39334210E+03 E0= -.39334210E+03  d E =-.126010E-15
  in kB      -0.31417    -0.34023    -0.09051    -0.14843     0.04293     2.42264
  largest force 84.9 meV/Å
point 12
DAV:  10    -0.393346420709E+03    0.80678E-06   -0.55527E-06  1200   0.618E-03
   1 F= -.39334642E+03 E0= -.39334642E+03  d E =-.295663E-16
  in kB      -0.39464    -0.50800    -0.19148    -0.18932     0.01552     2.34070
  largest force 114.6 meV/Å
point 13
DAV:  10    -0.393350803090E+03    0.70348E-06   -0.34960E-06   944   0.561E-03
   1 F= -.39335080E+03 E0= -.39335080E+03  d E =-.499449E-19
  in kB      -0.38830    -0.40587    -0.27222    -0.04123     0.01312     2.07683
  largest force 95.6 meV/Å
point 14
DAV:   9    -0.393354154217E+03    0.17041E-06   -0.54519E-06  1136   0.604E-03
   1 F= -.39335415E+03 E0= -.39335415E+03  d E =-.222200E-20
  in kB      -0.20809     0.04369    -0.29964    -0.03908    -0.08854     1.68318
  largest force 78.4 meV/Å
point 15
DAV:  10    -0.393357907481E+03    0.63052E-06   -0.29830E-06   840   0.471E-03
   1 F= -.39335791E+03 E0= -.39335791E+03  d E =-.974524E-11
  in kB      -0.52152    -0.19065    -0.37534     0.09100     0.01998     1.59291
  largest force 103.5 meV/Å
point 16
DAV:   9    -0.393360715356E+03   -0.23945E-07   -0.39815E-06  1000   0.556E-03
   1 F= -.39336072E+03 E0= -.39336072E+03  d E =-.111415E-10
  in kB      -0.14184    -0.00627    -0.06387     0.15791    -0.12781     1.37251
  largest force 76.0 meV/Å
point 17
DAV:  10    -0.393359004518E+03    0.12223E-05   -0.43488E-06  1048   0.547E-03
   1 F= -.39335900E+03 E0= -.39335900E+03  d E =-.300113E-18
  in kB      -0.46428    -0.58715    -0.37652     0.12792    -0.00901     1.00905
  largest force 181.3 meV/Å
point 18
DAV:  10    -0.393363088466E+03    0.67782E-06   -0.31423E-06  1000   0.470E-03
   1 F= -.39336309E+03 E0= -.39336309E+03  d E =-.513316E-11
  in kB      -0.26033    -0.09013    -0.17185    -0.06252     0.01211     1.41855
  largest force 51.7 meV/Å
```

The last point's cell, positions and forces are:

```
  volume of cell :     1303.76
      direct lattice vectors                 reciprocal lattice vectors
     5.303756887  0.027417846  0.000535432     0.188561782 -0.003398070  0.013665723
     0.247696992 14.480222894  0.182838433    -0.000356294  0.069328655 -0.020816873
    -1.142991217  5.111253959 17.042117672    -0.000002102 -0.000743694  0.058901061

 POSITION                                       TOTAL-FORCE (eV/Angst)
 -----------------------------------------------------------------------------------
      0.21978     10.60885      8.37107         0.007381      0.004070     -0.003209
      2.88150     10.63325      8.36765        -0.001113     -0.004769      0.003018
      1.56332      9.08243      8.29494         0.002759      0.000789      0.002554
      4.20317     10.58528      9.91666        -0.001814      0.002225      0.003690
      4.20895     10.69254      6.82482         0.001419     -0.001114     -0.003332
      1.53845     12.16976      8.44516        -0.000677      0.000563     -0.002309
      2.21714      2.61908      8.24382         0.015183     -0.025350     -0.013879
      1.42317      4.29170      9.00766        -0.016771      0.026582      0.009348
      2.73338      7.01535      1.11334         0.010880     -0.004840     -0.002468
      1.88890      8.56515      0.17543        -0.005872      0.008752      0.006903
      2.94271      5.80990     14.79520        -0.012193      0.002227      0.006395
      0.41097      5.60950      2.07349        -0.001156     -0.002232     -0.000271
      3.05599     14.66339     15.55793         0.040146      0.011976     -0.027886
      4.94456     15.38563      6.17863         0.003012      0.004651     -0.002015
      3.47025     14.49905      7.19535         0.000432     -0.002819     -0.000450
     -0.66819     15.11320     14.41015        -0.040107     -0.021397      0.024550
      4.01118      4.70225      2.61115         0.004131     -0.004719     -0.006111
     -0.81755      4.98537     13.80116         0.008799     -0.002395     -0.004481
      3.10699      7.51229      5.05696         0.006445     -0.001516      0.003709
      1.43931      8.47575      4.46408        -0.010652      0.006966     -0.004681
      4.07503     14.52998     10.67776        -0.007062     -0.008123      0.000428
      0.28504     15.43553      9.74632         0.010464      0.005293     -0.008451
      4.21201      4.44798      6.58950         0.007324      0.011206     -0.006120
      0.07444      5.90815      5.93628        -0.009384     -0.012235      0.004445
      2.53287      9.06350     13.16158         0.018583      0.012688      0.017731
      1.12528      8.09214     12.11535        -0.020091     -0.010629     -0.010948
     -0.83581     11.01461     15.02551         0.000172      0.000066     -0.001044
      4.53581     14.85281      2.14909         0.000494      0.000053      0.001011
      1.63135      2.63056      4.24588         0.000776     -0.000359      0.003892
      4.26981      6.60469     10.03196        -0.003543      0.002478      0.005487
      0.64477      7.62350     16.60245        -0.004590      0.000723      0.003808
      1.75514     12.56039      4.45799        -0.002550      0.001900      0.000333
      1.75893     12.79599     12.32976        -0.001461      0.002430      0.001728
      4.43945     10.18470      2.50969        -0.000433      0.000552     -0.001910
      0.72401     17.54893     17.06453        -0.002062     -0.002678      0.005788
      1.80649     17.24838     12.78491         0.003129     -0.001018     -0.005254
 -----------------------------------------------------------------------------------
    total drift:                               -0.006374      0.000667      0.003261
```

The levels, in eV, are:

```
on the mesh  k = 0.0000 0.5000 0.0000  highest filled -1.7350  lowest empty 1.0390
on the mesh  k = 0.0000 0.0000 0.0000  highest filled -1.7377  lowest empty 1.0389
```

The gap is 1.0389 − (-1.7350) = 2.7739 eV.

The table follows the longest of each kind of bond that the unstrained crystal has, which are the contacts within 1.2 times an atom's nearest distance and under 1 Å longer than the sum of the covalent radii, or else under 1.1 times that sum, counting only a cation's distances to anions. Together, the steps are:

| strain (%) | stress (GPa) | energy (meV/atom) | volume (Å³/atom) | space group | gap on the mesh (eV) | longest Be–Cl (Å) | longest Xe–Cl (Å) |
| --- | --- | --- | --- | --- | --- | --- | --- |
| 0.00 | 0.003 | 0.00 | 35.582 | P1 | 2.831 | 2.036 | 3.355 |
| 5.41 | 0.076 | 0.45 | 35.512 | P1 | 2.792 | 2.040 | 3.387 |
| 10.79 | 0.192 | 1.89 | 35.653 | P1 | 2.643 | 2.043 | 3.443 |
| 16.15 | 0.142 | 3.89 | 36.216 | P1 | 2.774 | 2.045 | 3.508 |

At step 3 the atoms were still moving when the relaxation stopped, with a force of 52 meV/Å, so that row is no relaxed state. In the relaxed steps the other five stresses stay within 0.005 GPa of the unstrained cell's. The first step's rise in stress over its strain is 1.3 GPa, where the elastic tensor, calculated separately, gives 2.4 for a very small one. The work of a step is the mean of stress times volume at its two ends, times its logarithmic strain, summed over the components. Up to step 2 that comes to 2.1 meV per atom, against a rise in energy of 1.9.

The stress was at its highest in the last relaxed step, and the next step did not settle, so that stress, 0.19 GPa at a strain of 10.8%, is only a lower bound on this path's strength.

### All the loads

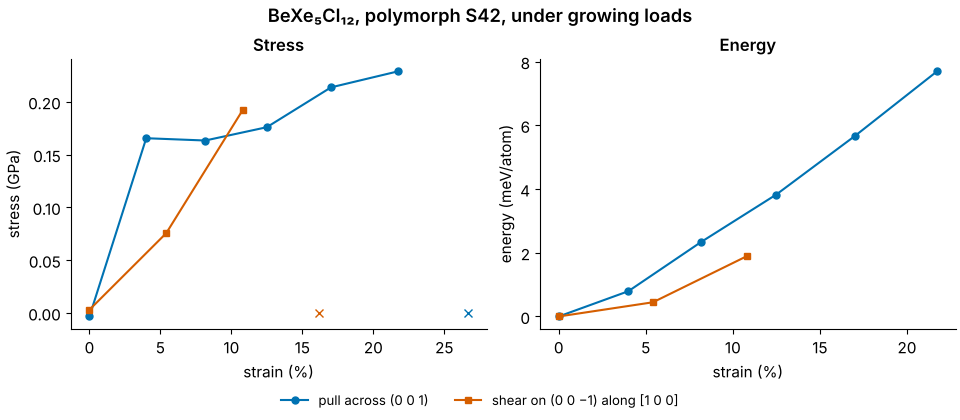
The stress (left) and the energy (right) of polymorph S42 along each load, with the other strains and the atoms relaxed at every step. A curve that ends without a peak gives only a lower bound on its strength. A cross at zero stress marks the strain of a further step, which isn't drawn since its atoms didn't settle.

In the pull across (0 0 1), the atoms were still moving when the last step stopped, with a force of 103 meV/Å. In the shear on (0 0 −1) along [1 0 0], step 1 stopped short of the limits, with a force of 25 meV/Å. In the shear on (0 0 −1) along [1 0 0], the atoms were still moving when the last step stopped, with a force of 52 meV/Å. These strengths are for a perfect crystal at 0 K, with its symmetry kept, and along these loads alone. The weakest direction may be another, and vibrations and flaws would lower them all. Their ranges come from the steps' size alone, and leave out the k-mesh and the functional's error.

## Vibrations at the zone centre, in DFT: polymorph S42 of BeXe5Cl12

### The relaxed cell

Frequencies are curvatures of the energy at its minimum, and a low one moves a lot with a small error in the structure. So the cell and the atoms were relaxed again with the settings that give the forces: r²SCAN+rVV10 in our DFT code, with projector-augmented waves up to 500 eV and a mesh of 5×2×2 k-points through Γ. All the runs here are without spin polarisation or spin–orbit coupling. Our DFT code's steps follow, between which the energy can also shift slightly as the basis follows the cell. The aim was forces under 0.004 eV/Å and stresses under 0.01 GPa.

| Step | Energy above the lowest (meV/atom) | Largest force component (eV/Å) | Pressure (GPa) |
| --- | --- | --- | --- |
| 1 | 0.076 | 0.0679 | 0.017 |
| 2 | 0.029 | 0.0345 | -0.034 |
| 3 | 0.005 | 0.0065 | 0.003 |
| 4 | 0.003 | 0.0035 | 0.000 |
| 5 | 0.001 | 0.0025 | 0.001 |
| 6 | 0.000 | 0.0018 | 0.000 |
| 7 | 0.000 | 0.0012 | 0.000 |

The volume went from 35.622 to 35.510 Å³ per atom. The total energy at rest is -2230.6262 eV per atom, which compares only with runs of the same build and settings. The space group is P1 and the point group 1. The gap on this mesh is 2.74 eV. The primitive cell that it returned, averaged over that symmetry, has these vectors, as rows in Å. They fix the Cartesian axes x, y and z of every tensor below:

```
 5.1950  -0.0061   0.0068
 0.1612  14.8505  -0.0185
 1.4939   5.0144  16.5656
```

| Atom | Fractional coordinates in the primitive cell |
| --- | --- |
| Be1 | 0.06427 0.53884 0.48462 |
| Be2 | 0.56339 0.53785 0.48536 |
| Cl1 | 0.32016 0.44000 0.47017 |
| Cl2 | 0.79021 0.49213 0.57796 |
| Cl3 | 0.83776 0.58585 0.39267 |
| Cl4 | 0.30801 0.63631 0.50169 |
| Cl5 | 0.50283 0.02585 0.48729 |
| Cl6 | 0.21862 0.08972 0.53675 |
| Cl7 | 0.57060 0.49026 0.05396 |
| Cl8 | 0.38079 0.58696 0.97524 |
| Cl9 | 0.88584 0.12893 0.85110 |
| Cl10 | 0.12854 0.35797 0.11382 |
| Cl11 | 0.85332 0.70221 0.87820 |
| Cl12 | 0.91965 0.93934 0.38649 |
| Cl13 | 0.71758 0.81995 0.43818 |
| Cl14 | 0.16088 0.78466 0.82384 |
| Cl15 | 0.81146 0.27398 0.14640 |
| Cl16 | 0.18292 0.08542 0.78995 |
| Cl17 | 0.60219 0.43963 0.26882 |
| Cl18 | 0.28766 0.51901 0.24019 |
| Cl19 | 0.88336 0.74044 0.64378 |
| Cl20 | 0.16863 0.83243 0.58762 |
| Cl21 | 0.79347 0.20063 0.38398 |
| Cl22 | 0.01730 0.31553 0.33371 |
| Cl23 | 0.49884 0.32514 0.76652 |
| Cl24 | 0.21037 0.35099 0.69478 |
| Xe1 | 0.92148 0.40042 0.89324 |
| Xe2 | 0.87718 0.98031 0.13216 |
| Xe3 | 0.33847 0.10788 0.25768 |
| Xe4 | 0.77413 0.22450 0.59789 |
| Xe5 | 0.40723 0.17731 0.99165 |
| Xe6 | 0.33252 0.78172 0.27121 |
| Xe7 | 0.42876 0.58877 0.73992 |
| Xe8 | 0.88026 0.68541 0.12222 |
| Xe9 | 0.44159 0.89167 0.97665 |
| Xe10 | 0.63096 0.94603 0.72015 |

### Displaced cells and force constants

Each atom that symmetry doesn't relate to an earlier one was moved by 0.015 Å, in as many directions as its site's symmetry needs, and in both senses unless symmetry turns one into the other. That takes 216 cells, where there would be 216 without symmetry. Our DFT code returned these energies in eV (at zero smearing) and forces along x, y and z in eV/Å, with the shifts in Å:

```
at rest; energy -80302.544093
Be1 0.00013 -0.00027 0.00004
Be2 -0.00008 -0.00017 0.00007
Cl1 -0.00003 0.00005 0.00021
Cl2 0.00013 0.00007 0.00021
Cl3 0.00007 -0.00010 -0.00013
Cl4 0.00001 0.00056 -0.00008
Cl5 0.00037 -0.00023 -0.00028
Cl6 0.00014 0.00051 0.00031
Cl7 0.00012 -0.00028 0.00029
Cl8 -0.00026 0.00008 0.00029
Cl9 0.00001 0.00012 0.00024
Cl10 -0.00014 -0.00004 -0.00031
Cl11 0.00067 0.00024 -0.00007
Cl12 -0.00028 -0.00033 0.00023
Cl13 0.00011 0.00056 -0.00026
Cl14 -0.00028 -0.00018 -0.00041
Cl15 -0.00003 0.00023 0.00033
Cl16 -0.00026 0.00017 0.00001
Cl17 -0.00055 0.00009 -0.00117
Cl18 0.00050 0.00012 0.00049
Cl19 0.00017 0.00007 0.00035
Cl20 -0.00013 -0.00037 -0.00008
Cl21 -0.00050 0.00023 0.00005
Cl22 0.00003 -0.00027 0.00002
Cl23 0.00010 -0.00014 -0.00024
Cl24 -0.00008 -0.00006 0.00017
Xe1 0.00015 0.00003 0.00022
Xe2 0.00001 -0.00009 -0.00019
Xe3 0.00007 -0.00008 0.00003
Xe4 -0.00021 -0.00024 -0.00017
Xe5 0.00020 -0.00012 -0.00015
Xe6 0.00010 0.00011 -0.00011
Xe7 0.00007 0.00018 -0.00001
Xe8 -0.00010 -0.00026 0.00000
Xe9 -0.00002 -0.00014 0.00003
Xe10 -0.00020 -0.00005 0.00005

Be1 moved by 0.01500 -0.00002 0.00002; energy -80302.542827
Be1 -0.16882 0.00270 -0.00129
Be2 0.06352 -0.00028 -0.00026
Cl1 0.02758 -0.03316 -0.00533
Cl2 0.02631 0.00409 -0.03033
Cl3 0.02684 -0.00491 0.03184
Cl4 0.02428 0.03103 0.00605
Cl5 0.00042 -0.00024 -0.00029
Cl6 -0.00006 0.00057 0.00037
Cl7 0.00001 -0.00026 0.00025
Cl8 -0.00018 0.00004 0.00034
Cl9 0.00006 0.00007 0.00018
Cl10 -0.00006 0.00001 -0.00029
Cl11 0.00065 0.00024 -0.00010
Cl12 -0.00115 -0.00073 0.00048
Cl13 0.00244 0.00183 -0.00112
Cl14 -0.00034 -0.00017 -0.00036
Cl15 -0.00002 0.00021 0.00030
Cl16 -0.00033 0.00022 0.00007
Cl17 -0.00101 0.00008 -0.00150
Cl18 0.00055 0.00009 0.00107
Cl19 -0.00042 -0.00047 0.00082
Cl20 0.00037 -0.00027 -0.00055
Cl21 -0.00053 0.00013 0.00020
Cl22 0.00039 -0.00022 -0.00019
Cl23 0.00015 -0.00058 -0.00036
Cl24 -0.00092 0.00083 0.00011
Xe1 0.00017 0.00005 0.00016
Xe2 0.00001 -0.00009 -0.00020
Xe3 -0.00005 -0.00019 0.00014
Xe4 -0.00014 -0.00032 -0.00004
Xe5 0.00020 -0.00012 -0.00015
Xe6 0.00008 0.00006 -0.00014
Xe7 0.00023 0.00021 -0.00005
Xe8 -0.00008 -0.00026 0.00007
Xe9 -0.00001 -0.00013 0.00004
Xe10 -0.00014 -0.00005 0.00007

Be1 moved by -0.01500 0.00002 -0.00002; energy -80302.542823
Be1 0.16912 -0.00320 0.00141
Be2 -0.06365 -0.00008 0.00041
Cl1 -0.02616 0.03121 0.00542
Cl2 -0.02752 -0.00424 0.03276
Cl3 -0.02826 0.00505 -0.03422
Cl4 -0.02277 -0.02791 -0.00584
Cl5 0.00031 -0.00023 -0.00027
Cl6 0.00033 0.00044 0.00024
Cl7 0.00023 -0.00030 0.00032
Cl8 -0.00035 0.00012 0.00025
Cl9 -0.00004 0.00017 0.00031
Cl10 -0.00023 -0.00009 -0.00033
Cl11 0.00068 0.00025 -0.00004
Cl12 0.00060 0.00010 -0.00003
Cl13 -0.00224 -0.00076 0.00062
Cl14 -0.00022 -0.00020 -0.00046
Cl15 -0.00004 0.00024 0.00036
Cl16 -0.00018 0.00013 -0.00004
Cl17 -0.00009 0.00011 -0.00083
Cl18 0.00044 0.00015 -0.00009
Cl19 0.00076 0.00060 -0.00013
Cl20 -0.00063 -0.00048 0.00039
Cl21 -0.00047 0.00032 -0.00010
Cl22 -0.00033 -0.00032 0.00023
Cl23 0.00006 0.00031 -0.00013
Cl24 0.00076 -0.00095 0.00022
Xe1 0.00014 0.00002 0.00028
Xe2 0.00001 -0.00009 -0.00017
Xe3 0.00020 0.00004 -0.00007
Xe4 -0.00029 -0.00015 -0.00030
Xe5 0.00020 -0.00012 -0.00014
Xe6 0.00010 0.00016 -0.00007
Xe7 -0.00009 0.00015 0.00004
Xe8 -0.00012 -0.00026 -0.00006
Xe9 -0.00002 -0.00014 0.00003
Xe10 -0.00026 -0.00005 0.00004

Be1 moved by 0.00016 0.01500 -0.00002; energy -80302.543204
Be1 -0.00223 -0.11826 -0.00021
Be2 0.00011 -0.04112 -0.00037
Cl1 -0.02293 0.06273 0.00777
Cl2 0.00365 0.01650 -0.00737
Cl3 -0.00350 0.01637 -0.00758
Cl4 0.02394 0.06223 0.00900
Cl5 -0.00008 -0.00057 0.00036
Cl6 -0.00038 0.00104 0.00048
Cl7 0.00016 -0.00023 0.00041
Cl8 -0.00020 0.00009 0.00023
Cl9 0.00017 -0.00007 0.00014
Cl10 -0.00030 -0.00020 -0.00021
Cl11 0.00044 0.00010 0.00005
Cl12 -0.00008 -0.00119 -0.00005
Cl13 0.00138 0.00242 -0.00090
Cl14 -0.00009 -0.00002 -0.00054
Cl15 0.00017 0.00036 0.00015
Cl16 -0.00042 0.00039 0.00016
Cl17 -0.00038 0.00040 -0.00115
Cl18 0.00065 -0.00008 0.00027
Cl19 -0.00046 -0.00082 0.00075
Cl20 0.00048 0.00032 -0.00065
Cl21 -0.00002 0.00094 -0.00067
Cl22 -0.00044 -0.00072 0.00050
Cl23 0.00001 -0.00005 0.00005
Cl24 0.00028 -0.00005 -0.00039
Xe1 0.00023 0.00009 0.00024
Xe2 0.00001 -0.00010 -0.00020
Xe3 -0.00021 -0.00019 0.00033
Xe4 0.00011 -0.00028 -0.00045
Xe5 0.00017 -0.00009 -0.00012
Xe6 0.00007 0.00016 -0.00028
Xe7 0.00013 0.00030 0.00020
Xe8 -0.00018 -0.00021 -0.00007
Xe9 -0.00002 -0.00013 0.00002
Xe10 -0.00021 -0.00006 0.00010

Be1 moved by -0.00016 -0.01500 0.00002; energy -80302.543211
Be1 -0.00419 0.11782 0.00018
Be2 -0.00027 0.04078 0.00050
Cl1 0.02592 -0.06578 -0.00794
Cl2 -0.00308 -0.01619 0.00731
Cl3 0.00397 -0.01676 0.00781
Cl4 -0.02092 -0.05802 -0.00848
Cl5 0.00082 0.00010 -0.00093
Cl6 0.00065 -0.00003 0.00013
Cl7 0.00008 -0.00033 0.00016
Cl8 -0.00032 0.00008 0.00036
Cl9 -0.00015 0.00031 0.00035
Cl10 0.00002 0.00011 -0.00042
Cl11 0.00090 0.00039 -0.00019
Cl12 -0.00046 0.00056 0.00050
Cl13 -0.00119 -0.00134 0.00040
Cl14 -0.00047 -0.00035 -0.00027
Cl15 -0.00022 0.00009 0.00051
Cl16 -0.00009 -0.00005 -0.00013
Cl17 -0.00072 -0.00021 -0.00119
Cl18 0.00034 0.00033 0.00072
Cl19 0.00080 0.00094 -0.00006
Cl20 -0.00074 -0.00106 0.00049
Cl21 -0.00098 -0.00049 0.00078
Cl22 0.00050 0.00018 -0.00046
Cl23 0.00020 -0.00023 -0.00054
Cl24 -0.00044 -0.00006 0.00073
Xe1 0.00008 -0.00002 0.00020
Xe2 0.00002 -0.00007 -0.00017
Xe3 0.00036 0.00004 -0.00026
Xe4 -0.00054 -0.00020 0.00012
Xe5 0.00023 -0.00015 -0.00018
Xe6 0.00012 0.00006 0.00006
Xe7 0.00001 0.00006 -0.00022
Xe8 -0.00002 -0.00031 0.00007
Xe9 -0.00001 -0.00015 0.00005
Xe10 -0.00020 -0.00004 0.00001

Be1 moved by 0.00129 0.00433 0.01430; energy -80302.543176
Be1 -0.01252 -0.03478 -0.11636
Be2 0.00515 -0.01237 -0.03963
Cl1 -0.00858 0.02295 0.01792
Cl2 -0.02196 -0.00171 0.05781
Cl3 0.02437 -0.00261 0.06130
Cl4 0.01251 0.02817 0.01876
Cl5 -0.00005 -0.00066 0.00019
Cl6 0.00036 0.00036 0.00026
Cl7 0.00022 -0.00022 0.00044
Cl8 -0.00008 0.00013 0.00025
Cl9 -0.00010 0.00020 0.00039
Cl10 -0.00030 -0.00015 -0.00028
Cl11 0.00030 0.00007 0.00010
Cl12 -0.00095 -0.00079 0.00060
Cl13 0.00179 0.00205 -0.00103
Cl14 -0.00013 -0.00018 -0.00058
Cl15 0.00007 0.00023 0.00021
Cl16 -0.00024 0.00024 -0.00013
Cl17 -0.00164 0.00080 -0.00176
Cl18 0.00113 -0.00070 0.00101
Cl19 0.00037 0.00006 0.00029
Cl20 -0.00008 -0.00035 -0.00027
Cl21 -0.00010 0.00074 -0.00049
Cl22 0.00031 -0.00041 0.00037
Cl23 0.00024 0.00041 0.00001
Cl24 0.00034 -0.00098 0.00033
Xe1 0.00008 0.00002 0.00029
Xe2 0.00001 -0.00007 -0.00022
Xe3 -0.00005 -0.00015 0.00016
Xe4 -0.00024 -0.00018 -0.00029
Xe5 0.00026 -0.00015 -0.00019
Xe6 0.00001 0.00003 -0.00004
Xe7 -0.00012 0.00030 0.00040
Xe8 -0.00019 -0.00019 0.00006
Xe9 -0.00001 -0.00013 0.00004
Xe10 -0.00018 0.00001 0.00004

Be1 moved by -0.00129 -0.00433 -0.01430; energy -80302.543171
Be1 0.01720 0.03345 0.11732
Be2 -0.00530 0.01200 0.03977
Cl1 0.00861 -0.02281 -0.01726
Cl2 0.02009 0.00130 -0.05535
Cl3 -0.02716 0.00319 -0.06454
Cl4 -0.01194 -0.02651 -0.01913
Cl5 0.00079 0.00019 -0.00076
Cl6 -0.00009 0.00065 0.00035
Cl7 0.00003 -0.00033 0.00013
Cl8 -0.00044 0.00004 0.00034
Cl9 0.00012 0.00004 0.00009
Cl10 0.00001 0.00006 -0.00035
Cl11 0.00103 0.00042 -0.00023
Cl12 0.00041 0.00016 -0.00015
Cl13 -0.00158 -0.00097 0.00053
Cl14 -0.00043 -0.00019 -0.00024
Cl15 -0.00012 0.00023 0.00045
Cl16 -0.00027 0.00010 0.00015
Cl17 0.00054 -0.00062 -0.00058
Cl18 -0.00014 0.00095 -0.00003
Cl19 -0.00003 0.00007 0.00040
Cl20 -0.00018 -0.00040 0.00011
Cl21 -0.00090 -0.00028 0.00060
Cl22 -0.00026 -0.00013 -0.00033
Cl23 -0.00003 -0.00068 -0.00050
Cl24 -0.00050 0.00086 0.00000
Xe1 0.00022 0.00004 0.00016
Xe2 0.00001 -0.00011 -0.00015
Xe3 0.00020 0.00000 -0.00009
Xe4 -0.00019 -0.00029 -0.00005
Xe5 0.00014 -0.00009 -0.00011
Xe6 0.00018 0.00019 -0.00017
Xe7 0.00026 0.00006 -0.00041
Xe8 -0.00001 -0.00033 -0.00006
Xe9 -0.00002 -0.00015 0.00002
Xe10 -0.00022 -0.00012 0.00006

Be2 moved by 0.01500 -0.00002 0.00002; energy -80302.542815
Be1 0.06371 -0.00072 -0.00012
Be2 -0.17025 -0.00225 0.00152
Cl1 0.02654 0.03159 0.00571
Cl2 0.02613 -0.00392 0.03230
Cl3 0.02837 0.00510 -0.03390
Cl4 0.02624 -0.02902 -0.00554
Cl5 0.00027 -0.00022 -0.00023
Cl6 0.00034 0.00044 0.00023
Cl7 0.00022 -0.00030 0.00033
Cl8 -0.00035 0.00012 0.00025
Cl9 -0.00004 0.00018 0.00031
Cl10 -0.00023 -0.00010 -0.00033
Cl11 0.00069 0.00025 -0.00004
Cl12 0.00037 -0.00025 0.00015
Cl13 -0.00172 -0.00007 0.00017
Cl14 -0.00022 -0.00020 -0.00045
Cl15 -0.00003 0.00025 0.00035
Cl16 -0.00018 0.00013 -0.00005
Cl17 -0.00015 0.00011 -0.00074
Cl18 0.00043 0.00015 -0.00014
Cl19 0.00079 0.00066 -0.00014
Cl20 -0.00067 -0.00053 0.00044
Cl21 -0.00046 0.00033 -0.00013
Cl22 -0.00038 -0.00037 0.00020
Cl23 -0.00028 0.00048 -0.00032
Cl24 0.00112 -0.00140 0.00056
Xe1 0.00013 0.00002 0.00029
Xe2 0.00001 -0.00009 -0.00018
Xe3 0.00017 0.00002 -0.00004
Xe4 -0.00030 -0.00015 -0.00029
Xe5 0.00020 -0.00012 -0.00014
Xe6 0.00004 0.00015 -0.00008
Xe7 -0.00011 0.00019 0.00007
Xe8 -0.00012 -0.00026 -0.00006
Xe9 -0.00002 -0.00014 0.00003
Xe10 -0.00026 -0.00005 0.00004

Be2 moved by -0.01500 0.00002 -0.00002; energy -80302.542818
Be1 -0.06347 0.00020 0.00019
Be2 0.17007 0.00197 -0.00135
Cl1 -0.02813 -0.03359 -0.00565
Cl2 -0.02436 0.00377 -0.02983
Cl3 -0.02675 -0.00497 0.03158
Cl4 -0.02767 0.03212 0.00574
Cl5 0.00046 -0.00025 -0.00033
Cl6 -0.00007 0.00058 0.00038
Cl7 0.00002 -0.00026 0.00025
Cl8 -0.00018 0.00005 0.00034
Cl9 0.00007 0.00007 0.00017
Cl10 -0.00006 0.00001 -0.00030
Cl11 0.00065 0.00024 -0.00009
Cl12 -0.00093 -0.00040 0.00031
Cl13 0.00195 0.00118 -0.00070
Cl14 -0.00033 -0.00017 -0.00036
Cl15 -0.00002 0.00021 0.00031
Cl16 -0.00033 0.00022 0.00007
Cl17 -0.00095 0.00008 -0.00159
Cl18 0.00056 0.00009 0.00112
Cl19 -0.00045 -0.00053 0.00083
Cl20 0.00041 -0.00023 -0.00060
Cl21 -0.00054 0.00013 0.00024
Cl22 0.00044 -0.00018 -0.00017
Cl23 0.00050 -0.00076 -0.00016
Cl24 -0.00129 0.00129 -0.00023
Xe1 0.00017 0.00005 0.00016
Xe2 0.00002 -0.00009 -0.00020
Xe3 -0.00003 -0.00017 0.00011
Xe4 -0.00013 -0.00032 -0.00005
Xe5 0.00020 -0.00012 -0.00015
Xe6 0.00016 0.00008 -0.00014
Xe7 0.00026 0.00017 -0.00009
Xe8 -0.00008 -0.00026 0.00007
Xe9 -0.00001 -0.00013 0.00004
Xe10 -0.00014 -0.00005 0.00006

Be2 moved by 0.00016 0.01500 -0.00002; energy -80302.543178
Be1 0.00068 -0.04122 -0.00028
Be2 -0.00079 -0.12174 -0.00103
Cl1 0.02405 0.06386 0.00818
Cl2 -0.00320 0.01658 -0.00641
Cl3 0.00416 0.01645 -0.00842
Cl4 -0.02555 0.06479 0.00869
Cl5 -0.00005 -0.00059 0.00033
Cl6 -0.00039 0.00106 0.00050
Cl7 0.00016 -0.00023 0.00042
Cl8 -0.00021 0.00010 0.00022
Cl9 0.00016 -0.00007 0.00014
Cl10 -0.00032 -0.00020 -0.00021
Cl11 0.00043 0.00010 0.00006
Cl12 0.00019 -0.00091 -0.00032
Cl13 0.00078 0.00219 -0.00035
Cl14 -0.00008 -0.00002 -0.00055
Cl15 0.00017 0.00036 0.00015
Cl16 -0.00042 0.00040 0.00015
Cl17 -0.00050 0.00029 -0.00108
Cl18 0.00062 0.00001 0.00032
Cl19 -0.00039 -0.00079 0.00071
Cl20 0.00046 0.00031 -0.00066
Cl21 -0.00003 0.00094 -0.00067
Cl22 -0.00046 -0.00079 0.00045
Cl23 -0.00012 0.00004 -0.00022
Cl24 0.00038 -0.00038 0.00025
Xe1 0.00022 0.00008 0.00024
Xe2 0.00002 -0.00010 -0.00020
Xe3 -0.00019 -0.00017 0.00031
Xe4 0.00008 -0.00021 -0.00046
Xe5 0.00017 -0.00010 -0.00012
Xe6 0.00021 0.00019 -0.00030
Xe7 0.00016 0.00019 0.00010
Xe8 -0.00018 -0.00021 -0.00006
Xe9 -0.00002 -0.00013 0.00002
Xe10 -0.00021 -0.00006 0.00010

Be2 moved by -0.00016 -0.01500 0.00002; energy -80302.543182
Be1 -0.00041 0.04069 0.00036
Be2 0.00741 0.12153 0.00118
Cl1 -0.02726 -0.06699 -0.00842
Cl2 0.00313 -0.01629 0.00633
Cl3 -0.00433 -0.01685 0.00863
Cl4 0.02259 -0.06055 -0.00819
Cl5 0.00078 0.00012 -0.00089
Cl6 0.00066 -0.00005 0.00011
Cl7 0.00008 -0.00033 0.00015
Cl8 -0.00032 0.00007 0.00037
Cl9 -0.00014 0.00031 0.00034
Cl10 0.00003 0.00012 -0.00042
Cl11 0.00090 0.00039 -0.00020
Cl12 -0.00074 0.00026 0.00078
Cl13 -0.00057 -0.00106 -0.00018
Cl14 -0.00048 -0.00035 -0.00026
Cl15 -0.00022 0.00010 0.00051
Cl16 -0.00009 -0.00005 -0.00013
Cl17 -0.00060 -0.00010 -0.00125
Cl18 0.00037 0.00023 0.00066
Cl19 0.00073 0.00092 -0.00002
Cl20 -0.00072 -0.00106 0.00050
Cl21 -0.00097 -0.00048 0.00078
Cl22 0.00052 0.00025 -0.00042
Cl23 0.00033 -0.00033 -0.00026
Cl24 -0.00055 0.00028 0.00008
Xe1 0.00008 -0.00002 0.00020
Xe2 0.00001 -0.00007 -0.00017
Xe3 0.00033 0.00002 -0.00024
Xe4 -0.00051 -0.00027 0.00013
Xe5 0.00023 -0.00015 -0.00017
Xe6 -0.00002 0.00003 0.00009
Xe7 -0.00002 0.00017 -0.00011
Xe8 -0.00002 -0.00031 0.00007
Xe9 -0.00001 -0.00015 0.00005
Xe10 -0.00019 -0.00004 0.00001

Be2 moved by 0.00129 0.00433 0.01430; energy -80302.543176
Be1 0.00528 -0.01259 -0.03962
Be2 -0.01603 -0.03635 -0.11594
Cl1 0.01340 0.02881 0.01922
Cl2 0.02545 -0.00159 0.06184
Cl3 -0.01977 -0.00206 0.05639
Cl4 -0.00923 0.02394 0.01795
Cl5 -0.00003 -0.00066 0.00016
Cl6 0.00041 0.00034 0.00024
Cl7 0.00024 -0.00022 0.00048
Cl8 -0.00011 0.00014 0.00022
Cl9 -0.00012 0.00022 0.00041
Cl10 -0.00032 -0.00016 -0.00028
Cl11 0.00030 0.00007 0.00011
Cl12 -0.00053 -0.00027 0.00050
Cl13 0.00085 0.00105 -0.00085
Cl14 -0.00011 -0.00019 -0.00059
Cl15 0.00006 0.00023 0.00022
Cl16 -0.00022 0.00023 -0.00015
Cl17 -0.00157 0.00073 -0.00193
Cl18 0.00117 -0.00070 0.00110
Cl19 0.00050 0.00036 0.00028
Cl20 -0.00024 -0.00048 -0.00017
Cl21 -0.00010 0.00080 -0.00047
Cl22 0.00029 -0.00043 0.00034
Cl23 -0.00020 0.00064 -0.00016
Cl24 0.00097 -0.00154 0.00053
Xe1 0.00007 0.00001 0.00030
Xe2 0.00001 -0.00007 -0.00022
Xe3 0.00000 -0.00011 0.00011
Xe4 -0.00033 -0.00013 -0.00030
Xe5 0.00026 -0.00015 -0.00019
Xe6 0.00021 0.00013 -0.00010
Xe7 -0.00018 0.00031 0.00042
Xe8 -0.00019 -0.00018 0.00004
Xe9 -0.00001 -0.00013 0.00004
Xe10 -0.00020 0.00001 0.00004

Be2 moved by -0.00129 -0.00433 -0.01430; energy -80302.543181
Be1 -0.00502 0.01206 0.03968
Be2 0.01152 0.03658 0.11511
Cl1 -0.01394 -0.02919 -0.01856
Cl2 -0.02233 0.00103 -0.05846
Cl3 0.02201 0.00245 -0.05865
Cl4 0.00911 -0.02281 -0.01833
Cl5 0.00077 0.00019 -0.00073
Cl6 -0.00014 0.00068 0.00037
Cl7 0.00000 -0.00034 0.00010
Cl8 -0.00042 0.00003 0.00037
Cl9 0.00014 0.00003 0.00007
Cl10 0.00003 0.00008 -0.00035
Cl11 0.00103 0.00042 -0.00024
Cl12 -0.00002 -0.00038 -0.00003
Cl13 -0.00063 0.00004 0.00032
Cl14 -0.00044 -0.00018 -0.00022
Cl15 -0.00011 0.00023 0.00045
Cl16 -0.00029 0.00011 0.00017
Cl17 0.00048 -0.00055 -0.00040
Cl18 -0.00018 0.00095 -0.00012
Cl19 -0.00016 -0.00023 0.00040
Cl20 -0.00002 -0.00027 0.00002
Cl21 -0.00090 -0.00034 0.00058
Cl22 -0.00024 -0.00011 -0.00031
Cl23 0.00043 -0.00093 -0.00032
Cl24 -0.00114 0.00145 -0.00021
Xe1 0.00023 0.00005 0.00014
Xe2 0.00001 -0.00011 -0.00016
Xe3 0.00014 -0.00004 -0.00004
Xe4 -0.00010 -0.00033 -0.00004
Xe5 0.00014 -0.00009 -0.00011
Xe6 -0.00001 0.00009 -0.00012
Xe7 0.00032 0.00005 -0.00043
Xe8 -0.00001 -0.00033 -0.00004
Xe9 -0.00002 -0.00015 0.00002
Xe10 -0.00021 -0.00012 0.00006

Cl1 moved by 0.01500 -0.00002 0.00002; energy -80302.543331
Be1 0.02624 -0.02384 -0.00373
Be2 0.02804 0.02633 0.00448
Cl1 -0.10153 -0.00309 0.00007
Cl2 0.02434 -0.00023 0.00004
Cl3 0.02536 0.00020 -0.00022
Cl4 -0.00384 0.00056 -0.00011
Cl5 0.00040 -0.00024 -0.00032
Cl6 0.00011 0.00053 0.00035
Cl7 0.00012 -0.00027 0.00032
Cl8 -0.00027 0.00009 0.00027
Cl9 0.00002 0.00012 0.00024
Cl10 -0.00014 -0.00004 -0.00031
Cl11 0.00066 0.00024 -0.00006
Cl12 -0.00030 -0.00039 0.00024
Cl13 0.00014 0.00064 -0.00028
Cl14 -0.00027 -0.00019 -0.00041
Cl15 -0.00002 0.00022 0.00033
Cl16 -0.00025 0.00017 0.00002
Cl17 -0.00028 -0.00021 -0.00261
Cl18 0.00069 0.00003 0.00099
Cl19 0.00020 0.00011 0.00034
Cl20 -0.00015 -0.00040 -0.00007
Cl21 -0.00052 0.00034 0.00019
Cl22 0.00036 0.00032 0.00046
Cl23 0.00016 -0.00018 -0.00034
Cl24 -0.00022 -0.00001 0.00040
Xe1 0.00015 0.00003 0.00022
Xe2 0.00002 -0.00009 -0.00019
Xe3 0.00007 -0.00008 0.00004
Xe4 0.00055 -0.00039 -0.00005
Xe5 0.00020 -0.00012 -0.00015
Xe6 0.00020 0.00015 -0.00015
Xe7 0.00009 0.00012 -0.00008
Xe8 -0.00011 -0.00025 0.00000
Xe9 -0.00002 -0.00014 0.00003
Xe10 -0.00020 -0.00005 0.00005

Cl1 moved by -0.01500 0.00002 -0.00002; energy -80302.543332
Be1 -0.02751 0.02570 0.00418
Be2 -0.02662 -0.02424 -0.00395
Cl1 0.10144 -0.00193 -0.00044
Cl2 -0.02409 0.00067 0.00069
Cl3 -0.02522 0.00001 -0.00025
Cl4 0.00384 0.00019 -0.00010
Cl5 0.00033 -0.00023 -0.00024
Cl6 0.00016 0.00048 0.00026
Cl7 0.00012 -0.00029 0.00025
Cl8 -0.00026 0.00008 0.00032
Cl9 0.00001 0.00012 0.00025
Cl10 -0.00015 -0.00005 -0.00032
Cl11 0.00067 0.00025 -0.00007
Cl12 -0.00026 -0.00027 0.00022
Cl13 0.00010 0.00047 -0.00025
Cl14 -0.00028 -0.00018 -0.00040
Cl15 -0.00003 0.00023 0.00033
Cl16 -0.00026 0.00017 0.00000
Cl17 -0.00082 0.00039 0.00027
Cl18 0.00030 0.00022 -0.00001
Cl19 0.00014 0.00002 0.00036
Cl20 -0.00011 -0.00035 -0.00010
Cl21 -0.00048 0.00012 -0.00008
Cl22 -0.00031 -0.00088 -0.00044
Cl23 0.00004 -0.00010 -0.00015
Cl24 0.00006 -0.00010 -0.00007
Xe1 0.00015 0.00003 0.00022
Xe2 0.00001 -0.00009 -0.00019
Xe3 0.00007 -0.00007 0.00003
Xe4 -0.00097 -0.00012 -0.00026
Xe5 0.00020 -0.00012 -0.00015
Xe6 -0.00001 0.00008 -0.00007
Xe7 0.00005 0.00024 0.00007
Xe8 -0.00010 -0.00026 0.00001
Xe9 -0.00002 -0.00014 0.00003
Xe10 -0.00020 -0.00006 0.00005

Cl1 moved by 0.00016 0.01500 -0.00002; energy -80302.542808
Be1 -0.03324 0.06559 0.00763
Be2 0.03447 0.06673 0.00821
Cl1 -0.00194 -0.17247 -0.02435
Cl2 0.00022 -0.00139 0.00423
Cl3 0.00051 0.00242 -0.00381
Cl4 0.00122 0.03842 0.00733
Cl5 0.00066 0.00008 -0.00073
Cl6 0.00050 -0.00008 0.00018
Cl7 0.00005 -0.00032 0.00014
Cl8 -0.00029 0.00006 0.00038
Cl9 -0.00007 0.00023 0.00029
Cl10 0.00001 0.00009 -0.00039
Cl11 0.00087 0.00036 -0.00018
Cl12 -0.00031 -0.00001 0.00048
Cl13 -0.00086 -0.00016 0.00004
Cl14 -0.00046 -0.00030 -0.00028
Cl15 -0.00017 0.00013 0.00046
Cl16 -0.00016 0.00001 -0.00005
Cl17 -0.00093 0.00019 0.00011
Cl18 0.00011 0.00035 0.00033
Cl19 0.00055 0.00046 0.00003
Cl20 -0.00056 -0.00049 0.00043
Cl21 -0.00071 -0.00033 0.00065
Cl22 0.00089 0.00052 -0.00004
Cl23 0.00024 -0.00043 -0.00053
Cl24 -0.00052 0.00035 0.00019
Xe1 0.00011 0.00000 0.00018
Xe2 0.00001 -0.00008 -0.00018
Xe3 0.00024 -0.00004 -0.00015
Xe4 -0.00055 0.00047 -0.00048
Xe5 0.00022 -0.00014 -0.00017
Xe6 0.00011 0.00010 -0.00001
Xe7 0.00002 0.00018 -0.00010
Xe8 -0.00003 -0.00030 0.00008
Xe9 -0.00001 -0.00015 0.00005
Xe10 -0.00018 -0.00006 0.00003

Cl1 moved by -0.00016 -0.01500 0.00002; energy -80302.542842
Be1 0.03043 -0.06307 -0.00693
Be2 -0.03145 -0.06396 -0.00740
Cl1 0.00177 0.16562 0.02332
Cl2 0.00004 0.00140 -0.00394
Cl3 -0.00036 -0.00274 0.00361
Cl4 -0.00119 -0.03621 -0.00724
Cl5 0.00007 -0.00055 0.00017
Cl6 -0.00024 0.00111 0.00044
Cl7 0.00019 -0.00023 0.00044
Cl8 -0.00023 0.00011 0.00021
Cl9 0.00010 0.00001 0.00019
Cl10 -0.00030 -0.00018 -0.00023
Cl11 0.00046 0.00012 0.00005
Cl12 -0.00024 -0.00064 -0.00003
Cl13 0.00107 0.00127 -0.00056
Cl14 -0.00010 -0.00007 -0.00054
Cl15 0.00012 0.00033 0.00020
Cl16 -0.00035 0.00034 0.00008
Cl17 -0.00014 -0.00002 -0.00245
Cl18 0.00087 -0.00009 0.00065
Cl19 -0.00020 -0.00033 0.00066
Cl20 0.00031 -0.00026 -0.00059
Cl21 -0.00029 0.00079 -0.00056
Cl22 -0.00087 -0.00110 0.00006
Cl23 -0.00003 0.00016 0.00004
Cl24 0.00037 -0.00047 0.00013
Xe1 0.00019 0.00006 0.00026
Xe2 0.00001 -0.00010 -0.00020
Xe3 -0.00009 -0.00011 0.00023
Xe4 0.00013 -0.00098 0.00016
Xe5 0.00018 -0.00010 -0.00013
Xe6 0.00008 0.00012 -0.00021
Xe7 0.00012 0.00018 0.00009
Xe8 -0.00018 -0.00022 -0.00008
Xe9 -0.00002 -0.00013 0.00002
Xe10 -0.00022 -0.00005 0.00008

Cl1 moved by 0.00129 0.00433 0.01430; energy -80302.543648
Be1 -0.01205 0.02381 0.01741
Be2 0.01738 0.02891 0.01851
Cl1 -0.00892 -0.07186 -0.03967
Cl2 0.00179 0.00702 0.00380
Cl3 0.00212 -0.00697 -0.00238
Cl4 0.00025 0.01838 -0.00426
Cl5 0.00053 -0.00006 -0.00050
Cl6 0.00022 0.00036 0.00028
Cl7 0.00008 -0.00030 0.00022
Cl8 -0.00031 0.00007 0.00035
Cl9 0.00001 0.00013 0.00020
Cl10 -0.00007 0.00001 -0.00034
Cl11 0.00081 0.00032 -0.00014
Cl12 -0.00016 -0.00019 0.00026
Cl13 -0.00049 0.00020 -0.00006
Cl14 -0.00037 -0.00022 -0.00033
Cl15 -0.00008 0.00021 0.00039
Cl16 -0.00024 0.00012 0.00003
Cl17 -0.00047 0.00004 0.00151
Cl18 -0.00023 0.00087 0.00128
Cl19 0.00021 0.00011 0.00027
Cl20 -0.00024 -0.00036 0.00011
Cl21 -0.00057 0.00004 0.00033
Cl22 0.00050 0.00031 0.00029
Cl23 0.00006 -0.00040 0.00015
Cl24 0.00001 0.00017 0.00249
Xe1 0.00017 0.00003 0.00019
Xe2 0.00001 -0.00009 -0.00018
Xe3 0.00014 -0.00006 -0.00004
Xe4 -0.00020 -0.00033 0.00016
Xe5 0.00019 -0.00012 -0.00014
Xe6 0.00010 0.00019 -0.00012
Xe7 0.00009 0.00014 -0.00012
Xe8 -0.00006 -0.00027 0.00000
Xe9 -0.00001 -0.00014 0.00003
Xe10 -0.00019 -0.00007 0.00004

Cl1 moved by -0.00129 -0.00433 -0.01430; energy -80302.543639
Be1 0.01213 -0.02435 -0.01767
Be2 -0.01697 -0.02874 -0.01874
Cl1 0.00845 0.07136 0.04093
Cl2 -0.00147 -0.00679 -0.00336
Cl3 -0.00202 0.00675 0.00221
Cl4 -0.00024 -0.01717 0.00396
Cl5 0.00020 -0.00042 -0.00006
Cl6 0.00005 0.00065 0.00032
Cl7 0.00017 -0.00026 0.00035
Cl8 -0.00022 0.00010 0.00024
Cl9 0.00001 0.00011 0.00028
Cl10 -0.00022 -0.00010 -0.00028
Cl11 0.00052 0.00017 0.00001
Cl12 -0.00039 -0.00047 0.00020
Cl13 0.00071 0.00092 -0.00047
Cl14 -0.00018 -0.00015 -0.00049
Cl15 0.00003 0.00025 0.00027
Cl16 -0.00027 0.00023 -0.00001
Cl17 -0.00061 0.00013 -0.00397
Cl18 0.00124 -0.00065 -0.00038
Cl19 0.00013 0.00002 0.00042
Cl20 -0.00002 -0.00039 -0.00027
Cl21 -0.00042 0.00043 -0.00023
Cl22 -0.00048 -0.00088 -0.00027
Cl23 0.00014 0.00012 -0.00062
Cl24 -0.00017 -0.00030 -0.00203
Xe1 0.00013 0.00003 0.00025
Xe2 0.00001 -0.00009 -0.00019
Xe3 0.00000 -0.00009 0.00012
Xe4 -0.00022 -0.00015 -0.00050
Xe5 0.00021 -0.00012 -0.00015
Xe6 0.00009 0.00003 -0.00009
Xe7 0.00005 0.00022 0.00011
Xe8 -0.00014 -0.00024 0.00001
Xe9 -0.00002 -0.00014 0.00003
Xe10 -0.00021 -0.00004 0.00006

Cl2 moved by 0.01500 -0.00002 0.00002; energy -80302.543327
Be1 0.02779 0.00292 -0.02646
Be2 0.02440 -0.00345 0.02277
Cl1 0.02419 -0.00022 -0.00041
Cl2 -0.10218 0.00126 0.00461
Cl3 -0.00378 -0.00022 0.00089
Cl4 0.02616 0.00104 -0.00006
Cl5 0.00037 -0.00022 -0.00029
Cl6 0.00013 0.00050 0.00029
Cl7 0.00012 -0.00028 0.00028
Cl8 -0.00026 0.00009 0.00030
Cl9 0.00004 0.00010 0.00021
Cl10 -0.00016 -0.00005 -0.00030
Cl11 0.00065 0.00023 -0.00005
Cl12 -0.00013 -0.00011 0.00017
Cl13 -0.00013 0.00017 -0.00020
Cl14 -0.00025 -0.00019 -0.00043
Cl15 -0.00002 0.00024 0.00033
Cl16 -0.00026 0.00017 0.00003
Cl17 -0.00051 0.00006 -0.00127
Cl18 0.00049 0.00013 0.00053
Cl19 0.00026 0.00013 0.00033
Cl20 -0.00014 -0.00038 -0.00009
Cl21 -0.00050 0.00024 0.00008
Cl22 0.00004 -0.00025 0.00002
Cl23 0.00164 -0.00105 0.00062
Cl24 0.00164 0.00104 -0.00024
Xe1 0.00018 0.00005 0.00020
Xe2 0.00001 -0.00009 -0.00019
Xe3 0.00008 -0.00007 0.00002
Xe4 -0.00043 -0.00032 -0.00019
Xe5 0.00020 -0.00012 -0.00014
Xe6 0.00006 0.00010 -0.00009
Xe7 0.00062 -0.00100 -0.00136
Xe8 -0.00010 -0.00026 0.00000
Xe9 -0.00002 -0.00014 0.00003
Xe10 -0.00020 -0.00006 0.00005

Cl2 moved by -0.01500 0.00002 -0.00002; energy -80302.543323
Be1 -0.02602 -0.00312 0.02415
Be2 -0.02611 0.00344 -0.02501
Cl1 -0.02424 0.00011 0.00045
Cl2 0.10243 -0.00187 0.00074
Cl3 0.00393 -0.00004 -0.00075
Cl4 -0.02615 0.00044 -0.00042
Cl5 0.00036 -0.00025 -0.00028
Cl6 0.00014 0.00051 0.00032
Cl7 0.00012 -0.00028 0.00030
Cl8 -0.00027 0.00008 0.00029
Cl9 -0.00001 0.00014 0.00027
Cl10 -0.00013 -0.00004 -0.00032
Cl11 0.00069 0.00026 -0.00009
Cl12 -0.00042 -0.00054 0.00029
Cl13 0.00034 0.00093 -0.00032
Cl14 -0.00031 -0.00018 -0.00038
Cl15 -0.00003 0.00022 0.00033
Cl16 -0.00025 0.00018 -0.00001
Cl17 -0.00059 0.00013 -0.00106
Cl18 0.00050 0.00011 0.00045
Cl19 0.00008 0.00000 0.00036
Cl20 -0.00012 -0.00037 -0.00007
Cl21 -0.00050 0.00022 0.00003
Cl22 0.00002 -0.00029 0.00002
Cl23 -0.00140 0.00074 -0.00108
Cl24 -0.00179 -0.00119 0.00066
Xe1 0.00013 0.00002 0.00025
Xe2 0.00001 -0.00009 -0.00019
Xe3 0.00006 -0.00008 0.00004
Xe4 0.00000 -0.00013 -0.00014
Xe5 0.00021 -0.00012 -0.00016
Xe6 0.00013 0.00012 -0.00013
Xe7 -0.00048 0.00138 0.00138
Xe8 -0.00010 -0.00026 0.00000
Xe9 -0.00001 -0.00014 0.00003
Xe10 -0.00021 -0.00005 0.00005

Cl2 moved by 0.00016 0.01500 -0.00002; energy -80302.543841
Be1 0.00454 0.01597 -0.00699
Be2 -0.00355 0.01618 -0.00555
Cl1 -0.00022 -0.00131 0.00787
Cl2 0.00052 -0.03347 0.02067
Cl3 -0.00004 -0.00696 -0.00737
Cl4 0.00032 0.00382 -0.00836
Cl5 0.00033 -0.00015 -0.00035
Cl6 0.00053 0.00022 0.00014
Cl7 0.00012 -0.00028 0.00028
Cl8 -0.00026 0.00008 0.00030
Cl9 -0.00004 0.00018 0.00029
Cl10 -0.00012 -0.00002 -0.00034
Cl11 0.00070 0.00027 -0.00010
Cl12 -0.00035 -0.00007 0.00034
Cl13 -0.00014 -0.00004 -0.00007
Cl14 -0.00035 -0.00024 -0.00037
Cl15 -0.00006 0.00019 0.00036
Cl16 -0.00022 0.00011 -0.00002
Cl17 -0.00070 0.00010 -0.00129
Cl18 0.00055 0.00007 0.00061
Cl19 0.00044 0.00054 0.00026
Cl20 -0.00028 -0.00057 0.00010
Cl21 -0.00056 0.00013 0.00013
Cl22 0.00017 -0.00020 -0.00005
Cl23 0.00032 0.00049 -0.00112
Cl24 -0.00059 0.00015 -0.00040
Xe1 0.00013 0.00003 0.00022
Xe2 0.00001 -0.00009 -0.00018
Xe3 0.00014 -0.00005 -0.00004
Xe4 -0.00027 0.00404 -0.00040
Xe5 0.00022 -0.00013 -0.00016
Xe6 0.00009 0.00008 -0.00004
Xe7 -0.00109 0.00135 0.00154
Xe8 -0.00009 -0.00026 0.00001
Xe9 -0.00001 -0.00014 0.00004
Xe10 -0.00018 -0.00003 0.00002

Cl2 moved by -0.00016 -0.01500 0.00002; energy -80302.543836
Be1 -0.00450 -0.01670 0.00748
Be2 0.00361 -0.01669 0.00609
Cl1 0.00017 0.00146 -0.00751
Cl2 -0.00025 0.03417 -0.02120
Cl3 0.00017 0.00666 0.00729
Cl4 -0.00030 -0.00270 0.00810
Cl5 0.00040 -0.00032 -0.00022
Cl6 -0.00027 0.00080 0.00047
Cl7 0.00012 -0.00028 0.00029
Cl8 -0.00027 0.00009 0.00029
Cl9 0.00006 0.00006 0.00019
Cl10 -0.00017 -0.00007 -0.00029
Cl11 0.00063 0.00021 -0.00004
Cl12 -0.00020 -0.00058 0.00012
Cl13 0.00036 0.00115 -0.00046
Cl14 -0.00021 -0.00012 -0.00044
Cl15 0.00001 0.00026 0.00030
Cl16 -0.00029 0.00024 0.00005
Cl17 -0.00040 0.00008 -0.00104
Cl18 0.00044 0.00018 0.00037
Cl19 -0.00010 -0.00039 0.00044
Cl20 0.00003 -0.00018 -0.00026
Cl21 -0.00044 0.00032 -0.00002
Cl22 -0.00012 -0.00035 0.00008
Cl23 -0.00011 -0.00078 0.00065
Cl24 0.00044 -0.00023 0.00076
Xe1 0.00018 0.00004 0.00023
Xe2 0.00001 -0.00009 -0.00019
Xe3 0.00000 -0.00010 0.00011
Xe4 -0.00016 -0.00473 0.00009
Xe5 0.00019 -0.00011 -0.00014
Xe6 0.00011 0.00014 -0.00018
Xe7 0.00121 -0.00098 -0.00151
Xe8 -0.00011 -0.00025 -0.00001
Xe9 -0.00002 -0.00014 0.00003
Xe10 -0.00023 -0.00008 0.00009

Cl2 moved by 0.00129 0.00433 0.01430; energy -80302.543007
Be1 -0.02542 -0.00158 0.05617
Be2 0.02911 -0.00164 0.05834
Cl1 0.00159 0.00355 0.00483
Cl2 -0.00576 0.00936 -0.15354
Cl3 0.00003 -0.00871 0.03384
Cl4 0.00232 -0.00277 -0.00344
Cl5 0.00055 0.00001 -0.00045
Cl6 -0.00018 0.00075 0.00038
Cl7 0.00003 -0.00031 0.00018
Cl8 -0.00035 0.00003 0.00032
Cl9 0.00015 0.00000 0.00007
Cl10 -0.00004 0.00002 -0.00031
Cl11 0.00088 0.00033 -0.00019
Cl12 -0.00008 -0.00050 -0.00004
Cl13 0.00011 0.00068 -0.00004
Cl14 -0.00038 -0.00014 -0.00029
Cl15 -0.00004 0.00025 0.00036
Cl16 -0.00033 0.00018 0.00018
Cl17 -0.00003 -0.00017 -0.00067
Cl18 0.00016 0.00047 0.00004
Cl19 -0.00033 -0.00037 0.00064
Cl20 0.00013 -0.00009 -0.00020
Cl21 -0.00069 -0.00004 0.00034
Cl22 -0.00012 -0.00022 -0.00019
Cl23 0.00006 -0.00211 0.00140
Cl24 -0.00002 0.00120 0.00085
Xe1 0.00023 0.00008 0.00002
Xe2 0.00001 -0.00010 -0.00018
Xe3 0.00003 -0.00010 0.00007
Xe4 -0.00012 0.00039 -0.00030
Xe5 0.00015 -0.00009 -0.00011
Xe6 0.00006 0.00013 -0.00015
Xe7 -0.00143 0.00204 0.00199
Xe8 -0.00005 -0.00031 -0.00001
Xe9 -0.00002 -0.00014 0.00002
Xe10 -0.00019 -0.00010 0.00007

Cl2 moved by -0.00129 -0.00433 -0.01430; energy -80302.542976
Be1 0.02787 0.00170 -0.05809
Be2 -0.03212 0.00210 -0.06108
Cl1 -0.00170 -0.00343 -0.00438
Cl2 0.00683 -0.01091 0.15935
Cl3 0.00011 0.00880 -0.03497
Cl4 -0.00233 0.00374 0.00342
Cl5 0.00018 -0.00047 -0.00012
Cl6 0.00046 0.00026 0.00023
Cl7 0.00021 -0.00025 0.00039
Cl8 -0.00018 0.00014 0.00027
Cl9 -0.00013 0.00024 0.00041
Cl10 -0.00025 -0.00010 -0.00032
Cl11 0.00045 0.00015 0.00005
Cl12 -0.00047 -0.00016 0.00050
Cl13 0.00012 0.00044 -0.00049
Cl14 -0.00018 -0.00023 -0.00052
Cl15 -0.00001 0.00020 0.00030
Cl16 -0.00018 0.00016 -0.00015
Cl17 -0.00107 0.00035 -0.00166
Cl18 0.00082 -0.00022 0.00095
Cl19 0.00065 0.00049 0.00006
Cl20 -0.00038 -0.00065 0.00003
Cl21 -0.00031 0.00049 -0.00023
Cl22 0.00018 -0.00032 0.00022
Cl23 0.00017 0.00176 -0.00181
Cl24 -0.00016 -0.00128 -0.00050
Xe1 0.00008 -0.00001 0.00042
Xe2 0.00001 -0.00008 -0.00020
Xe3 0.00011 -0.00005 0.00000
Xe4 -0.00031 -0.00084 -0.00002
Xe5 0.00025 -0.00015 -0.00018
Xe6 0.00013 0.00009 -0.00007
Xe7 0.00151 -0.00160 -0.00192
Xe8 -0.00015 -0.00021 0.00001
Xe9 -0.00001 -0.00013 0.00005
Xe10 -0.00021 -0.00001 0.00004

Cl3 moved by 0.01500 -0.00002 0.00002; energy -80302.543314
Be1 0.02849 -0.00450 0.02711
Be2 0.02671 0.00352 -0.02421
Cl1 0.02527 0.00002 0.00021
Cl2 -0.00373 0.00003 0.00040
Cl3 -0.10386 -0.00018 -0.00155
Cl4 0.02410 0.00049 -0.00055
Cl5 0.00036 -0.00024 -0.00028
Cl6 0.00013 0.00051 0.00031
Cl7 0.00013 -0.00028 0.00027
Cl8 -0.00026 0.00008 0.00031
Cl9 0.00001 0.00012 0.00024
Cl10 -0.00014 -0.00004 -0.00031
Cl11 0.00067 0.00024 -0.00007
Cl12 -0.00026 -0.00041 0.00015
Cl13 0.00006 0.00056 -0.00008
Cl14 -0.00028 -0.00018 -0.00041
Cl15 -0.00003 0.00023 0.00033
Cl16 -0.00026 0.00018 0.00001
Cl17 0.00003 0.00085 -0.00078
Cl18 0.00106 -0.00065 -0.00039
Cl19 0.00016 -0.00002 0.00032
Cl20 -0.00009 -0.00032 -0.00010
Cl21 -0.00049 0.00022 0.00005
Cl22 0.00007 -0.00023 0.00005
Cl23 0.00006 -0.00011 -0.00031
Cl24 -0.00010 -0.00010 0.00026
Xe1 0.00015 0.00003 0.00022
Xe2 0.00004 -0.00009 -0.00019
Xe3 0.00007 -0.00008 0.00004
Xe4 -0.00016 -0.00024 -0.00017
Xe5 0.00020 -0.00012 -0.00015
Xe6 0.00210 0.00095 -0.00086
Xe7 0.00008 0.00020 0.00003
Xe8 -0.00007 -0.00025 0.00000
Xe9 -0.00002 -0.00014 0.00003
Xe10 -0.00020 -0.00005 0.00005

Cl3 moved by -0.01500 0.00002 -0.00002; energy -80302.543313
Be1 -0.02663 0.00357 -0.02456
Be2 -0.02839 -0.00425 0.02676
Cl1 -0.02532 -0.00027 0.00051
Cl2 0.00398 0.00016 -0.00036
Cl3 0.10390 0.00080 -0.00379
Cl4 -0.02409 0.00085 0.00077
Cl5 0.00037 -0.00023 -0.00029
Cl6 0.00014 0.00050 0.00029
Cl7 0.00012 -0.00027 0.00031
Cl8 -0.00027 0.00009 0.00028
Cl9 0.00001 0.00012 0.00024
Cl10 -0.00015 -0.00005 -0.00031
Cl11 0.00067 0.00024 -0.00007
Cl12 -0.00030 -0.00025 0.00031
Cl13 0.00016 0.00055 -0.00045
Cl14 -0.00028 -0.00019 -0.00041
Cl15 -0.00002 0.00022 0.00033
Cl16 -0.00025 0.00017 0.00001
Cl17 -0.00114 -0.00067 -0.00157
Cl18 -0.00004 0.00086 0.00134
Cl19 0.00019 0.00016 0.00037
Cl20 -0.00017 -0.00043 -0.00005
Cl21 -0.00050 0.00024 0.00006
Cl22 -0.00001 -0.00031 -0.00002
Cl23 0.00014 -0.00016 -0.00018
Cl24 -0.00006 -0.00002 0.00008
Xe1 0.00015 0.00003 0.00022
Xe2 -0.00001 -0.00009 -0.00018
Xe3 0.00007 -0.00007 0.00003
Xe4 -0.00027 -0.00023 -0.00017
Xe5 0.00020 -0.00012 -0.00015
Xe6 -0.00190 -0.00066 0.00058
Xe7 0.00006 0.00016 -0.00004
Xe8 -0.00013 -0.00027 0.00001
Xe9 -0.00002 -0.00014 0.00003
Xe10 -0.00020 -0.00005 0.00005

Cl3 moved by 0.00016 0.01500 -0.00002; energy -80302.543848
Be1 -0.00468 0.01642 -0.00758
Be2 0.00543 0.01658 -0.00832
Cl1 0.00035 0.00262 -0.00772
Cl2 -0.00001 -0.00670 -0.00703
Cl3 -0.00160 -0.03257 0.02277
Cl4 -0.00027 -0.00074 0.00756
Cl5 0.00046 -0.00020 -0.00042
Cl6 0.00027 0.00036 0.00027
Cl7 0.00012 -0.00028 0.00025
Cl8 -0.00026 0.00008 0.00031
Cl9 -0.00003 0.00017 0.00028
Cl10 -0.00012 -0.00002 -0.00034
Cl11 0.00068 0.00026 -0.00008
Cl12 -0.00066 0.00029 0.00052
Cl13 0.00032 0.00178 -0.00028
Cl14 -0.00031 -0.00022 -0.00040
Cl15 -0.00007 0.00019 0.00037
Cl16 -0.00022 0.00013 -0.00003
Cl17 0.00003 0.00153 -0.00025
Cl18 -0.00008 0.00041 0.00118
Cl19 0.00032 0.00026 0.00025
Cl20 -0.00025 -0.00056 0.00001
Cl21 -0.00060 0.00003 0.00020
Cl22 0.00026 -0.00029 -0.00009
Cl23 0.00014 -0.00012 -0.00026
Cl24 -0.00013 -0.00009 0.00022
Xe1 0.00013 0.00002 0.00023
Xe2 0.00002 -0.00009 -0.00018
Xe3 0.00014 -0.00006 -0.00003
Xe4 -0.00030 -0.00026 -0.00007
Xe5 0.00021 -0.00013 -0.00016
Xe6 0.00094 0.00145 -0.00128
Xe7 0.00005 0.00015 -0.00003
Xe8 -0.00008 -0.00022 0.00004
Xe9 -0.00001 -0.00014 0.00004
Xe10 -0.00020 -0.00005 0.00004

Cl3 moved by -0.00016 -0.01500 0.00002; energy -80302.543854
Be1 0.00470 -0.01673 0.00724
Be2 -0.00537 -0.01670 0.00806
Cl1 -0.00042 -0.00253 0.00824
Cl2 0.00026 0.00692 0.00727
Cl3 0.00178 0.03180 -0.02210
Cl4 0.00028 0.00180 -0.00766
Cl5 0.00027 -0.00027 -0.00015
Cl6 0.00000 0.00065 0.00034
Cl7 0.00012 -0.00027 0.00032
Cl8 -0.00027 0.00008 0.00028
Cl9 0.00005 0.00007 0.00021
Cl10 -0.00017 -0.00007 -0.00028
Cl11 0.00065 0.00023 -0.00006
Cl12 0.00009 -0.00092 -0.00005
Cl13 -0.00009 -0.00058 -0.00024
Cl14 -0.00025 -0.00015 -0.00042
Cl15 0.00002 0.00026 0.00029
Cl16 -0.00029 0.00022 0.00005
Cl17 -0.00117 -0.00139 -0.00212
Cl18 0.00108 -0.00017 -0.00021
Cl19 0.00002 -0.00013 0.00044
Cl20 -0.00001 -0.00019 -0.00017
Cl21 -0.00040 0.00043 -0.00009
Cl22 -0.00020 -0.00025 0.00012
Cl23 0.00007 -0.00015 -0.00023
Cl24 -0.00002 -0.00003 0.00012
Xe1 0.00017 0.00004 0.00022
Xe2 0.00001 -0.00009 -0.00020
Xe3 0.00000 -0.00009 0.00010
Xe4 -0.00013 -0.00021 -0.00027
Xe5 0.00019 -0.00011 -0.00014
Xe6 -0.00073 -0.00120 0.00102
Xe7 0.00009 0.00021 0.00002
Xe8 -0.00012 -0.00029 -0.00004
Xe9 -0.00002 -0.00014 0.00003
Xe10 -0.00021 -0.00006 0.00007

Cl3 moved by 0.00129 0.00433 0.01430; energy -80302.542963
Be1 0.03395 -0.00387 0.06389
Be2 -0.02865 -0.00311 0.05926
Cl1 0.00220 -0.00267 -0.00340
Cl2 0.00049 -0.00901 0.03507
Cl3 -0.00813 0.01267 -0.16172
Cl4 0.00179 0.00412 0.00443
Cl5 0.00055 -0.00001 -0.00047
Cl6 -0.00013 0.00075 0.00038
Cl7 0.00007 -0.00032 0.00016
Cl8 -0.00039 0.00005 0.00032
Cl9 0.00011 0.00004 0.00012
Cl10 -0.00007 -0.00001 -0.00033
Cl11 0.00088 0.00033 -0.00016
Cl12 -0.00007 -0.00012 -0.00007
Cl13 -0.00033 0.00066 0.00028
Cl14 -0.00033 -0.00015 -0.00033
Cl15 -0.00006 0.00026 0.00039
Cl16 -0.00029 0.00016 0.00013
Cl17 0.00112 0.00146 0.00092
Cl18 -0.00121 0.00126 0.00040
Cl19 0.00001 -0.00007 0.00035
Cl20 -0.00013 -0.00028 0.00001
Cl21 -0.00064 0.00002 0.00026
Cl22 -0.00034 -0.00043 -0.00010
Cl23 0.00007 -0.00056 -0.00017
Cl24 -0.00044 0.00064 0.00008
Xe1 0.00021 0.00004 0.00016
Xe2 0.00001 -0.00010 -0.00016
Xe3 0.00011 -0.00004 0.00000
Xe4 -0.00009 -0.00030 -0.00015
Xe5 0.00015 -0.00010 -0.00011
Xe6 -0.00027 -0.00090 0.00071
Xe7 0.00016 0.00013 -0.00019
Xe8 -0.00004 -0.00032 -0.00004
Xe9 -0.00002 -0.00014 0.00001
Xe10 -0.00023 -0.00010 0.00007

Cl3 moved by -0.00129 -0.00433 -0.01430; energy -80302.542991
Be1 -0.03077 0.00247 -0.06092
Be2 0.02630 0.00209 -0.05717
Cl1 -0.00224 0.00290 0.00368
Cl2 -0.00024 0.00885 -0.03377
Cl3 0.00745 -0.01106 0.15602
Cl4 -0.00172 -0.00302 -0.00462
Cl5 0.00018 -0.00047 -0.00009
Cl6 0.00040 0.00026 0.00023
Cl7 0.00017 -0.00024 0.00041
Cl8 -0.00014 0.00012 0.00026
Cl9 -0.00009 0.00021 0.00036
Cl10 -0.00021 -0.00007 -0.00029
Cl11 0.00045 0.00015 0.00002
Cl12 -0.00048 -0.00054 0.00053
Cl13 0.00055 0.00047 -0.00081
Cl14 -0.00023 -0.00022 -0.00049
Cl15 0.00001 0.00019 0.00027
Cl16 -0.00022 0.00018 -0.00011
Cl17 -0.00228 -0.00134 -0.00334
Cl18 0.00226 -0.00106 0.00057
Cl19 0.00033 0.00019 0.00034
Cl20 -0.00012 -0.00047 -0.00017
Cl21 -0.00036 0.00044 -0.00015
Cl22 0.00041 -0.00012 0.00014
Cl23 0.00014 0.00028 -0.00031
Cl24 0.00028 -0.00075 0.00025
Xe1 0.00010 0.00002 0.00028
Xe2 0.00001 -0.00008 -0.00021
Xe3 0.00003 -0.00012 0.00007
Xe4 -0.00033 -0.00017 -0.00019
Xe5 0.00025 -0.00015 -0.00018
Xe6 0.00047 0.00114 -0.00094
Xe7 -0.00002 0.00023 0.00018
Xe8 -0.00017 -0.00020 0.00003
Xe9 -0.00001 -0.00014 0.00006
Xe10 -0.00017 0.00000 0.00004

Cl4 moved by 0.01500 -0.00002 0.00002; energy -80302.543356
Be1 0.02287 0.02069 0.00384
Be2 0.02765 -0.02577 -0.00482
Cl1 -0.00386 0.00146 0.00045
Cl2 0.02628 -0.00013 0.00040
Cl3 0.02416 -0.00077 -0.00045
Cl4 -0.09822 0.00471 0.00162
Cl5 0.00048 -0.00029 -0.00040
Cl6 0.00014 0.00048 0.00032
Cl7 0.00014 -0.00028 0.00027
Cl8 -0.00026 0.00009 0.00030
Cl9 0.00000 0.00013 0.00025
Cl10 -0.00015 -0.00004 -0.00033
Cl11 0.00066 0.00024 -0.00006
Cl12 0.00067 0.00139 -0.00021
Cl13 -0.00018 -0.00067 -0.00024
Cl14 -0.00028 -0.00018 -0.00041
Cl15 -0.00005 0.00022 0.00036
Cl16 -0.00025 0.00017 0.00000
Cl17 -0.00044 0.00010 -0.00109
Cl18 0.00048 0.00013 0.00043
Cl19 0.00030 -0.00071 0.00000
Cl20 0.00008 -0.00029 -0.00038
Cl21 -0.00051 0.00019 0.00008
Cl22 0.00001 -0.00024 -0.00001
Cl23 0.00027 -0.00022 -0.00009
Cl24 -0.00018 0.00015 -0.00008
Xe1 0.00015 0.00003 0.00023
Xe2 0.00001 -0.00009 -0.00018
Xe3 0.00019 0.00001 -0.00009
Xe4 -0.00028 -0.00023 -0.00016
Xe5 0.00021 -0.00012 -0.00015
Xe6 0.00007 0.00011 0.00011
Xe7 0.00016 0.00020 0.00039
Xe8 -0.00010 -0.00026 0.00000
Xe9 -0.00002 -0.00014 0.00003
Xe10 -0.00020 -0.00006 0.00004

Cl4 moved by -0.01500 0.00002 -0.00002; energy -80302.543356
Be1 -0.02416 -0.02352 -0.00418
Be2 -0.02628 0.02307 0.00453
Cl1 0.00382 -0.00097 0.00003
Cl2 -0.02604 -0.00016 0.00025
Cl3 -0.02402 0.00028 -0.00011
Cl4 0.09827 0.00134 -0.00093
Cl5 0.00026 -0.00018 -0.00017
Cl6 0.00013 0.00053 0.00029
Cl7 0.00010 -0.00027 0.00030
Cl8 -0.00026 0.00008 0.00029
Cl9 0.00002 0.00011 0.00023
Cl10 -0.00014 -0.00005 -0.00030
Cl11 0.00067 0.00025 -0.00007
Cl12 -0.00121 -0.00199 0.00065
Cl13 0.00039 0.00176 -0.00029
Cl14 -0.00028 -0.00019 -0.00040
Cl15 0.00000 0.00024 0.00030
Cl16 -0.00026 0.00018 0.00002
Cl17 -0.00066 0.00008 -0.00124
Cl18 0.00051 0.00011 0.00055
Cl19 0.00003 0.00087 0.00072
Cl20 -0.00034 -0.00048 0.00021
Cl21 -0.00049 0.00027 0.00003
Cl22 0.00005 -0.00030 0.00004
Cl23 -0.00006 -0.00006 -0.00040
Cl24 0.00001 -0.00026 0.00041
Xe1 0.00015 0.00003 0.00022
Xe2 0.00001 -0.00009 -0.00019
Xe3 -0.00004 -0.00016 0.00016
Xe4 -0.00015 -0.00024 -0.00018
Xe5 0.00020 -0.00012 -0.00015
Xe6 0.00013 0.00011 -0.00031
Xe7 -0.00002 0.00016 -0.00040
Xe8 -0.00010 -0.00026 0.00000
Xe9 -0.00001 -0.00014 0.00003
Xe10 -0.00021 -0.00004 0.00006

Cl4 moved by 0.00016 0.01500 -0.00002; energy -80302.542880
Be1 0.02842 0.05827 0.00762
Be2 -0.02880 0.06104 0.00785
Cl1 0.00015 0.03683 0.00742
Cl2 0.00071 0.00340 -0.00424
Cl3 0.00014 -0.00131 0.00408
Cl4 0.00049 -0.16118 -0.02254
Cl5 0.00081 -0.00004 -0.00087
Cl6 0.00048 0.00013 0.00020
Cl7 0.00013 -0.00033 0.00018
Cl8 -0.00035 0.00009 0.00033
Cl9 -0.00012 0.00028 0.00034
Cl10 -0.00004 0.00007 -0.00041
Cl11 0.00086 0.00036 -0.00017
Cl12 0.00111 0.00153 0.00023
Cl13 -0.00201 -0.00080 -0.00046
Cl14 -0.00041 -0.00031 -0.00032
Cl15 -0.00019 0.00012 0.00050
Cl16 -0.00010 -0.00001 -0.00011
Cl17 -0.00037 -0.00010 -0.00087
Cl18 0.00022 0.00041 0.00030
Cl19 0.00067 0.00131 0.00003
Cl20 -0.00138 0.00109 0.00158
Cl21 -0.00084 -0.00030 0.00059
Cl22 0.00025 0.00006 -0.00031
Cl23 0.00013 -0.00005 -0.00038
Cl24 -0.00005 -0.00032 0.00044
Xe1 0.00009 -0.00001 0.00021
Xe2 0.00001 -0.00008 -0.00015
Xe3 0.00040 0.00009 -0.00030
Xe4 -0.00044 -0.00015 0.00002
Xe5 0.00022 -0.00014 -0.00016
Xe6 0.00010 0.00029 -0.00091
Xe7 -0.00002 0.00024 0.00018
Xe8 -0.00003 -0.00029 0.00004
Xe9 -0.00001 -0.00015 0.00004
Xe10 -0.00023 -0.00005 0.00002

Cl4 moved by -0.00016 -0.01500 0.00002; energy -80302.542830
Be1 -0.03116 -0.06181 -0.00826
Be2 0.03164 -0.06442 -0.00841
Cl1 -0.00020 -0.03782 -0.00726
Cl2 -0.00047 -0.00313 0.00460
Cl3 -0.00001 0.00125 -0.00420
Cl4 -0.00042 0.16897 0.02393
Cl5 -0.00007 -0.00043 0.00029
Cl6 -0.00021 0.00088 0.00041
Cl7 0.00011 -0.00023 0.00039
Cl8 -0.00018 0.00008 0.00026
Cl9 0.00014 -0.00003 0.00015
Cl10 -0.00025 -0.00016 -0.00021
Cl11 0.00047 0.00013 0.00003
Cl12 -0.00158 -0.00209 0.00019
Cl13 0.00213 0.00185 -0.00004
Cl14 -0.00015 -0.00006 -0.00050
Cl15 0.00014 0.00033 0.00016
Cl16 -0.00040 0.00035 0.00013
Cl17 -0.00072 0.00028 -0.00145
Cl18 0.00077 -0.00016 0.00067
Cl19 -0.00031 -0.00114 0.00066
Cl20 0.00107 -0.00174 -0.00167
Cl21 -0.00017 0.00074 -0.00048
Cl22 -0.00020 -0.00059 0.00034
Cl23 0.00008 -0.00022 -0.00010
Cl24 -0.00011 0.00019 -0.00010
Xe1 0.00022 0.00007 0.00023
Xe2 0.00001 -0.00009 -0.00022
Xe3 -0.00025 -0.00024 0.00036
Xe4 0.00001 -0.00032 -0.00036
Xe5 0.00018 -0.00010 -0.00013
Xe6 0.00010 -0.00008 0.00070
Xe7 0.00015 0.00012 -0.00020
Xe8 -0.00017 -0.00022 -0.00003
Xe9 -0.00002 -0.00013 0.00002
Xe10 -0.00017 -0.00005 0.00009

Cl4 moved by 0.00129 0.00433 0.01430; energy -80302.543655
Be1 0.01603 0.02690 0.01877
Be2 -0.01183 0.02399 0.01837
Cl1 -0.00028 0.01782 -0.00380
Cl2 0.00265 -0.00682 -0.00218
Cl3 0.00143 0.00671 0.00343
Cl4 -0.00655 -0.06881 -0.03987
Cl5 0.00060 -0.00011 -0.00057
Cl6 0.00020 0.00042 0.00029
Cl7 0.00010 -0.00030 0.00023
Cl8 -0.00033 0.00007 0.00031
Cl9 -0.00001 0.00016 0.00024
Cl10 -0.00007 0.00001 -0.00036
Cl11 0.00081 0.00031 -0.00015
Cl12 0.00002 0.00024 0.00005
Cl13 -0.00145 -0.00100 0.00064
Cl14 -0.00035 -0.00022 -0.00034
Cl15 -0.00010 0.00019 0.00041
Cl16 -0.00021 0.00010 0.00000
Cl17 -0.00026 -0.00008 -0.00092
Cl18 0.00026 0.00035 0.00027
Cl19 -0.00006 0.00075 0.00058
Cl20 -0.00073 0.00064 0.00076
Cl21 -0.00068 -0.00005 0.00032
Cl22 0.00002 -0.00015 -0.00014
Cl23 0.00015 -0.00022 -0.00032
Cl24 -0.00020 0.00019 0.00013
Xe1 0.00015 0.00002 0.00019
Xe2 0.00002 -0.00009 -0.00017
Xe3 0.00021 0.00001 -0.00011
Xe4 -0.00028 -0.00020 -0.00009
Xe5 0.00019 -0.00012 -0.00015
Xe6 0.00025 -0.00061 0.00257
Xe7 0.00061 0.00039 0.00156
Xe8 -0.00007 -0.00029 -0.00002
Xe9 -0.00002 -0.00015 0.00003
Xe10 -0.00022 -0.00006 0.00004

Cl4 moved by -0.00129 -0.00433 -0.01430; energy -80302.543655
Be1 -0.01637 -0.02801 -0.01835
Be2 0.01191 -0.02442 -0.01789
Cl1 0.00023 -0.01781 0.00435
Cl2 -0.00236 0.00699 0.00250
Cl3 -0.00136 -0.00700 -0.00370
Cl4 0.00699 0.07062 0.03894
Cl5 0.00014 -0.00036 0.00000
Cl6 0.00007 0.00059 0.00032
Cl7 0.00014 -0.00025 0.00034
Cl8 -0.00020 0.00010 0.00028
Cl9 0.00003 0.00009 0.00025
Cl10 -0.00021 -0.00010 -0.00027
Cl11 0.00053 0.00018 0.00001
Cl12 -0.00057 -0.00088 0.00039
Cl13 0.00164 0.00208 -0.00109
Cl14 -0.00021 -0.00015 -0.00047
Cl15 0.00005 0.00026 0.00025
Cl16 -0.00030 0.00025 0.00002
Cl17 -0.00084 0.00026 -0.00141
Cl18 0.00073 -0.00010 0.00071
Cl19 0.00039 -0.00058 0.00012
Cl20 0.00045 -0.00135 -0.00089
Cl21 -0.00032 0.00050 -0.00021
Cl22 0.00004 -0.00039 0.00017
Cl23 0.00005 -0.00005 -0.00017
Cl24 0.00004 -0.00030 0.00021
Xe1 0.00015 0.00004 0.00026
Xe2 0.00001 -0.00008 -0.00020
Xe3 -0.00007 -0.00016 0.00017
Xe4 -0.00014 -0.00028 -0.00025
Xe5 0.00021 -0.00013 -0.00015
Xe6 -0.00006 0.00087 -0.00290
Xe7 -0.00044 -0.00002 -0.00148
Xe8 -0.00013 -0.00022 0.00003
Xe9 -0.00001 -0.00013 0.00004
Xe10 -0.00019 -0.00004 0.00006

Cl5 moved by 0.01500 -0.00002 0.00002; energy -80302.543167
Be1 0.00018 -0.00073 -0.00026
Be2 -0.00017 -0.00060 -0.00021
Cl1 0.00001 0.00035 0.00029
Cl2 0.00013 0.00004 0.00040
Cl3 0.00007 0.00000 0.00004
Cl4 0.00012 0.00101 0.00003
Cl5 -0.12301 0.09454 0.06456
Cl6 0.11575 -0.09322 -0.06433
Cl7 0.00015 -0.00028 0.00035
Cl8 -0.00029 0.00010 0.00027
Cl9 -0.00003 0.00021 0.00031
Cl10 -0.00023 -0.00014 -0.00029
Cl11 0.00060 0.00019 -0.00002
Cl12 -0.00137 -0.00009 0.00379
Cl13 0.00135 -0.00084 -0.00186
Cl14 -0.00014 -0.00010 -0.00049
Cl15 0.00008 0.00032 0.00025
Cl16 -0.00019 0.00004 -0.00010
Cl17 0.00016 -0.00030 -0.00087
Cl18 0.00031 0.00070 0.00017
Cl19 0.00090 0.00085 -0.00084
Cl20 -0.00018 -0.00082 0.00069
Cl21 0.00127 0.00114 0.00138
Cl22 0.00078 0.00255 -0.00310
Cl23 0.00023 -0.00023 -0.00023
Cl24 -0.00008 -0.00003 0.00006
Xe1 0.00015 0.00003 0.00022
Xe2 0.00001 -0.00009 -0.00020
Xe3 0.00012 -0.00009 0.00124
Xe4 0.00311 -0.00443 -0.00201
Xe5 0.00019 -0.00011 -0.00013
Xe6 0.00004 0.00018 -0.00009
Xe7 0.00018 0.00029 -0.00006
Xe8 -0.00014 -0.00023 -0.00004
Xe9 -0.00002 -0.00014 0.00003
Xe10 -0.00003 -0.00003 0.00108

Cl5 moved by -0.01500 0.00002 -0.00002; energy -80302.543133
Be1 0.00007 0.00017 0.00035
Be2 0.00001 0.00023 0.00036
Cl1 -0.00006 -0.00024 0.00012
Cl2 0.00012 0.00011 0.00000
Cl3 0.00007 -0.00019 -0.00029
Cl4 -0.00010 0.00014 -0.00018
Cl5 0.12833 -0.10121 -0.06947
Cl6 -0.12008 0.10039 0.06923
Cl7 0.00008 -0.00028 0.00023
Cl8 -0.00024 0.00007 0.00032
Cl9 0.00005 0.00003 0.00017
Cl10 -0.00006 0.00006 -0.00033
Cl11 0.00073 0.00030 -0.00012
Cl12 0.00073 -0.00061 -0.00315
Cl13 -0.00108 0.00202 0.00124
Cl14 -0.00041 -0.00026 -0.00033
Cl15 -0.00013 0.00014 0.00041
Cl16 -0.00032 0.00031 0.00012
Cl17 -0.00125 0.00048 -0.00146
Cl18 0.00068 -0.00045 0.00081
Cl19 -0.00059 -0.00077 0.00157
Cl20 -0.00008 0.00014 -0.00088
Cl21 -0.00222 -0.00075 -0.00124
Cl22 -0.00072 -0.00299 0.00307
Cl23 -0.00002 -0.00005 -0.00026
Cl24 -0.00008 -0.00009 0.00028
Xe1 0.00016 0.00004 0.00022
Xe2 0.00002 -0.00008 -0.00017
Xe3 0.00002 -0.00006 -0.00117
Xe4 -0.00352 0.00396 0.00167
Xe5 0.00021 -0.00013 -0.00016
Xe6 0.00015 0.00004 -0.00013
Xe7 -0.00004 0.00007 0.00006
Xe8 -0.00006 -0.00029 0.00004
Xe9 -0.00001 -0.00014 0.00003
Xe10 -0.00038 -0.00007 -0.00098

Cl5 moved by 0.00016 0.01500 -0.00002; energy -80302.543317
Be1 0.00012 -0.00060 -0.00031
Be2 -0.00006 -0.00054 -0.00027
Cl1 -0.00003 0.00036 0.00030
Cl2 0.00014 0.00015 0.00044
Cl3 0.00006 -0.00007 0.00011
Cl4 -0.00005 0.00076 0.00001
Cl5 0.09895 -0.10456 -0.05666
Cl6 -0.09736 0.08938 0.05762
Cl7 0.00017 -0.00023 0.00033
Cl8 -0.00010 0.00009 0.00027
Cl9 0.00009 -0.00005 0.00019
Cl10 -0.00030 -0.00016 -0.00029
Cl11 0.00052 0.00022 -0.00004
Cl12 -0.00017 0.00064 -0.00031
Cl13 -0.00075 0.00564 0.00071
Cl14 -0.00040 -0.00025 -0.00034
Cl15 0.00008 0.00031 0.00028
Cl16 -0.00046 0.00048 0.00013
Cl17 -0.00020 -0.00015 -0.00102
Cl18 0.00058 0.00060 0.00023
Cl19 0.00086 0.00183 -0.00062
Cl20 0.00047 -0.00174 0.00052
Cl21 -0.00301 -0.00016 0.00382
Cl22 0.00492 0.00532 -0.00558
Cl23 -0.00001 -0.00004 -0.00024
Cl24 -0.00008 -0.00005 0.00024
Xe1 0.00018 0.00005 0.00023
Xe2 0.00002 -0.00009 -0.00019
Xe3 0.00002 -0.00017 -0.00012
Xe4 -0.00482 0.00317 0.00156
Xe5 0.00024 -0.00013 -0.00017
Xe6 0.00016 0.00001 -0.00018
Xe7 0.00052 0.00042 -0.00029
Xe8 -0.00013 -0.00023 -0.00003
Xe9 -0.00001 -0.00013 0.00003
Xe10 -0.00016 -0.00008 -0.00033

Cl5 moved by -0.00016 -0.01500 0.00002; energy -80302.543333
Be1 0.00013 0.00007 0.00039
Be2 -0.00009 0.00019 0.00041
Cl1 -0.00002 -0.00028 0.00011
Cl2 0.00012 -0.00002 -0.00002
Cl3 0.00008 -0.00013 -0.00036
Cl4 0.00006 0.00036 -0.00016
Cl5 -0.09375 0.10228 0.05361
Cl6 0.09302 -0.08652 -0.05434
Cl7 0.00006 -0.00032 0.00025
Cl8 -0.00043 0.00008 0.00032
Cl9 -0.00007 0.00029 0.00030
Cl10 0.00002 0.00008 -0.00034
Cl11 0.00081 0.00027 -0.00010
Cl12 -0.00029 -0.00135 0.00068
Cl13 0.00099 -0.00472 -0.00125
Cl14 -0.00016 -0.00012 -0.00047
Cl15 -0.00012 0.00014 0.00038
Cl16 -0.00005 -0.00013 -0.00010
Cl17 -0.00090 0.00033 -0.00131
Cl18 0.00042 -0.00035 0.00074
Cl19 -0.00057 -0.00176 0.00136
Cl20 -0.00075 0.00100 -0.00069
Cl21 0.00187 0.00079 -0.00363
Cl22 -0.00465 -0.00576 0.00542
Cl23 0.00022 -0.00024 -0.00025
Cl24 -0.00008 -0.00006 0.00010
Xe1 0.00013 0.00001 0.00021
Xe2 0.00001 -0.00009 -0.00019
Xe3 0.00012 0.00002 0.00021
Xe4 0.00441 -0.00365 -0.00190
Xe5 0.00017 -0.00011 -0.00012
Xe6 0.00003 0.00022 -0.00003
Xe7 -0.00039 -0.00007 0.00028
Xe8 -0.00007 -0.00029 0.00003
Xe9 -0.00002 -0.00014 0.00004
Xe10 -0.00024 -0.00003 0.00042

Cl5 moved by 0.00129 0.00433 0.01430; energy -80302.543562
Be1 0.00012 0.00021 0.00020
Be2 -0.00003 0.00026 0.00021
Cl1 -0.00006 -0.00026 0.00015
Cl2 0.00013 0.00003 0.00014
Cl3 0.00007 -0.00021 -0.00019
Cl4 -0.00010 0.00011 -0.00015
Cl5 0.08338 -0.07637 -0.05838
Cl6 -0.08196 0.07248 0.05256
Cl7 0.00008 -0.00028 0.00023
Cl8 -0.00025 0.00007 0.00032
Cl9 0.00008 0.00004 0.00021
Cl10 -0.00007 0.00004 -0.00036
Cl11 0.00070 0.00026 -0.00011
Cl12 0.00272 -0.00099 -0.00098
Cl13 -0.00096 0.00328 0.00040
Cl14 -0.00034 -0.00020 -0.00036
Cl15 -0.00008 0.00018 0.00040
Cl16 -0.00039 0.00032 0.00009
Cl17 -0.00112 0.00044 -0.00143
Cl18 0.00064 -0.00032 0.00075
Cl19 -0.00070 -0.00038 0.00074
Cl20 0.00074 0.00060 -0.00023
Cl21 0.00083 0.00158 -0.00012
Cl22 -0.00152 -0.00249 0.00104
Cl23 0.00002 -0.00014 -0.00030
Cl24 -0.00007 -0.00002 0.00025
Xe1 0.00016 0.00004 0.00022
Xe2 0.00002 -0.00009 -0.00017
Xe3 0.00092 -0.00017 0.00257
Xe4 -0.00327 0.00222 0.00031
Xe5 0.00020 -0.00012 -0.00014
Xe6 0.00015 0.00001 -0.00015
Xe7 0.00003 0.00013 0.00002
Xe8 -0.00006 -0.00029 0.00003
Xe9 -0.00001 -0.00014 0.00004
Xe10 0.00001 0.00014 0.00219

Cl5 moved by -0.00129 -0.00433 -0.01430; energy -80302.543573
Be1 0.00014 -0.00075 -0.00012
Be2 -0.00012 -0.00062 -0.00007
Cl1 0.00001 0.00036 0.00026
Cl2 0.00013 0.00011 0.00027
Cl3 0.00007 0.00002 -0.00006
Cl4 0.00012 0.00103 0.00000
Cl5 -0.07921 0.07382 0.05775
Cl6 0.07890 -0.06934 -0.05187
Cl7 0.00016 -0.00028 0.00034
Cl8 -0.00028 0.00010 0.00027
Cl9 -0.00005 0.00020 0.00027
Cl10 -0.00022 -0.00013 -0.00027
Cl11 0.00063 0.00022 -0.00002
Cl12 -0.00346 0.00032 0.00145
Cl13 0.00126 -0.00220 -0.00095
Cl14 -0.00021 -0.00017 -0.00046
Cl15 0.00003 0.00028 0.00026
Cl16 -0.00012 0.00002 -0.00006
Cl17 0.00002 -0.00025 -0.00090
Cl18 0.00035 0.00057 0.00023
Cl19 0.00102 0.00049 -0.00006
Cl20 -0.00098 -0.00131 0.00008
Cl21 -0.00183 -0.00118 0.00020
Cl22 0.00158 0.00198 -0.00098
Cl23 0.00019 -0.00014 -0.00019
Cl24 -0.00009 -0.00009 0.00009
Xe1 0.00015 0.00003 0.00022
Xe2 0.00000 -0.00009 -0.00020
Xe3 -0.00082 0.00002 -0.00263
Xe4 0.00285 -0.00269 -0.00064
Xe5 0.00021 -0.00012 -0.00015
Xe6 0.00004 0.00021 -0.00007
Xe7 0.00011 0.00023 -0.00003
Xe8 -0.00014 -0.00023 -0.00003
Xe9 -0.00002 -0.00014 0.00003
Xe10 -0.00039 -0.00025 -0.00195

Cl6 moved by 0.01500 -0.00002 0.00002; energy -80302.543130
Be1 -0.00006 -0.00076 0.00044
Be2 0.00012 -0.00069 0.00048
Cl1 -0.00005 0.00041 0.00019
Cl2 0.00012 0.00046 -0.00024
Cl3 0.00006 0.00003 -0.00044
Cl4 0.00001 0.00090 -0.00011
Cl5 0.12059 -0.09991 -0.06819
Cl6 -0.12919 0.10023 0.06883
Cl7 0.00007 -0.00026 0.00027
Cl8 -0.00020 0.00006 0.00031
Cl9 0.00014 -0.00009 0.00006
Cl10 -0.00013 -0.00002 -0.00029
Cl11 0.00066 0.00025 -0.00008
Cl12 0.00243 -0.00252 -0.00308
Cl13 -0.00042 0.00113 0.00044
Cl14 -0.00033 -0.00023 -0.00036
Cl15 0.00000 0.00024 0.00030
Cl16 -0.00030 0.00041 0.00021
Cl17 -0.00077 0.00024 -0.00127
Cl18 0.00059 -0.00004 0.00057
Cl19 -0.00025 0.00044 0.00058
Cl20 0.00046 -0.00038 -0.00056
Cl21 0.00310 -0.00277 0.00122
Cl22 -0.00033 0.00084 0.00022
Cl23 -0.00005 0.00012 -0.00023
Cl24 -0.00012 -0.00029 0.00033
Xe1 0.00019 0.00006 0.00023
Xe2 0.00002 -0.00009 -0.00018
Xe3 0.00009 -0.00008 0.00000
Xe4 0.00253 0.00282 0.00065
Xe5 0.00019 -0.00011 -0.00015
Xe6 0.00013 0.00005 -0.00014
Xe7 0.00025 0.00023 -0.00012
Xe8 -0.00009 -0.00026 0.00001
Xe9 -0.00001 -0.00014 0.00003
Xe10 0.00055 -0.00028 0.00007

Cl6 moved by -0.01500 0.00002 -0.00002; energy -80302.543149
Be1 0.00033 0.00026 -0.00038
Be2 -0.00029 0.00037 -0.00037
Cl1 0.00000 -0.00034 0.00023
Cl2 0.00013 -0.00034 0.00067
Cl3 0.00008 -0.00024 0.00020
Cl4 0.00000 0.00021 -0.00004
Cl5 -0.11524 0.09332 0.06338
Cl6 0.12482 -0.09299 -0.06390
Cl7 0.00017 -0.00030 0.00031
Cl8 -0.00033 0.00011 0.00028
Cl9 -0.00012 0.00034 0.00043
Cl10 -0.00016 -0.00006 -0.00034
Cl11 0.00067 0.00023 -0.00005
Cl12 -0.00302 0.00181 0.00357
Cl13 0.00068 0.00001 -0.00101
Cl14 -0.00022 -0.00014 -0.00046
Cl15 -0.00006 0.00022 0.00036
Cl16 -0.00021 -0.00008 -0.00019
Cl17 -0.00032 -0.00005 -0.00106
Cl18 0.00040 0.00029 0.00041
Cl19 0.00058 -0.00031 0.00012
Cl20 -0.00069 -0.00033 0.00037
Cl21 -0.00419 0.00313 -0.00116
Cl22 0.00041 -0.00132 -0.00020
Cl23 0.00027 -0.00041 -0.00026
Cl24 -0.00004 0.00018 0.00001
Xe1 0.00011 0.00000 0.00022
Xe2 0.00001 -0.00009 -0.00019
Xe3 0.00005 -0.00008 0.00007
Xe4 -0.00289 -0.00333 -0.00099
Xe5 0.00021 -0.00013 -0.00015
Xe6 0.00006 0.00017 -0.00008
Xe7 -0.00012 0.00013 0.00011
Xe8 -0.00011 -0.00025 -0.00001
Xe9 -0.00002 -0.00014 0.00004
Xe10 -0.00095 0.00016 0.00006

Cl6 moved by 0.00016 0.01500 -0.00002; energy -80302.543426
Be1 0.00019 0.00027 -0.00029
Be2 -0.00015 0.00039 -0.00028
Cl1 0.00000 -0.00055 0.00023
Cl2 0.00012 -0.00022 0.00056
Cl3 0.00008 -0.00025 0.00017
Cl4 -0.00002 0.00018 -0.00005
Cl5 -0.09256 0.08675 0.05365
Cl6 0.09266 -0.09014 -0.05416
Cl7 0.00017 -0.00030 0.00030
Cl8 -0.00034 0.00011 0.00028
Cl9 -0.00014 0.00038 0.00040
Cl10 -0.00015 -0.00005 -0.00034
Cl11 0.00068 0.00023 -0.00005
Cl12 -0.00213 0.00108 0.00177
Cl13 -0.00006 -0.00052 -0.00027
Cl14 -0.00020 -0.00014 -0.00045
Cl15 -0.00007 0.00021 0.00037
Cl16 -0.00009 -0.00012 -0.00026
Cl17 -0.00029 -0.00007 -0.00102
Cl18 0.00036 0.00029 0.00040
Cl19 0.00036 -0.00070 0.00044
Cl20 -0.00082 0.00344 -0.00052
Cl21 -0.00054 0.00101 -0.00102
Cl22 -0.00050 -0.00099 0.00043
Cl23 0.00034 -0.00034 -0.00017
Cl24 -0.00010 -0.00004 -0.00011
Xe1 0.00011 0.00000 0.00022
Xe2 0.00001 -0.00009 -0.00019
Xe3 0.00009 -0.00003 -0.00004
Xe4 0.00343 0.00023 0.00007
Xe5 0.00021 -0.00013 -0.00015
Xe6 0.00006 0.00016 -0.00008
Xe7 -0.00014 0.00010 0.00014
Xe8 -0.00011 -0.00025 -0.00001
Xe9 -0.00002 -0.00014 0.00004
Xe10 -0.00046 0.00026 0.00000

Cl6 moved by -0.00016 -0.01500 0.00002; energy -80302.543400
Be1 0.00007 -0.00078 0.00035
Be2 -0.00001 -0.00071 0.00040
Cl1 -0.00005 0.00063 0.00019
Cl2 0.00013 0.00035 -0.00013
Cl3 0.00006 0.00004 -0.00041
Cl4 0.00003 0.00093 -0.00010
Cl5 0.09821 -0.08915 -0.05708
Cl6 -0.09750 0.09331 0.05763
Cl7 0.00007 -0.00026 0.00027
Cl8 -0.00019 0.00006 0.00031
Cl9 0.00016 -0.00013 0.00009
Cl10 -0.00014 -0.00004 -0.00029
Cl11 0.00065 0.00026 -0.00009
Cl12 0.00157 -0.00177 -0.00130
Cl13 0.00030 0.00164 -0.00028
Cl14 -0.00036 -0.00023 -0.00036
Cl15 0.00002 0.00025 0.00029
Cl16 -0.00042 0.00046 0.00028
Cl17 -0.00080 0.00025 -0.00131
Cl18 0.00062 -0.00004 0.00057
Cl19 0.00000 0.00084 0.00024
Cl20 0.00055 -0.00435 0.00041
Cl21 -0.00054 -0.00065 0.00121
Cl22 0.00061 0.00052 -0.00045
Cl23 -0.00013 0.00006 -0.00031
Cl24 -0.00006 -0.00008 0.00044
Xe1 0.00019 0.00006 0.00023
Xe2 0.00001 -0.00009 -0.00018
Xe3 0.00006 -0.00012 0.00012
Xe4 -0.00366 -0.00071 -0.00045
Xe5 0.00019 -0.00011 -0.00014
Xe6 0.00014 0.00006 -0.00014
Xe7 0.00028 0.00026 -0.00015
Xe8 -0.00009 -0.00026 0.00001
Xe9 -0.00001 -0.00014 0.00003
Xe10 0.00006 -0.00036 0.00009

Cl6 moved by 0.00129 0.00433 0.01430; energy -80302.543578
Be1 0.00019 0.00001 -0.00012
Be2 -0.00016 0.00013 -0.00011
Cl1 0.00002 -0.00022 0.00022
Cl2 0.00011 -0.00014 0.00039
Cl3 0.00008 -0.00017 0.00002
Cl4 0.00001 0.00038 -0.00006
Cl5 -0.07941 0.07024 0.05183
Cl6 0.07865 -0.07099 -0.05796
Cl7 0.00014 -0.00029 0.00030
Cl8 -0.00033 0.00010 0.00028
Cl9 -0.00012 0.00029 0.00034
Cl10 -0.00014 -0.00004 -0.00034
Cl11 0.00070 0.00025 -0.00007
Cl12 -0.00372 0.00193 0.00223
Cl13 0.00038 -0.00026 -0.00050
Cl14 -0.00021 -0.00016 -0.00045
Cl15 -0.00004 0.00021 0.00033
Cl16 -0.00009 -0.00014 -0.00032
Cl17 -0.00034 -0.00003 -0.00108
Cl18 0.00041 0.00024 0.00043
Cl19 0.00056 -0.00020 0.00024
Cl20 -0.00084 -0.00007 0.00002
Cl21 0.00067 0.00055 0.00302
Cl22 0.00038 -0.00054 -0.00051
Cl23 0.00022 -0.00020 -0.00016
Cl24 -0.00007 -0.00011 0.00002
Xe1 0.00013 0.00001 0.00022
Xe2 0.00001 -0.00010 -0.00020
Xe3 0.00008 -0.00016 -0.00038
Xe4 0.00213 0.00028 0.00134
Xe5 0.00021 -0.00013 -0.00016
Xe6 0.00006 0.00016 -0.00009
Xe7 -0.00007 0.00014 0.00008
Xe8 -0.00011 -0.00025 -0.00001
Xe9 -0.00002 -0.00014 0.00003
Xe10 0.00052 -0.00058 0.00120

Cl6 moved by -0.00129 -0.00433 -0.01430; energy -80302.543564
Be1 0.00007 -0.00054 0.00020
Be2 0.00000 -0.00047 0.00024
Cl1 -0.00007 0.00031 0.00019
Cl2 0.00014 0.00027 0.00002
Cl3 0.00006 -0.00003 -0.00027
Cl4 0.00000 0.00073 -0.00009
Cl5 0.08346 -0.07281 -0.05241
Cl6 -0.08175 0.07409 0.05847
Cl7 0.00010 -0.00026 0.00027
Cl8 -0.00020 0.00007 0.00031
Cl9 0.00014 -0.00004 0.00015
Cl10 -0.00015 -0.00004 -0.00029
Cl11 0.00064 0.00023 -0.00007
Cl12 0.00313 -0.00262 -0.00175
Cl13 -0.00013 0.00138 -0.00005
Cl14 -0.00034 -0.00021 -0.00037
Cl15 -0.00001 0.00024 0.00033
Cl16 -0.00042 0.00048 0.00035
Cl17 -0.00076 0.00022 -0.00126
Cl18 0.00058 0.00000 0.00055
Cl19 -0.00022 0.00033 0.00045
Cl20 0.00060 -0.00065 -0.00019
Cl21 -0.00172 -0.00009 -0.00290
Cl22 -0.00031 0.00002 0.00053
Cl23 -0.00001 -0.00008 -0.00033
Cl24 -0.00009 0.00000 0.00032
Xe1 0.00018 0.00005 0.00023
Xe2 0.00001 -0.00008 -0.00017
Xe3 0.00007 0.00000 0.00047
Xe4 -0.00250 -0.00073 -0.00161
Xe5 0.00019 -0.00011 -0.00013
Xe6 0.00013 0.00007 -0.00013
Xe7 0.00021 0.00022 -0.00009
Xe8 -0.00009 -0.00026 0.00001
Xe9 -0.00001 -0.00014 0.00004
Xe10 -0.00089 0.00045 -0.00104

Cl7 moved by 0.01500 -0.00002 0.00002; energy -80302.543374
Be1 0.00002 -0.00023 0.00014
Be2 0.00002 -0.00013 0.00017
Cl1 -0.00003 -0.00002 0.00018
Cl2 0.00013 0.00007 0.00011
Cl3 0.00007 -0.00010 -0.00018
Cl4 0.00003 0.00057 -0.00010
Cl5 0.00040 -0.00018 -0.00035
Cl6 0.00008 0.00056 0.00032
Cl7 -0.09545 0.07505 -0.09316
Cl8 0.08204 -0.07594 0.09608
Cl9 0.00011 0.00008 0.00014
Cl10 0.00111 -0.00324 0.00301
Cl11 0.00197 -0.00001 0.00053
Cl12 -0.00049 -0.00054 0.00048
Cl13 0.00024 0.00071 -0.00040
Cl14 -0.00032 0.00017 -0.00089
Cl15 0.00755 0.00429 -0.00218
Cl16 -0.00030 0.00018 0.00007
Cl17 -0.00076 0.00049 -0.00050
Cl18 0.00145 -0.00122 -0.00168
Cl19 0.00005 -0.00001 0.00041
Cl20 -0.00009 -0.00036 -0.00009
Cl21 -0.00063 -0.00003 0.00019
Cl22 0.00033 -0.00010 -0.00004
Cl23 0.00019 -0.00006 -0.00024
Cl24 -0.00008 -0.00011 0.00016
Xe1 0.00097 -0.00193 -0.00216
Xe2 0.00001 -0.00011 -0.00018
Xe3 0.00056 0.00034 -0.00045
Xe4 -0.00019 -0.00026 -0.00016
Xe5 0.00017 -0.00013 -0.00014
Xe6 0.00011 0.00011 -0.00011
Xe7 0.00013 0.00024 0.00007
Xe8 0.00078 0.00207 0.00085
Xe9 -0.00001 -0.00017 0.00004
Xe10 -0.00017 -0.00005 0.00008

Cl7 moved by -0.01500 0.00002 -0.00002; energy -80302.543363
Be1 0.00024 -0.00030 -0.00006
Be2 -0.00018 -0.00022 -0.00004
Cl1 -0.00002 0.00011 0.00023
Cl2 0.00013 0.00007 0.00030
Cl3 0.00006 -0.00010 -0.00007
Cl4 -0.00002 0.00055 -0.00005
Cl5 0.00033 -0.00029 -0.00022
Cl6 0.00019 0.00045 0.00029
Cl7 0.09724 -0.07827 0.09734
Cl8 -0.08364 0.07906 -0.09924
Cl9 -0.00009 0.00016 0.00035
Cl10 -0.00178 0.00330 -0.00379
Cl11 -0.00060 0.00047 -0.00065
Cl12 -0.00006 -0.00011 -0.00002
Cl13 -0.00001 0.00040 -0.00013
Cl14 -0.00023 -0.00052 0.00005
Cl15 -0.00775 -0.00428 0.00310
Cl16 -0.00022 0.00017 -0.00004
Cl17 -0.00034 -0.00031 -0.00182
Cl18 -0.00044 0.00147 0.00267
Cl19 0.00029 0.00014 0.00028
Cl20 -0.00017 -0.00039 -0.00007
Cl21 -0.00036 0.00049 -0.00009
Cl22 -0.00028 -0.00045 0.00008
Cl23 0.00001 -0.00022 -0.00025
Cl24 -0.00008 -0.00001 0.00018
Xe1 -0.00066 0.00197 0.00258
Xe2 0.00001 -0.00007 -0.00019
Xe3 -0.00043 -0.00049 0.00052
Xe4 -0.00024 -0.00022 -0.00017
Xe5 0.00024 -0.00012 -0.00015
Xe6 0.00009 0.00011 -0.00011
Xe7 0.00002 0.00012 -0.00008
Xe8 -0.00097 -0.00254 -0.00084
Xe9 -0.00002 -0.00010 0.00003
Xe10 -0.00023 -0.00005 0.00003

Cl7 moved by 0.00016 0.01500 -0.00002; energy -80302.543454
Be1 0.00015 -0.00021 0.00008
Be2 -0.00010 -0.00012 0.00012
Cl1 -0.00001 0.00000 0.00019
Cl2 0.00013 0.00007 0.00018
Cl3 0.00006 -0.00010 -0.00017
Cl4 0.00000 0.00051 -0.00009
Cl5 0.00036 -0.00019 -0.00030
Cl6 0.00015 0.00048 0.00029
Cl7 0.07705 -0.08567 0.09305
Cl8 -0.07872 0.07576 -0.09546
Cl9 -0.00001 0.00014 0.00026
Cl10 -0.00338 0.00111 0.00141
Cl11 -0.00076 0.00090 -0.00121
Cl12 -0.00029 -0.00035 0.00025
Cl13 0.00013 0.00058 -0.00028
Cl14 -0.00013 -0.00010 -0.00047
Cl15 0.00685 0.00169 -0.00227
Cl16 -0.00023 0.00015 -0.00001
Cl17 -0.00048 0.00005 -0.00222
Cl18 -0.00054 0.00104 0.00276
Cl19 0.00024 0.00012 0.00029
Cl20 -0.00018 -0.00043 -0.00004
Cl21 -0.00050 0.00022 0.00008
Cl22 -0.00007 -0.00027 0.00002
Cl23 0.00007 -0.00017 -0.00024
Cl24 -0.00009 -0.00004 0.00017
Xe1 -0.00187 0.00209 0.00319
Xe2 0.00002 -0.00010 -0.00018
Xe3 0.00043 0.00009 -0.00015
Xe4 -0.00021 -0.00023 -0.00016
Xe5 0.00019 -0.00032 -0.00018
Xe6 0.00011 0.00010 -0.00011
Xe7 0.00004 0.00022 0.00001
Xe8 0.00187 0.00316 0.00111
Xe9 -0.00002 -0.00015 0.00002
Xe10 -0.00024 -0.00002 0.00005

Cl7 moved by -0.00016 -0.01500 0.00002; energy -80302.543467
Be1 0.00011 -0.00032 0.00000
Be2 -0.00006 -0.00023 0.00002
Cl1 -0.00004 0.00009 0.00022
Cl2 0.00013 0.00007 0.00024
Cl3 0.00007 -0.00009 -0.00009
Cl4 0.00001 0.00061 -0.00006
Cl5 0.00037 -0.00028 -0.00027
Cl6 0.00012 0.00053 0.00031
Cl7 -0.07397 0.08417 -0.08887
Cl8 0.07532 -0.07484 0.09246
Cl9 0.00003 0.00010 0.00023
Cl10 0.00327 -0.00129 -0.00201
Cl11 0.00204 -0.00043 0.00106
Cl12 -0.00027 -0.00031 0.00022
Cl13 0.00009 0.00053 -0.00025
Cl14 -0.00042 -0.00025 -0.00034
Cl15 -0.00714 -0.00106 0.00287
Cl16 -0.00028 0.00020 0.00003
Cl17 -0.00062 0.00016 -0.00012
Cl18 0.00152 -0.00080 -0.00174
Cl19 0.00010 0.00001 0.00040
Cl20 -0.00008 -0.00032 -0.00011
Cl21 -0.00050 0.00023 0.00003
Cl22 0.00013 -0.00027 0.00002
Cl23 0.00013 -0.00011 -0.00025
Cl24 -0.00006 -0.00007 0.00017
Xe1 0.00223 -0.00206 -0.00282
Xe2 0.00001 -0.00008 -0.00019
Xe3 -0.00029 -0.00024 0.00022
Xe4 -0.00021 -0.00024 -0.00017
Xe5 0.00021 0.00008 -0.00012
Xe6 0.00009 0.00012 -0.00011
Xe7 0.00011 0.00015 -0.00002
Xe8 -0.00196 -0.00353 -0.00105
Xe9 -0.00002 -0.00013 0.00004
Xe10 -0.00016 -0.00009 0.00005

Cl7 moved by 0.00129 0.00433 0.01430; energy -80302.543440
Be1 0.00009 -0.00012 0.00019
Be2 -0.00004 -0.00002 0.00025
Cl1 0.00001 -0.00012 0.00017
Cl2 0.00012 0.00006 0.00009
Cl3 0.00005 -0.00013 -0.00026
Cl4 -0.00001 0.00044 -0.00011
Cl5 0.00043 -0.00018 -0.00036
Cl6 0.00012 0.00052 0.00031
Cl7 -0.07535 0.06743 -0.10494
Cl8 0.07615 -0.07262 0.09419
Cl9 0.00000 0.00013 0.00026
Cl10 0.00052 0.00014 0.00225
Cl11 0.00200 -0.00089 0.00119
Cl12 -0.00027 -0.00033 0.00021
Cl13 0.00011 0.00058 -0.00025
Cl14 -0.00045 0.00003 -0.00072
Cl15 0.00016 -0.00108 -0.00016
Cl16 -0.00027 0.00018 0.00001
Cl17 -0.00147 0.00025 -0.00216
Cl18 -0.00039 0.00172 0.00492
Cl19 0.00016 0.00007 0.00035
Cl20 -0.00014 -0.00039 -0.00008
Cl21 -0.00054 0.00014 0.00010
Cl22 -0.00009 -0.00017 -0.00002
Cl23 0.00013 -0.00007 -0.00020
Cl24 -0.00011 -0.00009 0.00014
Xe1 -0.00241 0.00302 0.00401
Xe2 0.00001 -0.00009 -0.00018
Xe3 0.00000 -0.00012 0.00007
Xe4 -0.00021 -0.00024 -0.00015
Xe5 0.00020 -0.00021 -0.00016
Xe6 0.00010 0.00010 -0.00011
Xe7 0.00006 0.00027 0.00028
Xe8 0.00144 0.00202 0.00076
Xe9 -0.00001 -0.00016 0.00005
Xe10 -0.00012 -0.00005 0.00005

Cl7 moved by -0.00129 -0.00433 -0.01430; energy -80302.543431
Be1 0.00016 -0.00040 -0.00010
Be2 -0.00012 -0.00031 -0.00010
Cl1 -0.00006 0.00020 0.00024
Cl2 0.00013 0.00007 0.00032
Cl3 0.00009 -0.00007 0.00000
Cl4 0.00002 0.00067 -0.00005
Cl5 0.00030 -0.00029 -0.00021
Cl6 0.00015 0.00049 0.00030
Cl7 0.07817 -0.07142 0.10701
Cl8 -0.07937 0.07624 -0.09513
Cl9 0.00002 0.00012 0.00023
Cl10 -0.00077 -0.00025 -0.00284
Cl11 -0.00070 0.00139 -0.00131
Cl12 -0.00029 -0.00033 0.00025
Cl13 0.00011 0.00054 -0.00027
Cl14 -0.00010 -0.00039 -0.00011
Cl15 -0.00017 0.00153 0.00079
Cl16 -0.00024 0.00016 0.00002
Cl17 0.00033 -0.00006 -0.00026
Cl18 0.00133 -0.00139 -0.00373
Cl19 0.00018 0.00006 0.00034
Cl20 -0.00012 -0.00036 -0.00008
Cl21 -0.00046 0.00032 0.00001
Cl22 0.00014 -0.00037 0.00005
Cl23 0.00007 -0.00021 -0.00029
Cl24 -0.00004 -0.00003 0.00021
Xe1 0.00284 -0.00309 -0.00370
Xe2 0.00001 -0.00009 -0.00019
Xe3 0.00014 -0.00004 0.00000
Xe4 -0.00022 -0.00023 -0.00018
Xe5 0.00020 -0.00003 -0.00014
Xe6 0.00009 0.00012 -0.00011
Xe7 0.00008 0.00010 -0.00028
Xe8 -0.00160 -0.00248 -0.00075
Xe9 -0.00002 -0.00011 0.00002
Xe10 -0.00028 -0.00005 0.00006

Cl8 moved by 0.01500 -0.00002 0.00002; energy -80302.543417
Be1 0.00021 -0.00020 0.00020
Be2 -0.00016 -0.00011 0.00022
Cl1 -0.00003 0.00001 0.00017
Cl2 0.00013 0.00008 0.00011
Cl3 0.00007 -0.00009 -0.00026
Cl4 0.00001 0.00048 -0.00012
Cl5 0.00034 -0.00007 -0.00031
Cl6 0.00020 0.00043 0.00026
Cl7 0.08351 -0.07981 0.10011
Cl8 -0.08979 0.07931 -0.09870
Cl9 -0.00001 0.00018 0.00023
Cl10 0.00066 0.00041 -0.00100
Cl11 0.00011 -0.00096 0.00229
Cl12 -0.00028 -0.00039 0.00022
Cl13 0.00013 0.00060 -0.00027
Cl14 0.00437 0.00104 -0.00252
Cl15 -0.00008 0.00002 0.00058
Cl16 -0.00012 0.00004 -0.00001
Cl17 -0.00017 -0.00017 -0.00057
Cl18 0.00032 0.00036 0.00033
Cl19 0.00035 0.00020 0.00020
Cl20 -0.00027 -0.00052 0.00000
Cl21 -0.00056 0.00013 0.00013
Cl22 -0.00007 -0.00024 -0.00001
Cl23 0.00001 -0.00026 -0.00032
Cl24 -0.00004 -0.00001 0.00023
Xe1 0.00023 0.00075 0.00061
Xe2 0.00001 -0.00008 -0.00019
Xe3 0.00012 -0.00009 0.00005
Xe4 -0.00021 -0.00022 -0.00017
Xe5 0.00017 -0.00014 -0.00012
Xe6 0.00010 0.00010 -0.00012
Xe7 -0.00002 0.00025 0.00005
Xe8 0.00051 -0.00134 -0.00107
Xe9 0.00002 -0.00013 0.00002
Xe10 0.00023 0.00045 -0.00027

Cl8 moved by -0.01500 0.00002 -0.00002; energy -80302.543433
Be1 0.00005 -0.00033 -0.00012
Be2 0.00001 -0.00023 -0.00009
Cl1 -0.00002 0.00007 0.00024
Cl2 0.00012 0.00006 0.00030
Cl3 0.00006 -0.00010 0.00001
Cl4 0.00001 0.00065 -0.00004
Cl5 0.00039 -0.00040 -0.00025
Cl6 0.00007 0.00058 0.00035
Cl7 -0.08217 0.07622 -0.09572
Cl8 0.08777 -0.07623 0.09557
Cl9 0.00003 0.00006 0.00026
Cl10 -0.00095 -0.00048 0.00035
Cl11 0.00158 0.00129 -0.00224
Cl12 -0.00028 -0.00027 0.00024
Cl13 0.00010 0.00051 -0.00025
Cl14 -0.00486 -0.00115 0.00140
Cl15 0.00001 0.00041 0.00010
Cl16 -0.00039 0.00030 0.00004
Cl17 -0.00094 0.00036 -0.00178
Cl18 0.00068 -0.00012 0.00066
Cl19 -0.00001 -0.00007 0.00049
Cl20 0.00000 -0.00023 -0.00015
Cl21 -0.00044 0.00032 -0.00002
Cl22 0.00012 -0.00030 0.00005
Cl23 0.00020 -0.00002 -0.00017
Cl24 -0.00011 -0.00010 0.00011
Xe1 0.00007 -0.00070 -0.00016
Xe2 0.00001 -0.00010 -0.00019
Xe3 0.00002 -0.00006 0.00002
Xe4 -0.00022 -0.00025 -0.00016
Xe5 0.00023 -0.00010 -0.00018
Xe6 0.00009 0.00012 -0.00010
Xe7 0.00016 0.00011 -0.00006
Xe8 -0.00072 0.00084 0.00111
Xe9 -0.00006 -0.00014 0.00004
Xe10 -0.00063 -0.00055 0.00037

Cl8 moved by 0.00016 0.01500 -0.00002; energy -80302.543492
Be1 0.00009 -0.00026 0.00009
Be2 -0.00004 -0.00016 0.00012
Cl1 -0.00002 0.00002 0.00020
Cl2 0.00013 0.00007 0.00015
Cl3 0.00007 -0.00010 -0.00016
Cl4 0.00001 0.00057 -0.00009
Cl5 0.00038 -0.00023 -0.00030
Cl6 0.00012 0.00053 0.00031
Cl7 -0.07500 0.07470 -0.09115
Cl8 0.07505 -0.08072 0.09401
Cl9 0.00003 0.00010 0.00022
Cl10 -0.00146 0.00151 -0.00258
Cl11 -0.00130 0.00234 0.00056
Cl12 -0.00033 -0.00037 0.00028
Cl13 0.00013 0.00058 -0.00029
Cl14 0.00316 -0.00020 -0.00186
Cl15 -0.00067 0.00151 0.00012
Cl16 -0.00026 0.00016 0.00003
Cl17 -0.00088 0.00022 -0.00126
Cl18 0.00074 0.00005 0.00052
Cl19 0.00005 -0.00002 0.00045
Cl20 -0.00006 -0.00031 -0.00013
Cl21 -0.00054 0.00015 0.00009
Cl22 0.00013 -0.00021 0.00001
Cl23 0.00010 -0.00014 -0.00028
Cl24 -0.00005 -0.00007 0.00019
Xe1 0.00091 0.00016 0.00012
Xe2 0.00001 -0.00011 -0.00019
Xe3 0.00002 -0.00006 0.00001
Xe4 -0.00021 -0.00024 -0.00017
Xe5 0.00019 -0.00015 -0.00016
Xe6 0.00009 0.00011 -0.00011
Xe7 0.00018 0.00027 0.00038
Xe8 -0.00082 0.00042 0.00084
Xe9 0.00001 -0.00017 0.00005
Xe10 0.00004 0.00006 -0.00004

Cl8 moved by -0.00016 -0.01500 0.00002; energy -80302.543487
Be1 0.00017 -0.00027 -0.00001
Be2 -0.00012 -0.00019 0.00001
Cl1 -0.00003 0.00007 0.00022
Cl2 0.00012 0.00007 0.00027
Cl3 0.00007 -0.00010 -0.00009
Cl4 0.00000 0.00056 -0.00006
Cl5 0.00035 -0.00024 -0.00026
Cl6 0.00016 0.00049 0.00030
Cl7 0.07802 -0.07590 0.09521
Cl8 -0.07835 0.08151 -0.09697
Cl9 -0.00001 0.00014 0.00026
Cl10 0.00122 -0.00162 0.00203
Cl11 0.00254 -0.00180 -0.00075
Cl12 -0.00023 -0.00028 0.00018
Cl13 0.00009 0.00053 -0.00024
Cl14 -0.00365 -0.00022 0.00109
Cl15 0.00062 -0.00103 0.00050
Cl16 -0.00025 0.00018 -0.00001
Cl17 -0.00024 -0.00002 -0.00109
Cl18 0.00026 0.00019 0.00047
Cl19 0.00029 0.00015 0.00024
Cl20 -0.00020 -0.00044 -0.00003
Cl21 -0.00046 0.00031 0.00001
Cl22 -0.00007 -0.00034 0.00002
Cl23 0.00010 -0.00014 -0.00021
Cl24 -0.00011 -0.00004 0.00015
Xe1 -0.00063 -0.00012 0.00033
Xe2 0.00002 -0.00007 -0.00018
Xe3 0.00012 -0.00009 0.00005
Xe4 -0.00022 -0.00023 -0.00017
Xe5 0.00021 -0.00010 -0.00014
Xe6 0.00010 0.00011 -0.00010
Xe7 -0.00004 0.00010 -0.00038
Xe8 0.00062 -0.00091 -0.00081
Xe9 -0.00004 -0.00010 0.00002
Xe10 -0.00044 -0.00017 0.00014

Cl8 moved by 0.00129 0.00433 0.01430; energy -80302.543490
Be1 0.00017 -0.00032 0.00003
Be2 -0.00012 -0.00023 0.00004
Cl1 -0.00005 0.00012 0.00023
Cl2 0.00014 0.00007 0.00021
Cl3 0.00008 -0.00008 -0.00012
Cl4 0.00001 0.00059 -0.00008
Cl5 0.00034 -0.00024 -0.00025
Cl6 0.00015 0.00049 0.00029
Cl7 0.07910 -0.07721 0.09594
Cl8 -0.07915 0.07676 -0.10065
Cl9 0.00000 0.00013 0.00025
Cl10 0.00184 -0.00043 0.00042
Cl11 0.00260 0.00143 0.00079
Cl12 -0.00027 -0.00031 0.00021
Cl13 0.00010 0.00054 -0.00026
Cl14 -0.00271 -0.00156 0.00036
Cl15 -0.00087 -0.00002 0.00007
Cl16 -0.00024 0.00016 0.00001
Cl17 -0.00037 0.00029 0.00055
Cl18 0.00091 -0.00028 -0.00057
Cl19 0.00013 0.00004 0.00037
Cl20 -0.00011 -0.00035 -0.00011
Cl21 -0.00048 0.00030 0.00002
Cl22 0.00001 -0.00034 0.00002
Cl23 0.00005 -0.00021 -0.00029
Cl24 -0.00005 -0.00004 0.00020
Xe1 0.00043 0.00036 0.00042
Xe2 0.00001 -0.00009 -0.00019
Xe3 0.00010 -0.00007 0.00004
Xe4 -0.00022 -0.00023 -0.00018
Xe5 0.00020 -0.00015 -0.00014
Xe6 0.00008 0.00010 -0.00012
Xe7 0.00018 0.00056 0.00144
Xe8 -0.00157 0.00050 0.00083
Xe9 -0.00001 -0.00014 0.00008
Xe10 -0.00041 -0.00013 0.00013

Cl8 moved by -0.00129 -0.00433 -0.01430; energy -80302.543485
Be1 0.00009 -0.00021 0.00004
Be2 -0.00004 -0.00011 0.00009
Cl1 0.00000 -0.00003 0.00018
Cl2 0.00012 0.00007 0.00021
Cl3 0.00006 -0.00012 -0.00013
Cl4 0.00000 0.00053 -0.00007
Cl5 0.00039 -0.00023 -0.00031
Cl6 0.00012 0.00052 0.00032
Cl7 -0.07623 0.07322 -0.09388
Cl8 0.07604 -0.07316 0.09989
Cl9 0.00002 0.00012 0.00023
Cl10 -0.00204 0.00035 -0.00107
Cl11 -0.00135 -0.00093 -0.00098
Cl12 -0.00029 -0.00034 0.00025
Cl13 0.00012 0.00057 -0.00027
Cl14 0.00218 0.00120 -0.00115
Cl15 0.00079 0.00048 0.00060
Cl16 -0.00027 0.00019 0.00002
Cl17 -0.00073 -0.00011 -0.00290
Cl18 0.00008 0.00053 0.00153
Cl19 0.00021 0.00010 0.00032
Cl20 -0.00015 -0.00040 -0.00005
Cl21 -0.00052 0.00016 0.00009
Cl22 0.00004 -0.00021 0.00001
Cl23 0.00016 -0.00007 -0.00020
Cl24 -0.00011 -0.00007 0.00014
Xe1 -0.00012 -0.00032 0.00002
Xe2 0.00001 -0.00008 -0.00018
Xe3 0.00004 -0.00008 0.00003
Xe4 -0.00021 -0.00024 -0.00016
Xe5 0.00020 -0.00009 -0.00016
Xe6 0.00011 0.00012 -0.00010
Xe7 -0.00005 -0.00022 -0.00152
Xe8 0.00134 -0.00099 -0.00080
Xe9 -0.00002 -0.00014 -0.00002
Xe10 0.00001 0.00002 -0.00002

Cl9 moved by 0.01500 -0.00002 0.00002; energy -80302.543018
Be1 0.00018 -0.00011 -0.00012
Be2 -0.00013 -0.00002 -0.00010
Cl1 -0.00002 -0.00004 0.00024
Cl2 0.00015 0.00002 0.00036
Cl3 0.00007 -0.00014 -0.00001
Cl4 0.00000 0.00043 -0.00005
Cl5 0.00032 -0.00016 -0.00024
Cl6 0.00026 0.00035 0.00021
Cl7 0.00022 -0.00030 0.00027
Cl8 -0.00029 0.00010 0.00028
Cl9 -0.14424 0.09181 0.09552
Cl10 -0.00033 -0.00007 -0.00017
Cl11 0.00056 0.00019 -0.00001
Cl12 -0.00026 -0.00028 0.00020
Cl13 0.00010 0.00055 -0.00024
Cl14 -0.00007 -0.00010 -0.00048
Cl15 0.00008 0.00032 0.00021
Cl16 0.13859 -0.08893 -0.09637
Cl17 -0.00056 0.00010 -0.00117
Cl18 0.00051 0.00012 0.00052
Cl19 0.00031 0.00002 0.00021
Cl20 -0.00022 -0.00046 0.00001
Cl21 -0.00050 0.00026 0.00006
Cl22 0.00002 -0.00028 0.00002
Cl23 0.00091 -0.00098 0.00087
Cl24 0.00015 -0.00066 -0.00011
Xe1 0.00014 -0.00001 0.00020
Xe2 0.00004 -0.00011 -0.00012
Xe3 0.00004 -0.00011 0.00007
Xe4 -0.00014 -0.00023 -0.00006
Xe5 0.00211 0.00079 0.00178
Xe6 0.00009 0.00011 -0.00010
Xe7 0.00004 0.00019 0.00001
Xe8 -0.00011 -0.00025 -0.00001
Xe9 0.00015 0.00054 -0.00052
Xe10 0.00182 -0.00267 -0.00114

Cl9 moved by -0.01500 0.00002 -0.00002; energy -80302.543045
Be1 0.00008 -0.00042 0.00020
Be2 -0.00002 -0.00033 0.00024
Cl1 -0.00003 0.00013 0.00018
Cl2 0.00010 0.00012 0.00005
Cl3 0.00007 -0.00006 -0.00025
Cl4 0.00002 0.00069 -0.00010
Cl5 0.00041 -0.00031 -0.00033
Cl6 0.00001 0.00066 0.00041
Cl7 0.00002 -0.00025 0.00030
Cl8 -0.00024 0.00007 0.00031
Cl9 0.13871 -0.08600 -0.08913
Cl10 0.00005 -0.00002 -0.00046
Cl11 0.00077 0.00030 -0.00013
Cl12 -0.00030 -0.00038 0.00026
Cl13 0.00012 0.00056 -0.00029
Cl14 -0.00049 -0.00027 -0.00034
Cl15 -0.00013 0.00013 0.00046
Cl16 -0.13354 0.08370 0.09050
Cl17 -0.00054 0.00008 -0.00116
Cl18 0.00048 0.00013 0.00046
Cl19 0.00002 0.00011 0.00048
Cl20 -0.00004 -0.00029 -0.00017
Cl21 -0.00050 0.00019 0.00005
Cl22 0.00003 -0.00026 0.00002
Cl23 -0.00073 0.00070 -0.00137
Cl24 -0.00031 0.00056 0.00045
Xe1 0.00017 0.00007 0.00025
Xe2 -0.00001 -0.00006 -0.00026
Xe3 0.00011 -0.00004 0.00000
Xe4 -0.00028 -0.00024 -0.00028
Xe5 -0.00166 -0.00104 -0.00208
Xe6 0.00010 0.00011 -0.00012
Xe7 0.00010 0.00017 -0.00002
Xe8 -0.00009 -0.00026 0.00001
Xe9 -0.00019 -0.00082 0.00059
Xe10 -0.00225 0.00258 0.00125

Cl9 moved by 0.00016 0.01500 -0.00002; energy -80302.543618
Be1 0.00008 -0.00045 0.00018
Be2 -0.00002 -0.00036 0.00022
Cl1 -0.00003 0.00016 0.00018
Cl2 0.00011 0.00012 0.00007
Cl3 0.00007 -0.00005 -0.00023
Cl4 0.00002 0.00072 -0.00009
Cl5 0.00045 -0.00040 -0.00032
Cl6 -0.00008 0.00076 0.00042
Cl7 0.00008 -0.00026 0.00029
Cl8 -0.00020 0.00007 0.00030
Cl9 0.08587 -0.06438 -0.05844
Cl10 -0.00009 -0.00002 -0.00035
Cl11 0.00071 0.00030 -0.00010
Cl12 -0.00027 -0.00033 0.00024
Cl13 0.00010 0.00053 -0.00027
Cl14 -0.00049 -0.00042 -0.00035
Cl15 -0.00005 0.00019 0.00034
Cl16 -0.08413 0.05844 0.05909
Cl17 -0.00054 0.00009 -0.00117
Cl18 0.00049 0.00012 0.00048
Cl19 0.00002 0.00007 0.00049
Cl20 -0.00003 -0.00026 -0.00018
Cl21 -0.00046 0.00026 0.00000
Cl22 0.00000 -0.00030 0.00004
Cl23 -0.00093 0.00024 -0.00132
Cl24 -0.00003 0.00103 -0.00042
Xe1 0.00026 0.00061 0.00034
Xe2 0.00005 0.00000 -0.00024
Xe3 0.00008 -0.00006 0.00002
Xe4 -0.00015 -0.00017 -0.00019
Xe5 0.00132 0.00076 -0.00003
Xe6 0.00010 0.00011 -0.00011
Xe7 0.00010 0.00014 -0.00002
Xe8 -0.00009 -0.00026 0.00001
Xe9 0.00085 0.00045 -0.00031
Xe10 -0.00314 0.00258 0.00142

Cl9 moved by -0.00016 -0.01500 0.00002; energy -80302.543616
Be1 0.00018 -0.00008 -0.00010
Be2 -0.00013 0.00001 -0.00008
Cl1 -0.00002 -0.00007 0.00023
Cl2 0.00014 0.00001 0.00034
Cl3 0.00007 -0.00014 -0.00003
Cl4 0.00000 0.00041 -0.00006
Cl5 0.00028 -0.00007 -0.00025
Cl6 0.00035 0.00025 0.00019
Cl7 0.00016 -0.00030 0.00028
Cl8 -0.00033 0.00010 0.00029
Cl9 -0.08856 0.06446 0.06087
Cl10 -0.00020 -0.00006 -0.00028
Cl11 0.00063 0.00019 -0.00003
Cl12 -0.00028 -0.00032 0.00023
Cl13 0.00012 0.00058 -0.00026
Cl14 -0.00007 0.00006 -0.00047
Cl15 0.00000 0.00027 0.00032
Cl16 0.08639 -0.05804 -0.06098
Cl17 -0.00056 0.00010 -0.00117
Cl18 0.00050 0.00012 0.00050
Cl19 0.00032 0.00007 0.00020
Cl20 -0.00023 -0.00049 0.00002
Cl21 -0.00054 0.00020 0.00011
Cl22 0.00005 -0.00024 0.00000
Cl23 0.00110 -0.00050 0.00080
Cl24 -0.00011 -0.00110 0.00073
Xe1 0.00004 -0.00051 0.00011
Xe2 -0.00002 -0.00018 -0.00013
Xe3 0.00006 -0.00009 0.00005
Xe4 -0.00027 -0.00030 -0.00014
Xe5 -0.00091 -0.00098 -0.00025
Xe6 0.00009 0.00011 -0.00011
Xe7 0.00004 0.00022 0.00001
Xe8 -0.00011 -0.00025 -0.00001
Xe9 -0.00090 -0.00075 0.00039
Xe10 0.00272 -0.00269 -0.00132

Cl9 moved by 0.00129 0.00433 0.01430; energy -80302.543477
Be1 0.00006 -0.00041 0.00025
Be2 0.00000 -0.00031 0.00029
Cl1 -0.00003 0.00012 0.00015
Cl2 0.00010 0.00013 -0.00001
Cl3 0.00007 -0.00005 -0.00028
Cl4 0.00002 0.00069 -0.00011
Cl5 0.00045 -0.00033 -0.00031
Cl6 -0.00009 0.00072 0.00039
Cl7 0.00002 -0.00026 0.00031
Cl8 -0.00026 0.00006 0.00031
Cl9 0.09909 -0.06790 -0.07454
Cl10 0.00007 0.00001 -0.00045
Cl11 0.00075 0.00028 -0.00012
Cl12 -0.00031 -0.00036 0.00026
Cl13 0.00012 0.00055 -0.00028
Cl14 -0.00043 -0.00024 -0.00036
Cl15 -0.00014 0.00009 0.00042
Cl16 -0.09996 0.06634 0.07361
Cl17 -0.00056 0.00009 -0.00117
Cl18 0.00049 0.00012 0.00047
Cl19 0.00006 0.00008 0.00044
Cl20 -0.00007 -0.00032 -0.00014
Cl21 -0.00049 0.00021 0.00003
Cl22 0.00004 -0.00027 0.00002
Cl23 0.00014 -0.00103 -0.00036
Cl24 0.00015 0.00024 0.00065
Xe1 0.00023 0.00026 0.00032
Xe2 0.00004 0.00000 -0.00038
Xe3 0.00010 -0.00005 0.00001
Xe4 -0.00032 -0.00020 -0.00012
Xe5 0.00310 0.00014 0.00003
Xe6 0.00010 0.00012 -0.00013
Xe7 0.00010 0.00017 -0.00002
Xe8 -0.00009 -0.00026 0.00001
Xe9 -0.00026 -0.00021 0.00015
Xe10 -0.00228 0.00178 0.00062

Cl9 moved by -0.00129 -0.00433 -0.01430; energy -80302.543463
Be1 0.00020 -0.00013 -0.00017
Be2 -0.00016 -0.00004 -0.00016
Cl1 -0.00002 -0.00003 0.00026
Cl2 0.00015 0.00001 0.00042
Cl3 0.00007 -0.00014 0.00003
Cl4 0.00000 0.00044 -0.00004
Cl5 0.00028 -0.00014 -0.00025
Cl6 0.00036 0.00029 0.00022
Cl7 0.00022 -0.00030 0.00027
Cl8 -0.00027 0.00011 0.00028
Cl9 -0.10393 0.07048 0.07606
Cl10 -0.00035 -0.00010 -0.00019
Cl11 0.00058 0.00021 -0.00002
Cl12 -0.00025 -0.00030 0.00020
Cl13 0.00011 0.00056 -0.00025
Cl14 -0.00013 -0.00012 -0.00045
Cl15 0.00008 0.00036 0.00025
Cl16 0.10412 -0.06832 -0.07461
Cl17 -0.00054 0.00009 -0.00116
Cl18 0.00050 0.00013 0.00051
Cl19 0.00028 0.00005 0.00025
Cl20 -0.00019 -0.00043 -0.00002
Cl21 -0.00051 0.00025 0.00007
Cl22 0.00002 -0.00027 0.00002
Cl23 0.00008 0.00075 -0.00011
Cl24 -0.00029 -0.00036 -0.00031
Xe1 0.00008 -0.00019 0.00012
Xe2 -0.00002 -0.00017 0.00001
Xe3 0.00004 -0.00010 0.00006
Xe4 -0.00011 -0.00027 -0.00025
Xe5 -0.00254 -0.00039 -0.00033
Xe6 0.00010 0.00010 -0.00009
Xe7 0.00004 0.00019 0.00001
Xe8 -0.00011 -0.00026 0.00000
Xe9 0.00023 -0.00007 -0.00009
Xe10 0.00187 -0.00189 -0.00052

Cl10 moved by 0.01500 -0.00002 0.00002; energy -80302.542922
Be1 0.00021 -0.00043 -0.00009
Be2 -0.00016 -0.00034 -0.00006
Cl1 -0.00002 0.00020 0.00023
Cl2 0.00011 0.00009 0.00031
Cl3 0.00007 -0.00007 -0.00006
Cl4 0.00000 0.00067 -0.00003
Cl5 0.00028 -0.00040 -0.00014
Cl6 0.00016 0.00050 0.00031
Cl7 0.00161 -0.00359 0.00182
Cl8 0.00053 -0.00136 0.00277
Cl9 -0.00018 0.00018 0.00047
Cl10 -0.15475 -0.09319 0.04288
Cl11 0.00198 0.00057 -0.00067
Cl12 -0.00011 -0.00007 0.00010
Cl13 0.00004 0.00040 -0.00022
Cl14 -0.00070 -0.00036 -0.00010
Cl15 0.14932 0.09709 -0.04697
Cl16 -0.00022 0.00021 -0.00009
Cl17 -0.00025 -0.00014 -0.00127
Cl18 0.00050 0.00087 0.00087
Cl19 0.00024 0.00010 0.00032
Cl20 -0.00012 -0.00033 -0.00009
Cl21 -0.00013 0.00086 -0.00058
Cl22 -0.00034 -0.00042 0.00079
Cl23 0.00005 -0.00017 -0.00022
Cl24 -0.00007 -0.00003 0.00015
Xe1 0.00045 0.00014 0.00101
Xe2 0.00002 -0.00003 -0.00019
Xe3 0.00147 0.00037 -0.00047
Xe4 -0.00023 -0.00024 -0.00018
Xe5 0.00064 -0.00074 -0.00054
Xe6 0.00010 0.00010 -0.00011
Xe7 0.00003 0.00009 -0.00002
Xe8 -0.00021 -0.00023 -0.00006
Xe9 -0.00001 -0.00011 0.00004
Xe10 -0.00029 -0.00019 0.00010

Cl10 moved by -0.01500 0.00002 -0.00002; energy -80302.542884
Be1 0.00005 -0.00011 0.00016
Be2 0.00000 0.00000 0.00019
Cl1 -0.00003 -0.00011 0.00018
Cl2 0.00014 0.00004 0.00010
Cl3 0.00007 -0.00013 -0.00019
Cl4 0.00002 0.00045 -0.00012
Cl5 0.00045 -0.00008 -0.00042
Cl6 0.00012 0.00051 0.00030
Cl7 -0.00129 0.00308 -0.00130
Cl8 -0.00108 0.00135 -0.00198
Cl9 0.00019 0.00007 0.00002
Cl10 0.16287 0.10103 -0.04750
Cl11 -0.00059 -0.00008 0.00051
Cl12 -0.00043 -0.00056 0.00035
Cl13 0.00017 0.00070 -0.00030
Cl14 0.00013 -0.00002 -0.00070
Cl15 -0.15784 -0.10438 0.05150
Cl16 -0.00029 0.00014 0.00011
Cl17 -0.00084 0.00032 -0.00106
Cl18 0.00049 -0.00062 0.00011
Cl19 0.00010 0.00004 0.00037
Cl20 -0.00014 -0.00042 -0.00007
Cl21 -0.00086 -0.00038 0.00069
Cl22 0.00038 -0.00014 -0.00078
Cl23 0.00015 -0.00011 -0.00027
Cl24 -0.00009 -0.00008 0.00019
Xe1 -0.00014 -0.00008 -0.00056
Xe2 0.00001 -0.00015 -0.00019
Xe3 -0.00135 -0.00055 0.00057
Xe4 -0.00020 -0.00024 -0.00016
Xe5 -0.00024 0.00049 0.00024
Xe6 0.00010 0.00012 -0.00011
Xe7 0.00011 0.00026 0.00001
Xe8 0.00001 -0.00029 0.00006
Xe9 -0.00002 -0.00016 0.00003
Xe10 -0.00012 0.00008 0.00001

Cl10 moved by 0.00016 0.01500 -0.00002; energy -80302.543489
Be1 0.00018 -0.00042 -0.00003
Be2 -0.00013 -0.00033 -0.00001
Cl1 -0.00002 0.00018 0.00022
Cl2 0.00012 0.00010 0.00026
Cl3 0.00007 -0.00007 -0.00010
Cl4 0.00001 0.00068 -0.00005
Cl5 0.00026 -0.00036 -0.00014
Cl6 0.00015 0.00050 0.00030
Cl7 -0.00321 0.00097 0.00045
Cl8 0.00023 0.00168 -0.00065
Cl9 -0.00002 0.00014 0.00030
Cl10 -0.09683 -0.07924 0.03222
Cl11 0.00132 0.00041 -0.00034
Cl12 -0.00027 -0.00029 0.00027
Cl13 0.00013 0.00054 -0.00031
Cl14 -0.00045 -0.00027 -0.00026
Cl15 0.09724 0.07231 -0.03209
Cl16 -0.00028 0.00019 -0.00001
Cl17 -0.00039 -0.00003 -0.00114
Cl18 0.00093 0.00143 0.00129
Cl19 0.00019 0.00007 0.00034
Cl20 -0.00011 -0.00033 -0.00010
Cl21 -0.00018 0.00068 -0.00023
Cl22 -0.00037 -0.00053 0.00078
Cl23 0.00009 -0.00012 -0.00022
Cl24 -0.00008 -0.00006 0.00014
Xe1 0.00027 0.00007 0.00046
Xe2 0.00003 -0.00006 -0.00019
Xe3 0.00165 0.00156 -0.00166
Xe4 -0.00022 -0.00024 -0.00018
Xe5 -0.00005 0.00135 0.00073
Xe6 0.00010 0.00010 -0.00011
Xe7 0.00005 0.00013 -0.00001
Xe8 -0.00014 -0.00047 -0.00006
Xe9 -0.00002 -0.00013 0.00003
Xe10 -0.00026 -0.00013 0.00008

Cl10 moved by -0.00016 -0.01500 0.00002; energy -80302.543486
Be1 0.00008 -0.00011 0.00011
Be2 -0.00003 -0.00001 0.00014
Cl1 -0.00003 -0.00009 0.00019
Cl2 0.00013 0.00004 0.00015
Cl3 0.00006 -0.00013 -0.00015
Cl4 0.00000 0.00045 -0.00010
Cl5 0.00047 -0.00011 -0.00042
Cl6 0.00012 0.00051 0.00031
Cl7 0.00330 -0.00143 0.00017
Cl8 -0.00069 -0.00142 0.00114
Cl9 0.00003 0.00010 0.00019
Cl10 0.10110 0.07998 -0.03431
Cl11 0.00002 0.00008 0.00020
Cl12 -0.00027 -0.00035 0.00018
Cl13 0.00008 0.00057 -0.00022
Cl14 -0.00011 -0.00010 -0.00056
Cl15 -0.10184 -0.07281 0.03424
Cl16 -0.00023 0.00015 0.00003
Cl17 -0.00072 0.00023 -0.00119
Cl18 0.00009 -0.00114 -0.00027
Cl19 0.00015 0.00007 0.00035
Cl20 -0.00015 -0.00042 -0.00006
Cl21 -0.00082 -0.00022 0.00033
Cl22 0.00043 -0.00002 -0.00075
Cl23 0.00011 -0.00016 -0.00027
Cl24 -0.00007 -0.00005 0.00020
Xe1 0.00004 0.00000 0.00000
Xe2 -0.00001 -0.00011 -0.00018
Xe3 -0.00150 -0.00176 0.00178
Xe4 -0.00021 -0.00023 -0.00015
Xe5 0.00048 -0.00166 -0.00108
Xe6 0.00010 0.00013 -0.00010
Xe7 0.00009 0.00023 0.00000
Xe8 -0.00006 -0.00005 0.00006
Xe9 -0.00001 -0.00015 0.00003
Xe10 -0.00015 0.00002 0.00003

Cl10 moved by 0.00129 0.00433 0.01430; energy -80302.543954
Be1 0.00017 -0.00022 0.00002
Be2 -0.00012 -0.00013 0.00004
Cl1 -0.00002 0.00002 0.00020
Cl2 0.00013 0.00006 0.00024
Cl3 0.00007 -0.00012 -0.00013
Cl4 -0.00001 0.00051 -0.00008
Cl5 0.00035 -0.00026 -0.00029
Cl6 0.00017 0.00048 0.00029
Cl7 0.00261 0.00142 0.00216
Cl8 -0.00071 -0.00175 0.00170
Cl9 0.00012 0.00010 0.00015
Cl10 0.00049 -0.00039 -0.01894
Cl11 0.00067 0.00026 -0.00004
Cl12 -0.00016 -0.00021 0.00005
Cl13 0.00002 0.00046 -0.00015
Cl14 -0.00031 -0.00020 -0.00041
Cl15 -0.00250 -0.00051 0.00730
Cl16 -0.00029 0.00017 0.00005
Cl17 -0.00039 -0.00007 -0.00096
Cl18 0.00082 0.00121 0.00104
Cl19 0.00019 0.00009 0.00034
Cl20 -0.00013 -0.00038 -0.00008
Cl21 -0.00064 0.00016 0.00082
Cl22 -0.00083 -0.00037 0.00240
Cl23 0.00004 -0.00021 -0.00030
Cl24 -0.00003 -0.00003 0.00023
Xe1 0.00153 0.00055 0.00292
Xe2 0.00002 -0.00010 -0.00017
Xe3 -0.00087 -0.00142 0.00099
Xe4 -0.00023 -0.00022 -0.00019
Xe5 -0.00006 0.00124 0.00077
Xe6 0.00010 0.00012 -0.00011
Xe7 0.00007 0.00019 -0.00001
Xe8 -0.00004 -0.00026 0.00007
Xe9 -0.00002 -0.00014 0.00003
Xe10 -0.00021 -0.00003 0.00005

Cl10 moved by -0.00129 -0.00433 -0.01430; energy -80302.543962
Be1 0.00009 -0.00031 0.00007
Be2 -0.00004 -0.00021 0.00010
Cl1 -0.00003 0.00007 0.00021
Cl2 0.00012 0.00008 0.00017
Cl3 0.00007 -0.00008 -0.00013
Cl4 0.00002 0.00061 -0.00007
Cl5 0.00038 -0.00021 -0.00028
Cl6 0.00010 0.00053 0.00032
Cl7 -0.00223 -0.00192 -0.00171
Cl8 0.00019 0.00196 -0.00110
Cl9 -0.00010 0.00014 0.00034
Cl10 -0.00235 -0.00075 0.01902
Cl11 0.00066 0.00022 -0.00009
Cl12 -0.00040 -0.00044 0.00041
Cl13 0.00020 0.00065 -0.00037
Cl14 -0.00024 -0.00016 -0.00041
Cl15 0.00394 0.00195 -0.00729
Cl16 -0.00022 0.00018 -0.00003
Cl17 -0.00070 0.00026 -0.00135
Cl18 0.00017 -0.00093 -0.00005
Cl19 0.00015 0.00005 0.00035
Cl20 -0.00012 -0.00037 -0.00007
Cl21 -0.00036 0.00030 -0.00070
Cl22 0.00085 -0.00016 -0.00217
Cl23 0.00017 -0.00007 -0.00019
Cl24 -0.00013 -0.00009 0.00011
Xe1 -0.00130 -0.00051 -0.00265
Xe2 0.00001 -0.00007 -0.00020
Xe3 0.00103 0.00126 -0.00091
Xe4 -0.00020 -0.00025 -0.00015
Xe5 0.00049 -0.00153 -0.00108
Xe6 0.00010 0.00010 -0.00011
Xe7 0.00008 0.00017 0.00000
Xe8 -0.00016 -0.00026 -0.00006
Xe9 -0.00001 -0.00014 0.00003
Xe10 -0.00019 -0.00007 0.00006

Cl11 moved by 0.01500 -0.00002 0.00002; energy -80302.542992
Be1 0.00012 -0.00049 -0.00026
Be2 -0.00006 -0.00040 -0.00024
Cl1 -0.00003 0.00024 0.00029
Cl2 0.00011 0.00010 0.00042
Cl3 0.00007 -0.00008 0.00009
Cl4 0.00000 0.00075 0.00001
Cl5 0.00030 -0.00037 -0.00020
Cl6 0.00013 0.00052 0.00033
Cl7 0.00144 -0.00164 0.00196
Cl8 -0.00106 -0.00184 0.00301
Cl9 -0.00009 0.00016 0.00033
Cl10 0.00112 0.00058 -0.00061
Cl11 -0.14875 -0.08842 0.08115
Cl12 -0.00018 -0.00023 0.00016
Cl13 0.00006 0.00047 -0.00022
Cl14 0.14485 0.08942 -0.08582
Cl15 -0.00056 -0.00021 0.00051
Cl16 -0.00014 0.00015 -0.00001
Cl17 -0.00072 0.00026 -0.00114
Cl18 0.00063 -0.00003 0.00059
Cl19 0.00027 0.00011 0.00091
Cl20 0.00006 -0.00018 -0.00031
Cl21 -0.00041 0.00039 -0.00005
Cl22 0.00005 -0.00037 0.00005
Cl23 0.00017 -0.00004 -0.00018
Cl24 -0.00012 -0.00010 0.00010
Xe1 0.00017 0.00004 0.00030
Xe2 0.00001 -0.00009 -0.00019
Xe3 -0.00003 -0.00013 0.00012
Xe4 -0.00020 -0.00018 -0.00023
Xe5 0.00023 -0.00010 -0.00017
Xe6 0.00009 0.00011 -0.00010
Xe7 0.00042 0.00100 0.00075
Xe8 -0.00014 -0.00028 0.00026
Xe9 0.00017 -0.00074 -0.00018
Xe10 0.00205 0.00162 -0.00145

Cl11 moved by -0.01500 0.00002 -0.00002; energy -80302.543005
Be1 0.00014 -0.00003 0.00036
Be2 -0.00010 0.00006 0.00039
Cl1 -0.00002 -0.00016 0.00012
Cl2 0.00015 0.00003 -0.00001
Cl3 0.00007 -0.00012 -0.00035
Cl4 0.00001 0.00036 -0.00016
Cl5 0.00043 -0.00009 -0.00037
Cl6 0.00014 0.00049 0.00028
Cl7 -0.00112 0.00119 -0.00150
Cl8 0.00041 0.00198 -0.00241
Cl9 0.00012 0.00008 0.00016
Cl10 -0.00146 -0.00069 0.00000
Cl11 0.14337 0.08273 -0.07533
Cl12 -0.00038 -0.00043 0.00031
Cl13 0.00016 0.00065 -0.00031
Cl14 -0.13859 -0.08370 0.07918
Cl15 0.00053 0.00069 0.00015
Cl16 -0.00036 0.00019 0.00003
Cl17 -0.00037 -0.00008 -0.00120
Cl18 0.00035 0.00028 0.00039
Cl19 0.00008 0.00003 -0.00022
Cl20 -0.00032 -0.00058 0.00016
Cl21 -0.00059 0.00006 0.00016
Cl22 0.00001 -0.00017 -0.00002
Cl23 0.00003 -0.00025 -0.00031
Cl24 -0.00003 -0.00002 0.00025
Xe1 0.00013 0.00003 0.00015
Xe2 0.00001 -0.00009 -0.00018
Xe3 0.00018 -0.00002 -0.00006
Xe4 -0.00023 -0.00030 -0.00011
Xe5 0.00017 -0.00015 -0.00013
Xe6 0.00010 0.00011 -0.00012
Xe7 -0.00029 -0.00064 -0.00078
Xe8 -0.00007 -0.00023 -0.00026
Xe9 -0.00021 0.00047 0.00025
Xe10 -0.00245 -0.00170 0.00154

Cl11 moved by 0.00016 0.01500 -0.00002; energy -80302.543602
Be1 0.00013 -0.00041 -0.00010
Be2 -0.00007 -0.00032 -0.00007
Cl1 -0.00003 0.00017 0.00025
Cl2 0.00011 0.00010 0.00029
Cl3 0.00007 -0.00008 -0.00003
Cl4 0.00000 0.00068 -0.00004
Cl5 0.00031 -0.00026 -0.00025
Cl6 0.00015 0.00049 0.00032
Cl7 -0.00013 0.00037 -0.00105
Cl8 -0.00139 0.00209 0.00104
Cl9 -0.00004 0.00018 0.00027
Cl10 0.00020 0.00012 -0.00037
Cl11 -0.08816 -0.06458 0.05319
Cl12 -0.00022 -0.00030 0.00020
Cl13 0.00009 0.00052 -0.00026
Cl14 0.08734 0.05850 -0.05274
Cl15 -0.00017 0.00011 0.00038
Cl16 -0.00015 0.00005 0.00003
Cl17 -0.00059 0.00014 -0.00116
Cl18 0.00053 0.00008 0.00052
Cl19 0.00024 0.00017 0.00064
Cl20 -0.00003 -0.00031 -0.00013
Cl21 -0.00048 0.00027 0.00003
Cl22 0.00003 -0.00030 0.00003
Cl23 0.00013 -0.00011 -0.00023
Cl24 -0.00010 -0.00008 0.00014
Xe1 0.00013 0.00020 0.00023
Xe2 0.00001 -0.00009 -0.00019
Xe3 0.00003 -0.00010 0.00007
Xe4 -0.00020 -0.00021 -0.00020
Xe5 0.00020 -0.00012 -0.00014
Xe6 0.00009 0.00011 -0.00011
Xe7 0.00051 0.00060 0.00052
Xe8 -0.00013 -0.00018 0.00038
Xe9 -0.00079 0.00074 0.00055
Xe10 0.00239 0.00177 -0.00200

Cl11 moved by -0.00016 -0.01500 0.00002; energy -80302.543594
Be1 0.00013 -0.00012 0.00018
Be2 -0.00008 -0.00002 0.00021
Cl1 -0.00002 -0.00008 0.00016
Cl2 0.00014 0.00004 0.00012
Cl3 0.00007 -0.00011 -0.00022
Cl4 0.00001 0.00044 -0.00011
Cl5 0.00042 -0.00021 -0.00032
Cl6 0.00012 0.00052 0.00029
Cl7 0.00033 -0.00093 0.00167
Cl8 0.00088 -0.00203 -0.00044
Cl9 0.00007 0.00007 0.00022
Cl10 -0.00049 -0.00021 -0.00026
Cl11 0.08655 0.06515 -0.05160
Cl12 -0.00034 -0.00035 0.00026
Cl13 0.00013 0.00059 -0.00027
Cl14 -0.08487 -0.05884 0.05018
Cl15 0.00012 0.00034 0.00029
Cl16 -0.00036 0.00029 0.00000
Cl17 -0.00051 0.00005 -0.00118
Cl18 0.00046 0.00016 0.00046
Cl19 0.00010 -0.00003 0.00005
Cl20 -0.00023 -0.00044 -0.00003
Cl21 -0.00052 0.00019 0.00008
Cl22 0.00003 -0.00024 0.00001
Cl23 0.00007 -0.00017 -0.00026
Cl24 -0.00006 -0.00003 0.00020
Xe1 0.00018 -0.00016 0.00022
Xe2 0.00002 -0.00009 -0.00018
Xe3 0.00011 -0.00005 0.00000
Xe4 -0.00023 -0.00027 -0.00014
Xe5 0.00020 -0.00012 -0.00015
Xe6 0.00010 0.00011 -0.00011
Xe7 -0.00037 -0.00026 -0.00056
Xe8 -0.00007 -0.00034 -0.00037
Xe9 0.00072 -0.00099 -0.00046
Xe10 -0.00281 -0.00186 0.00208

Cl11 moved by 0.00129 0.00433 0.01430; energy -80302.543931
Be1 0.00010 -0.00021 0.00010
Be2 -0.00005 -0.00011 0.00013
Cl1 -0.00002 -0.00001 0.00018
Cl2 0.00014 0.00005 0.00014
Cl3 0.00007 -0.00010 -0.00017
Cl4 0.00001 0.00051 -0.00010
Cl5 0.00039 -0.00022 -0.00032
Cl6 0.00012 0.00052 0.00030
Cl7 0.00071 -0.00132 0.00158
Cl8 0.00150 0.00114 0.00130
Cl9 0.00004 0.00011 0.00021
Cl10 -0.00050 -0.00019 -0.00021
Cl11 0.03826 0.02354 -0.03337
Cl12 -0.00030 -0.00034 0.00026
Cl13 0.00012 0.00057 -0.00029
Cl14 -0.03870 -0.02311 0.02702
Cl15 0.00013 0.00036 0.00025
Cl16 -0.00032 0.00018 0.00003
Cl17 -0.00051 0.00005 -0.00118
Cl18 0.00043 0.00019 0.00043
Cl19 -0.00018 -0.00015 0.00052
Cl20 -0.00023 -0.00042 0.00054
Cl21 -0.00051 0.00020 0.00006
Cl22 0.00004 -0.00025 0.00002
Cl23 0.00008 -0.00019 -0.00027
Cl24 -0.00006 -0.00004 0.00019
Xe1 0.00018 0.00007 0.00024
Xe2 0.00001 -0.00010 -0.00019
Xe3 0.00010 -0.00006 0.00001
Xe4 -0.00022 -0.00026 -0.00015
Xe5 0.00020 -0.00014 -0.00014
Xe6 0.00010 0.00011 -0.00012
Xe7 0.00086 0.00061 0.00048
Xe8 0.00006 0.00000 0.00133
Xe9 -0.00057 0.00040 0.00046
Xe10 -0.00145 -0.00139 0.00068

Cl11 moved by -0.00129 -0.00433 -0.01430; energy -80302.543935
Be1 0.00016 -0.00032 -0.00003
Be2 -0.00011 -0.00023 0.00000
Cl1 -0.00003 0.00010 0.00023
Cl2 0.00011 0.00009 0.00027
Cl3 0.00007 -0.00009 -0.00008
Cl4 0.00000 0.00061 -0.00005
Cl5 0.00034 -0.00025 -0.00024
Cl6 0.00015 0.00049 0.00031
Cl7 -0.00048 0.00071 -0.00098
Cl8 -0.00204 -0.00094 -0.00059
Cl9 -0.00002 0.00014 0.00027
Cl10 0.00022 0.00010 -0.00042
Cl11 -0.03650 -0.02300 0.03199
Cl12 -0.00025 -0.00031 0.00020
Cl13 0.00011 0.00055 -0.00024
Cl14 0.03777 0.02268 -0.02670
Cl15 -0.00018 0.00009 0.00041
Cl16 -0.00019 0.00016 -0.00001
Cl17 -0.00059 0.00014 -0.00116
Cl18 0.00056 0.00006 0.00055
Cl19 0.00053 0.00028 0.00009
Cl20 -0.00003 -0.00033 -0.00071
Cl21 -0.00049 0.00025 0.00005
Cl22 0.00002 -0.00029 0.00002
Cl23 0.00013 -0.00009 -0.00022
Cl24 -0.00010 -0.00008 0.00015
Xe1 0.00013 0.00000 0.00020
Xe2 0.00001 -0.00008 -0.00019
Xe3 0.00004 -0.00009 0.00006
Xe4 -0.00021 -0.00021 -0.00019
Xe5 0.00021 -0.00011 -0.00015
Xe6 0.00010 0.00012 -0.00009
Xe7 -0.00073 -0.00026 -0.00051
Xe8 -0.00025 -0.00050 -0.00125
Xe9 0.00052 -0.00067 -0.00039
Xe10 0.00104 0.00130 -0.00059

Cl12 moved by 0.01500 -0.00002 0.00002; energy -80302.543569
Be1 -0.00074 -0.00006 -0.00065
Be2 0.00057 0.00029 -0.00039
Cl1 -0.00004 0.00001 0.00034
Cl2 0.00027 -0.00001 0.00042
Cl3 0.00009 -0.00047 0.00020
Cl4 0.00094 0.00189 -0.00026
Cl5 -0.00068 -0.00019 0.00299
Cl6 0.00282 -0.00132 -0.00291
Cl7 -0.00010 -0.00029 0.00032
Cl8 -0.00026 0.00004 0.00032
Cl9 0.00003 0.00013 0.00020
Cl10 0.00002 -0.00004 -0.00020
Cl11 0.00077 0.00030 -0.00012
Cl12 -0.06959 -0.09472 0.05216
Cl13 0.06439 0.09730 -0.05345
Cl14 -0.00036 -0.00025 -0.00036
Cl15 0.00011 0.00030 0.00009
Cl16 -0.00023 0.00014 0.00003
Cl17 -0.00067 0.00015 -0.00123
Cl18 0.00054 0.00006 0.00050
Cl19 0.00064 0.00039 0.00037
Cl20 0.00026 -0.00103 0.00133
Cl21 -0.00018 0.00020 -0.00009
Cl22 0.00003 0.00002 0.00006
Cl23 0.00011 -0.00018 -0.00025
Cl24 -0.00008 -0.00001 0.00017
Xe1 0.00015 0.00003 0.00021
Xe2 0.00007 -0.00007 0.00006
Xe3 0.00058 -0.00034 0.00132
Xe4 0.00007 -0.00054 -0.00026
Xe5 0.00018 -0.00011 -0.00012
Xe6 0.00057 -0.00128 -0.00090
Xe7 0.00001 0.00016 0.00001
Xe8 -0.00008 -0.00027 0.00001
Xe9 -0.00001 -0.00014 0.00004
Xe10 -0.00019 -0.00008 0.00004

Cl12 moved by -0.01500 0.00002 -0.00002; energy -80302.543576
Be1 0.00101 -0.00046 0.00073
Be2 -0.00073 -0.00063 0.00053
Cl1 -0.00001 0.00008 0.00007
Cl2 -0.00002 0.00015 -0.00001
Cl3 0.00005 0.00028 -0.00045
Cl4 -0.00094 -0.00078 0.00010
Cl5 0.00142 -0.00035 -0.00363
Cl6 -0.00262 0.00245 0.00363
Cl7 0.00033 -0.00027 0.00025
Cl8 -0.00027 0.00013 0.00027
Cl9 -0.00001 0.00011 0.00028
Cl10 -0.00030 -0.00004 -0.00043
Cl11 0.00057 0.00019 -0.00002
Cl12 0.06931 0.09736 -0.05371
Cl13 -0.06437 -0.09950 0.05483
Cl14 -0.00020 -0.00012 -0.00046
Cl15 -0.00016 0.00015 0.00057
Cl16 -0.00028 0.00021 0.00000
Cl17 -0.00043 0.00004 -0.00111
Cl18 0.00045 0.00018 0.00048
Cl19 -0.00030 -0.00026 0.00032
Cl20 -0.00051 0.00028 -0.00146
Cl21 -0.00083 0.00024 0.00022
Cl22 0.00003 -0.00055 -0.00003
Cl23 0.00010 -0.00010 -0.00024
Cl24 -0.00008 -0.00010 0.00018
Xe1 0.00016 0.00003 0.00024
Xe2 -0.00005 -0.00011 -0.00043
Xe3 -0.00046 0.00018 -0.00121
Xe4 -0.00051 0.00008 -0.00007
Xe5 0.00022 -0.00013 -0.00017
Xe6 -0.00036 0.00147 0.00067
Xe7 0.00013 0.00020 -0.00002
Xe8 -0.00012 -0.00025 -0.00001
Xe9 -0.00002 -0.00014 0.00002
Xe10 -0.00021 -0.00003 0.00006

Cl12 moved by 0.00016 0.01500 -0.00002; energy -80302.542877
Be1 -0.00030 -0.00112 -0.00017
Be2 0.00000 -0.00074 0.00030
Cl1 -0.00009 0.00035 0.00026
Cl2 0.00035 0.00032 -0.00007
Cl3 -0.00001 0.00050 -0.00008
Cl4 0.00171 0.00236 -0.00019
Cl5 0.00062 0.00080 -0.00126
Cl6 -0.00203 0.00195 0.00244
Cl7 -0.00010 -0.00030 0.00031
Cl8 -0.00032 0.00004 0.00033
Cl9 0.00006 0.00012 0.00020
Cl10 0.00011 -0.00001 -0.00022
Cl11 0.00077 0.00027 -0.00010
Cl12 -0.09414 -0.15951 0.08221
Cl13 0.09577 0.15293 -0.08425
Cl14 -0.00025 -0.00017 -0.00042
Cl15 -0.00009 0.00026 0.00018
Cl16 -0.00024 0.00014 0.00001
Cl17 -0.00063 0.00012 -0.00117
Cl18 0.00052 0.00011 0.00047
Cl19 0.00064 0.00053 -0.00054
Cl20 -0.00015 -0.00063 0.00053
Cl21 -0.00103 -0.00037 0.00072
Cl22 0.00036 -0.00002 -0.00027
Cl23 0.00008 -0.00012 -0.00028
Cl24 -0.00006 -0.00012 0.00023
Xe1 0.00016 0.00003 0.00021
Xe2 0.00000 0.00001 0.00008
Xe3 -0.00001 0.00125 0.00005
Xe4 -0.00064 0.00018 -0.00003
Xe5 0.00016 -0.00010 -0.00009
Xe6 -0.00078 0.00129 0.00051
Xe7 -0.00004 0.00012 0.00007
Xe8 -0.00009 -0.00027 0.00000
Xe9 -0.00002 -0.00014 0.00004
Xe10 -0.00027 -0.00006 0.00000

Cl12 moved by -0.00016 -0.01500 0.00002; energy -80302.542851
Be1 0.00055 0.00061 0.00025
Be2 -0.00016 0.00042 -0.00016
Cl1 0.00004 -0.00027 0.00015
Cl2 -0.00009 -0.00019 0.00048
Cl3 0.00015 -0.00070 -0.00017
Cl4 -0.00169 -0.00125 0.00003
Cl5 0.00012 -0.00118 0.00069
Cl6 0.00224 -0.00092 -0.00177
Cl7 0.00033 -0.00026 0.00026
Cl8 -0.00021 0.00013 0.00026
Cl9 -0.00004 0.00012 0.00028
Cl10 -0.00039 -0.00007 -0.00040
Cl11 0.00057 0.00022 -0.00004
Cl12 0.10028 0.16592 -0.08759
Cl13 -0.10218 -0.15895 0.08951
Cl14 -0.00031 -0.00020 -0.00040
Cl15 0.00003 0.00020 0.00048
Cl16 -0.00027 0.00021 0.00001
Cl17 -0.00049 0.00008 -0.00116
Cl18 0.00048 0.00013 0.00051
Cl19 -0.00029 -0.00039 0.00124
Cl20 -0.00012 -0.00013 -0.00071
Cl21 0.00002 0.00083 -0.00060
Cl22 -0.00030 -0.00053 0.00031
Cl23 0.00013 -0.00016 -0.00021
Cl24 -0.00009 0.00000 0.00011
Xe1 0.00015 0.00003 0.00023
Xe2 0.00002 -0.00019 -0.00045
Xe3 0.00013 -0.00139 0.00005
Xe4 0.00021 -0.00064 -0.00030
Xe5 0.00025 -0.00015 -0.00020
Xe6 0.00102 -0.00113 -0.00076
Xe7 0.00018 0.00024 -0.00008
Xe8 -0.00011 -0.00024 0.00000
Xe9 -0.00001 -0.00014 0.00003
Xe10 -0.00014 -0.00005 0.00011

Cl12 moved by 0.00129 0.00433 0.01430; energy -80302.544012
Be1 0.00018 -0.00076 0.00036
Be2 -0.00008 -0.00082 0.00053
Cl1 -0.00004 0.00037 0.00019
Cl2 0.00014 0.00024 -0.00015
Cl3 -0.00003 0.00032 -0.00046
Cl4 0.00016 0.00121 -0.00026
Cl5 0.00368 -0.00048 -0.00162
Cl6 -0.00348 0.00231 0.00247
Cl7 0.00028 -0.00027 0.00025
Cl8 -0.00029 0.00012 0.00028
Cl9 0.00000 0.00013 0.00026
Cl10 -0.00018 0.00001 -0.00046
Cl11 0.00063 0.00022 -0.00004
Cl12 0.01621 0.02461 -0.02010
Cl13 -0.01674 -0.02729 0.01515
Cl14 -0.00024 -0.00016 -0.00045
Cl15 -0.00015 0.00013 0.00061
Cl16 -0.00025 0.00017 -0.00001
Cl17 -0.00047 0.00005 -0.00111
Cl18 0.00046 0.00017 0.00047
Cl19 -0.00001 -0.00009 0.00142
Cl20 0.00075 -0.00088 0.00165
Cl21 -0.00066 0.00023 0.00024
Cl22 0.00006 -0.00045 0.00002
Cl23 0.00010 -0.00010 -0.00025
Cl24 -0.00007 -0.00011 0.00019
Xe1 0.00015 0.00003 0.00023
Xe2 0.00006 0.00000 0.00049
Xe3 0.00127 0.00017 -0.00026
Xe4 -0.00053 0.00009 -0.00004
Xe5 0.00021 -0.00011 -0.00015
Xe6 -0.00086 0.00120 0.00057
Xe7 0.00008 0.00020 -0.00002
Xe8 -0.00011 -0.00026 -0.00001
Xe9 -0.00002 -0.00014 0.00001
Xe10 -0.00021 -0.00005 0.00001

Cl12 moved by -0.00129 -0.00433 -0.01430; energy -80302.544006
Be1 0.00008 0.00023 -0.00028
Be2 -0.00008 0.00048 -0.00039
Cl1 -0.00001 -0.00028 0.00022
Cl2 0.00011 -0.00010 0.00057
Cl3 0.00017 -0.00051 0.00020
Cl4 -0.00016 -0.00010 0.00011
Cl5 -0.00291 -0.00005 0.00111
Cl6 0.00365 -0.00120 -0.00184
Cl7 -0.00004 -0.00029 0.00032
Cl8 -0.00024 0.00005 0.00031
Cl9 0.00003 0.00012 0.00022
Cl10 -0.00011 -0.00009 -0.00017
Cl11 0.00070 0.00026 -0.00010
Cl12 -0.01745 -0.02616 0.02167
Cl13 0.01764 0.02937 -0.01686
Cl14 -0.00032 -0.00021 -0.00037
Cl15 0.00010 0.00032 0.00005
Cl16 -0.00026 0.00018 0.00003
Cl17 -0.00063 0.00014 -0.00123
Cl18 0.00053 0.00007 0.00051
Cl19 0.00035 0.00023 -0.00075
Cl20 -0.00094 0.00010 -0.00169
Cl21 -0.00034 0.00022 -0.00013
Cl22 0.00000 -0.00010 0.00001
Cl23 0.00011 -0.00018 -0.00023
Cl24 -0.00008 0.00000 0.00015
Xe1 0.00016 0.00003 0.00021
Xe2 -0.00004 -0.00019 -0.00091
Xe3 -0.00115 -0.00035 0.00031
Xe4 0.00010 -0.00056 -0.00029
Xe5 0.00020 -0.00013 -0.00014
Xe6 0.00110 -0.00103 -0.00081
Xe7 0.00007 0.00016 0.00001
Xe8 -0.00009 -0.00025 0.00001
Xe9 -0.00001 -0.00013 0.00005
Xe10 -0.00020 -0.00005 0.00010

Cl13 moved by 0.01500 -0.00002 0.00002; energy -80302.543572
Be1 0.00244 0.00098 0.00120
Be2 -0.00190 0.00052 0.00079
Cl1 -0.00001 -0.00091 -0.00013
Cl2 -0.00011 -0.00018 0.00030
Cl3 0.00002 0.00011 -0.00064
Cl4 -0.00028 -0.00149 -0.00103
Cl5 0.00160 -0.00114 -0.00131
Cl6 -0.00042 0.00035 0.00069
Cl7 0.00024 -0.00026 0.00027
Cl8 -0.00025 0.00011 0.00028
Cl9 0.00000 0.00011 0.00025
Cl10 -0.00021 -0.00002 -0.00041
Cl11 0.00062 0.00022 -0.00005
Cl12 0.06420 0.09923 -0.05412
Cl13 -0.06975 -0.10093 0.05458
Cl14 -0.00027 -0.00016 -0.00040
Cl15 -0.00012 0.00016 0.00051
Cl16 -0.00027 0.00020 0.00002
Cl17 -0.00057 0.00012 -0.00119
Cl18 0.00052 0.00009 0.00052
Cl19 0.00068 -0.00015 0.00049
Cl20 0.00068 0.00032 0.00005
Cl21 -0.00042 0.00046 -0.00012
Cl22 -0.00004 -0.00047 0.00010
Cl23 0.00010 -0.00015 -0.00023
Cl24 -0.00009 -0.00003 0.00015
Xe1 0.00016 0.00003 0.00023
Xe2 0.00003 -0.00009 -0.00022
Xe3 0.00170 0.00198 -0.00245
Xe4 -0.00014 -0.00029 -0.00020
Xe5 0.00021 -0.00013 -0.00017
Xe6 0.00176 0.00161 0.00217
Xe7 0.00015 0.00021 -0.00004
Xe8 -0.00010 -0.00024 0.00001
Xe9 -0.00002 -0.00014 0.00003
Xe10 -0.00018 -0.00004 0.00007

Cl13 moved by -0.01500 0.00002 -0.00002; energy -80302.543570
Be1 -0.00223 -0.00154 -0.00114
Be2 0.00177 -0.00087 -0.00067
Cl1 -0.00004 0.00103 0.00055
Cl2 0.00036 0.00032 0.00011
Cl3 0.00012 -0.00029 0.00040
Cl4 0.00030 0.00264 0.00090
Cl5 -0.00083 0.00064 0.00070
Cl6 0.00067 0.00069 -0.00005
Cl7 0.00000 -0.00030 0.00030
Cl8 -0.00028 0.00006 0.00031
Cl9 0.00002 0.00013 0.00023
Cl10 -0.00008 -0.00007 -0.00022
Cl11 0.00072 0.00026 -0.00008
Cl12 -0.06455 -0.09650 0.05270
Cl13 0.06976 0.09863 -0.05321
Cl14 -0.00029 -0.00021 -0.00042
Cl15 0.00006 0.00029 0.00015
Cl16 -0.00024 0.00015 0.00000
Cl17 -0.00054 0.00007 -0.00114
Cl18 0.00047 0.00016 0.00046
Cl19 -0.00034 0.00029 0.00016
Cl20 -0.00091 -0.00104 -0.00012
Cl21 -0.00059 -0.00002 0.00023
Cl22 0.00010 -0.00007 -0.00007
Cl23 0.00010 -0.00013 -0.00026
Cl24 -0.00007 -0.00009 0.00019
Xe1 0.00015 0.00003 0.00022
Xe2 0.00000 -0.00009 -0.00015
Xe3 -0.00157 -0.00214 0.00254
Xe4 -0.00029 -0.00018 -0.00014
Xe5 0.00019 -0.00012 -0.00013
Xe6 -0.00158 -0.00142 -0.00246
Xe7 -0.00001 0.00015 0.00003
Xe8 -0.00010 -0.00027 0.00000
Xe9 -0.00001 -0.00014 0.00004
Xe10 -0.00022 -0.00006 0.00003

Cl13 moved by 0.00016 0.01500 -0.00002; energy -80302.542840
Be1 0.00143 0.00159 0.00094
Be2 -0.00071 0.00145 0.00017
Cl1 0.00006 -0.00068 0.00004
Cl2 -0.00025 -0.00052 0.00054
Cl3 0.00008 0.00105 -0.00039
Cl4 -0.00118 -0.00076 -0.00118
Cl5 -0.00110 0.00504 0.00117
Cl6 0.00071 -0.00059 -0.00029
Cl7 0.00027 -0.00025 0.00028
Cl8 -0.00022 0.00011 0.00027
Cl9 0.00000 0.00010 0.00025
Cl10 -0.00029 -0.00006 -0.00040
Cl11 0.00057 0.00021 -0.00004
Cl12 0.10257 0.15918 -0.08880
Cl13 -0.10416 -0.16750 0.08988
Cl14 -0.00027 -0.00015 -0.00042
Cl15 0.00000 0.00019 0.00049
Cl16 -0.00029 0.00022 0.00003
Cl17 -0.00048 0.00006 -0.00119
Cl18 0.00051 0.00010 0.00051
Cl19 -0.00036 -0.00059 0.00012
Cl20 0.00010 0.00022 -0.00074
Cl21 -0.00027 0.00087 -0.00029
Cl22 -0.00018 -0.00041 0.00017
Cl23 0.00011 -0.00017 -0.00022
Cl24 -0.00011 0.00000 0.00013
Xe1 0.00016 0.00004 0.00023
Xe2 0.00002 -0.00007 -0.00022
Xe3 0.00212 0.00129 -0.00206
Xe4 0.00000 -0.00045 -0.00026
Xe5 0.00022 -0.00013 -0.00017
Xe6 0.00105 0.00081 0.00144
Xe7 0.00021 0.00023 -0.00006
Xe8 -0.00012 -0.00024 -0.00002
Xe9 -0.00002 -0.00014 0.00002
Xe10 -0.00017 -0.00005 0.00005

Cl13 moved by -0.00016 -0.01500 0.00002; energy -80302.542860
Be1 -0.00121 -0.00218 -0.00089
Be2 0.00057 -0.00183 -0.00003
Cl1 -0.00011 0.00078 0.00038
Cl2 0.00052 0.00067 -0.00014
Cl3 0.00006 -0.00132 0.00014
Cl4 0.00125 0.00191 0.00106
Cl5 0.00173 -0.00533 -0.00166
Cl6 -0.00039 0.00159 0.00087
Cl7 -0.00003 -0.00030 0.00029
Cl8 -0.00031 0.00006 0.00032
Cl9 0.00002 0.00015 0.00024
Cl10 0.00001 -0.00003 -0.00023
Cl11 0.00076 0.00028 -0.00010
Cl12 -0.09645 -0.15269 0.08349
Cl13 0.09775 0.16144 -0.08467
Cl14 -0.00029 -0.00022 -0.00040
Cl15 -0.00005 0.00026 0.00017
Cl16 -0.00022 0.00013 -0.00001
Cl17 -0.00062 0.00012 -0.00115
Cl18 0.00049 0.00014 0.00047
Cl19 0.00070 0.00073 0.00056
Cl20 -0.00035 -0.00097 0.00056
Cl21 -0.00073 -0.00042 0.00040
Cl22 0.00023 -0.00014 -0.00014
Cl23 0.00010 -0.00011 -0.00027
Cl24 -0.00005 -0.00012 0.00021
Xe1 0.00014 0.00003 0.00022
Xe2 0.00000 -0.00010 -0.00015
Xe3 -0.00200 -0.00147 0.00217
Xe4 -0.00043 -0.00003 -0.00008
Xe5 0.00018 -0.00011 -0.00012
Xe6 -0.00086 -0.00059 -0.00167
Xe7 -0.00007 0.00013 0.00005
Xe8 -0.00008 -0.00027 0.00002
Xe9 -0.00001 -0.00014 0.00004
Xe10 -0.00024 -0.00006 0.00005

Cl13 moved by 0.00129 0.00433 0.01430; energy -80302.543974
Be1 -0.00011 -0.00021 -0.00011
Be2 -0.00002 0.00029 -0.00043
Cl1 -0.00001 0.00004 0.00024
Cl2 0.00005 0.00006 0.00048
Cl3 0.00024 0.00024 0.00028
Cl4 -0.00037 -0.00023 0.00043
Cl5 -0.00143 0.00213 0.00057
Cl6 0.00094 0.00019 -0.00012
Cl7 0.00004 -0.00028 0.00031
Cl8 -0.00026 0.00007 0.00030
Cl9 0.00003 0.00011 0.00023
Cl10 -0.00015 -0.00009 -0.00023
Cl11 0.00067 0.00024 -0.00009
Cl12 -0.01833 -0.02985 0.01708
Cl13 0.01713 0.02789 -0.02666
Cl14 -0.00026 -0.00017 -0.00039
Cl15 0.00007 0.00031 0.00016
Cl16 -0.00027 0.00018 0.00002
Cl17 -0.00054 0.00009 -0.00119
Cl18 0.00050 0.00010 0.00049
Cl19 0.00201 0.00030 0.00362
Cl20 -0.00071 -0.00094 0.00132
Cl21 -0.00060 0.00015 0.00019
Cl22 0.00006 -0.00015 -0.00006
Cl23 0.00010 -0.00014 -0.00024
Cl24 -0.00009 -0.00005 0.00017
Xe1 0.00016 0.00004 0.00021
Xe2 0.00001 -0.00006 -0.00041
Xe3 -0.00147 -0.00134 0.00117
Xe4 -0.00022 -0.00025 -0.00018
Xe5 0.00019 -0.00012 -0.00015
Xe6 0.00285 0.00176 0.00300
Xe7 0.00009 0.00018 -0.00004
Xe8 -0.00008 -0.00025 0.00000
Xe9 -0.00001 -0.00014 0.00003
Xe10 -0.00021 -0.00008 0.00000

Cl13 moved by -0.00129 -0.00433 -0.01430; energy -80302.543980
Be1 0.00040 -0.00029 0.00021
Be2 -0.00016 -0.00060 0.00058
Cl1 -0.00004 0.00004 0.00016
Cl2 0.00019 0.00007 -0.00006
Cl3 -0.00010 -0.00044 -0.00055
Cl4 0.00033 0.00128 -0.00061
Cl5 0.00214 -0.00261 -0.00113
Cl6 -0.00067 0.00086 0.00073
Cl7 0.00020 -0.00027 0.00026
Cl8 -0.00027 0.00010 0.00029
Cl9 -0.00001 0.00013 0.00026
Cl10 -0.00014 0.00000 -0.00040
Cl11 0.00066 0.00025 -0.00005
Cl12 0.01713 0.02830 -0.01548
Cl13 -0.01617 -0.02575 0.02490
Cl14 -0.00029 -0.00020 -0.00043
Cl15 -0.00012 0.00015 0.00050
Cl16 -0.00024 0.00016 0.00001
Cl17 -0.00056 0.00010 -0.00115
Cl18 0.00049 0.00014 0.00049
Cl19 -0.00159 -0.00017 -0.00282
Cl20 0.00047 0.00017 -0.00138
Cl21 -0.00040 0.00031 -0.00008
Cl22 0.00000 -0.00039 0.00009
Cl23 0.00011 -0.00013 -0.00025
Cl24 -0.00007 -0.00007 0.00017
Xe1 0.00015 0.00002 0.00023
Xe2 0.00001 -0.00012 0.00005
Xe3 0.00161 0.00119 -0.00109
Xe4 -0.00021 -0.00022 -0.00016
Xe5 0.00021 -0.00013 -0.00014
Xe6 -0.00276 -0.00162 -0.00333
Xe7 0.00005 0.00018 0.00002
Xe8 -0.00012 -0.00026 0.00001
Xe9 -0.00002 -0.00014 0.00004
Xe10 -0.00019 -0.00002 0.00010

Cl14 moved by 0.01500 -0.00002 0.00002; energy -80302.542975
Be1 0.00007 -0.00007 0.00014
Be2 -0.00002 0.00003 0.00017
Cl1 -0.00002 -0.00014 0.00016
Cl2 0.00016 0.00000 0.00012
Cl3 0.00007 -0.00013 -0.00017
Cl4 0.00001 0.00043 -0.00011
Cl5 0.00050 -0.00036 -0.00033
Cl6 0.00008 0.00059 0.00035
Cl7 0.00006 -0.00013 0.00006
Cl8 0.00438 0.00342 -0.00369
Cl9 0.00023 -0.00009 0.00012
Cl10 -0.00056 -0.00021 -0.00026
Cl11 0.13899 0.08162 -0.07563
Cl12 -0.00036 -0.00029 0.00027
Cl13 0.00012 0.00057 -0.00025
Cl14 -0.14775 -0.08306 0.07697
Cl15 0.00019 0.00034 0.00030
Cl16 -0.00065 0.00055 0.00016
Cl17 -0.00060 0.00010 -0.00119
Cl18 0.00046 0.00013 0.00046
Cl19 0.00028 0.00030 0.00086
Cl20 0.00000 -0.00030 -0.00048
Cl21 -0.00047 0.00028 0.00001
Cl22 0.00007 -0.00029 0.00005
Cl23 0.00008 -0.00017 -0.00026
Cl24 -0.00004 -0.00003 0.00020
Xe1 0.00015 0.00009 0.00019
Xe2 0.00002 -0.00008 -0.00017
Xe3 0.00009 -0.00007 0.00001
Xe4 -0.00026 -0.00035 -0.00008
Xe5 0.00024 -0.00015 -0.00018
Xe6 0.00009 0.00011 -0.00012
Xe7 0.00076 -0.00161 -0.00088
Xe8 -0.00005 -0.00029 -0.00001
Xe9 0.00061 0.00134 0.00156
Xe10 0.00306 -0.00208 0.00165

Cl14 moved by -0.01500 0.00002 -0.00002; energy -80302.542949
Be1 0.00019 -0.00045 -0.00006
Be2 -0.00013 -0.00037 -0.00004
Cl1 -0.00003 0.00022 0.00025
Cl2 0.00010 0.00014 0.00030
Cl3 0.00007 -0.00007 -0.00008
Cl4 0.00001 0.00069 -0.00004
Cl5 0.00023 -0.00012 -0.00024
Cl6 0.00019 0.00042 0.00026
Cl7 0.00015 -0.00042 0.00050
Cl8 -0.00485 -0.00327 0.00429
Cl9 -0.00020 0.00033 0.00036
Cl10 0.00027 0.00012 -0.00036
Cl11 -0.14443 -0.08715 0.08116
Cl12 -0.00020 -0.00036 0.00019
Cl13 0.00010 0.00055 -0.00028
Cl14 0.15405 0.08871 -0.08347
Cl15 -0.00024 0.00011 0.00037
Cl16 0.00013 -0.00020 -0.00014
Cl17 -0.00051 0.00009 -0.00115
Cl18 0.00053 0.00011 0.00052
Cl19 0.00004 -0.00018 -0.00018
Cl20 -0.00026 -0.00044 0.00033
Cl21 -0.00053 0.00018 0.00010
Cl22 -0.00001 -0.00026 -0.00001
Cl23 0.00013 -0.00010 -0.00023
Cl24 -0.00012 -0.00008 0.00014
Xe1 0.00015 -0.00002 0.00026
Xe2 0.00000 -0.00009 -0.00020
Xe3 0.00005 -0.00008 0.00006
Xe4 -0.00017 -0.00013 -0.00025
Xe5 0.00017 -0.00009 -0.00012
Xe6 0.00010 0.00011 -0.00010
Xe7 -0.00063 0.00197 0.00086
Xe8 -0.00015 -0.00023 0.00002
Xe9 -0.00064 -0.00160 -0.00147
Xe10 -0.00355 0.00198 -0.00156

Cl14 moved by 0.00016 0.01500 -0.00002; energy -80302.543586
Be1 0.00014 -0.00010 -0.00001
Be2 -0.00009 -0.00001 0.00002
Cl1 -0.00003 -0.00008 0.00020
Cl2 0.00012 0.00001 0.00027
Cl3 0.00007 -0.00014 -0.00008
Cl4 0.00001 0.00044 -0.00008
Cl5 0.00045 -0.00030 -0.00028
Cl6 0.00009 0.00055 0.00033
Cl7 0.00045 -0.00021 0.00046
Cl8 0.00090 0.00012 -0.00131
Cl9 0.00010 -0.00012 0.00024
Cl10 -0.00032 -0.00012 -0.00030
Cl11 0.08742 0.05886 -0.04939
Cl12 -0.00034 -0.00031 0.00026
Cl13 0.00013 0.00059 -0.00026
Cl14 -0.08648 -0.06637 0.04702
Cl15 0.00006 0.00030 0.00031
Cl16 -0.00045 0.00042 -0.00007
Cl17 -0.00059 0.00010 -0.00118
Cl18 0.00046 0.00014 0.00046
Cl19 0.00056 0.00053 0.00066
Cl20 -0.00016 -0.00034 -0.00036
Cl21 -0.00048 0.00026 0.00003
Cl22 0.00007 -0.00028 0.00004
Cl23 0.00010 -0.00014 -0.00024
Cl24 -0.00008 -0.00004 0.00016
Xe1 0.00016 0.00010 0.00023
Xe2 0.00003 -0.00009 -0.00018
Xe3 0.00009 -0.00007 0.00002
Xe4 -0.00024 -0.00029 -0.00012
Xe5 0.00023 -0.00016 -0.00017
Xe6 0.00010 0.00011 -0.00012
Xe7 -0.00125 0.00457 0.00178
Xe8 -0.00006 -0.00024 -0.00004
Xe9 0.00163 0.00148 0.00190
Xe10 -0.00281 0.00083 -0.00020

Cl14 moved by -0.00016 -0.01500 0.00002; energy -80302.543590
Be1 0.00011 -0.00044 0.00008
Be2 -0.00006 -0.00034 0.00012
Cl1 -0.00002 0.00016 0.00021
Cl2 0.00013 0.00013 0.00014
Cl3 0.00007 -0.00006 -0.00017
Cl4 0.00001 0.00068 -0.00007
Cl5 0.00028 -0.00017 -0.00028
Cl6 0.00018 0.00046 0.00028
Cl7 -0.00023 -0.00036 0.00013
Cl8 -0.00140 0.00006 0.00187
Cl9 -0.00007 0.00036 0.00024
Cl10 0.00003 0.00004 -0.00033
Cl11 -0.08914 -0.05844 0.05102
Cl12 -0.00021 -0.00034 0.00020
Cl13 0.00009 0.00053 -0.00027
Cl14 0.08894 0.06617 -0.04955
Cl15 -0.00011 0.00016 0.00035
Cl16 -0.00007 -0.00005 0.00009
Cl17 -0.00052 0.00010 -0.00116
Cl18 0.00053 0.00010 0.00052
Cl19 -0.00024 -0.00041 0.00002
Cl20 -0.00010 -0.00041 0.00020
Cl21 -0.00051 0.00020 0.00007
Cl22 -0.00001 -0.00027 0.00000
Cl23 0.00011 -0.00014 -0.00025
Cl24 -0.00008 -0.00007 0.00018
Xe1 0.00015 -0.00004 0.00021
Xe2 0.00000 -0.00009 -0.00019
Xe3 0.00005 -0.00008 0.00005
Xe4 -0.00019 -0.00019 -0.00021
Xe5 0.00018 -0.00009 -0.00012
Xe6 0.00010 0.00011 -0.00010
Xe7 0.00148 -0.00440 -0.00189
Xe8 -0.00014 -0.00027 0.00005
Xe9 -0.00162 -0.00173 -0.00178
Xe10 0.00233 -0.00090 0.00032

Cl14 moved by 0.00129 0.00433 0.01430; energy -80302.543916
Be1 0.00018 -0.00033 -0.00010
Be2 -0.00012 -0.00025 -0.00007
Cl1 -0.00003 0.00012 0.00024
Cl2 0.00010 0.00008 0.00033
Cl3 0.00007 -0.00010 -0.00004
Cl4 0.00000 0.00060 -0.00004
Cl5 0.00032 -0.00020 -0.00025
Cl6 0.00017 0.00049 0.00028
Cl7 -0.00023 -0.00032 0.00008
Cl8 -0.00142 -0.00100 0.00085
Cl9 -0.00002 0.00009 0.00027
Cl10 0.00006 0.00006 -0.00037
Cl11 -0.04067 -0.02399 0.02693
Cl12 -0.00025 -0.00033 0.00020
Cl13 0.00013 0.00056 -0.00024
Cl14 0.03826 0.01871 -0.03309
Cl15 -0.00012 0.00012 0.00038
Cl16 -0.00012 0.00020 0.00006
Cl17 -0.00056 0.00011 -0.00116
Cl18 0.00051 0.00011 0.00050
Cl19 0.00084 0.00058 0.00156
Cl20 0.00026 -0.00007 -0.00020
Cl21 -0.00050 0.00023 0.00006
Cl22 0.00003 -0.00027 0.00001
Cl23 0.00013 -0.00010 -0.00022
Cl24 -0.00011 -0.00007 0.00014
Xe1 0.00015 0.00004 0.00027
Xe2 0.00003 -0.00009 -0.00019
Xe3 0.00005 -0.00008 0.00005
Xe4 -0.00021 -0.00019 -0.00020
Xe5 0.00020 -0.00012 -0.00014
Xe6 0.00010 0.00011 -0.00011
Xe7 -0.00097 0.00315 0.00111
Xe8 -0.00005 -0.00022 -0.00024
Xe9 0.00227 0.00245 0.00244
Xe10 0.00152 -0.00009 0.00094

Cl14 moved by -0.00129 -0.00433 -0.01430; energy -80302.543924
Be1 0.00008 -0.00020 0.00018
Be2 -0.00004 -0.00010 0.00021
Cl1 -0.00002 -0.00003 0.00017
Cl2 0.00015 0.00006 0.00008
Cl3 0.00007 -0.00010 -0.00021
Cl4 0.00001 0.00052 -0.00011
Cl5 0.00041 -0.00027 -0.00031
Cl6 0.00010 0.00053 0.00033
Cl7 0.00047 -0.00027 0.00051
Cl8 0.00090 0.00120 -0.00026
Cl9 0.00004 0.00015 0.00022
Cl10 -0.00035 -0.00014 -0.00025
Cl11 0.04237 0.02448 -0.02819
Cl12 -0.00030 -0.00032 0.00026
Cl13 0.00009 0.00056 -0.00029
Cl14 -0.03925 -0.01909 0.03352
Cl15 0.00007 0.00033 0.00028
Cl16 -0.00039 0.00014 -0.00004
Cl17 -0.00055 0.00008 -0.00118
Cl18 0.00048 0.00013 0.00048
Cl19 -0.00054 -0.00048 -0.00098
Cl20 -0.00054 -0.00070 0.00003
Cl21 -0.00050 0.00023 0.00005
Cl22 0.00003 -0.00027 0.00003
Cl23 0.00007 -0.00018 -0.00027
Cl24 -0.00005 -0.00005 0.00020
Xe1 0.00016 0.00003 0.00018
Xe2 -0.00001 -0.00009 -0.00019
Xe3 0.00009 -0.00007 0.00002
Xe4 -0.00022 -0.00028 -0.00013
Xe5 0.00020 -0.00013 -0.00015
Xe6 0.00009 0.00011 -0.00010
Xe7 0.00116 -0.00286 -0.00113
Xe8 -0.00015 -0.00029 0.00023
Xe9 -0.00222 -0.00264 -0.00231
Xe10 -0.00192 0.00002 -0.00089

Cl15 moved by 0.01500 -0.00002 0.00002; energy -80302.542836
Be1 0.00014 -0.00008 0.00008
Be2 -0.00008 0.00002 0.00010
Cl1 -0.00002 -0.00010 0.00019
Cl2 0.00013 0.00003 0.00020
Cl3 0.00007 -0.00014 -0.00014
Cl4 -0.00002 0.00040 -0.00010
Cl5 0.00047 -0.00014 -0.00038
Cl6 0.00017 0.00047 0.00030
Cl7 0.00771 0.00663 -0.00234
Cl8 -0.00028 -0.00056 -0.00036
Cl9 0.00012 0.00010 0.00013
Cl10 0.15759 0.10147 -0.04900
Cl11 0.00013 0.00010 0.00019
Cl12 -0.00014 -0.00038 0.00011
Cl13 0.00002 0.00058 -0.00016
Cl14 -0.00006 -0.00010 -0.00055
Cl15 -0.16909 -0.10726 0.05129
Cl16 -0.00027 0.00016 0.00006
Cl17 -0.00058 -0.00054 -0.00160
Cl18 0.00063 0.00003 0.00035
Cl19 0.00020 0.00011 0.00033
Cl20 -0.00016 -0.00042 -0.00006
Cl21 -0.00066 0.00003 0.00023
Cl22 0.00045 -0.00001 -0.00035
Cl23 0.00009 -0.00017 -0.00027
Cl24 -0.00007 -0.00004 0.00020
Xe1 0.00028 0.00003 0.00052
Xe2 0.00007 -0.00013 -0.00019
Xe3 0.00296 -0.00036 0.00084
Xe4 -0.00023 -0.00021 -0.00015
Xe5 0.00051 0.00050 0.00050
Xe6 0.00009 0.00013 -0.00010
Xe7 0.00006 0.00020 0.00001
Xe8 -0.00003 -0.00019 0.00006
Xe9 -0.00001 -0.00015 0.00003
Xe10 -0.00018 0.00001 0.00003

Cl15 moved by -0.01500 0.00002 -0.00002; energy -80302.542878
Be1 0.00012 -0.00046 0.00000
Be2 -0.00007 -0.00037 0.00003
Cl1 -0.00003 0.00019 0.00022
Cl2 0.00012 0.00011 0.00021
Cl3 0.00007 -0.00005 -0.00011
Cl4 0.00003 0.00073 -0.00005
Cl5 0.00026 -0.00033 -0.00019
Cl6 0.00010 0.00055 0.00031
Cl7 -0.00759 -0.00717 0.00287
Cl8 -0.00019 0.00073 0.00098
Cl9 -0.00010 0.00014 0.00036
Cl10 -0.14956 -0.09402 0.04463
Cl11 0.00122 0.00039 -0.00033
Cl12 -0.00041 -0.00026 0.00036
Cl13 0.00020 0.00053 -0.00037
Cl14 -0.00050 -0.00027 -0.00026
Cl15 0.16073 0.10021 -0.04688
Cl16 -0.00024 0.00019 -0.00004
Cl17 -0.00053 0.00074 -0.00074
Cl18 0.00037 0.00020 0.00064
Cl19 0.00014 0.00003 0.00036
Cl20 -0.00010 -0.00033 -0.00009
Cl21 -0.00034 0.00042 -0.00013
Cl22 -0.00039 -0.00054 0.00036
Cl23 0.00011 -0.00011 -0.00021
Cl24 -0.00008 -0.00007 0.00014
Xe1 0.00003 0.00003 -0.00007
Xe2 -0.00005 -0.00004 -0.00018
Xe3 -0.00277 0.00018 -0.00075
Xe4 -0.00019 -0.00026 -0.00018
Xe5 -0.00011 -0.00076 -0.00081
Xe6 0.00010 0.00009 -0.00012
Xe7 0.00008 0.00016 -0.00002
Xe8 -0.00018 -0.00033 -0.00006
Xe9 -0.00002 -0.00012 0.00003
Xe10 -0.00023 -0.00011 0.00007

Cl15 moved by 0.00016 0.01500 -0.00002; energy -80302.543491
Be1 0.00011 -0.00013 0.00000
Be2 -0.00006 -0.00004 0.00003
Cl1 -0.00003 -0.00006 0.00021
Cl2 0.00013 0.00003 0.00024
Cl3 0.00007 -0.00013 -0.00008
Cl4 0.00000 0.00046 -0.00008
Cl5 0.00046 -0.00015 -0.00037
Cl6 0.00014 0.00049 0.00030
Cl7 0.00447 0.00107 -0.00188
Cl8 -0.00046 0.00140 -0.00037
Cl9 0.00011 0.00008 0.00011
Cl10 0.10460 0.07296 -0.03359
Cl11 0.00021 0.00013 0.00015
Cl12 -0.00020 -0.00030 0.00012
Cl13 0.00004 0.00052 -0.00016
Cl14 -0.00016 -0.00011 -0.00055
Cl15 -0.10789 -0.07943 0.03523
Cl16 -0.00027 0.00016 0.00006
Cl17 -0.00129 0.00186 -0.00011
Cl18 0.00068 0.00021 0.00062
Cl19 0.00019 0.00010 0.00033
Cl20 -0.00016 -0.00042 -0.00006
Cl21 -0.00072 0.00012 0.00004
Cl22 0.00077 0.00022 0.00007
Cl23 0.00009 -0.00017 -0.00028
Cl24 -0.00007 -0.00004 0.00020
Xe1 0.00021 0.00014 0.00040
Xe2 -0.00001 0.00002 -0.00019
Xe3 -0.00121 0.00110 -0.00043
Xe4 -0.00022 -0.00022 -0.00016
Xe5 0.00053 0.00023 0.00021
Xe6 0.00010 0.00011 -0.00010
Xe7 0.00007 0.00021 0.00001
Xe8 -0.00005 -0.00026 0.00004
Xe9 -0.00001 -0.00017 0.00003
Xe10 -0.00017 0.00001 0.00003

Cl15 moved by -0.00016 -0.01500 0.00002; energy -80302.543489
Be1 0.00014 -0.00040 0.00008
Be2 -0.00010 -0.00031 0.00011
Cl1 -0.00002 0.00015 0.00020
Cl2 0.00012 0.00010 0.00017
Cl3 0.00007 -0.00006 -0.00017
Cl4 0.00002 0.00067 -0.00007
Cl5 0.00027 -0.00032 -0.00020
Cl6 0.00013 0.00053 0.00031
Cl7 -0.00428 -0.00174 0.00249
Cl8 -0.00007 -0.00113 0.00090
Cl9 -0.00009 0.00016 0.00038
Cl10 -0.10045 -0.07210 0.03149
Cl11 0.00113 0.00036 -0.00029
Cl12 -0.00036 -0.00035 0.00034
Cl13 0.00018 0.00059 -0.00037
Cl14 -0.00040 -0.00025 -0.00027
Cl15 0.10343 0.07894 -0.03312
Cl16 -0.00025 0.00019 -0.00004
Cl17 0.00016 -0.00160 -0.00217
Cl18 0.00030 0.00003 0.00037
Cl19 0.00015 0.00004 0.00036
Cl20 -0.00010 -0.00033 -0.00010
Cl21 -0.00028 0.00033 0.00006
Cl22 -0.00070 -0.00076 -0.00002
Cl23 0.00011 -0.00011 -0.00021
Cl24 -0.00009 -0.00007 0.00014
Xe1 0.00009 -0.00008 0.00005
Xe2 0.00004 -0.00022 -0.00018
Xe3 0.00140 -0.00128 0.00050
Xe4 -0.00020 -0.00025 -0.00017
Xe5 -0.00013 -0.00049 -0.00052
Xe6 0.00010 0.00011 -0.00012
Xe7 0.00007 0.00015 -0.00002
Xe8 -0.00015 -0.00025 -0.00004
Xe9 -0.00002 -0.00011 0.00004
Xe10 -0.00023 -0.00012 0.00007

Cl15 moved by 0.00129 0.00433 0.01430; energy -80302.544031
Be1 0.00010 -0.00038 -0.00004
Be2 -0.00005 -0.00029 -0.00001
Cl1 -0.00003 0.00012 0.00023
Cl2 0.00013 0.00009 0.00023
Cl3 0.00007 -0.00008 -0.00007
Cl4 0.00003 0.00068 -0.00005
Cl5 0.00032 -0.00025 -0.00022
Cl6 0.00011 0.00053 0.00030
Cl7 -0.00050 -0.00171 -0.00009
Cl8 -0.00009 0.00021 -0.00017
Cl9 -0.00007 0.00012 0.00029
Cl10 -0.00555 -0.00256 0.00768
Cl11 0.00066 0.00024 -0.00009
Cl12 -0.00047 -0.00046 0.00052
Cl13 0.00025 0.00069 -0.00046
Cl14 -0.00026 -0.00018 -0.00040
Cl15 0.00335 0.00122 -0.00978
Cl16 -0.00023 0.00018 -0.00001
Cl17 -0.00127 0.00154 -0.00056
Cl18 0.00071 0.00030 0.00080
Cl19 0.00016 0.00005 0.00034
Cl20 -0.00013 -0.00036 -0.00008
Cl21 -0.00011 0.00080 0.00006
Cl22 0.00078 0.00005 0.00143
Cl23 0.00010 -0.00015 -0.00026
Cl24 -0.00008 -0.00005 0.00015
Xe1 0.00005 -0.00005 0.00029
Xe2 0.00001 0.00000 -0.00012
Xe3 0.00156 0.00001 0.00009
Xe4 -0.00020 -0.00025 -0.00017
Xe5 0.00081 0.00015 0.00022
Xe6 0.00010 0.00010 -0.00011
Xe7 0.00007 0.00018 -0.00002
Xe8 -0.00013 -0.00028 -0.00001
Xe9 -0.00001 -0.00014 0.00003
Xe10 -0.00020 -0.00006 0.00005

Cl15 moved by -0.00129 -0.00433 -0.01430; energy -80302.544021
Be1 0.00016 -0.00015 0.00011
Be2 -0.00011 -0.00006 0.00014
Cl1 -0.00002 -0.00003 0.00018
Cl2 0.00013 0.00005 0.00018
Cl3 0.00006 -0.00012 -0.00018
Cl4 -0.00002 0.00044 -0.00010
Cl5 0.00041 -0.00022 -0.00034
Cl6 0.00016 0.00048 0.00031
Cl7 0.00075 0.00118 0.00063
Cl8 -0.00044 -0.00005 0.00077
Cl9 0.00010 0.00012 0.00020
Cl10 0.00379 0.00154 -0.00766
Cl11 0.00068 0.00025 -0.00005
Cl12 -0.00008 -0.00019 -0.00007
Cl13 -0.00003 0.00041 -0.00007
Cl14 -0.00030 -0.00019 -0.00041
Cl15 -0.00201 0.00003 0.00965
Cl16 -0.00028 0.00017 0.00004
Cl17 0.00015 -0.00130 -0.00175
Cl18 0.00028 -0.00005 0.00018
Cl19 0.00018 0.00008 0.00035
Cl20 -0.00013 -0.00039 -0.00008
Cl21 -0.00087 -0.00031 0.00006
Cl22 -0.00068 -0.00055 -0.00124
Cl23 0.00011 -0.00013 -0.00022
Cl24 -0.00008 -0.00007 0.00019
Xe1 0.00026 0.00012 0.00011
Xe2 0.00001 -0.00017 -0.00025
Xe3 -0.00140 -0.00018 0.00001
Xe4 -0.00023 -0.00022 -0.00017
Xe5 -0.00041 -0.00040 -0.00052
Xe6 0.00009 0.00012 -0.00011
Xe7 0.00007 0.00018 0.00001
Xe8 -0.00007 -0.00023 0.00001
Xe9 -0.00002 -0.00013 0.00003
Xe10 -0.00021 -0.00004 0.00005

Cl16 moved by 0.01500 -0.00002 0.00002; energy -80302.543040
Be1 0.00005 -0.00043 0.00012
Be2 0.00000 -0.00034 0.00015
Cl1 -0.00002 0.00014 0.00019
Cl2 0.00012 0.00011 0.00011
Cl3 0.00007 -0.00006 -0.00017
Cl4 0.00001 0.00071 -0.00007
Cl5 0.00043 -0.00044 -0.00037
Cl6 0.00009 0.00068 0.00044
Cl7 0.00008 -0.00025 0.00027
Cl8 -0.00013 0.00008 0.00030
Cl9 0.13329 -0.08396 -0.08981
Cl10 -0.00011 -0.00007 -0.00034
Cl11 0.00078 0.00035 -0.00018
Cl12 -0.00026 -0.00031 0.00023
Cl13 0.00009 0.00052 -0.00027
Cl14 -0.00067 -0.00037 -0.00017
Cl15 -0.00004 0.00022 0.00036
Cl16 -0.13919 0.08393 0.09054
Cl17 -0.00056 0.00009 -0.00117
Cl18 0.00048 0.00012 0.00048
Cl19 -0.00011 0.00014 0.00062
Cl20 0.00006 -0.00020 -0.00027
Cl21 -0.00045 0.00029 -0.00002
Cl22 0.00001 -0.00031 0.00005
Cl23 0.00014 0.00077 -0.00068
Cl24 0.00072 -0.00013 0.00061
Xe1 0.00017 -0.00001 0.00020
Xe2 0.00003 -0.00007 -0.00024
Xe3 0.00007 -0.00008 0.00003
Xe4 0.00038 -0.00045 0.00024
Xe5 0.00183 -0.00135 -0.00212
Xe6 0.00010 0.00011 -0.00012
Xe7 0.00013 0.00016 -0.00004
Xe8 -0.00008 -0.00026 0.00002
Xe9 0.00033 -0.00079 0.00105
Xe10 0.00218 0.00147 0.00003

Cl16 moved by -0.01500 0.00002 -0.00002; energy -80302.543020
Be1 0.00020 -0.00011 -0.00004
Be2 -0.00015 -0.00001 -0.00001
Cl1 -0.00003 -0.00005 0.00022
Cl2 0.00013 0.00003 0.00029
Cl3 0.00007 -0.00013 -0.00008
Cl4 0.00000 0.00041 -0.00008
Cl5 0.00031 -0.00004 -0.00020
Cl6 0.00018 0.00034 0.00018
Cl7 0.00016 -0.00031 0.00030
Cl8 -0.00039 0.00009 0.00029
Cl9 -0.13883 0.08981 0.09618
Cl10 -0.00018 -0.00002 -0.00028
Cl11 0.00056 0.00014 0.00004
Cl12 -0.00030 -0.00034 0.00023
Cl13 0.00013 0.00059 -0.00026
Cl14 0.00011 0.00000 -0.00064
Cl15 -0.00001 0.00024 0.00030
Cl16 0.14427 -0.08921 -0.09638
Cl17 -0.00054 0.00010 -0.00116
Cl18 0.00051 0.00012 0.00051
Cl19 0.00043 0.00000 0.00008
Cl20 -0.00031 -0.00054 0.00010
Cl21 -0.00054 0.00017 0.00012
Cl22 0.00004 -0.00023 -0.00001
Cl23 0.00009 -0.00106 0.00020
Cl24 -0.00089 0.00001 -0.00027
Xe1 0.00014 0.00007 0.00024
Xe2 0.00000 -0.00011 -0.00013
Xe3 0.00007 -0.00008 0.00004
Xe4 -0.00081 -0.00001 -0.00060
Xe5 -0.00141 0.00110 0.00182
Xe6 0.00010 0.00011 -0.00010
Xe7 0.00002 0.00020 0.00002
Xe8 -0.00012 -0.00026 -0.00002
Xe9 -0.00035 0.00051 -0.00098
Xe10 -0.00263 -0.00156 0.00007

Cl16 moved by 0.00016 0.01500 -0.00002; energy -80302.543640
Be1 0.00017 -0.00005 0.00005
Be2 -0.00012 0.00005 0.00007
Cl1 -0.00003 -0.00012 0.00020
Cl2 0.00012 0.00000 0.00024
Cl3 0.00007 -0.00014 -0.00012
Cl4 0.00000 0.00038 -0.00010
Cl5 0.00023 0.00007 -0.00021
Cl6 0.00038 0.00021 0.00005
Cl7 0.00012 -0.00030 0.00030
Cl8 -0.00039 0.00007 0.00029
Cl9 -0.08609 0.05836 0.06056
Cl10 -0.00011 -0.00002 -0.00033
Cl11 0.00065 0.00012 -0.00002
Cl12 -0.00031 -0.00036 0.00024
Cl13 0.00013 0.00060 -0.00027
Cl14 0.00009 0.00004 -0.00047
Cl15 -0.00004 0.00022 0.00034
Cl16 0.08608 -0.06153 -0.06008
Cl17 -0.00056 0.00010 -0.00117
Cl18 0.00052 0.00011 0.00051
Cl19 0.00041 0.00003 0.00010
Cl20 -0.00029 -0.00058 0.00008
Cl21 -0.00057 0.00014 0.00016
Cl22 0.00007 -0.00021 -0.00003
Cl23 0.00050 0.00090 -0.00043
Cl24 -0.00025 0.00113 -0.00004
Xe1 0.00015 0.00012 0.00026
Xe2 -0.00001 -0.00010 -0.00013
Xe3 0.00008 -0.00007 0.00003
Xe4 -0.00053 0.00003 -0.00031
Xe5 -0.00119 0.00023 0.00088
Xe6 0.00009 0.00011 -0.00010
Xe7 0.00003 0.00021 0.00002
Xe8 -0.00012 -0.00026 -0.00001
Xe9 -0.00076 0.00048 -0.00104
Xe10 0.00147 0.00000 0.00048

Cl16 moved by -0.00016 -0.01500 0.00002; energy -80302.543636
Be1 0.00008 -0.00049 0.00003
Be2 -0.00003 -0.00040 0.00007
Cl1 -0.00003 0.00021 0.00022
Cl2 0.00013 0.00013 0.00017
Cl3 0.00007 -0.00005 -0.00013
Cl4 0.00001 0.00074 -0.00005
Cl5 0.00050 -0.00054 -0.00036
Cl6 -0.00011 0.00080 0.00056
Cl7 0.00012 -0.00025 0.00027
Cl8 -0.00013 0.00009 0.00030
Cl9 0.08328 -0.05810 -0.05814
Cl10 -0.00018 -0.00006 -0.00030
Cl11 0.00069 0.00036 -0.00012
Cl12 -0.00025 -0.00029 0.00022
Cl13 0.00009 0.00051 -0.00026
Cl14 -0.00066 -0.00043 -0.00034
Cl15 -0.00001 0.00024 0.00032
Cl16 -0.08368 0.06172 0.05815
Cl17 -0.00055 0.00009 -0.00117
Cl18 0.00048 0.00013 0.00047
Cl19 -0.00008 0.00010 0.00060
Cl20 0.00004 -0.00016 -0.00024
Cl21 -0.00042 0.00032 -0.00005
Cl22 -0.00001 -0.00034 0.00007
Cl23 -0.00027 -0.00111 -0.00008
Cl24 0.00011 -0.00115 0.00036
Xe1 0.00016 -0.00006 0.00019
Xe2 0.00003 -0.00008 -0.00024
Xe3 0.00006 -0.00008 0.00004
Xe4 0.00010 -0.00051 -0.00002
Xe5 0.00159 -0.00048 -0.00117
Xe6 0.00010 0.00011 -0.00012
Xe7 0.00011 0.00015 -0.00003
Xe8 -0.00008 -0.00026 0.00002
Xe9 0.00074 -0.00076 0.00113
Xe10 -0.00200 -0.00008 -0.00036

Cl16 moved by 0.00129 0.00433 0.01430; energy -80302.543439
Be1 0.00019 -0.00008 -0.00014
Be2 -0.00014 0.00001 -0.00012
Cl1 -0.00002 -0.00006 0.00024
Cl2 0.00014 0.00002 0.00038
Cl3 0.00007 -0.00015 0.00000
Cl4 0.00000 0.00041 -0.00006
Cl5 0.00023 -0.00006 -0.00022
Cl6 0.00039 0.00018 -0.00003
Cl7 0.00017 -0.00030 0.00028
Cl8 -0.00031 0.00010 0.00028
Cl9 -0.10460 0.06922 0.07468
Cl10 -0.00022 -0.00006 -0.00027
Cl11 0.00065 0.00023 -0.00005
Cl12 -0.00027 -0.00034 0.00021
Cl13 0.00012 0.00058 -0.00026
Cl14 -0.00006 -0.00021 -0.00035
Cl15 0.00001 0.00027 0.00029
Cl16 0.10399 -0.06904 -0.08011
Cl17 -0.00055 0.00010 -0.00116
Cl18 0.00050 0.00013 0.00049
Cl19 0.00033 0.00004 0.00019
Cl20 -0.00023 -0.00049 0.00000
Cl21 -0.00054 0.00019 0.00011
Cl22 0.00005 -0.00024 -0.00001
Cl23 0.00078 0.00053 0.00020
Cl24 -0.00038 -0.00082 0.00019
Xe1 0.00011 0.00005 0.00025
Xe2 -0.00002 -0.00009 -0.00021
Xe3 0.00006 -0.00009 0.00003
Xe4 0.00034 -0.00052 0.00064
Xe5 -0.00243 0.00107 0.00166
Xe6 0.00010 0.00011 -0.00011
Xe7 0.00003 0.00020 0.00002
Xe8 -0.00009 -0.00026 0.00000
Xe9 0.00089 -0.00118 0.00162
Xe10 0.00071 0.00055 0.00130

Cl16 moved by -0.00129 -0.00433 -0.01430; energy -80302.543443
Be1 0.00007 -0.00046 0.00022
Be2 -0.00001 -0.00036 0.00026
Cl1 -0.00004 0.00015 0.00017
Cl2 0.00011 0.00012 0.00003
Cl3 0.00007 -0.00005 -0.00025
Cl4 0.00002 0.00072 -0.00010
Cl5 0.00050 -0.00042 -0.00035
Cl6 -0.00013 0.00084 0.00064
Cl7 0.00007 -0.00025 0.00029
Cl8 -0.00021 0.00007 0.00031
Cl9 0.09998 -0.06666 -0.07322
Cl10 -0.00006 -0.00003 -0.00036
Cl11 0.00068 0.00025 -0.00009
Cl12 -0.00028 -0.00032 0.00025
Cl13 0.00010 0.00053 -0.00026
Cl14 -0.00050 -0.00015 -0.00047
Cl15 -0.00007 0.00019 0.00037
Cl16 -0.09983 0.06711 0.07920
Cl17 -0.00056 0.00009 -0.00117
Cl18 0.00050 0.00011 0.00049
Cl19 0.00000 0.00010 0.00050
Cl20 -0.00003 -0.00026 -0.00016
Cl21 -0.00045 0.00026 0.00000
Cl22 0.00000 -0.00030 0.00005
Cl23 -0.00057 -0.00081 -0.00069
Cl24 0.00022 0.00071 0.00014
Xe1 0.00020 0.00001 0.00019
Xe2 0.00004 -0.00008 -0.00017
Xe3 0.00008 -0.00006 0.00004
Xe4 -0.00079 0.00007 -0.00102
Xe5 0.00284 -0.00131 -0.00195
Xe6 0.00010 0.00011 -0.00011
Xe7 0.00011 0.00016 -0.00003
Xe8 -0.00011 -0.00025 0.00000
Xe9 -0.00089 0.00087 -0.00151
Xe10 -0.00116 -0.00067 -0.00123

Cl17 moved by 0.01500 -0.00002 0.00002; energy -80302.542871
Be1 -0.00035 -0.00008 -0.00114
Be2 0.00035 -0.00011 -0.00108
Cl1 0.00024 -0.00036 0.00038
Cl2 0.00016 -0.00009 0.00081
Cl3 0.00065 0.00050 0.00146
Cl4 0.00012 0.00073 0.00017
Cl5 0.00109 0.00011 -0.00107
Cl6 -0.00010 0.00077 0.00047
Cl7 -0.00009 -0.00021 -0.00064
Cl8 0.00012 -0.00024 0.00055
Cl9 0.00000 0.00013 0.00023
Cl10 0.00016 0.00012 -0.00023
Cl11 0.00049 0.00021 0.00000
Cl12 -0.00040 -0.00040 0.00035
Cl13 0.00010 0.00063 -0.00027
Cl14 -0.00033 -0.00022 -0.00040
Cl15 -0.00005 -0.00050 -0.00020
Cl16 -0.00027 0.00017 0.00002
Cl17 -0.16055 0.08753 -0.03637
Cl18 0.15343 -0.09242 0.04148
Cl19 0.00010 0.00009 0.00035
Cl20 -0.00020 -0.00055 0.00004
Cl21 0.00013 0.00154 -0.00050
Cl22 0.00352 0.00379 -0.00428
Cl23 0.00014 -0.00018 -0.00021
Cl24 -0.00008 0.00003 0.00013
Xe1 0.00015 0.00002 0.00021
Xe2 0.00001 -0.00008 -0.00018
Xe3 0.00004 -0.00028 -0.00003
Xe4 -0.00016 -0.00024 -0.00007
Xe5 0.00022 -0.00012 -0.00017
Xe6 0.00009 0.00005 -0.00015
Xe7 0.00015 0.00023 -0.00005
Xe8 0.00121 -0.00038 0.00026
Xe9 0.00004 -0.00017 0.00007
Xe10 -0.00012 -0.00003 0.00005

Cl17 moved by -0.01500 0.00002 -0.00002; energy -80302.542841
Be1 0.00056 -0.00043 0.00117
Be2 -0.00046 -0.00020 0.00116
Cl1 -0.00030 0.00043 0.00003
Cl2 0.00009 0.00022 -0.00037
Cl3 -0.00052 -0.00069 -0.00164
Cl4 -0.00010 0.00039 -0.00031
Cl5 -0.00032 -0.00056 0.00046
Cl6 0.00036 0.00025 0.00015
Cl7 0.00032 -0.00035 0.00126
Cl8 -0.00065 0.00041 0.00004
Cl9 0.00002 0.00011 0.00025
Cl10 -0.00043 -0.00020 -0.00040
Cl11 0.00084 0.00028 -0.00014
Cl12 -0.00016 -0.00026 0.00012
Cl13 0.00013 0.00049 -0.00026
Cl14 -0.00023 -0.00015 -0.00042
Cl15 0.00000 0.00095 0.00085
Cl16 -0.00025 0.00018 0.00001
Cl17 0.16893 -0.09538 0.03775
Cl18 -0.16198 0.10046 -0.04409
Cl19 0.00024 0.00004 0.00034
Cl20 -0.00006 -0.00021 -0.00019
Cl21 -0.00113 -0.00085 0.00048
Cl22 -0.00341 -0.00441 0.00431
Cl23 0.00007 -0.00010 -0.00028
Cl24 -0.00008 -0.00014 0.00021
Xe1 0.00016 0.00004 0.00023
Xe2 0.00002 -0.00010 -0.00019
Xe3 0.00010 0.00012 0.00010
Xe4 -0.00026 -0.00024 -0.00026
Xe5 0.00019 -0.00013 -0.00013
Xe6 0.00010 0.00016 -0.00007
Xe7 0.00000 0.00013 0.00003
Xe8 -0.00144 -0.00010 -0.00029
Xe9 -0.00007 -0.00011 0.00000
Xe10 -0.00028 -0.00008 0.00005

Cl17 moved by 0.00016 0.01500 -0.00002; energy -80302.543547
Be1 0.00010 0.00005 0.00068
Be2 -0.00005 0.00003 0.00066
Cl1 -0.00032 0.00014 0.00015
Cl2 0.00009 0.00007 -0.00006
Cl3 0.00086 0.00138 0.00088
Cl4 0.00002 0.00037 -0.00020
Cl5 -0.00002 -0.00047 0.00018
Cl6 0.00028 0.00034 0.00021
Cl7 0.00052 -0.00033 0.00042
Cl8 -0.00053 0.00020 0.00050
Cl9 0.00002 0.00011 0.00024
Cl10 -0.00038 -0.00017 -0.00043
Cl11 0.00083 0.00029 -0.00014
Cl12 -0.00022 -0.00031 0.00017
Cl13 0.00014 0.00053 -0.00026
Cl14 -0.00028 -0.00019 -0.00039
Cl15 -0.00065 0.00193 0.00132
Cl16 -0.00026 0.00018 0.00001
Cl17 0.09082 -0.07379 0.02392
Cl18 -0.09278 0.06420 -0.02543
Cl19 0.00022 0.00006 0.00033
Cl20 -0.00010 -0.00029 -0.00014
Cl21 -0.00158 0.00279 -0.00210
Cl22 0.00452 0.00201 0.00192
Cl23 0.00008 -0.00012 -0.00027
Cl24 -0.00008 -0.00010 0.00020
Xe1 0.00016 0.00004 0.00022
Xe2 0.00002 -0.00011 -0.00019
Xe3 0.00006 -0.00020 0.00004
Xe4 -0.00024 -0.00023 -0.00021
Xe5 0.00019 -0.00013 -0.00014
Xe6 0.00014 0.00012 -0.00008
Xe7 0.00002 0.00015 0.00002
Xe8 -0.00130 0.00163 -0.00211
Xe9 -0.00006 -0.00011 0.00001
Xe10 -0.00025 -0.00007 0.00006

Cl17 moved by -0.00016 -0.01500 0.00002; energy -80302.543545
Be1 0.00015 -0.00056 -0.00061
Be2 -0.00010 -0.00037 -0.00053
Cl1 0.00027 -0.00006 0.00026
Cl2 0.00016 0.00006 0.00048
Cl3 -0.00068 -0.00154 -0.00107
Cl4 0.00000 0.00075 0.00005
Cl5 0.00075 0.00000 -0.00075
Cl6 -0.00001 0.00067 0.00040
Cl7 -0.00028 -0.00022 0.00015
Cl8 0.00000 -0.00004 0.00010
Cl9 0.00000 0.00013 0.00024
Cl10 0.00008 0.00008 -0.00020
Cl11 0.00050 0.00020 0.00001
Cl12 -0.00033 -0.00035 0.00029
Cl13 0.00008 0.00059 -0.00026
Cl14 -0.00028 -0.00018 -0.00042
Cl15 0.00063 -0.00153 -0.00071
Cl16 -0.00026 0.00016 0.00001
Cl17 -0.08823 0.07383 -0.02526
Cl18 0.09000 -0.06355 0.02538
Cl19 0.00012 0.00007 0.00036
Cl20 -0.00016 -0.00046 -0.00002
Cl21 0.00064 -0.00249 0.00236
Cl22 -0.00454 -0.00269 -0.00196
Cl23 0.00012 -0.00016 -0.00022
Cl24 -0.00007 -0.00002 0.00015
Xe1 0.00015 0.00002 0.00022
Xe2 0.00001 -0.00007 -0.00018
Xe3 0.00008 0.00005 0.00003
Xe4 -0.00019 -0.00024 -0.00012
Xe5 0.00021 -0.00011 -0.00015
Xe6 0.00005 0.00008 -0.00014
Xe7 0.00012 0.00021 -0.00003
Xe8 0.00112 -0.00208 0.00205
Xe9 0.00003 -0.00017 0.00006
Xe10 -0.00015 -0.00003 0.00005

Cl17 moved by 0.00129 0.00433 0.01430; energy -80302.543926
Be1 -0.00022 -0.00014 -0.00043
Be2 0.00036 -0.00004 -0.00067
Cl1 -0.00150 0.00132 0.00277
Cl2 0.00002 -0.00006 0.00071
Cl3 0.00073 0.00129 0.00213
Cl4 0.00009 0.00080 0.00006
Cl5 0.00059 -0.00014 -0.00054
Cl6 0.00006 0.00062 0.00035
Cl7 0.00082 -0.00128 -0.00048
Cl8 0.00026 0.00001 0.00202
Cl9 0.00001 0.00012 0.00024
Cl10 -0.00027 -0.00004 -0.00015
Cl11 0.00073 0.00026 -0.00010
Cl12 -0.00033 -0.00033 0.00029
Cl13 0.00010 0.00053 -0.00028
Cl14 -0.00030 -0.00020 -0.00039
Cl15 -0.00062 0.00163 0.00091
Cl16 -0.00026 0.00017 0.00002
Cl17 -0.02417 0.01035 -0.02316
Cl18 0.02484 -0.01328 0.01396
Cl19 0.00017 0.00009 0.00033
Cl20 -0.00016 -0.00043 -0.00003
Cl21 -0.00030 -0.00057 0.00058
Cl22 -0.00189 0.00188 0.00116
Cl23 0.00010 -0.00017 -0.00023
Cl24 -0.00008 -0.00001 0.00014
Xe1 0.00016 0.00002 0.00021
Xe2 0.00001 -0.00009 -0.00018
Xe3 0.00006 -0.00016 0.00003
Xe4 -0.00020 -0.00021 -0.00020
Xe5 0.00020 -0.00013 -0.00016
Xe6 0.00011 0.00008 -0.00009
Xe7 0.00008 0.00018 -0.00003
Xe8 0.00101 -0.00186 0.00110
Xe9 0.00001 -0.00015 0.00005
Xe10 -0.00020 -0.00006 0.00005

Cl17 moved by -0.00129 -0.00433 -0.01430; energy -80302.543965
Be1 0.00049 -0.00039 0.00053
Be2 -0.00053 -0.00031 0.00081
Cl1 0.00138 -0.00115 -0.00220
Cl2 0.00023 0.00019 -0.00030
Cl3 -0.00055 -0.00143 -0.00235
Cl4 -0.00007 0.00033 -0.00021
Cl5 0.00014 -0.00033 -0.00003
Cl6 0.00022 0.00039 0.00026
Cl7 -0.00063 0.00076 0.00100
Cl8 -0.00081 0.00017 -0.00153
Cl9 0.00001 0.00012 0.00025
Cl10 0.00001 -0.00004 -0.00050
Cl11 0.00060 0.00022 -0.00003
Cl12 -0.00023 -0.00032 0.00017
Cl13 0.00013 0.00058 -0.00025
Cl14 -0.00026 -0.00017 -0.00043
Cl15 0.00057 -0.00122 -0.00025
Cl16 -0.00025 0.00017 0.00001
Cl17 0.02191 -0.00975 0.01978
Cl18 -0.02270 0.01298 -0.01211
Cl19 0.00017 0.00004 0.00036
Cl20 -0.00010 -0.00032 -0.00013
Cl21 -0.00068 0.00100 -0.00049
Cl22 0.00201 -0.00241 -0.00096
Cl23 0.00010 -0.00011 -0.00026
Cl24 -0.00007 -0.00011 0.00020
Xe1 0.00015 0.00005 0.00024
Xe2 0.00001 -0.00009 -0.00019
Xe3 0.00009 0.00001 0.00004
Xe4 -0.00023 -0.00026 -0.00014
Xe5 0.00020 -0.00012 -0.00013
Xe6 0.00008 0.00013 -0.00012
Xe7 0.00006 0.00018 0.00001
Xe8 -0.00120 0.00135 -0.00110
Xe9 -0.00004 -0.00013 0.00001
Xe10 -0.00021 -0.00004 0.00005

Cl18 moved by 0.01500 -0.00002 0.00002; energy -80302.542786
Be1 0.00018 -0.00011 0.00064
Be2 -0.00014 -0.00004 0.00074
Cl1 0.00017 -0.00034 -0.00047
Cl2 0.00012 0.00012 -0.00015
Cl3 0.00060 -0.00068 -0.00180
Cl4 -0.00001 0.00029 -0.00023
Cl5 0.00018 -0.00016 -0.00014
Cl6 0.00023 0.00038 0.00025
Cl7 0.00107 -0.00132 -0.00036
Cl8 -0.00045 0.00033 0.00067
Cl9 0.00003 0.00011 0.00023
Cl10 -0.00014 0.00037 -0.00010
Cl11 0.00081 0.00028 -0.00016
Cl12 -0.00024 -0.00031 0.00019
Cl13 0.00014 0.00057 -0.00026
Cl14 -0.00031 -0.00022 -0.00038
Cl15 0.00011 0.00042 0.00048
Cl16 -0.00027 0.00019 0.00001
Cl17 0.16182 -0.09694 0.03955
Cl18 -0.17608 0.10474 -0.04314
Cl19 0.00020 0.00006 0.00034
Cl20 -0.00011 -0.00033 -0.00012
Cl21 -0.00079 0.00097 -0.00054
Cl22 0.01016 -0.00720 0.00527
Cl23 0.00009 -0.00012 -0.00027
Cl24 -0.00008 -0.00010 0.00020
Xe1 0.00015 0.00003 0.00022
Xe2 0.00001 -0.00010 -0.00019
Xe3 0.00008 -0.00005 0.00005
Xe4 -0.00023 -0.00024 -0.00021
Xe5 0.00020 -0.00013 -0.00014
Xe6 0.00008 0.00031 -0.00010
Xe7 0.00004 0.00017 0.00002
Xe8 0.00267 -0.00081 -0.00012
Xe9 -0.00008 -0.00007 -0.00002
Xe10 -0.00022 -0.00005 0.00006

Cl18 moved by -0.01500 0.00002 -0.00002; energy -80302.542817
Be1 0.00006 -0.00042 -0.00058
Be2 0.00000 -0.00030 -0.00062
Cl1 -0.00022 0.00043 0.00087
Cl2 0.00013 0.00001 0.00057
Cl3 -0.00050 0.00050 0.00159
Cl4 0.00002 0.00084 0.00009
Cl5 0.00055 -0.00031 -0.00042
Cl6 0.00004 0.00064 0.00036
Cl7 -0.00082 0.00075 0.00097
Cl8 -0.00008 -0.00015 -0.00009
Cl9 -0.00001 0.00013 0.00025
Cl10 -0.00015 -0.00047 -0.00052
Cl11 0.00052 0.00021 0.00003
Cl12 -0.00032 -0.00034 0.00027
Cl13 0.00009 0.00055 -0.00026
Cl14 -0.00024 -0.00015 -0.00044
Cl15 -0.00015 0.00004 0.00017
Cl16 -0.00024 0.00015 0.00002
Cl17 -0.15359 0.08953 -0.03842
Cl18 0.16783 -0.09688 0.04064
Cl19 0.00014 0.00007 0.00035
Cl20 -0.00015 -0.00042 -0.00004
Cl21 -0.00012 -0.00050 0.00065
Cl22 -0.01029 0.00662 -0.00523
Cl23 0.00011 -0.00015 -0.00022
Cl24 -0.00008 -0.00002 0.00015
Xe1 0.00015 0.00003 0.00022
Xe2 0.00001 -0.00008 -0.00018
Xe3 0.00006 -0.00010 0.00002
Xe4 -0.00020 -0.00023 -0.00013
Xe5 0.00021 -0.00011 -0.00015
Xe6 0.00011 -0.00010 -0.00012
Xe7 0.00010 0.00019 -0.00003
Xe8 -0.00286 0.00032 0.00010
Xe9 0.00005 -0.00021 0.00009
Xe10 -0.00018 -0.00005 0.00005

Cl18 moved by 0.00016 0.01500 -0.00002; energy -80302.543564
Be1 0.00010 -0.00047 -0.00076
Be2 -0.00005 -0.00028 -0.00077
Cl1 -0.00012 0.00026 0.00094
Cl2 0.00014 0.00001 0.00059
Cl3 -0.00069 0.00019 0.00107
Cl4 0.00002 0.00085 0.00007
Cl5 0.00093 0.00022 -0.00094
Cl6 -0.00003 0.00067 0.00039
Cl7 -0.00120 0.00065 0.00173
Cl8 -0.00002 0.00001 -0.00012
Cl9 0.00001 0.00012 0.00024
Cl10 0.00059 0.00122 0.00033
Cl11 0.00051 0.00021 0.00003
Cl12 -0.00034 -0.00034 0.00029
Cl13 0.00007 0.00054 -0.00028
Cl14 -0.00026 -0.00017 -0.00042
Cl15 -0.00011 0.00032 0.00049
Cl16 -0.00026 0.00017 0.00002
Cl17 -0.09334 0.06378 -0.02499
Cl18 0.09753 -0.07155 0.02472
Cl19 0.00014 0.00009 0.00034
Cl20 -0.00018 -0.00048 0.00000
Cl21 0.00018 0.00187 -0.00073
Cl22 -0.00449 0.00014 -0.00179
Cl23 0.00011 -0.00016 -0.00022
Cl24 -0.00008 -0.00001 0.00014
Xe1 0.00015 0.00003 0.00021
Xe2 0.00001 -0.00010 -0.00018
Xe3 0.00004 -0.00015 0.00002
Xe4 -0.00017 -0.00025 -0.00013
Xe5 0.00021 -0.00012 -0.00015
Xe6 0.00016 0.00180 0.00000
Xe7 0.00011 0.00020 -0.00004
Xe8 0.00042 0.00096 -0.00026
Xe9 0.00005 -0.00021 0.00010
Xe10 -0.00017 -0.00005 0.00005

Cl18 moved by -0.00016 -0.01500 0.00002; energy -80302.543558
Be1 0.00015 -0.00006 0.00083
Be2 -0.00010 -0.00006 0.00089
Cl1 0.00007 -0.00018 -0.00053
Cl2 0.00012 0.00012 -0.00017
Cl3 0.00081 -0.00039 -0.00129
Cl4 0.00000 0.00028 -0.00022
Cl5 -0.00022 -0.00071 0.00039
Cl6 0.00030 0.00034 0.00022
Cl7 0.00146 -0.00120 -0.00118
Cl8 -0.00051 0.00016 0.00071
Cl9 0.00002 0.00012 0.00025
Cl10 -0.00090 -0.00135 -0.00100
Cl11 0.00082 0.00028 -0.00016
Cl12 -0.00022 -0.00032 0.00017
Cl13 0.00015 0.00058 -0.00025
Cl14 -0.00029 -0.00020 -0.00039
Cl15 0.00006 0.00013 0.00017
Cl16 -0.00026 0.00018 0.00000
Cl17 0.09585 -0.06404 0.02369
Cl18 -0.10008 0.07223 -0.02475
Cl19 0.00020 0.00004 0.00035
Cl20 -0.00008 -0.00026 -0.00016
Cl21 -0.00122 -0.00152 0.00093
Cl22 0.00452 -0.00062 0.00174
Cl23 0.00009 -0.00011 -0.00027
Cl24 -0.00008 -0.00011 0.00020
Xe1 0.00015 0.00003 0.00023
Xe2 0.00002 -0.00008 -0.00020
Xe3 0.00010 0.00000 0.00004
Xe4 -0.00026 -0.00022 -0.00020
Xe5 0.00020 -0.00012 -0.00014
Xe6 0.00004 -0.00150 -0.00021
Xe7 0.00003 0.00016 0.00003
Xe8 -0.00059 -0.00144 0.00026
Xe9 -0.00008 -0.00007 -0.00003
Xe10 -0.00024 -0.00006 0.00005

Cl18 moved by 0.00129 0.00433 0.01430; energy -80302.543980
Be1 0.00069 -0.00054 0.00040
Be2 -0.00069 -0.00036 0.00061
Cl1 0.00045 -0.00008 0.00125
Cl2 0.00017 0.00017 -0.00022
Cl3 -0.00093 0.00062 -0.00015
Cl4 -0.00005 0.00044 -0.00021
Cl5 0.00021 -0.00033 -0.00010
Cl6 0.00017 0.00046 0.00029
Cl7 -0.00222 0.00203 0.00439
Cl8 -0.00036 0.00011 -0.00083
Cl9 0.00004 0.00011 0.00022
Cl10 0.00043 0.00108 0.00017
Cl11 0.00073 0.00026 -0.00012
Cl12 -0.00028 -0.00035 0.00023
Cl13 0.00013 0.00057 -0.00028
Cl14 -0.00030 -0.00021 -0.00039
Cl15 -0.00018 0.00039 0.00067
Cl16 -0.00027 0.00019 0.00001
Cl17 0.02536 -0.01357 0.01144
Cl18 -0.02460 0.01155 -0.01736
Cl19 0.00019 0.00006 0.00034
Cl20 -0.00012 -0.00035 -0.00010
Cl21 -0.00062 -0.00045 -0.00020
Cl22 0.00253 -0.00195 0.00034
Cl23 0.00009 -0.00014 -0.00025
Cl24 -0.00007 -0.00008 0.00018
Xe1 0.00014 0.00005 0.00023
Xe2 0.00001 -0.00010 -0.00018
Xe3 0.00010 -0.00008 0.00003
Xe4 -0.00023 -0.00023 -0.00019
Xe5 0.00019 -0.00013 -0.00014
Xe6 0.00011 0.00089 -0.00005
Xe7 0.00005 0.00018 0.00000
Xe8 -0.00060 -0.00014 -0.00005
Xe9 -0.00007 -0.00007 -0.00002
Xe10 -0.00021 -0.00004 0.00005

Cl18 moved by -0.00129 -0.00433 -0.01430; energy -80302.543960
Be1 -0.00041 -0.00001 -0.00031
Be2 0.00050 -0.00001 -0.00045
Cl1 -0.00048 0.00017 -0.00072
Cl2 0.00009 -0.00003 0.00061
Cl3 0.00106 -0.00080 -0.00012
Cl4 0.00006 0.00068 0.00005
Cl5 0.00052 -0.00014 -0.00046
Cl6 0.00010 0.00055 0.00032
Cl7 0.00256 -0.00269 -0.00405
Cl8 -0.00015 0.00005 0.00144
Cl9 -0.00002 0.00013 0.00027
Cl10 -0.00073 -0.00121 -0.00082
Cl11 0.00060 0.00022 -0.00001
Cl12 -0.00028 -0.00031 0.00023
Cl13 0.00009 0.00054 -0.00025
Cl14 -0.00025 -0.00016 -0.00042
Cl15 0.00012 0.00006 -0.00001
Cl16 -0.00024 0.00015 0.00001
Cl17 -0.02756 0.01424 -0.01461
Cl18 0.02655 -0.01159 0.01930
Cl19 0.00015 0.00007 0.00035
Cl20 -0.00014 -0.00040 -0.00006
Cl21 -0.00038 0.00091 0.00029
Cl22 -0.00246 0.00138 -0.00026
Cl23 0.00011 -0.00014 -0.00023
Cl24 -0.00009 -0.00004 0.00016
Xe1 0.00016 0.00001 0.00022
Xe2 0.00002 -0.00008 -0.00019
Xe3 0.00005 -0.00007 0.00004
Xe4 -0.00020 -0.00025 -0.00014
Xe5 0.00021 -0.00011 -0.00016
Xe6 0.00008 -0.00066 -0.00017
Xe7 0.00009 0.00018 -0.00001
Xe8 0.00042 -0.00040 0.00003
Xe9 0.00004 -0.00021 0.00009
Xe10 -0.00019 -0.00006 0.00005

Cl19 moved by 0.01500 -0.00002 0.00002; energy -80302.543095
Be1 -0.00045 -0.00088 0.00048
Be2 0.00053 -0.00073 0.00052
Cl1 0.00001 0.00042 0.00013
Cl2 0.00021 0.00033 -0.00038
Cl3 0.00006 0.00005 -0.00033
Cl4 0.00015 0.00104 -0.00047
Cl5 0.00110 0.00048 -0.00146
Cl6 -0.00027 0.00068 0.00069
Cl7 0.00000 -0.00021 0.00027
Cl8 -0.00009 -0.00004 0.00028
Cl9 0.00015 -0.00003 0.00016
Cl10 -0.00008 -0.00002 -0.00030
Cl11 0.00076 0.00031 -0.00047
Cl12 0.00019 0.00012 -0.00014
Cl13 0.00063 0.00003 0.00174
Cl14 -0.00015 0.00022 0.00019
Cl15 0.00001 0.00025 0.00031
Cl16 -0.00052 0.00042 0.00013
Cl17 -0.00062 0.00014 -0.00117
Cl18 0.00053 0.00009 0.00051
Cl19 -0.13421 -0.09183 0.07888
Cl20 0.12743 0.09421 -0.08097
Cl21 -0.00042 0.00033 0.00001
Cl22 0.00002 -0.00033 0.00003
Cl23 0.00002 -0.00016 -0.00037
Cl24 0.00008 -0.00014 0.00033
Xe1 -0.00011 -0.00022 0.00040
Xe2 0.00001 -0.00009 -0.00019
Xe3 -0.00002 -0.00012 0.00009
Xe4 -0.00020 -0.00026 -0.00016
Xe5 0.00022 -0.00013 -0.00018
Xe6 0.00011 0.00011 -0.00012
Xe7 0.00451 -0.00195 0.00206
Xe8 -0.00010 -0.00027 0.00000
Xe9 -0.00001 -0.00014 0.00004
Xe10 0.00051 -0.00168 -0.00054

Cl19 moved by -0.01500 0.00002 -0.00002; energy -80302.543116
Be1 0.00072 0.00036 -0.00042
Be2 -0.00070 0.00040 -0.00040
Cl1 -0.00006 -0.00033 0.00029
Cl2 0.00004 -0.00020 0.00082
Cl3 0.00008 -0.00025 0.00009
Cl4 -0.00013 0.00007 0.00032
Cl5 -0.00039 -0.00092 0.00090
Cl6 0.00057 0.00031 -0.00010
Cl7 0.00024 -0.00035 0.00031
Cl8 -0.00045 0.00021 0.00031
Cl9 -0.00013 0.00028 0.00033
Cl10 -0.00022 -0.00007 -0.00032
Cl11 0.00057 0.00017 0.00033
Cl12 -0.00075 -0.00079 0.00060
Cl13 -0.00039 0.00110 -0.00228
Cl14 -0.00039 -0.00057 -0.00100
Cl15 -0.00006 0.00021 0.00035
Cl16 0.00002 -0.00008 -0.00011
Cl17 -0.00048 0.00004 -0.00116
Cl18 0.00046 0.00015 0.00046
Cl19 0.12943 0.08605 -0.07312
Cl20 -0.12273 -0.08910 0.07578
Cl21 -0.00059 0.00011 0.00011
Cl22 0.00004 -0.00020 0.00000
Cl23 0.00019 -0.00011 -0.00011
Cl24 -0.00025 0.00002 0.00000
Xe1 0.00043 0.00029 0.00003
Xe2 0.00001 -0.00009 -0.00018
Xe3 0.00017 -0.00002 -0.00003
Xe4 -0.00024 -0.00021 -0.00018
Xe5 0.00019 -0.00011 -0.00012
Xe6 0.00008 0.00011 -0.00010
Xe7 -0.00426 0.00231 -0.00207
Xe8 -0.00010 -0.00025 0.00000
Xe9 -0.00002 -0.00014 0.00003
Xe10 -0.00091 0.00158 0.00065

Cl19 moved by 0.00016 0.01500 -0.00002; energy -80302.543455
Be1 -0.00040 -0.00114 0.00035
Be2 0.00051 -0.00103 0.00058
Cl1 0.00002 0.00044 0.00013
Cl2 0.00019 0.00052 -0.00039
Cl3 -0.00002 0.00010 -0.00031
Cl4 -0.00077 0.00178 0.00030
Cl5 0.00119 0.00157 -0.00136
Cl6 0.00051 -0.00027 0.00023
Cl7 0.00005 -0.00022 0.00029
Cl8 -0.00013 0.00000 0.00028
Cl9 -0.00004 0.00013 0.00026
Cl10 -0.00012 -0.00004 -0.00029
Cl11 0.00071 0.00034 -0.00033
Cl12 0.00005 0.00013 -0.00011
Cl13 -0.00010 -0.00010 0.00023
Cl14 -0.00003 0.00029 0.00000
Cl15 0.00001 0.00026 0.00030
Cl16 -0.00018 0.00014 -0.00002
Cl17 -0.00053 0.00009 -0.00114
Cl18 0.00049 0.00014 0.00048
Cl19 -0.09254 -0.08424 0.06212
Cl20 0.09559 0.07650 -0.06222
Cl21 -0.00058 0.00014 0.00024
Cl22 0.00008 -0.00021 -0.00010
Cl23 0.00006 -0.00009 -0.00031
Cl24 0.00001 -0.00016 0.00027
Xe1 -0.00006 -0.00019 0.00041
Xe2 0.00001 -0.00009 -0.00019
Xe3 -0.00003 -0.00013 0.00013
Xe4 -0.00020 -0.00026 -0.00017
Xe5 0.00019 -0.00013 -0.00015
Xe6 0.00010 0.00011 -0.00013
Xe7 -0.00288 0.00225 -0.00071
Xe8 -0.00010 -0.00026 0.00000
Xe9 -0.00001 -0.00014 0.00002
Xe10 -0.00105 0.00379 0.00133

Cl19 moved by -0.00016 -0.01500 0.00002; energy -80302.543458
Be1 0.00068 0.00062 -0.00028
Be2 -0.00069 0.00070 -0.00046
Cl1 -0.00007 -0.00036 0.00028
Cl2 0.00006 -0.00041 0.00081
Cl3 0.00016 -0.00030 0.00007
Cl4 0.00081 -0.00070 -0.00048
Cl5 -0.00046 -0.00202 0.00079
Cl6 -0.00023 0.00127 0.00038
Cl7 0.00020 -0.00033 0.00029
Cl8 -0.00040 0.00017 0.00031
Cl9 0.00005 0.00012 0.00023
Cl10 -0.00018 -0.00004 -0.00033
Cl11 0.00062 0.00014 0.00019
Cl12 -0.00061 -0.00079 0.00058
Cl13 0.00033 0.00122 -0.00073
Cl14 -0.00051 -0.00065 -0.00080
Cl15 -0.00007 0.00020 0.00036
Cl16 -0.00031 0.00020 0.00004
Cl17 -0.00057 0.00010 -0.00120
Cl18 0.00050 0.00010 0.00050
Cl19 0.08867 0.08325 -0.05877
Cl20 -0.09172 -0.07622 0.05937
Cl21 -0.00043 0.00031 -0.00012
Cl22 -0.00002 -0.00032 0.00013
Cl23 0.00014 -0.00019 -0.00018
Cl24 -0.00017 0.00005 0.00007
Xe1 0.00038 0.00026 0.00003
Xe2 0.00001 -0.00009 -0.00018
Xe3 0.00018 -0.00002 -0.00006
Xe4 -0.00023 -0.00022 -0.00017
Xe5 0.00021 -0.00012 -0.00014
Xe6 0.00009 0.00011 -0.00008
Xe7 0.00312 -0.00194 0.00067
Xe8 -0.00010 -0.00025 0.00001
Xe9 -0.00002 -0.00014 0.00004
Xe10 0.00058 -0.00371 -0.00115

Cl19 moved by 0.00129 0.00433 0.01430; energy -80302.543892
Be1 0.00038 -0.00019 -0.00005
Be2 -0.00032 -0.00012 0.00013
Cl1 -0.00002 -0.00011 0.00019
Cl2 0.00013 0.00014 0.00030
Cl3 0.00002 -0.00012 -0.00016
Cl4 -0.00054 0.00064 0.00034
Cl5 -0.00049 -0.00059 0.00009
Cl6 0.00043 0.00039 0.00016
Cl7 0.00015 -0.00031 0.00030
Cl8 -0.00035 0.00015 0.00030
Cl9 -0.00012 0.00025 0.00031
Cl10 -0.00015 -0.00004 -0.00031
Cl11 0.00124 0.00056 -0.00008
Cl12 -0.00012 -0.00100 0.00143
Cl13 0.00021 0.00013 0.00320
Cl14 0.00031 0.00030 0.00095
Cl15 -0.00002 0.00023 0.00032
Cl16 0.00000 -0.00006 -0.00009
Cl17 -0.00054 0.00009 -0.00117
Cl18 0.00049 0.00012 0.00048
Cl19 0.03588 0.02529 -0.03942
Cl20 -0.03743 -0.02728 0.03052
Cl21 -0.00055 0.00022 0.00002
Cl22 0.00004 -0.00029 0.00004
Cl23 0.00015 -0.00015 -0.00019
Cl24 -0.00015 0.00002 0.00012
Xe1 0.00022 0.00012 0.00015
Xe2 0.00001 -0.00009 -0.00019
Xe3 0.00005 -0.00008 0.00004
Xe4 -0.00019 -0.00025 -0.00017
Xe5 0.00018 -0.00011 -0.00013
Xe6 0.00010 0.00010 -0.00013
Xe7 0.00213 -0.00011 0.00183
Xe8 -0.00010 -0.00026 0.00000
Xe9 -0.00001 -0.00014 0.00002
Xe10 -0.00104 0.00254 0.00085

Cl19 moved by -0.00129 -0.00433 -0.01430; energy -80302.543886
Be1 -0.00012 -0.00034 0.00012
Be2 0.00016 -0.00023 0.00000
Cl1 -0.00003 0.00020 0.00022
Cl2 0.00012 0.00000 0.00011
Cl3 0.00012 -0.00008 -0.00008
Cl4 0.00059 0.00045 -0.00052
Cl5 0.00122 0.00013 -0.00066
Cl6 -0.00016 0.00062 0.00044
Cl7 0.00009 -0.00024 0.00028
Cl8 -0.00018 0.00002 0.00029
Cl9 0.00014 0.00000 0.00018
Cl10 -0.00014 -0.00004 -0.00032
Cl11 0.00012 -0.00006 -0.00004
Cl12 -0.00044 0.00035 -0.00098
Cl13 -0.00006 0.00102 -0.00396
Cl14 -0.00084 -0.00064 -0.00165
Cl15 -0.00003 0.00023 0.00034
Cl16 -0.00051 0.00040 0.00012
Cl17 -0.00056 0.00010 -0.00117
Cl18 0.00050 0.00012 0.00050
Cl19 -0.03514 -0.02516 0.03908
Cl20 0.03679 0.02642 -0.02957
Cl21 -0.00045 0.00023 0.00009
Cl22 0.00002 -0.00026 0.00000
Cl23 0.00005 -0.00013 -0.00030
Cl24 -0.00001 -0.00013 0.00022
Xe1 0.00008 -0.00006 0.00029
Xe2 0.00001 -0.00009 -0.00018
Xe3 0.00009 -0.00007 0.00003
Xe4 -0.00024 -0.00022 -0.00016
Xe5 0.00022 -0.00013 -0.00017
Xe6 0.00009 0.00012 -0.00009
Xe7 -0.00200 0.00045 -0.00177
Xe8 -0.00010 -0.00026 0.00001
Xe9 -0.00002 -0.00014 0.00004
Xe10 0.00060 -0.00258 -0.00074

Cl20 moved by 0.01500 -0.00002 0.00002; energy -80302.543109
Be1 0.00063 0.00034 -0.00014
Be2 -0.00061 0.00043 -0.00017
Cl1 -0.00005 -0.00039 0.00022
Cl2 0.00011 -0.00009 0.00052
Cl3 0.00011 -0.00022 -0.00010
Cl4 0.00021 -0.00066 -0.00034
Cl5 0.00033 0.00041 0.00045
Cl6 0.00072 -0.00023 -0.00030
Cl7 0.00016 -0.00033 0.00029
Cl8 -0.00040 0.00016 0.00031
Cl9 -0.00008 0.00022 0.00028
Cl10 -0.00013 -0.00002 -0.00032
Cl11 0.00086 0.00034 -0.00022
Cl12 0.00011 -0.00036 0.00109
Cl13 0.00091 0.00077 -0.00104
Cl14 -0.00015 -0.00022 0.00000
Cl15 -0.00005 0.00020 0.00034
Cl16 -0.00007 0.00001 -0.00006
Cl17 -0.00062 0.00013 -0.00121
Cl18 0.00052 0.00007 0.00052
Cl19 0.12282 0.08925 -0.07521
Cl20 -0.13041 -0.09373 0.07874
Cl21 -0.00037 0.00048 -0.00017
Cl22 -0.00001 -0.00040 0.00014
Cl23 0.00015 -0.00016 -0.00018
Cl24 -0.00016 0.00002 0.00008
Xe1 0.00034 0.00019 0.00008
Xe2 0.00001 -0.00009 -0.00018
Xe3 0.00012 -0.00006 0.00001
Xe4 -0.00013 -0.00029 -0.00019
Xe5 0.00019 -0.00011 -0.00013
Xe6 0.00009 0.00012 -0.00009
Xe7 0.00462 0.00400 -0.00345
Xe8 -0.00009 -0.00026 0.00001
Xe9 -0.00001 -0.00013 0.00003
Xe10 0.00034 0.00062 0.00040

Cl20 moved by -0.01500 0.00002 -0.00002; energy -80302.543089
Be1 -0.00037 -0.00086 0.00022
Be2 0.00046 -0.00076 0.00031
Cl1 0.00000 0.00048 0.00019
Cl2 0.00014 0.00022 -0.00011
Cl3 0.00003 0.00002 -0.00015
Cl4 -0.00021 0.00179 0.00019
Cl5 0.00042 -0.00082 -0.00100
Cl6 -0.00042 0.00117 0.00090
Cl7 0.00008 -0.00023 0.00028
Cl8 -0.00013 0.00001 0.00028
Cl9 0.00010 0.00002 0.00020
Cl10 -0.00015 -0.00006 -0.00030
Cl11 0.00048 0.00015 0.00008
Cl12 -0.00066 -0.00032 -0.00062
Cl13 -0.00069 0.00034 0.00047
Cl14 -0.00041 -0.00016 -0.00083
Cl15 0.00000 0.00025 0.00032
Cl16 -0.00044 0.00034 0.00009
Cl17 -0.00048 0.00006 -0.00113
Cl18 0.00048 0.00017 0.00047
Cl19 -0.12734 -0.09489 0.08085
Cl20 0.13493 0.09877 -0.08383
Cl21 -0.00064 -0.00003 0.00028
Cl22 0.00007 -0.00014 -0.00010
Cl23 0.00005 -0.00012 -0.00031
Cl24 0.00001 -0.00013 0.00026
Xe1 -0.00003 -0.00013 0.00036
Xe2 0.00001 -0.00009 -0.00019
Xe3 0.00002 -0.00010 0.00006
Xe4 -0.00029 -0.00019 -0.00015
Xe5 0.00021 -0.00013 -0.00017
Xe6 0.00010 0.00010 -0.00013
Xe7 -0.00444 -0.00363 0.00343
Xe8 -0.00011 -0.00026 0.00000
Xe9 -0.00002 -0.00014 0.00004
Xe10 -0.00074 -0.00071 -0.00027

Cl20 moved by 0.00016 0.01500 -0.00002; energy -80302.543444
Be1 0.00025 0.00043 -0.00016
Be2 -0.00024 0.00053 -0.00024
Cl1 -0.00005 -0.00009 0.00026
Cl2 0.00012 -0.00013 0.00056
Cl3 0.00012 -0.00028 0.00002
Cl4 0.00011 0.00189 0.00051
Cl5 -0.00013 -0.00160 0.00121
Cl6 0.00012 0.00449 -0.00060
Cl7 0.00014 -0.00033 0.00028
Cl8 -0.00041 0.00015 0.00032
Cl9 -0.00008 0.00024 0.00027
Cl10 -0.00010 0.00000 -0.00034
Cl11 0.00087 0.00030 -0.00016
Cl12 -0.00093 -0.00057 -0.00014
Cl13 0.00079 0.00114 -0.00109
Cl14 -0.00021 -0.00015 -0.00009
Cl15 -0.00007 0.00018 0.00036
Cl16 -0.00008 -0.00004 -0.00006
Cl17 -0.00072 0.00018 -0.00124
Cl18 0.00054 0.00001 0.00055
Cl19 0.09142 0.07592 -0.05849
Cl20 -0.09606 -0.08483 0.06138
Cl21 -0.00005 0.00087 -0.00064
Cl22 -0.00016 -0.00067 0.00040
Cl23 0.00013 -0.00020 -0.00021
Cl24 -0.00012 -0.00001 0.00012
Xe1 0.00030 0.00015 0.00013
Xe2 0.00001 -0.00008 -0.00018
Xe3 0.00015 -0.00004 -0.00004
Xe4 -0.00010 -0.00036 -0.00018
Xe5 0.00019 -0.00012 -0.00013
Xe6 0.00009 0.00012 -0.00012
Xe7 0.00460 0.00264 -0.00310
Xe8 -0.00008 -0.00027 0.00001
Xe9 -0.00001 -0.00014 0.00003
Xe10 -0.00033 0.00065 0.00077

Cl20 moved by -0.00016 -0.01500 0.00002; energy -80302.543450
Be1 0.00002 -0.00096 0.00023
Be2 0.00007 -0.00087 0.00038
Cl1 0.00000 0.00016 0.00015
Cl2 0.00013 0.00026 -0.00015
Cl3 0.00001 0.00008 -0.00027
Cl4 -0.00008 -0.00091 -0.00071
Cl5 0.00084 0.00112 -0.00173
Cl6 0.00015 -0.00328 0.00116
Cl7 0.00010 -0.00023 0.00029
Cl8 -0.00012 0.00002 0.00027
Cl9 0.00010 0.00001 0.00021
Cl10 -0.00019 -0.00009 -0.00029
Cl11 0.00047 0.00018 0.00002
Cl12 0.00037 -0.00008 0.00061
Cl13 -0.00059 -0.00004 0.00058
Cl14 -0.00035 -0.00022 -0.00073
Cl15 0.00002 0.00028 0.00030
Cl16 -0.00042 0.00038 0.00008
Cl17 -0.00039 0.00001 -0.00110
Cl18 0.00046 0.00023 0.00044
Cl19 -0.09508 -0.07681 0.06183
Cl20 0.09981 0.08505 -0.06418
Cl21 -0.00094 -0.00041 0.00073
Cl22 0.00022 0.00012 -0.00036
Cl23 0.00007 -0.00008 -0.00028
Cl24 -0.00003 -0.00011 0.00023
Xe1 0.00001 -0.00008 0.00031
Xe2 0.00001 -0.00009 -0.00019
Xe3 -0.00001 -0.00011 0.00011
Xe4 -0.00033 -0.00011 -0.00016
Xe5 0.00021 -0.00013 -0.00016
Xe6 0.00010 0.00010 -0.00010
Xe7 -0.00444 -0.00229 0.00309
Xe8 -0.00012 -0.00025 -0.00001
Xe9 -0.00002 -0.00014 0.00004
Xe10 -0.00009 -0.00073 -0.00063

Cl20 moved by 0.00129 0.00433 0.01430; energy -80302.543922
Be1 -0.00024 -0.00056 -0.00002
Be2 0.00032 -0.00048 -0.00001
Cl1 -0.00002 0.00046 0.00026
Cl2 0.00012 0.00017 0.00017
Cl3 0.00006 -0.00008 -0.00001
Cl4 -0.00022 0.00238 0.00045
Cl5 0.00098 0.00002 -0.00022
Cl6 -0.00025 0.00110 0.00028
Cl7 0.00011 -0.00026 0.00028
Cl8 -0.00024 0.00006 0.00028
Cl9 0.00006 0.00007 0.00022
Cl10 -0.00014 -0.00004 -0.00032
Cl11 0.00051 0.00023 0.00056
Cl12 0.00086 0.00017 0.00155
Cl13 0.00042 0.00013 0.00091
Cl14 -0.00064 -0.00044 -0.00025
Cl15 -0.00003 0.00023 0.00033
Cl16 -0.00037 0.00025 0.00004
Cl17 -0.00049 0.00006 -0.00113
Cl18 0.00047 0.00016 0.00046
Cl19 -0.03722 -0.02730 0.03005
Cl20 0.03810 0.02606 -0.03470
Cl21 -0.00055 0.00005 0.00031
Cl22 0.00006 -0.00014 -0.00012
Cl23 0.00008 -0.00012 -0.00027
Cl24 -0.00004 -0.00012 0.00021
Xe1 0.00010 0.00000 0.00025
Xe2 0.00001 -0.00009 -0.00019
Xe3 0.00007 -0.00006 0.00003
Xe4 -0.00028 -0.00021 -0.00015
Xe5 0.00021 -0.00013 -0.00016
Xe6 0.00011 0.00009 -0.00016
Xe7 -0.00197 -0.00167 0.00041
Xe8 -0.00010 -0.00026 -0.00001
Xe9 -0.00001 -0.00015 0.00002
Xe10 0.00013 0.00038 0.00065

Cl20 moved by -0.00129 -0.00433 -0.01430; energy -80302.543923
Be1 0.00051 0.00002 0.00009
Be2 -0.00049 0.00013 0.00015
Cl1 -0.00003 -0.00038 0.00015
Cl2 0.00013 -0.00004 0.00025
Cl3 0.00007 -0.00012 -0.00024
Cl4 0.00025 -0.00133 -0.00062
Cl5 -0.00023 -0.00043 -0.00040
Cl6 0.00054 -0.00014 0.00033
Cl7 0.00013 -0.00029 0.00030
Cl8 -0.00028 0.00011 0.00031
Cl9 -0.00004 0.00018 0.00026
Cl10 -0.00015 -0.00004 -0.00031
Cl11 0.00082 0.00026 -0.00068
Cl12 -0.00148 -0.00084 -0.00114
Cl13 -0.00026 0.00099 -0.00154
Cl14 0.00008 0.00007 -0.00050
Cl15 -0.00002 0.00022 0.00033
Cl16 -0.00015 0.00010 -0.00001
Cl17 -0.00061 0.00012 -0.00120
Cl18 0.00052 0.00008 0.00052
Cl19 0.03791 0.02752 -0.03047
Cl20 -0.03863 -0.02684 0.03577
Cl21 -0.00047 0.00039 -0.00019
Cl22 0.00001 -0.00039 0.00015
Cl23 0.00013 -0.00016 -0.00022
Cl24 -0.00012 0.00000 0.00013
Xe1 0.00021 0.00006 0.00019
Xe2 0.00001 -0.00009 -0.00018
Xe3 0.00007 -0.00009 0.00003
Xe4 -0.00015 -0.00027 -0.00019
Xe5 0.00019 -0.00012 -0.00014
Xe6 0.00008 0.00013 -0.00006
Xe7 0.00212 0.00202 -0.00042
Xe8 -0.00010 -0.00025 0.00001
Xe9 -0.00002 -0.00013 0.00004
Xe10 -0.00054 -0.00046 -0.00053

Cl21 moved by 0.01500 -0.00002 0.00002; energy -80302.543416
Be1 0.00009 0.00021 0.00030
Be2 -0.00004 0.00029 0.00033
Cl1 -0.00005 -0.00016 0.00020
Cl2 0.00013 0.00001 0.00003
Cl3 0.00007 -0.00020 -0.00024
Cl4 -0.00001 0.00023 -0.00016
Cl5 0.00203 -0.00267 0.00169
Cl6 0.00379 0.00043 0.00133
Cl7 -0.00001 -0.00028 0.00026
Cl8 -0.00032 0.00005 0.00033
Cl9 0.00001 0.00016 0.00024
Cl10 0.00022 0.00027 -0.00058
Cl11 0.00076 0.00026 -0.00010
Cl12 0.00005 -0.00085 0.00019
Cl13 0.00019 0.00079 -0.00044
Cl14 -0.00025 -0.00017 -0.00042
Cl15 -0.00019 0.00001 0.00081
Cl16 -0.00021 0.00010 -0.00002
Cl17 0.00011 -0.00106 -0.00066
Cl18 0.00013 0.00085 0.00017
Cl19 0.00025 -0.00001 0.00031
Cl20 0.00001 0.00007 -0.00027
Cl21 -0.08997 -0.09668 0.05388
Cl22 0.08077 0.09821 -0.05703
Cl23 0.00008 -0.00016 -0.00028
Cl24 -0.00007 -0.00005 0.00021
Xe1 0.00015 0.00003 0.00021
Xe2 0.00003 -0.00009 -0.00018
Xe3 0.00310 0.00059 -0.00013
Xe4 -0.00075 0.00013 0.00011
Xe5 0.00018 -0.00012 -0.00014
Xe6 0.00010 0.00011 -0.00011
Xe7 -0.00005 0.00012 0.00006
Xe8 -0.00006 -0.00024 -0.00002
Xe9 -0.00002 -0.00014 0.00003
Xe10 -0.00027 -0.00004 0.00006

Cl21 moved by -0.01500 0.00002 -0.00002; energy -80302.543436
Be1 0.00016 -0.00075 -0.00024
Be2 -0.00012 -0.00065 -0.00021
Cl1 0.00000 0.00025 0.00022
Cl2 0.00013 0.00013 0.00039
Cl3 0.00006 0.00000 0.00000
Cl4 0.00002 0.00090 0.00001
Cl5 -0.00145 0.00223 -0.00226
Cl6 -0.00351 0.00051 -0.00055
Cl7 0.00025 -0.00028 0.00031
Cl8 -0.00020 0.00012 0.00026
Cl9 0.00001 0.00009 0.00024
Cl10 -0.00051 -0.00036 -0.00004
Cl11 0.00057 0.00022 -0.00004
Cl12 -0.00061 0.00021 0.00026
Cl13 0.00002 0.00033 -0.00008
Cl14 -0.00031 -0.00020 -0.00040
Cl15 0.00014 0.00044 -0.00015
Cl16 -0.00030 0.00025 0.00004
Cl17 -0.00114 0.00118 -0.00164
Cl18 0.00080 -0.00055 0.00079
Cl19 0.00008 0.00014 0.00038
Cl20 -0.00026 -0.00082 0.00010
Cl21 0.08804 0.09302 -0.05141
Cl22 -0.07965 -0.09450 0.05464
Cl23 0.00012 -0.00012 -0.00021
Cl24 -0.00009 -0.00006 0.00013
Xe1 0.00015 0.00004 0.00023
Xe2 0.00000 -0.00009 -0.00019
Xe3 -0.00296 -0.00082 0.00011
Xe4 0.00032 -0.00062 -0.00047
Xe5 0.00022 -0.00012 -0.00015
Xe6 0.00009 0.00011 -0.00011
Xe7 0.00019 0.00024 -0.00008
Xe8 -0.00015 -0.00028 0.00002
Xe9 -0.00001 -0.00014 0.00003
Xe10 -0.00013 -0.00006 0.00005

Cl21 moved by 0.00016 0.01500 -0.00002; energy -80302.543028
Be1 0.00003 0.00045 0.00036
Be2 0.00002 0.00053 0.00043
Cl1 0.00008 -0.00051 0.00016
Cl2 0.00014 -0.00003 -0.00004
Cl3 0.00006 -0.00030 -0.00028
Cl4 -0.00003 0.00005 -0.00020
Cl5 0.00131 -0.00076 0.00123
Cl6 -0.00270 0.00135 0.00059
Cl7 -0.00014 -0.00028 0.00022
Cl8 -0.00036 0.00001 0.00040
Cl9 0.00005 0.00015 0.00021
Cl10 0.00048 0.00040 -0.00058
Cl11 0.00083 0.00028 -0.00012
Cl12 -0.00030 -0.00093 0.00042
Cl13 0.00035 0.00118 -0.00056
Cl14 -0.00023 -0.00016 -0.00042
Cl15 -0.00022 0.00013 0.00097
Cl16 -0.00020 0.00008 0.00000
Cl17 0.00076 0.00271 -0.00291
Cl18 0.00120 0.00182 -0.00079
Cl19 0.00027 -0.00002 0.00036
Cl20 0.00013 0.00026 -0.00047
Cl21 -0.10003 -0.14204 0.07046
Cl22 0.09909 0.13366 -0.07373
Cl23 0.00007 -0.00015 -0.00029
Cl24 -0.00007 -0.00008 0.00024
Xe1 0.00016 0.00003 0.00020
Xe2 0.00000 -0.00008 -0.00017
Xe3 -0.00012 0.00188 0.00233
Xe4 -0.00046 0.00078 0.00199
Xe5 0.00015 -0.00011 -0.00013
Xe6 0.00010 0.00010 -0.00010
Xe7 -0.00011 0.00008 0.00010
Xe8 0.00004 -0.00032 0.00007
Xe9 -0.00002 -0.00014 0.00004
Xe10 -0.00034 -0.00004 0.00003

Cl21 moved by -0.00016 -0.01500 0.00002; energy -80302.543050
Be1 0.00022 -0.00100 -0.00031
Be2 -0.00018 -0.00090 -0.00032
Cl1 -0.00013 0.00061 0.00025
Cl2 0.00012 0.00016 0.00047
Cl3 0.00008 0.00010 0.00005
Cl4 0.00005 0.00109 0.00005
Cl5 -0.00062 0.00027 -0.00183
Cl6 0.00313 -0.00037 -0.00011
Cl7 0.00039 -0.00027 0.00036
Cl8 -0.00016 0.00016 0.00019
Cl9 -0.00003 0.00009 0.00027
Cl10 -0.00077 -0.00050 -0.00005
Cl11 0.00049 0.00020 -0.00001
Cl12 -0.00027 0.00028 0.00005
Cl13 -0.00013 -0.00011 0.00004
Cl14 -0.00033 -0.00021 -0.00039
Cl15 0.00018 0.00033 -0.00030
Cl16 -0.00031 0.00027 0.00003
Cl17 -0.00166 -0.00252 0.00054
Cl18 -0.00026 -0.00157 0.00179
Cl19 0.00006 0.00015 0.00034
Cl20 -0.00039 -0.00102 0.00032
Cl21 0.09230 0.13668 -0.06506
Cl22 -0.09258 -0.12824 0.06867
Cl23 0.00014 -0.00013 -0.00019
Cl24 -0.00008 -0.00004 0.00010
Xe1 0.00015 0.00003 0.00024
Xe2 0.00003 -0.00010 -0.00020
Xe3 0.00026 -0.00207 -0.00232
Xe4 0.00005 -0.00128 -0.00230
Xe5 0.00025 -0.00013 -0.00017
Xe6 0.00009 0.00012 -0.00012
Xe7 0.00026 0.00028 -0.00011
Xe8 -0.00025 -0.00019 -0.00007
Xe9 -0.00001 -0.00014 0.00003
Xe10 -0.00005 -0.00007 0.00008

Cl21 moved by 0.00129 0.00433 0.01430; energy -80302.543933
Be1 0.00024 -0.00071 -0.00019
Be2 -0.00022 -0.00062 -0.00010
Cl1 0.00013 0.00044 0.00029
Cl2 0.00015 0.00011 0.00038
Cl3 0.00006 -0.00003 -0.00002
Cl4 0.00002 0.00090 -0.00001
Cl5 0.00204 0.00296 -0.00095
Cl6 0.00074 -0.00035 0.00370
Cl7 0.00016 -0.00026 0.00029
Cl8 -0.00022 0.00010 0.00027
Cl9 0.00003 0.00008 0.00023
Cl10 -0.00054 -0.00015 0.00049
Cl11 0.00063 0.00023 -0.00006
Cl12 -0.00040 0.00008 0.00029
Cl13 0.00002 0.00044 -0.00012
Cl14 -0.00030 -0.00020 -0.00040
Cl15 0.00007 0.00017 0.00050
Cl16 -0.00030 0.00024 0.00004
Cl17 -0.00064 -0.00135 -0.00040
Cl18 0.00013 -0.00012 0.00013
Cl19 0.00016 0.00021 0.00026
Cl20 -0.00026 -0.00080 0.00026
Cl21 0.01504 0.01653 -0.02898
Cl22 -0.01775 -0.02095 0.01733
Cl23 0.00011 -0.00010 -0.00020
Cl24 -0.00009 -0.00008 0.00015
Xe1 0.00016 0.00004 0.00022
Xe2 0.00000 -0.00010 -0.00020
Xe3 0.00021 0.00195 0.00221
Xe4 0.00048 0.00155 0.00485
Xe5 0.00021 -0.00013 -0.00017
Xe6 0.00009 0.00010 -0.00011
Xe7 0.00017 0.00023 -0.00007
Xe8 -0.00015 -0.00023 -0.00003
Xe9 -0.00001 -0.00014 0.00003
Xe10 -0.00014 -0.00004 0.00008

Cl21 moved by -0.00129 -0.00433 -0.01430; energy -80302.543936
Be1 0.00002 0.00018 0.00027
Be2 0.00007 0.00027 0.00023
Cl1 -0.00019 -0.00035 0.00012
Cl2 0.00010 0.00003 0.00003
Cl3 0.00008 -0.00017 -0.00023
Cl4 0.00000 0.00023 -0.00014
Cl5 -0.00132 -0.00341 0.00053
Cl6 -0.00044 0.00130 -0.00302
Cl7 0.00007 -0.00030 0.00028
Cl8 -0.00030 0.00007 0.00032
Cl9 -0.00001 0.00016 0.00026
Cl10 0.00025 0.00006 -0.00110
Cl11 0.00071 0.00025 -0.00007
Cl12 -0.00015 -0.00074 0.00017
Cl13 0.00020 0.00068 -0.00041
Cl14 -0.00025 -0.00017 -0.00042
Cl15 -0.00013 0.00029 0.00007
Cl16 -0.00021 0.00010 -0.00001
Cl17 -0.00050 0.00157 -0.00192
Cl18 0.00090 0.00036 0.00084
Cl19 0.00018 -0.00008 0.00043
Cl20 0.00001 0.00006 -0.00042
Cl21 -0.01539 -0.01525 0.02756
Cl22 0.01711 0.01955 -0.01616
Cl23 0.00010 -0.00018 -0.00029
Cl24 -0.00007 -0.00003 0.00019
Xe1 0.00015 0.00003 0.00023
Xe2 0.00002 -0.00008 -0.00017
Xe3 -0.00004 -0.00217 -0.00218
Xe4 -0.00089 -0.00192 -0.00491
Xe5 0.00019 -0.00012 -0.00013
Xe6 0.00010 0.00012 -0.00011
Xe7 -0.00003 0.00013 0.00006
Xe8 -0.00005 -0.00029 0.00003
Xe9 -0.00002 -0.00014 0.00004
Xe10 -0.00026 -0.00006 0.00003

Cl22 moved by 0.01500 -0.00002 0.00002; energy -80302.543378
Be1 0.00049 -0.00074 0.00045
Be2 -0.00049 -0.00066 0.00053
Cl1 0.00031 0.00093 0.00043
Cl2 0.00014 0.00021 0.00001
Cl3 0.00011 0.00013 -0.00059
Cl4 -0.00001 0.00079 -0.00015
Cl5 0.00112 0.00455 -0.00341
Cl6 -0.00023 -0.00006 0.00086
Cl7 0.00042 -0.00038 0.00017
Cl8 -0.00036 0.00019 0.00026
Cl9 0.00001 0.00010 0.00026
Cl10 -0.00050 -0.00043 -0.00103
Cl11 0.00068 0.00024 -0.00006
Cl12 -0.00028 0.00001 0.00017
Cl13 0.00004 0.00035 -0.00016
Cl14 -0.00024 -0.00015 -0.00042
Cl15 0.00039 0.00095 0.00083
Cl16 -0.00027 0.00021 0.00003
Cl17 0.00270 0.00451 -0.00485
Cl18 0.01065 -0.00422 0.00343
Cl19 0.00016 0.00012 0.00034
Cl20 -0.00017 -0.00057 0.00001
Cl21 0.07913 0.09288 -0.05295
Cl22 -0.09516 -0.09664 0.05581
Cl23 0.00009 -0.00009 -0.00024
Cl24 -0.00008 -0.00011 0.00017
Xe1 0.00016 0.00003 0.00023
Xe2 0.00003 -0.00009 -0.00019
Xe3 0.00065 -0.00094 -0.00009
Xe4 -0.00002 -0.00041 -0.00011
Xe5 0.00021 -0.00012 -0.00014
Xe6 0.00010 0.00012 -0.00009
Xe7 0.00011 0.00019 -0.00003
Xe8 0.00033 -0.00067 0.00046
Xe9 0.00000 -0.00016 0.00004
Xe10 -0.00021 -0.00008 0.00005

Cl22 moved by -0.01500 0.00002 -0.00002; energy -80302.543369
Be1 -0.00023 0.00020 -0.00038
Be2 0.00033 0.00031 -0.00040
Cl1 -0.00035 -0.00083 -0.00001
Cl2 0.00012 -0.00008 0.00041
Cl3 0.00002 -0.00033 0.00035
Cl4 0.00002 0.00034 0.00000
Cl5 -0.00039 -0.00497 0.00284
Cl6 0.00052 0.00104 -0.00026
Cl7 -0.00019 -0.00018 0.00040
Cl8 -0.00017 -0.00002 0.00034
Cl9 0.00002 0.00015 0.00022
Cl10 0.00022 0.00035 0.00041
Cl11 0.00065 0.00024 -0.00007
Cl12 -0.00028 -0.00065 0.00029
Cl13 0.00018 0.00076 -0.00036
Cl14 -0.00032 -0.00022 -0.00039
Cl15 -0.00045 -0.00051 -0.00018
Cl16 -0.00024 0.00013 0.00000
Cl17 -0.00422 -0.00447 0.00259
Cl18 -0.00982 0.00501 -0.00276
Cl19 0.00018 0.00001 0.00035
Cl20 -0.00009 -0.00019 -0.00016
Cl21 -0.08129 -0.09636 0.05528
Cl22 0.09695 0.09963 -0.05773
Cl23 0.00012 -0.00019 -0.00025
Cl24 -0.00008 0.00000 0.00017
Xe1 0.00015 0.00003 0.00021
Xe2 -0.00001 -0.00009 -0.00018
Xe3 -0.00050 0.00076 0.00015
Xe4 -0.00041 -0.00007 -0.00023
Xe5 0.00019 -0.00013 -0.00016
Xe6 0.00009 0.00010 -0.00013
Xe7 0.00004 0.00018 0.00002
Xe8 -0.00054 0.00015 -0.00046
Xe9 -0.00003 -0.00012 0.00002
Xe10 -0.00020 -0.00003 0.00005

Cl22 moved by 0.00016 0.01500 -0.00002; energy -80302.543044
Be1 0.00018 -0.00073 0.00004
Be2 -0.00018 -0.00070 0.00007
Cl1 0.00059 0.00087 0.00054
Cl2 0.00014 0.00015 0.00023
Cl3 0.00011 -0.00011 -0.00030
Cl4 0.00003 0.00089 -0.00005
Cl5 0.00314 0.00537 -0.00457
Cl6 0.00123 -0.00029 0.00014
Cl7 0.00030 -0.00028 0.00037
Cl8 -0.00023 0.00015 0.00020
Cl9 0.00000 0.00009 0.00025
Cl10 -0.00029 -0.00031 -0.00033
Cl11 0.00057 0.00021 -0.00003
Cl12 0.00001 -0.00006 -0.00006
Cl13 -0.00009 0.00042 -0.00008
Cl14 -0.00029 -0.00019 -0.00041
Cl15 0.00024 0.00072 0.00047
Cl16 -0.00030 0.00024 0.00003
Cl17 0.00376 0.00247 -0.00003
Cl18 -0.00645 0.00044 -0.00067
Cl19 0.00010 0.00012 0.00032
Cl20 -0.00026 -0.00077 0.00018
Cl21 0.09382 0.12815 -0.06736
Cl22 -0.09630 -0.13742 0.07134
Cl23 0.00012 -0.00010 -0.00022
Cl24 -0.00008 -0.00008 0.00013
Xe1 0.00015 0.00004 0.00024
Xe2 0.00002 -0.00010 -0.00020
Xe3 0.00008 0.00129 0.00038
Xe4 0.00002 -0.00045 -0.00013
Xe5 0.00023 -0.00012 -0.00017
Xe6 0.00009 0.00007 -0.00011
Xe7 0.00018 0.00024 -0.00007
Xe8 -0.00049 -0.00002 -0.00025
Xe9 -0.00002 -0.00014 0.00003
Xe10 -0.00013 -0.00006 0.00008

Cl22 moved by -0.00016 -0.01500 0.00002; energy -80302.543020
Be1 0.00008 0.00018 0.00005
Be2 0.00002 0.00034 0.00008
Cl1 -0.00062 -0.00075 -0.00011
Cl2 0.00011 -0.00001 0.00018
Cl3 0.00003 -0.00008 0.00003
Cl4 -0.00002 0.00024 -0.00010
Cl5 -0.00245 -0.00575 0.00402
Cl6 -0.00092 0.00125 0.00044
Cl7 -0.00006 -0.00028 0.00020
Cl8 -0.00030 0.00002 0.00038
Cl9 0.00002 0.00015 0.00023
Cl10 -0.00001 0.00021 -0.00027
Cl11 0.00077 0.00027 -0.00010
Cl12 -0.00057 -0.00057 0.00052
Cl13 0.00031 0.00068 -0.00045
Cl14 -0.00027 -0.00018 -0.00041
Cl15 -0.00030 -0.00027 0.00017
Cl16 -0.00022 0.00011 0.00000
Cl17 -0.00453 -0.00223 -0.00231
Cl18 0.00716 -0.00037 0.00178
Cl19 0.00023 0.00001 0.00037
Cl20 0.00000 0.00002 -0.00034
Cl21 -0.10132 -0.13372 0.07248
Cl22 0.10278 0.14307 -0.07643
Cl23 0.00009 -0.00017 -0.00027
Cl24 -0.00007 -0.00004 0.00021
Xe1 0.00016 0.00003 0.00020
Xe2 0.00000 -0.00007 -0.00017
Xe3 0.00009 -0.00152 -0.00033
Xe4 -0.00044 -0.00002 -0.00021
Xe5 0.00018 -0.00012 -0.00013
Xe6 0.00010 0.00015 -0.00010
Xe7 -0.00004 0.00012 0.00006
Xe8 0.00028 -0.00049 0.00025
Xe9 -0.00001 -0.00014 0.00004
Xe10 -0.00028 -0.00005 0.00003

Cl22 moved by 0.00129 0.00433 0.01430; energy -80302.543988
Be1 -0.00003 0.00002 0.00030
Be2 0.00004 0.00005 0.00029
Cl1 0.00061 0.00030 0.00058
Cl2 0.00013 0.00004 0.00001
Cl3 0.00012 -0.00018 -0.00031
Cl4 -0.00001 0.00037 -0.00014
Cl5 -0.00172 -0.00343 0.00108
Cl6 0.00062 0.00065 -0.00036
Cl7 0.00014 -0.00029 0.00027
Cl8 -0.00029 0.00011 0.00027
Cl9 0.00001 0.00013 0.00024
Cl10 0.00052 0.00056 0.00157
Cl11 0.00067 0.00024 -0.00006
Cl12 -0.00016 -0.00050 0.00023
Cl13 0.00013 0.00065 -0.00033
Cl14 -0.00025 -0.00017 -0.00043
Cl15 -0.00026 0.00046 0.00170
Cl16 -0.00024 0.00015 0.00000
Cl17 -0.00321 0.00307 -0.00034
Cl18 0.00443 -0.00188 0.00077
Cl19 0.00016 -0.00002 0.00039
Cl20 -0.00005 -0.00014 -0.00025
Cl21 -0.01872 -0.02095 0.01678
Cl22 0.01727 0.02048 -0.02212
Cl23 0.00011 -0.00013 -0.00026
Cl24 -0.00009 -0.00009 0.00017
Xe1 0.00015 0.00003 0.00024
Xe2 0.00002 -0.00009 -0.00018
Xe3 0.00000 0.00116 0.00052
Xe4 -0.00025 -0.00020 -0.00060
Xe5 0.00019 -0.00012 -0.00016
Xe6 0.00010 0.00013 -0.00010
Xe7 0.00002 0.00015 0.00002
Xe8 0.00007 -0.00036 0.00014
Xe9 -0.00001 -0.00014 0.00004
Xe10 -0.00023 -0.00005 0.00003

Cl22 moved by -0.00129 -0.00433 -0.01430; energy -80302.543985
Be1 0.00028 -0.00055 -0.00022
Be2 -0.00019 -0.00039 -0.00016
Cl1 -0.00065 -0.00020 -0.00016
Cl2 0.00012 0.00010 0.00040
Cl3 0.00002 -0.00002 0.00006
Cl4 0.00002 0.00075 -0.00001
Cl5 0.00244 0.00298 -0.00163
Cl6 -0.00034 0.00035 0.00097
Cl7 0.00010 -0.00027 0.00031
Cl8 -0.00023 0.00006 0.00032
Cl9 0.00001 0.00011 0.00024
Cl10 -0.00084 -0.00067 -0.00228
Cl11 0.00066 0.00024 -0.00007
Cl12 -0.00040 -0.00015 0.00023
Cl13 0.00009 0.00047 -0.00020
Cl14 -0.00031 -0.00020 -0.00039
Cl15 0.00020 -0.00004 -0.00117
Cl16 -0.00028 0.00020 0.00003
Cl17 0.00201 -0.00283 -0.00209
Cl18 -0.00335 0.00213 0.00022
Cl19 0.00018 0.00015 0.00030
Cl20 -0.00020 -0.00060 0.00009
Cl21 0.01843 0.02224 -0.01774
Cl22 -0.01792 -0.02184 0.02349
Cl23 0.00010 -0.00015 -0.00023
Cl24 -0.00007 -0.00002 0.00017
Xe1 0.00015 0.00004 0.00020
Xe2 0.00001 -0.00009 -0.00019
Xe3 0.00017 -0.00134 -0.00045
Xe4 -0.00018 -0.00028 0.00027
Xe5 0.00021 -0.00012 -0.00014
Xe6 0.00009 0.00009 -0.00012
Xe7 0.00012 0.00021 -0.00003
Xe8 -0.00027 -0.00016 -0.00014
Xe9 -0.00002 -0.00013 0.00003
Xe10 -0.00017 -0.00006 0.00008

Cl23 moved by 0.01500 -0.00002 0.00002; energy -80302.542741
Be1 0.00017 -0.00037 0.00022
Be2 -0.00047 -0.00040 -0.00015
Cl1 0.00003 0.00018 0.00012
Cl2 0.00164 0.00027 -0.00007
Cl3 0.00003 -0.00006 -0.00017
Cl4 0.00017 0.00059 -0.00005
Cl5 0.00049 -0.00035 -0.00035
Cl6 -0.00003 0.00075 0.00037
Cl7 0.00021 -0.00031 0.00032
Cl8 -0.00036 0.00009 0.00024
Cl9 0.00085 -0.00091 0.00050
Cl10 -0.00020 -0.00005 -0.00037
Cl11 0.00074 0.00027 -0.00011
Cl12 -0.00028 -0.00035 0.00023
Cl13 0.00011 0.00056 -0.00027
Cl14 -0.00031 -0.00019 -0.00037
Cl15 -0.00004 0.00022 0.00033
Cl16 -0.00024 0.00056 0.00061
Cl17 -0.00052 0.00007 -0.00116
Cl18 0.00048 0.00013 0.00048
Cl19 0.00009 0.00003 0.00042
Cl20 -0.00008 -0.00034 -0.00012
Cl21 -0.00052 0.00020 0.00007
Cl22 0.00001 -0.00026 0.00002
Cl23 -0.17862 0.00583 -0.12628
Cl24 0.17305 -0.00433 0.12620
Xe1 0.00245 -0.00067 0.00056
Xe2 0.00001 -0.00009 -0.00018
Xe3 0.00009 -0.00006 0.00002
Xe4 0.00110 -0.00087 -0.00118
Xe5 0.00001 -0.00020 0.00003
Xe6 0.00010 0.00011 -0.00011
Xe7 0.00016 0.00038 0.00010
Xe8 -0.00010 -0.00025 0.00000
Xe9 -0.00001 -0.00013 0.00003
Xe10 -0.00024 -0.00003 0.00006

Cl23 moved by -0.01500 0.00002 -0.00002; energy -80302.542692
Be1 0.00008 -0.00018 -0.00011
Be2 0.00032 0.00004 0.00031
Cl1 -0.00009 -0.00008 0.00029
Cl2 -0.00140 -0.00012 0.00044
Cl3 0.00011 -0.00013 -0.00010
Cl4 -0.00016 0.00054 -0.00011
Cl5 0.00024 -0.00012 -0.00022
Cl6 0.00029 0.00027 0.00024
Cl7 0.00003 -0.00025 0.00026
Cl8 -0.00017 0.00008 0.00034
Cl9 -0.00079 0.00115 -0.00004
Cl10 -0.00010 -0.00003 -0.00026
Cl11 0.00060 0.00021 -0.00003
Cl12 -0.00028 -0.00030 0.00023
Cl13 0.00011 0.00055 -0.00026
Cl14 -0.00025 -0.00018 -0.00044
Cl15 -0.00001 0.00024 0.00033
Cl16 -0.00029 -0.00021 -0.00057
Cl17 -0.00059 0.00012 -0.00117
Cl18 0.00051 0.00011 0.00051
Cl19 0.00026 0.00011 0.00027
Cl20 -0.00018 -0.00041 -0.00004
Cl21 -0.00048 0.00026 0.00004
Cl22 0.00004 -0.00029 0.00002
Cl23 0.18807 -0.00630 0.13511
Cl24 -0.18241 0.00440 -0.13513
Xe1 -0.00220 0.00074 -0.00011
Xe2 0.00002 -0.00009 -0.00019
Xe3 0.00005 -0.00009 0.00005
Xe4 -0.00152 0.00040 0.00084
Xe5 0.00039 -0.00003 -0.00035
Xe6 0.00010 0.00011 -0.00011
Xe7 -0.00001 -0.00005 -0.00011
Xe8 -0.00010 -0.00026 0.00000
Xe9 -0.00002 -0.00014 0.00004
Xe10 -0.00017 -0.00007 0.00004

Cl23 moved by 0.00016 0.01500 -0.00002; energy -80302.544024
Be1 -0.00032 -0.00017 0.00063
Be2 0.00054 0.00000 0.00078
Cl1 -0.00007 -0.00024 0.00002
Cl2 -0.00074 0.00072 -0.00196
Cl3 0.00009 -0.00008 -0.00058
Cl4 -0.00007 0.00065 -0.00018
Cl5 0.00028 -0.00014 -0.00030
Cl6 0.00040 0.00031 0.00028
Cl7 0.00020 -0.00031 0.00036
Cl8 -0.00039 0.00009 0.00023
Cl9 -0.00082 0.00049 -0.00072
Cl10 -0.00017 -0.00002 -0.00039
Cl11 0.00077 0.00027 -0.00014
Cl12 -0.00032 -0.00030 0.00027
Cl13 0.00010 0.00053 -0.00026
Cl14 -0.00031 -0.00019 -0.00036
Cl15 -0.00006 0.00020 0.00033
Cl16 0.00062 0.00113 0.00034
Cl17 -0.00059 0.00011 -0.00120
Cl18 0.00051 0.00010 0.00049
Cl19 0.00014 0.00012 0.00032
Cl20 -0.00015 -0.00043 -0.00004
Cl21 -0.00052 0.00021 0.00010
Cl22 0.00007 -0.00024 0.00002
Cl23 0.00358 -0.00902 0.00122
Cl24 -0.00050 -0.00011 -0.00014
Xe1 -0.00140 -0.00006 0.00034
Xe2 0.00001 -0.00009 -0.00019
Xe3 0.00010 -0.00007 0.00001
Xe4 -0.00023 0.00219 0.00249
Xe5 0.00004 0.00002 -0.00091
Xe6 0.00010 0.00011 -0.00011
Xe7 -0.00064 0.00481 -0.00085
Xe8 -0.00010 -0.00025 0.00001
Xe9 -0.00002 -0.00014 0.00004
Xe10 -0.00012 -0.00019 0.00004

Cl23 moved by -0.00016 -0.01500 0.00002; energy -80302.544029
Be1 0.00057 -0.00036 -0.00054
Be2 -0.00069 -0.00035 -0.00064
Cl1 0.00001 0.00034 0.00039
Cl2 0.00101 -0.00057 0.00234
Cl3 0.00004 -0.00011 0.00032
Cl4 0.00008 0.00047 0.00003
Cl5 0.00046 -0.00034 -0.00026
Cl6 -0.00013 0.00071 0.00033
Cl7 0.00004 -0.00025 0.00022
Cl8 -0.00014 0.00008 0.00036
Cl9 0.00085 -0.00024 0.00122
Cl10 -0.00011 -0.00006 -0.00024
Cl11 0.00056 0.00022 0.00000
Cl12 -0.00024 -0.00035 0.00019
Cl13 0.00012 0.00058 -0.00027
Cl14 -0.00025 -0.00018 -0.00045
Cl15 0.00001 0.00026 0.00033
Cl16 -0.00121 -0.00087 -0.00031
Cl17 -0.00051 0.00008 -0.00113
Cl18 0.00048 0.00015 0.00049
Cl19 0.00019 0.00001 0.00038
Cl20 -0.00011 -0.00031 -0.00012
Cl21 -0.00048 0.00024 0.00001
Cl22 -0.00002 -0.00031 0.00002
Cl23 -0.00486 0.00857 -0.00277
Cl24 0.00195 -0.00003 0.00168
Xe1 0.00163 0.00012 0.00009
Xe2 0.00002 -0.00009 -0.00019
Xe3 0.00005 -0.00008 0.00006
Xe4 -0.00015 -0.00270 -0.00291
Xe5 0.00037 -0.00026 0.00061
Xe6 0.00010 0.00011 -0.00011
Xe7 0.00075 -0.00416 0.00080
Xe8 -0.00010 -0.00026 -0.00001
Xe9 -0.00001 -0.00014 0.00002
Xe10 -0.00028 0.00009 0.00006

Cl23 moved by 0.00129 0.00433 0.01430; energy -80302.543193
Be1 -0.00011 0.00003 0.00041
Be2 -0.00001 -0.00012 0.00034
Cl1 -0.00013 -0.00030 0.00062
Cl2 0.00081 -0.00056 0.00132
Cl3 0.00001 -0.00011 -0.00019
Cl4 0.00014 0.00046 -0.00015
Cl5 0.00037 -0.00022 -0.00035
Cl6 0.00021 0.00054 0.00037
Cl7 0.00016 -0.00028 0.00036
Cl8 -0.00038 0.00005 0.00024
Cl9 0.00090 -0.00088 0.00006
Cl10 -0.00013 -0.00002 -0.00041
Cl11 0.00077 0.00027 -0.00013
Cl12 -0.00029 -0.00036 0.00024
Cl13 0.00012 0.00058 -0.00027
Cl14 -0.00031 -0.00018 -0.00036
Cl15 -0.00007 0.00018 0.00032
Cl16 -0.00041 0.00033 0.00069
Cl17 -0.00053 0.00007 -0.00116
Cl18 0.00047 0.00014 0.00047
Cl19 0.00004 0.00002 0.00043
Cl20 -0.00007 -0.00035 -0.00011
Cl21 -0.00054 0.00017 0.00013
Cl22 0.00005 -0.00024 -0.00001
Cl23 -0.13486 0.00063 -0.11289
Cl24 0.13477 -0.00304 0.10325
Xe1 -0.00114 0.00060 0.00186
Xe2 0.00002 -0.00007 -0.00021
Xe3 0.00009 -0.00006 0.00002
Xe4 -0.00009 0.00257 0.00286
Xe5 0.00019 -0.00082 0.00248
Xe6 0.00010 0.00011 -0.00011
Xe7 0.00015 0.00131 -0.00024
Xe8 -0.00010 -0.00026 0.00000
Xe9 -0.00002 -0.00012 0.00003
Xe10 -0.00020 -0.00009 0.00007

Cl23 moved by -0.00129 -0.00433 -0.01430; energy -80302.543185
Be1 0.00036 -0.00057 -0.00031
Be2 -0.00014 -0.00023 -0.00019
Cl1 0.00008 0.00039 -0.00021
Cl2 -0.00055 0.00073 -0.00097
Cl3 0.00012 -0.00009 -0.00008
Cl4 -0.00013 0.00067 0.00000
Cl5 0.00037 -0.00026 -0.00022
Cl6 0.00005 0.00048 0.00025
Cl7 0.00009 -0.00027 0.00022
Cl8 -0.00015 0.00012 0.00034
Cl9 -0.00088 0.00112 0.00039
Cl10 -0.00016 -0.00007 -0.00022
Cl11 0.00057 0.00022 -0.00001
Cl12 -0.00026 -0.00030 0.00022
Cl13 0.00010 0.00054 -0.00026
Cl14 -0.00025 -0.00019 -0.00045
Cl15 0.00001 0.00027 0.00034
Cl16 -0.00010 0.00001 -0.00065
Cl17 -0.00057 0.00011 -0.00118
Cl18 0.00052 0.00010 0.00051
Cl19 0.00031 0.00012 0.00026
Cl20 -0.00019 -0.00040 -0.00005
Cl21 -0.00046 0.00028 -0.00002
Cl22 0.00001 -0.00031 0.00004
Cl23 0.14202 -0.00158 0.11540
Cl24 -0.14188 0.00374 -0.10583
Xe1 0.00135 -0.00055 -0.00140
Xe2 0.00000 -0.00010 -0.00016
Xe3 0.00005 -0.00009 0.00005
Xe4 -0.00026 -0.00315 -0.00332
Xe5 0.00021 0.00054 -0.00268
Xe6 0.00010 0.00011 -0.00011
Xe7 0.00000 -0.00097 0.00022
Xe8 -0.00010 -0.00026 0.00000
Xe9 -0.00001 -0.00016 0.00004
Xe10 -0.00020 -0.00001 0.00004

Cl24 moved by 0.01500 -0.00002 0.00002; energy -80302.542682
Be1 -0.00070 0.00010 0.00045
Be2 0.00111 0.00028 0.00092
Cl1 -0.00016 -0.00040 0.00046
Cl2 0.00184 -0.00044 0.00026
Cl3 0.00005 -0.00015 -0.00048
Cl4 -0.00009 0.00059 -0.00020
Cl5 0.00036 -0.00023 -0.00028
Cl6 0.00010 0.00049 0.00033
Cl7 0.00012 -0.00030 0.00026
Cl8 -0.00023 0.00011 0.00031
Cl9 0.00024 0.00015 0.00043
Cl10 -0.00014 -0.00005 -0.00026
Cl11 0.00062 0.00022 -0.00004
Cl12 -0.00028 -0.00031 0.00023
Cl13 0.00010 0.00053 -0.00026
Cl14 -0.00024 -0.00019 -0.00044
Cl15 -0.00002 0.00024 0.00033
Cl16 0.00055 -0.00001 -0.00031
Cl17 -0.00055 0.00009 -0.00117
Cl18 0.00050 0.00012 0.00050
Cl19 0.00033 0.00015 0.00023
Cl20 -0.00021 -0.00042 -0.00002
Cl21 -0.00049 0.00023 0.00004
Cl22 0.00003 -0.00028 0.00001
Cl23 0.18242 -0.00323 0.13452
Cl24 -0.18932 0.00268 -0.13653
Xe1 0.00207 0.00037 -0.00001
Xe2 0.00001 -0.00009 -0.00018
Xe3 0.00007 -0.00008 0.00004
Xe4 0.00185 0.00045 0.00081
Xe5 0.00020 -0.00011 -0.00009
Xe6 0.00010 0.00011 -0.00011
Xe7 0.00009 -0.00016 0.00014
Xe8 -0.00010 -0.00026 0.00000
Xe9 -0.00002 -0.00014 0.00004
Xe10 -0.00019 -0.00008 0.00005

Cl24 moved by -0.01500 0.00002 -0.00002; energy -80302.542730
Be1 0.00098 -0.00064 -0.00036
Be2 -0.00130 -0.00063 -0.00080
Cl1 0.00011 0.00049 -0.00002
Cl2 -0.00158 0.00063 0.00010
Cl3 0.00009 -0.00004 0.00024
Cl4 0.00010 0.00053 0.00005
Cl5 0.00037 -0.00024 -0.00029
Cl6 0.00017 0.00053 0.00028
Cl7 0.00012 -0.00026 0.00032
Cl8 -0.00030 0.00006 0.00028
Cl9 -0.00022 0.00009 0.00004
Cl10 -0.00015 -0.00004 -0.00037
Cl11 0.00071 0.00026 -0.00010
Cl12 -0.00028 -0.00034 0.00023
Cl13 0.00012 0.00058 -0.00027
Cl14 -0.00032 -0.00018 -0.00037
Cl15 -0.00003 0.00022 0.00033
Cl16 -0.00107 0.00038 0.00034
Cl17 -0.00055 0.00010 -0.00116
Cl18 0.00050 0.00012 0.00048
Cl19 0.00000 -0.00002 0.00046
Cl20 -0.00004 -0.00033 -0.00014
Cl21 -0.00051 0.00022 0.00007
Cl22 0.00003 -0.00027 0.00002
Cl23 -0.17304 0.00276 -0.12576
Cl24 0.18002 -0.00259 0.12768
Xe1 -0.00178 -0.00032 0.00044
Xe2 0.00001 -0.00009 -0.00019
Xe3 0.00007 -0.00008 0.00003
Xe4 -0.00228 -0.00096 -0.00117
Xe5 0.00021 -0.00014 -0.00021
Xe6 0.00010 0.00011 -0.00011
Xe7 0.00006 0.00050 -0.00015
Xe8 -0.00010 -0.00026 0.00000
Xe9 -0.00001 -0.00013 0.00003
Xe10 -0.00022 -0.00003 0.00006

Cl24 moved by 0.00016 0.01500 -0.00002; energy -80302.544053
Be1 0.00101 -0.00027 -0.00100
Be2 -0.00141 -0.00049 -0.00128
Cl1 0.00002 0.00045 0.00033
Cl2 0.00128 0.00024 0.00135
Cl3 0.00002 -0.00013 0.00061
Cl4 0.00021 0.00031 0.00024
Cl5 0.00039 -0.00023 -0.00025
Cl6 -0.00010 0.00053 0.00026
Cl7 0.00007 -0.00026 0.00026
Cl8 -0.00022 0.00007 0.00031
Cl9 -0.00060 0.00119 0.00029
Cl10 -0.00012 -0.00005 -0.00028
Cl11 0.00063 0.00022 -0.00004
Cl12 -0.00024 -0.00039 0.00019
Cl13 0.00014 0.00062 -0.00027
Cl14 -0.00025 -0.00017 -0.00043
Cl15 -0.00001 0.00024 0.00034
Cl16 -0.00033 0.00126 -0.00110
Cl17 -0.00047 0.00005 -0.00111
Cl18 0.00046 0.00017 0.00046
Cl19 0.00009 -0.00004 0.00046
Cl20 -0.00006 -0.00032 -0.00016
Cl21 -0.00049 0.00021 0.00003
Cl22 -0.00003 -0.00029 -0.00001
Cl23 -0.00331 -0.00012 -0.00272
Cl24 0.00147 -0.00526 0.00030
Xe1 0.00103 0.00129 0.00259
Xe2 0.00001 -0.00009 -0.00018
Xe3 0.00006 -0.00008 0.00005
Xe4 -0.00023 0.00036 0.00057
Xe5 0.00029 -0.00009 -0.00037
Xe6 0.00010 0.00011 -0.00011
Xe7 0.00096 0.00140 0.00055
Xe8 -0.00010 -0.00026 0.00000
Xe9 -0.00001 -0.00015 0.00004
Xe10 -0.00026 -0.00004 0.00007

Cl24 moved by -0.00016 -0.01500 0.00002; energy -80302.544055
Be1 -0.00075 -0.00027 0.00108
Be2 0.00125 0.00015 0.00140
Cl1 -0.00007 -0.00036 0.00009
Cl2 -0.00098 -0.00010 -0.00094
Cl3 0.00011 -0.00007 -0.00086
Cl4 -0.00020 0.00082 -0.00039
Cl5 0.00034 -0.00024 -0.00032
Cl6 0.00037 0.00049 0.00035
Cl7 0.00017 -0.00030 0.00032
Cl8 -0.00031 0.00010 0.00028
Cl9 0.00062 -0.00096 0.00019
Cl10 -0.00017 -0.00004 -0.00034
Cl11 0.00071 0.00027 -0.00010
Cl12 -0.00032 -0.00026 0.00027
Cl13 0.00008 0.00050 -0.00025
Cl14 -0.00031 -0.00020 -0.00039
Cl15 -0.00004 0.00021 0.00033
Cl16 -0.00020 -0.00101 0.00119
Cl17 -0.00064 0.00014 -0.00122
Cl18 0.00054 0.00007 0.00052
Cl19 0.00024 0.00017 0.00023
Cl20 -0.00020 -0.00042 0.00000
Cl21 -0.00050 0.00025 0.00008
Cl22 0.00008 -0.00025 0.00004
Cl23 0.00188 -0.00007 0.00100
Cl24 -0.00011 0.00502 0.00115
Xe1 -0.00074 -0.00122 -0.00212
Xe2 0.00001 -0.00009 -0.00019
Xe3 0.00008 -0.00007 0.00002
Xe4 -0.00013 -0.00081 -0.00092
Xe5 0.00012 -0.00016 0.00008
Xe6 0.00010 0.00011 -0.00011
Xe7 -0.00076 -0.00091 -0.00053
Xe8 -0.00010 -0.00025 0.00001
Xe9 -0.00002 -0.00013 0.00003
Xe10 -0.00014 -0.00007 0.00004

Cl24 moved by 0.00129 0.00433 0.01430; energy -80302.543180
Be1 0.00025 -0.00076 0.00011
Be2 0.00002 -0.00015 0.00007
Cl1 0.00019 0.00015 0.00244
Cl2 0.00015 -0.00046 0.00140
Cl3 0.00014 -0.00006 -0.00006
Cl4 -0.00017 0.00074 -0.00010
Cl5 0.00027 -0.00017 -0.00021
Cl6 0.00022 0.00025 0.00021
Cl7 0.00009 -0.00028 0.00024
Cl8 -0.00019 0.00010 0.00032
Cl9 -0.00042 -0.00011 0.00094
Cl10 -0.00016 -0.00007 -0.00023
Cl11 0.00058 0.00020 -0.00002
Cl12 -0.00027 -0.00029 0.00022
Cl13 0.00010 0.00053 -0.00026
Cl14 -0.00024 -0.00019 -0.00045
Cl15 0.00001 0.00026 0.00030
Cl16 0.00021 0.00030 -0.00030
Cl17 -0.00057 0.00011 -0.00118
Cl18 0.00051 0.00011 0.00050
Cl19 0.00032 0.00013 0.00027
Cl20 -0.00020 -0.00042 -0.00004
Cl21 -0.00046 0.00029 0.00000
Cl22 0.00001 -0.00031 0.00002
Cl23 0.14199 -0.00293 0.10542
Cl24 -0.14437 -0.00010 -0.11521
Xe1 0.00170 0.00237 0.00396
Xe2 0.00001 -0.00010 -0.00018
Xe3 0.00005 -0.00009 0.00005
Xe4 -0.00001 0.00134 0.00114
Xe5 0.00019 -0.00025 0.00032
Xe6 0.00010 0.00011 -0.00011
Xe7 0.00028 0.00019 0.00029
Xe8 -0.00010 -0.00026 0.00000
Xe9 -0.00002 -0.00014 0.00004
Xe10 -0.00019 -0.00007 0.00006

Cl24 moved by -0.00129 -0.00433 -0.01430; energy -80302.543191
Be1 -0.00001 0.00025 -0.00002
Be2 -0.00016 -0.00019 0.00008
Cl1 -0.00026 -0.00007 -0.00213
Cl2 0.00007 0.00062 -0.00104
Cl3 0.00000 -0.00014 -0.00020
Cl4 0.00019 0.00038 -0.00006
Cl5 0.00047 -0.00031 -0.00036
Cl6 0.00005 0.00077 0.00040
Cl7 0.00014 -0.00028 0.00033
Cl8 -0.00034 0.00007 0.00027
Cl9 0.00044 0.00035 -0.00046
Cl10 -0.00013 -0.00002 -0.00039
Cl11 0.00075 0.00028 -0.00012
Cl12 -0.00029 -0.00036 0.00024
Cl13 0.00012 0.00058 -0.00027
Cl14 -0.00032 -0.00018 -0.00036
Cl15 -0.00006 0.00019 0.00036
Cl16 -0.00072 0.00006 0.00033
Cl17 -0.00054 0.00008 -0.00115
Cl18 0.00048 0.00013 0.00048
Cl19 0.00002 0.00000 0.00042
Cl20 -0.00006 -0.00033 -0.00012
Cl21 -0.00054 0.00017 0.00010
Cl22 0.00005 -0.00023 0.00002
Cl23 -0.13488 0.00181 -0.10302
Cl24 0.13741 0.00074 0.11272
Xe1 -0.00146 -0.00225 -0.00339
Xe2 0.00002 -0.00008 -0.00019
Xe3 0.00009 -0.00006 0.00002
Xe4 -0.00040 -0.00185 -0.00150
Xe5 0.00021 0.00001 -0.00062
Xe6 0.00010 0.00011 -0.00011
Xe7 -0.00013 0.00017 -0.00030
Xe8 -0.00010 -0.00026 0.00001
Xe9 -0.00001 -0.00013 0.00003
Xe10 -0.00021 -0.00003 0.00005

Xe1 moved by 0.01500 -0.00002 0.00002; energy -80302.544010
Be1 0.00015 -0.00019 -0.00006
Be2 -0.00010 -0.00010 -0.00003
Cl1 -0.00003 0.00000 0.00024
Cl2 0.00015 0.00004 0.00029
Cl3 0.00007 -0.00012 -0.00006
Cl4 0.00001 0.00050 -0.00006
Cl5 0.00036 -0.00021 -0.00028
Cl6 0.00018 0.00047 0.00029
Cl7 0.00094 -0.00233 -0.00190
Cl8 -0.00018 0.00086 0.00035
Cl9 0.00000 0.00023 0.00029
Cl10 0.00015 0.00007 0.00112
Cl11 0.00069 0.00022 -0.00004
Cl12 -0.00028 -0.00032 0.00023
Cl13 0.00012 0.00056 -0.00026
Cl14 -0.00028 -0.00018 -0.00041
Cl15 0.00010 0.00029 0.00019
Cl16 -0.00024 0.00016 -0.00004
Cl17 -0.00055 0.00010 -0.00116
Cl18 0.00050 0.00012 0.00048
Cl19 -0.00010 -0.00015 0.00051
Cl20 0.00006 -0.00023 -0.00019
Cl21 -0.00050 0.00024 0.00006
Cl22 0.00003 -0.00027 0.00002
Cl23 0.00243 -0.00172 -0.00135
Cl24 0.00183 0.00080 0.00138
Xe1 -0.01121 0.00030 0.00236
Xe2 0.00004 -0.00008 -0.00019
Xe3 0.00006 -0.00008 0.00004
Xe4 -0.00019 -0.00022 -0.00018
Xe5 0.00308 0.00033 -0.00046
Xe6 0.00010 0.00011 -0.00011
Xe7 0.00296 0.00126 -0.00114
Xe8 -0.00010 -0.00026 0.00000
Xe9 -0.00001 -0.00014 0.00003
Xe10 -0.00020 -0.00004 0.00005

Xe1 moved by -0.01500 0.00002 -0.00002; energy -80302.544005
Be1 0.00011 -0.00034 0.00014
Be2 -0.00006 -0.00024 0.00017
Cl1 -0.00002 0.00009 0.00017
Cl2 0.00010 0.00009 0.00012
Cl3 0.00007 -0.00008 -0.00019
Cl4 0.00001 0.00062 -0.00009
Cl5 0.00037 -0.00026 -0.00028
Cl6 0.00010 0.00055 0.00032
Cl7 -0.00070 0.00179 0.00250
Cl8 -0.00034 -0.00068 0.00026
Cl9 0.00003 0.00001 0.00019
Cl10 -0.00044 -0.00016 -0.00173
Cl11 0.00065 0.00027 -0.00010
Cl12 -0.00028 -0.00033 0.00024
Cl13 0.00011 0.00055 -0.00027
Cl14 -0.00028 -0.00019 -0.00040
Cl15 -0.00015 0.00017 0.00047
Cl16 -0.00027 0.00018 0.00006
Cl17 -0.00055 0.00009 -0.00117
Cl18 0.00049 0.00012 0.00050
Cl19 0.00043 0.00028 0.00018
Cl20 -0.00032 -0.00051 0.00003
Cl21 -0.00050 0.00022 0.00005
Cl22 0.00002 -0.00027 0.00002
Cl23 -0.00222 0.00136 0.00075
Cl24 -0.00202 -0.00094 -0.00107
Xe1 0.01152 -0.00014 -0.00179
Xe2 -0.00001 -0.00009 -0.00018
Xe3 0.00008 -0.00007 0.00003
Xe4 -0.00024 -0.00025 -0.00016
Xe5 -0.00268 -0.00068 0.00023
Xe6 0.00010 0.00011 -0.00011
Xe7 -0.00281 -0.00082 0.00103
Xe8 -0.00010 -0.00025 0.00001
Xe9 -0.00002 -0.00014 0.00003
Xe10 -0.00021 -0.00006 0.00006

Xe1 moved by 0.00016 0.01500 -0.00002; energy -80302.544021
Be1 0.00014 -0.00021 0.00001
Be2 -0.00009 -0.00012 0.00004
Cl1 -0.00003 0.00001 0.00022
Cl2 0.00014 0.00006 0.00026
Cl3 0.00007 -0.00011 -0.00011
Cl4 0.00001 0.00052 -0.00007
Cl5 0.00036 -0.00021 -0.00028
Cl6 0.00016 0.00048 0.00029
Cl7 -0.00185 0.00181 0.00304
Cl8 0.00047 0.00024 0.00056
Cl9 -0.00003 0.00066 0.00031
Cl10 -0.00003 -0.00001 0.00023
Cl11 0.00067 0.00044 -0.00009
Cl12 -0.00028 -0.00033 0.00023
Cl13 0.00011 0.00056 -0.00026
Cl14 -0.00023 -0.00011 -0.00043
Cl15 -0.00003 0.00034 0.00021
Cl16 -0.00029 0.00026 0.00001
Cl17 -0.00056 0.00010 -0.00118
Cl18 0.00050 0.00012 0.00051
Cl19 -0.00009 -0.00016 0.00053
Cl20 0.00003 -0.00026 -0.00016
Cl21 -0.00050 0.00023 0.00006
Cl22 0.00003 -0.00027 0.00001
Cl23 -0.00057 -0.00023 0.00043
Cl24 0.00028 0.00120 0.00217
Xe1 0.00025 -0.00958 -0.00126
Xe2 0.00002 -0.00009 -0.00019
Xe3 0.00007 -0.00007 0.00005
Xe4 -0.00021 -0.00021 -0.00017
Xe5 0.00066 0.00330 -0.00226
Xe6 0.00010 0.00011 -0.00011
Xe7 0.00103 0.00205 -0.00266
Xe8 -0.00010 -0.00028 -0.00001
Xe9 -0.00001 -0.00016 0.00003
Xe10 -0.00021 -0.00007 0.00005

Xe1 moved by -0.00016 -0.01500 0.00002; energy -80302.544020
Be1 0.00011 -0.00032 0.00007
Be2 -0.00006 -0.00022 0.00010
Cl1 -0.00003 0.00008 0.00019
Cl2 0.00011 0.00007 0.00015
Cl3 0.00007 -0.00009 -0.00014
Cl4 0.00001 0.00060 -0.00008
Cl5 0.00037 -0.00026 -0.00028
Cl6 0.00011 0.00054 0.00032
Cl7 0.00204 -0.00233 -0.00240
Cl8 -0.00098 -0.00004 0.00005
Cl9 0.00005 -0.00047 0.00017
Cl10 -0.00026 -0.00008 -0.00086
Cl11 0.00066 0.00008 -0.00005
Cl12 -0.00028 -0.00033 0.00023
Cl13 0.00011 0.00055 -0.00027
Cl14 -0.00033 -0.00025 -0.00039
Cl15 -0.00003 0.00012 0.00046
Cl16 -0.00022 0.00008 0.00001
Cl17 -0.00054 0.00009 -0.00115
Cl18 0.00049 0.00012 0.00047
Cl19 0.00042 0.00029 0.00016
Cl20 -0.00029 -0.00049 0.00000
Cl21 -0.00050 0.00023 0.00005
Cl22 0.00003 -0.00028 0.00002
Cl23 0.00080 -0.00004 -0.00093
Cl24 -0.00045 -0.00133 -0.00187
Xe1 0.00008 0.00969 0.00166
Xe2 0.00000 -0.00009 -0.00019
Xe3 0.00007 -0.00008 0.00002
Xe4 -0.00021 -0.00026 -0.00017
Xe5 -0.00027 -0.00365 0.00205
Xe6 0.00010 0.00011 -0.00011
Xe7 -0.00086 -0.00166 0.00259
Xe8 -0.00010 -0.00024 0.00002
Xe9 -0.00002 -0.00012 0.00003
Xe10 -0.00020 -0.00003 0.00005

Xe1 moved by 0.00129 0.00433 0.01430; energy -80302.543984
Be1 0.00008 -0.00023 0.00009
Be2 -0.00002 -0.00014 0.00012
Cl1 -0.00003 -0.00001 0.00019
Cl2 0.00011 0.00006 0.00003
Cl3 0.00007 -0.00010 -0.00017
Cl4 0.00001 0.00053 -0.00010
Cl5 0.00036 -0.00022 -0.00029
Cl6 0.00015 0.00049 0.00029
Cl7 -0.00269 0.00311 0.00415
Cl8 0.00033 0.00009 0.00058
Cl9 -0.00002 0.00040 0.00033
Cl10 0.00068 0.00019 0.00270
Cl11 0.00074 0.00030 -0.00006
Cl12 -0.00029 -0.00033 0.00024
Cl13 0.00012 0.00056 -0.00027
Cl14 -0.00030 -0.00015 -0.00037
Cl15 0.00027 0.00044 0.00031
Cl16 -0.00029 0.00023 0.00003
Cl17 -0.00056 0.00010 -0.00119
Cl18 0.00050 0.00011 0.00051
Cl19 0.00025 0.00016 0.00027
Cl20 -0.00020 -0.00041 -0.00004
Cl21 -0.00051 0.00021 0.00006
Cl22 0.00004 -0.00025 0.00003
Cl23 0.00040 -0.00019 0.00140
Cl24 -0.00002 0.00258 0.00378
Xe1 0.00125 -0.00419 -0.01424
Xe2 0.00001 -0.00008 -0.00019
Xe3 0.00009 -0.00006 0.00000
Xe4 -0.00021 -0.00021 -0.00016
Xe5 0.00038 -0.00116 0.00012
Xe6 0.00010 0.00011 -0.00011
Xe7 -0.00048 -0.00148 0.00188
Xe8 -0.00010 -0.00028 -0.00001
Xe9 -0.00001 -0.00014 0.00004
Xe10 -0.00020 -0.00006 0.00005

Xe1 moved by -0.00129 -0.00433 -0.01430; energy -80302.543978
Be1 0.00018 -0.00031 -0.00001
Be2 -0.00014 -0.00021 0.00001
Cl1 -0.00002 0.00010 0.00022
Cl2 0.00014 0.00008 0.00038
Cl3 0.00007 -0.00010 -0.00008
Cl4 0.00000 0.00059 -0.00005
Cl5 0.00037 -0.00025 -0.00028
Cl6 0.00012 0.00053 0.00032
Cl7 0.00281 -0.00353 -0.00343
Cl8 -0.00084 0.00009 0.00002
Cl9 0.00005 -0.00017 0.00015
Cl10 -0.00092 -0.00027 -0.00316
Cl11 0.00059 0.00019 -0.00008
Cl12 -0.00026 -0.00032 0.00022
Cl13 0.00011 0.00055 -0.00026
Cl14 -0.00026 -0.00022 -0.00045
Cl15 -0.00031 0.00003 0.00037
Cl16 -0.00023 0.00011 0.00000
Cl17 -0.00054 0.00009 -0.00115
Cl18 0.00050 0.00013 0.00048
Cl19 0.00009 -0.00003 0.00042
Cl20 -0.00006 -0.00033 -0.00011
Cl21 -0.00049 0.00025 0.00005
Cl22 0.00001 -0.00029 0.00001
Cl23 -0.00023 -0.00011 -0.00195
Cl24 -0.00012 -0.00281 -0.00361
Xe1 -0.00090 0.00420 0.01461
Xe2 0.00001 -0.00010 -0.00019
Xe3 0.00006 -0.00009 0.00006
Xe4 -0.00022 -0.00027 -0.00018
Xe5 0.00003 0.00093 -0.00043
Xe6 0.00010 0.00011 -0.00011
Xe7 0.00062 0.00187 -0.00190
Xe8 -0.00010 -0.00024 0.00001
Xe9 -0.00002 -0.00013 0.00003
Xe10 -0.00020 -0.00005 0.00005

Xe2 moved by 0.01500 -0.00002 0.00002; energy -80302.544003
Be1 0.00013 -0.00027 0.00004
Be2 -0.00008 -0.00017 0.00007
Cl1 -0.00002 0.00004 0.00021
Cl2 0.00012 0.00007 0.00020
Cl3 0.00010 -0.00009 -0.00013
Cl4 0.00001 0.00056 -0.00007
Cl5 0.00036 -0.00023 -0.00027
Cl6 0.00014 0.00050 0.00030
Cl7 0.00012 -0.00027 0.00029
Cl8 -0.00026 0.00008 0.00029
Cl9 0.00004 0.00016 0.00026
Cl10 -0.00014 -0.00002 -0.00032
Cl11 0.00067 0.00024 -0.00007
Cl12 -0.00022 -0.00034 0.00028
Cl13 0.00012 0.00056 -0.00027
Cl14 -0.00027 -0.00017 -0.00039
Cl15 0.00004 0.00020 0.00033
Cl16 -0.00024 0.00015 -0.00001
Cl17 -0.00056 0.00010 -0.00117
Cl18 0.00049 0.00012 0.00049
Cl19 0.00017 0.00006 0.00035
Cl20 -0.00013 -0.00037 -0.00008
Cl21 -0.00049 0.00022 0.00005
Cl22 0.00005 -0.00026 0.00002
Cl23 0.00010 -0.00015 -0.00023
Cl24 -0.00008 -0.00006 0.00016
Xe1 0.00018 0.00004 0.00022
Xe2 -0.01195 -0.00030 -0.00090
Xe3 0.00284 -0.00007 0.00004
Xe4 -0.00021 -0.00024 -0.00017
Xe5 0.00345 0.00006 -0.00038
Xe6 0.00335 -0.00029 0.00031
Xe7 0.00007 0.00018 -0.00001
Xe8 -0.00006 -0.00025 0.00001
Xe9 0.00239 0.00025 0.00051
Xe10 -0.00020 -0.00005 0.00005

Xe2 moved by -0.01500 0.00002 -0.00002; energy -80302.544003
Be1 0.00013 -0.00026 0.00004
Be2 -0.00007 -0.00018 0.00007
Cl1 -0.00003 0.00005 0.00021
Cl2 0.00013 0.00007 0.00021
Cl3 0.00004 -0.00010 -0.00012
Cl4 0.00001 0.00056 -0.00008
Cl5 0.00037 -0.00024 -0.00030
Cl6 0.00013 0.00051 0.00031
Cl7 0.00012 -0.00028 0.00029
Cl8 -0.00027 0.00009 0.00030
Cl9 -0.00001 0.00009 0.00022
Cl10 -0.00015 -0.00006 -0.00031
Cl11 0.00067 0.00025 -0.00007
Cl12 -0.00034 -0.00032 0.00018
Cl13 0.00010 0.00055 -0.00026
Cl14 -0.00029 -0.00020 -0.00042
Cl15 -0.00009 0.00025 0.00033
Cl16 -0.00027 0.00019 0.00004
Cl17 -0.00055 0.00009 -0.00117
Cl18 0.00050 0.00012 0.00049
Cl19 0.00017 0.00007 0.00034
Cl20 -0.00013 -0.00038 -0.00008
Cl21 -0.00051 0.00024 0.00006
Cl22 0.00001 -0.00028 0.00002
Cl23 0.00011 -0.00013 -0.00026
Cl24 -0.00008 -0.00006 0.00018
Xe1 0.00013 0.00003 0.00022
Xe2 0.01198 0.00009 0.00054
Xe3 -0.00269 0.00002 0.00011
Xe4 -0.00021 -0.00024 -0.00017
Xe5 -0.00304 -0.00021 -0.00002
Xe6 -0.00316 0.00041 -0.00042
Xe7 0.00007 0.00018 -0.00001
Xe8 -0.00014 -0.00026 0.00000
Xe9 -0.00242 -0.00059 -0.00053
Xe10 -0.00020 -0.00005 0.00006

Xe2 moved by 0.00016 0.01500 -0.00002; energy -80302.544013
Be1 0.00013 -0.00028 0.00006
Be2 -0.00008 -0.00019 0.00009
Cl1 -0.00003 0.00006 0.00020
Cl2 0.00013 0.00007 0.00020
Cl3 0.00007 -0.00010 -0.00014
Cl4 0.00001 0.00057 -0.00008
Cl5 0.00036 -0.00024 -0.00028
Cl6 0.00014 0.00050 0.00030
Cl7 0.00010 -0.00029 0.00029
Cl8 -0.00026 0.00006 0.00030
Cl9 -0.00002 0.00021 0.00030
Cl10 -0.00008 -0.00002 -0.00034
Cl11 0.00067 0.00024 -0.00008
Cl12 -0.00026 -0.00023 0.00030
Cl13 0.00011 0.00057 -0.00024
Cl14 -0.00027 -0.00018 -0.00041
Cl15 -0.00007 0.00036 0.00039
Cl16 -0.00024 0.00016 0.00001
Cl17 -0.00055 0.00007 -0.00116
Cl18 0.00049 0.00011 0.00049
Cl19 0.00017 0.00006 0.00035
Cl20 -0.00013 -0.00037 -0.00008
Cl21 -0.00050 0.00024 0.00004
Cl22 0.00003 -0.00029 0.00002
Cl23 0.00010 -0.00014 -0.00023
Cl24 -0.00008 -0.00006 0.00016
Xe1 0.00016 0.00003 0.00023
Xe2 -0.00032 -0.01045 0.00065
Xe3 0.00003 0.00255 0.00238
Xe4 -0.00021 -0.00024 -0.00017
Xe5 0.00041 0.00221 -0.00293
Xe6 -0.00019 0.00255 -0.00278
Xe7 0.00007 0.00018 0.00000
Xe8 -0.00009 0.00085 0.00003
Xe9 0.00041 0.00145 0.00210
Xe10 -0.00020 -0.00005 0.00005

Xe2 moved by -0.00016 -0.01500 0.00002; energy -80302.544016
Be1 0.00013 -0.00025 0.00002
Be2 -0.00008 -0.00016 0.00005
Cl1 -0.00003 0.00004 0.00021
Cl2 0.00013 0.00007 0.00021
Cl3 0.00007 -0.00010 -0.00011
Cl4 0.00001 0.00056 -0.00007
Cl5 0.00037 -0.00023 -0.00028
Cl6 0.00013 0.00051 0.00031
Cl7 0.00014 -0.00027 0.00028
Cl8 -0.00027 0.00011 0.00029
Cl9 0.00004 0.00003 0.00018
Cl10 -0.00020 -0.00007 -0.00028
Cl11 0.00067 0.00025 -0.00006
Cl12 -0.00030 -0.00043 0.00016
Cl13 0.00011 0.00054 -0.00029
Cl14 -0.00028 -0.00019 -0.00041
Cl15 0.00002 0.00012 0.00027
Cl16 -0.00027 0.00018 0.00002
Cl17 -0.00056 0.00012 -0.00117
Cl18 0.00050 0.00013 0.00049
Cl19 0.00017 0.00007 0.00034
Cl20 -0.00013 -0.00038 -0.00008
Cl21 -0.00050 0.00022 0.00007
Cl22 0.00003 -0.00026 0.00001
Cl23 0.00011 -0.00014 -0.00026
Cl24 -0.00008 -0.00006 0.00018
Xe1 0.00015 0.00004 0.00021
Xe2 0.00035 0.01029 -0.00104
Xe3 0.00011 -0.00265 -0.00223
Xe4 -0.00021 -0.00024 -0.00017
Xe5 0.00000 -0.00241 0.00256
Xe6 0.00039 -0.00237 0.00264
Xe7 0.00007 0.00018 -0.00001
Xe8 -0.00011 -0.00145 -0.00003
Xe9 -0.00045 -0.00174 -0.00208
Xe10 -0.00020 -0.00005 0.00006

Xe2 moved by 0.00129 0.00433 0.01430; energy -80302.544020
Be1 0.00012 -0.00029 0.00002
Be2 -0.00007 -0.00019 0.00005
Cl1 -0.00003 0.00006 0.00021
Cl2 0.00013 0.00007 0.00021
Cl3 0.00007 -0.00009 -0.00011
Cl4 0.00001 0.00059 -0.00007
Cl5 0.00035 -0.00023 -0.00027
Cl6 0.00014 0.00050 0.00029
Cl7 0.00012 -0.00028 0.00029
Cl8 -0.00026 0.00007 0.00029
Cl9 0.00007 0.00010 0.00007
Cl10 -0.00013 -0.00004 -0.00031
Cl11 0.00066 0.00024 -0.00007
Cl12 -0.00003 -0.00004 0.00089
Cl13 0.00008 0.00053 -0.00047
Cl14 -0.00027 -0.00018 -0.00041
Cl15 -0.00004 0.00025 0.00042
Cl16 -0.00030 0.00022 -0.00002
Cl17 -0.00054 0.00008 -0.00116
Cl18 0.00049 0.00013 0.00049
Cl19 0.00016 0.00006 0.00034
Cl20 -0.00013 -0.00037 -0.00009
Cl21 -0.00050 0.00024 0.00003
Cl22 0.00002 -0.00029 0.00003
Cl23 0.00010 -0.00014 -0.00026
Cl24 -0.00008 -0.00005 0.00017
Xe1 0.00015 0.00003 0.00023
Xe2 -0.00174 -0.00230 -0.00913
Xe3 0.00019 0.00293 0.00240
Xe4 -0.00021 -0.00024 -0.00017
Xe5 0.00033 -0.00197 0.00154
Xe6 0.00055 -0.00193 0.00154
Xe7 0.00007 0.00018 -0.00001
Xe8 -0.00009 0.00011 0.00008
Xe9 0.00078 0.00229 0.00292
Xe10 -0.00020 -0.00006 0.00004

Xe2 moved by -0.00129 -0.00433 -0.01430; energy -80302.544026
Be1 0.00014 -0.00025 0.00006
Be2 -0.00009 -0.00015 0.00009
Cl1 -0.00003 0.00003 0.00020
Cl2 0.00013 0.00006 0.00020
Cl3 0.00007 -0.00011 -0.00014
Cl4 0.00000 0.00053 -0.00008
Cl5 0.00038 -0.00023 -0.00030
Cl6 0.00013 0.00051 0.00032
Cl7 0.00012 -0.00028 0.00028
Cl8 -0.00027 0.00010 0.00030
Cl9 -0.00005 0.00014 0.00040
Cl10 -0.00016 -0.00005 -0.00032
Cl11 0.00067 0.00025 -0.00007
Cl12 -0.00052 -0.00060 -0.00037
Cl13 0.00014 0.00058 -0.00006
Cl14 -0.00029 -0.00019 -0.00041
Cl15 -0.00002 0.00020 0.00024
Cl16 -0.00021 0.00012 0.00005
Cl17 -0.00056 0.00010 -0.00117
Cl18 0.00050 0.00011 0.00049
Cl19 0.00017 0.00007 0.00035
Cl20 -0.00013 -0.00038 -0.00007
Cl21 -0.00050 0.00021 0.00008
Cl22 0.00003 -0.00025 0.00001
Cl23 0.00010 -0.00014 -0.00023
Cl24 -0.00008 -0.00006 0.00017
Xe1 0.00015 0.00003 0.00022
Xe2 0.00178 0.00212 0.00876
Xe3 -0.00003 -0.00298 -0.00227
Xe4 -0.00022 -0.00023 -0.00016
Xe5 0.00006 0.00176 -0.00184
Xe6 -0.00035 0.00212 -0.00175
Xe7 0.00007 0.00018 0.00000
Xe8 -0.00011 -0.00063 -0.00007
Xe9 -0.00085 -0.00266 -0.00296
Xe10 -0.00020 -0.00004 0.00007

Xe3 moved by 0.01500 -0.00002 0.00002; energy -80302.543992
Be1 0.00000 -0.00055 0.00001
Be2 0.00002 -0.00043 0.00006
Cl1 -0.00003 0.00021 0.00023
Cl2 0.00013 0.00013 0.00014
Cl3 0.00007 -0.00003 -0.00010
Cl4 0.00012 0.00088 -0.00004
Cl5 0.00041 -0.00029 0.00064
Cl6 0.00015 0.00052 0.00031
Cl7 0.00062 0.00008 0.00006
Cl8 -0.00021 0.00003 0.00034
Cl9 -0.00002 0.00013 0.00027
Cl10 0.00128 0.00153 -0.00192
Cl11 0.00056 0.00020 -0.00002
Cl12 0.00024 -0.00042 0.00149
Cl13 0.00173 0.00257 -0.00261
Cl14 -0.00026 -0.00017 -0.00043
Cl15 0.00284 -0.00106 0.00198
Cl16 -0.00026 0.00018 0.00000
Cl17 -0.00058 0.00008 -0.00118
Cl18 0.00051 0.00009 0.00053
Cl19 0.00007 -0.00004 0.00036
Cl20 -0.00008 -0.00030 -0.00010
Cl21 0.00253 0.00006 0.00002
Cl22 0.00060 -0.00028 -0.00011
Cl23 0.00012 -0.00012 -0.00023
Cl24 -0.00008 -0.00007 0.00015
Xe1 0.00014 0.00003 0.00024
Xe2 0.00278 -0.00020 -0.00034
Xe3 -0.01345 -0.00221 0.00067
Xe4 -0.00019 -0.00026 -0.00017
Xe5 0.00022 -0.00014 -0.00019
Xe6 0.00014 0.00007 -0.00014
Xe7 0.00011 0.00020 -0.00001
Xe8 -0.00010 -0.00026 0.00000
Xe9 0.00001 -0.00014 0.00003
Xe10 -0.00018 -0.00004 0.00005

Xe3 moved by -0.01500 0.00002 -0.00002; energy -80302.543990
Be1 0.00025 0.00002 0.00007
Be2 -0.00018 0.00009 0.00007
Cl1 -0.00003 -0.00012 0.00018
Cl2 0.00012 0.00000 0.00027
Cl3 0.00007 -0.00017 -0.00015
Cl4 -0.00011 0.00023 -0.00011
Cl5 0.00031 -0.00019 -0.00121
Cl6 0.00012 0.00049 0.00031
Cl7 -0.00037 -0.00063 0.00051
Cl8 -0.00032 0.00014 0.00025
Cl9 0.00005 0.00011 0.00021
Cl10 -0.00154 -0.00158 0.00126
Cl11 0.00077 0.00028 -0.00012
Cl12 -0.00080 -0.00027 -0.00101
Cl13 -0.00153 -0.00150 0.00214
Cl14 -0.00030 -0.00020 -0.00038
Cl15 -0.00289 0.00162 -0.00141
Cl16 -0.00026 0.00017 0.00003
Cl17 -0.00053 0.00011 -0.00116
Cl18 0.00049 0.00015 0.00046
Cl19 0.00027 0.00017 0.00033
Cl20 -0.00018 -0.00045 -0.00005
Cl21 -0.00353 0.00050 0.00018
Cl22 -0.00054 -0.00025 0.00016
Cl23 0.00008 -0.00016 -0.00026
Cl24 -0.00008 -0.00004 0.00019
Xe1 0.00016 0.00003 0.00021
Xe2 -0.00275 -0.00007 -0.00011
Xe3 0.01358 0.00199 -0.00058
Xe4 -0.00024 -0.00022 -0.00017
Xe5 0.00018 -0.00011 -0.00010
Xe6 0.00005 0.00015 -0.00008
Xe7 0.00003 0.00016 0.00000
Xe8 -0.00010 -0.00025 0.00000
Xe9 -0.00004 -0.00014 0.00003
Xe10 -0.00023 -0.00006 0.00005

Xe3 moved by 0.00016 0.01500 -0.00002; energy -80302.544005
Be1 0.00001 -0.00038 0.00000
Be2 0.00002 -0.00027 0.00005
Cl1 -0.00003 0.00008 0.00021
Cl2 0.00013 0.00009 0.00017
Cl3 0.00007 -0.00009 -0.00009
Cl4 0.00009 0.00073 -0.00004
Cl5 0.00035 -0.00033 -0.00035
Cl6 0.00014 0.00055 0.00021
Cl7 0.00055 -0.00011 0.00016
Cl8 -0.00028 0.00010 0.00030
Cl9 -0.00002 0.00013 0.00026
Cl10 0.00034 0.00165 -0.00231
Cl11 0.00061 0.00022 -0.00004
Cl12 -0.00055 0.00097 0.00016
Cl13 0.00218 0.00193 -0.00220
Cl14 -0.00027 -0.00018 -0.00042
Cl15 -0.00025 0.00142 0.00010
Cl16 -0.00026 0.00018 0.00000
Cl17 -0.00075 -0.00003 -0.00120
Cl18 0.00052 0.00005 0.00051
Cl19 0.00012 0.00001 0.00036
Cl20 -0.00011 -0.00034 -0.00008
Cl21 0.00026 0.00221 0.00157
Cl22 -0.00084 0.00119 0.00100
Cl23 0.00011 -0.00013 -0.00024
Cl24 -0.00008 -0.00006 0.00016
Xe1 0.00015 0.00003 0.00024
Xe2 -0.00001 0.00248 0.00209
Xe3 -0.00215 -0.01152 -0.00024
Xe4 -0.00020 -0.00025 -0.00017
Xe5 0.00021 -0.00010 -0.00015
Xe6 0.00013 0.00004 -0.00012
Xe7 0.00010 0.00019 -0.00001
Xe8 -0.00008 -0.00029 0.00001
Xe9 -0.00001 -0.00014 0.00003
Xe10 -0.00018 -0.00005 0.00005

Xe3 moved by -0.00016 -0.01500 0.00002; energy -80302.544008
Be1 0.00024 -0.00015 0.00008
Be2 -0.00018 -0.00007 0.00008
Cl1 -0.00002 0.00001 0.00020
Cl2 0.00012 0.00004 0.00024
Cl3 0.00007 -0.00011 -0.00017
Cl4 -0.00008 0.00039 -0.00011
Cl5 0.00038 -0.00014 -0.00023
Cl6 0.00013 0.00046 0.00040
Cl7 -0.00030 -0.00044 0.00042
Cl8 -0.00025 0.00007 0.00029
Cl9 0.00004 0.00011 0.00022
Cl10 -0.00062 -0.00169 0.00162
Cl11 0.00073 0.00026 -0.00009
Cl12 -0.00004 -0.00168 0.00034
Cl13 -0.00199 -0.00083 0.00171
Cl14 -0.00028 -0.00019 -0.00040
Cl15 0.00021 -0.00093 0.00054
Cl16 -0.00026 0.00017 0.00003
Cl17 -0.00035 0.00021 -0.00114
Cl18 0.00047 0.00019 0.00047
Cl19 0.00022 0.00013 0.00033
Cl20 -0.00015 -0.00041 -0.00008
Cl21 -0.00122 -0.00172 -0.00143
Cl22 0.00084 -0.00165 -0.00092
Cl23 0.00009 -0.00015 -0.00025
Cl24 -0.00008 -0.00006 0.00018
Xe1 0.00016 0.00003 0.00021
Xe2 0.00003 -0.00272 -0.00253
Xe3 0.00238 0.01131 0.00031
Xe4 -0.00023 -0.00023 -0.00017
Xe5 0.00019 -0.00015 -0.00014
Xe6 0.00006 0.00016 -0.00010
Xe7 0.00005 0.00017 0.00000
Xe8 -0.00012 -0.00022 -0.00001
Xe9 -0.00002 -0.00014 0.00004
Xe10 -0.00022 -0.00006 0.00005

Xe3 moved by 0.00129 0.00433 0.01430; energy -80302.544010
Be1 0.00019 -0.00004 0.00006
Be2 -0.00012 0.00004 0.00007
Cl1 -0.00002 -0.00011 0.00018
Cl2 0.00012 0.00001 0.00024
Cl3 0.00007 -0.00015 -0.00013
Cl4 -0.00008 0.00032 -0.00010
Cl5 0.00154 -0.00044 0.00240
Cl6 0.00011 0.00044 -0.00013
Cl7 -0.00018 -0.00038 0.00036
Cl8 -0.00025 0.00006 0.00031
Cl9 0.00003 0.00011 0.00023
Cl10 -0.00039 -0.00106 0.00048
Cl11 0.00073 0.00026 -0.00010
Cl12 0.00091 0.00004 -0.00008
Cl13 -0.00154 -0.00088 0.00092
Cl14 -0.00030 -0.00020 -0.00039
Cl15 0.00089 0.00001 0.00051
Cl16 -0.00026 0.00017 0.00001
Cl17 -0.00067 0.00006 -0.00118
Cl18 0.00052 0.00009 0.00049
Cl19 0.00021 0.00013 0.00032
Cl20 -0.00015 -0.00043 -0.00006
Cl21 -0.00014 0.00304 0.00204
Cl22 -0.00028 0.00048 0.00068
Cl23 0.00010 -0.00016 -0.00025
Cl24 -0.00008 -0.00004 0.00017
Xe1 0.00016 0.00005 0.00019
Xe2 0.00020 0.00281 0.00212
Xe3 -0.00111 -0.00383 -0.01033
Xe4 -0.00022 -0.00024 -0.00017
Xe5 0.00020 0.00001 0.00105
Xe6 0.00009 0.00010 -0.00003
Xe7 0.00006 0.00017 -0.00001
Xe8 -0.00009 -0.00027 0.00001
Xe9 -0.00001 -0.00015 0.00003
Xe10 -0.00021 -0.00006 0.00005

Xe3 moved by -0.00129 -0.00433 -0.01430; energy -80302.544010
Be1 0.00007 -0.00049 0.00002
Be2 -0.00004 -0.00038 0.00007
Cl1 -0.00003 0.00020 0.00023
Cl2 0.00013 0.00012 0.00017
Cl3 0.00007 -0.00005 -0.00013
Cl4 0.00009 0.00080 -0.00006
Cl5 -0.00076 -0.00004 -0.00282
Cl6 0.00017 0.00057 0.00073
Cl7 0.00042 -0.00018 0.00021
Cl8 -0.00028 0.00011 0.00028
Cl9 -0.00001 0.00013 0.00026
Cl10 0.00010 0.00099 -0.00110
Cl11 0.00061 0.00022 -0.00004
Cl12 -0.00144 -0.00068 0.00054
Cl13 0.00175 0.00197 -0.00145
Cl14 -0.00026 -0.00017 -0.00042
Cl15 -0.00097 0.00045 0.00014
Cl16 -0.00025 0.00017 0.00002
Cl17 -0.00043 0.00013 -0.00116
Cl18 0.00047 0.00015 0.00049
Cl19 0.00013 0.00000 0.00037
Cl20 -0.00011 -0.00032 -0.00010
Cl21 -0.00084 -0.00250 -0.00188
Cl22 0.00033 -0.00101 -0.00063
Cl23 0.00011 -0.00012 -0.00024
Cl24 -0.00008 -0.00007 0.00017
Xe1 0.00015 0.00002 0.00025
Xe2 -0.00019 -0.00308 -0.00255
Xe3 0.00123 0.00368 0.01034
Xe4 -0.00021 -0.00023 -0.00016
Xe5 0.00020 -0.00026 -0.00142
Xe6 0.00010 0.00012 -0.00019
Xe7 0.00008 0.00019 0.00000
Xe8 -0.00011 -0.00025 -0.00001
Xe9 -0.00002 -0.00013 0.00003
Xe10 -0.00020 -0.00004 0.00005

Xe4 moved by 0.01500 -0.00002 0.00002; energy -80302.544009
Be1 0.00020 0.00006 -0.00009
Be2 -0.00016 0.00013 -0.00014
Cl1 0.00073 -0.00029 0.00024
Cl2 -0.00009 0.00000 0.00034
Cl3 0.00012 -0.00019 0.00002
Cl4 -0.00006 0.00033 -0.00007
Cl5 0.00370 -0.00494 -0.00241
Cl6 0.00285 0.00395 0.00139
Cl7 0.00014 -0.00028 0.00029
Cl8 -0.00026 0.00009 0.00029
Cl9 0.00008 0.00018 0.00011
Cl10 -0.00016 -0.00005 -0.00032
Cl11 0.00068 0.00026 -0.00008
Cl12 0.00002 -0.00076 0.00000
Cl13 0.00019 0.00077 -0.00034
Cl14 -0.00032 -0.00021 -0.00039
Cl15 -0.00005 0.00022 0.00035
Cl16 0.00034 -0.00015 0.00067
Cl17 -0.00050 0.00007 -0.00115
Cl18 0.00048 0.00016 0.00047
Cl19 0.00019 0.00008 0.00036
Cl20 -0.00005 -0.00026 -0.00019
Cl21 -0.00104 -0.00001 0.00091
Cl22 0.00023 -0.00004 -0.00011
Cl23 0.00142 -0.00019 -0.00025
Cl24 0.00199 -0.00007 0.00025
Xe1 0.00018 0.00003 0.00022
Xe2 0.00001 -0.00009 -0.00018
Xe3 0.00010 -0.00006 0.00003
Xe4 -0.01092 0.00086 0.00035
Xe5 0.00022 -0.00013 -0.00016
Xe6 0.00010 0.00011 -0.00011
Xe7 0.00002 0.00016 0.00003
Xe8 -0.00010 -0.00026 0.00000
Xe9 -0.00001 -0.00014 0.00004
Xe10 -0.00028 0.00065 -0.00036

Xe4 moved by -0.01500 0.00002 -0.00002; energy -80302.544016
Be1 0.00006 -0.00058 0.00016
Be2 0.00001 -0.00047 0.00027
Cl1 -0.00079 0.00041 0.00015
Cl2 0.00034 0.00011 0.00008
Cl3 0.00002 -0.00001 -0.00027
Cl4 0.00007 0.00079 -0.00008
Cl5 -0.00293 0.00437 0.00180
Cl6 -0.00257 -0.00308 -0.00085
Cl7 0.00010 -0.00028 0.00029
Cl8 -0.00027 0.00008 0.00030
Cl9 -0.00006 0.00006 0.00038
Cl10 -0.00013 -0.00004 -0.00030
Cl11 0.00065 0.00023 -0.00006
Cl12 -0.00057 0.00010 0.00046
Cl13 0.00003 0.00035 -0.00019
Cl14 -0.00023 -0.00016 -0.00043
Cl15 -0.00001 0.00024 0.00031
Cl16 -0.00084 0.00049 -0.00061
Cl17 -0.00060 0.00012 -0.00118
Cl18 0.00051 0.00008 0.00051
Cl19 0.00015 0.00005 0.00033
Cl20 -0.00021 -0.00049 0.00003
Cl21 0.00004 0.00047 -0.00078
Cl22 -0.00017 -0.00050 0.00014
Cl23 -0.00120 -0.00008 -0.00023
Cl24 -0.00214 0.00006 0.00018
Xe1 0.00013 0.00003 0.00022
Xe2 0.00001 -0.00009 -0.00019
Xe3 0.00004 -0.00009 0.00004
Xe4 0.01039 -0.00123 -0.00068
Xe5 0.00018 -0.00012 -0.00014
Xe6 0.00009 0.00011 -0.00011
Xe7 0.00012 0.00020 -0.00004
Xe8 -0.00010 -0.00026 0.00000
Xe9 -0.00002 -0.00013 0.00003
Xe10 -0.00012 -0.00074 0.00046

Xe4 moved by 0.00016 0.01500 -0.00002; energy -80302.543964
Be1 0.00004 -0.00029 0.00011
Be2 0.00001 -0.00013 0.00015
Cl1 -0.00015 0.00078 -0.00011
Cl2 0.00004 0.00456 -0.00048
Cl3 0.00006 -0.00013 -0.00018
Cl4 0.00001 0.00064 -0.00006
Cl5 -0.00374 0.00314 0.00157
Cl6 0.00322 0.00094 0.00042
Cl7 0.00010 -0.00027 0.00028
Cl8 -0.00025 0.00008 0.00030
Cl9 0.00002 0.00019 0.00026
Cl10 -0.00014 -0.00005 -0.00030
Cl11 0.00073 0.00027 -0.00011
Cl12 -0.00058 0.00008 0.00047
Cl13 0.00006 0.00035 -0.00021
Cl14 -0.00039 -0.00023 -0.00034
Cl15 0.00000 0.00024 0.00031
Cl16 -0.00047 0.00044 -0.00035
Cl17 -0.00055 0.00010 -0.00114
Cl18 0.00049 0.00011 0.00051
Cl19 0.00015 0.00005 0.00034
Cl20 -0.00018 -0.00050 -0.00001
Cl21 -0.00013 0.00125 0.00153
Cl22 -0.00014 -0.00048 0.00013
Cl23 -0.00053 0.00234 0.00211
Cl24 0.00065 0.00052 0.00162
Xe1 0.00017 0.00006 0.00024
Xe2 0.00001 -0.00009 -0.00019
Xe3 0.00005 -0.00009 0.00004
Xe4 0.00069 -0.01691 -0.00473
Xe5 0.00018 -0.00011 -0.00015
Xe6 0.00009 0.00011 -0.00011
Xe7 0.00011 0.00016 -0.00004
Xe8 -0.00010 -0.00026 0.00001
Xe9 -0.00002 -0.00014 0.00004
Xe10 0.00049 0.00327 -0.00193

Xe4 moved by -0.00016 -0.01500 0.00002; energy -80302.543971
Be1 0.00021 -0.00023 -0.00003
Be2 -0.00017 -0.00020 -0.00002
Cl1 0.00010 -0.00066 0.00050
Cl2 0.00022 -0.00420 0.00086
Cl3 0.00007 -0.00007 -0.00007
Cl4 0.00000 0.00048 -0.00009
Cl5 0.00457 -0.00368 -0.00219
Cl6 -0.00298 -0.00001 0.00016
Cl7 0.00014 -0.00028 0.00029
Cl8 -0.00028 0.00009 0.00029
Cl9 0.00000 0.00006 0.00022
Cl10 -0.00014 -0.00004 -0.00033
Cl11 0.00060 0.00021 -0.00003
Cl12 0.00003 -0.00074 -0.00001
Cl13 0.00016 0.00076 -0.00032
Cl14 -0.00017 -0.00013 -0.00048
Cl15 -0.00005 0.00021 0.00035
Cl16 -0.00004 -0.00010 0.00038
Cl17 -0.00055 0.00009 -0.00119
Cl18 0.00050 0.00013 0.00047
Cl19 0.00019 0.00009 0.00035
Cl20 -0.00008 -0.00025 -0.00015
Cl21 -0.00087 -0.00079 -0.00143
Cl22 0.00020 -0.00006 -0.00010
Cl23 0.00072 -0.00256 -0.00251
Cl24 -0.00080 -0.00063 -0.00124
Xe1 0.00014 0.00001 0.00020
Xe2 0.00001 -0.00009 -0.00018
Xe3 0.00009 -0.00006 0.00003
Xe4 -0.00115 0.01640 0.00434
Xe5 0.00022 -0.00014 -0.00015
Xe6 0.00010 0.00011 -0.00011
Xe7 0.00003 0.00020 0.00003
Xe8 -0.00010 -0.00026 0.00000
Xe9 -0.00001 -0.00014 0.00003
Xe10 -0.00092 -0.00352 0.00213

Xe4 moved by 0.00129 0.00433 0.01430; energy -80302.543983
Be1 0.00023 -0.00052 0.00000
Be2 -0.00017 -0.00042 0.00004
Cl1 0.00010 -0.00008 0.00054
Cl2 0.00006 0.00109 -0.00005
Cl3 0.00007 -0.00002 -0.00014
Cl4 0.00002 0.00075 -0.00005
Cl5 -0.00230 0.00202 0.00022
Cl6 0.00203 0.00115 0.00175
Cl7 0.00012 -0.00027 0.00030
Cl8 -0.00026 0.00008 0.00029
Cl9 0.00013 0.00011 0.00031
Cl10 -0.00015 -0.00006 -0.00032
Cl11 0.00063 0.00023 -0.00004
Cl12 -0.00043 -0.00011 0.00037
Cl13 0.00008 0.00043 -0.00024
Cl14 -0.00023 -0.00016 -0.00044
Cl15 -0.00001 0.00024 0.00032
Cl16 0.00014 0.00008 0.00081
Cl17 -0.00046 0.00005 -0.00118
Cl18 0.00046 0.00015 0.00046
Cl19 0.00017 0.00006 0.00034
Cl20 -0.00016 -0.00041 -0.00004
Cl21 -0.00016 0.00250 0.00467
Cl22 0.00005 -0.00028 -0.00041
Cl23 -0.00096 0.00322 0.00288
Cl24 0.00127 0.00082 0.00163
Xe1 0.00015 0.00004 0.00024
Xe2 0.00001 -0.00009 -0.00019
Xe3 0.00007 -0.00008 0.00003
Xe4 -0.00035 -0.00929 -0.01221
Xe5 0.00022 -0.00013 -0.00018
Xe6 0.00009 0.00011 -0.00011
Xe7 0.00008 0.00017 -0.00001
Xe8 -0.00011 -0.00025 -0.00001
Xe9 -0.00001 -0.00013 0.00002
Xe10 -0.00040 -0.00101 0.00042

Xe4 moved by -0.00129 -0.00433 -0.01430; energy -80302.543990
Be1 0.00002 -0.00001 0.00008
Be2 0.00002 0.00007 0.00010
Cl1 -0.00015 0.00017 -0.00013
Cl2 0.00019 -0.00096 0.00045
Cl3 0.00007 -0.00018 -0.00011
Cl4 0.00000 0.00038 -0.00010
Cl5 0.00306 -0.00251 -0.00078
Cl6 -0.00177 -0.00019 -0.00117
Cl7 0.00012 -0.00028 0.00027
Cl8 -0.00027 0.00009 0.00030
Cl9 -0.00009 0.00012 0.00020
Cl10 -0.00014 -0.00003 -0.00030
Cl11 0.00071 0.00026 -0.00009
Cl12 -0.00012 -0.00054 0.00009
Cl13 0.00015 0.00068 -0.00029
Cl14 -0.00033 -0.00021 -0.00037
Cl15 -0.00004 0.00022 0.00034
Cl16 -0.00064 0.00026 -0.00075
Cl17 -0.00065 0.00014 -0.00115
Cl18 0.00054 0.00009 0.00052
Cl19 0.00017 0.00007 0.00035
Cl20 -0.00010 -0.00034 -0.00011
Cl21 -0.00084 -0.00215 -0.00481
Cl22 0.00000 -0.00027 0.00045
Cl23 0.00111 -0.00336 -0.00324
Cl24 -0.00138 -0.00091 -0.00125
Xe1 0.00015 0.00002 0.00020
Xe2 0.00001 -0.00009 -0.00018
Xe3 0.00008 -0.00007 0.00004
Xe4 -0.00011 0.00884 0.01194
Xe5 0.00019 -0.00012 -0.00011
Xe6 0.00010 0.00011 -0.00011
Xe7 0.00006 0.00019 0.00000
Xe8 -0.00009 -0.00027 0.00001
Xe9 -0.00002 -0.00014 0.00004
Xe10 0.00000 0.00091 -0.00033

Xe5 moved by 0.01500 -0.00002 0.00002; energy -80302.544018
Be1 0.00013 -0.00030 0.00011
Be2 -0.00008 -0.00020 0.00014
Cl1 -0.00003 0.00006 0.00019
Cl2 0.00012 0.00008 0.00015
Cl3 0.00007 -0.00009 -0.00018
Cl4 0.00001 0.00058 -0.00009
Cl5 0.00036 -0.00020 -0.00030
Cl6 0.00013 0.00052 0.00031
Cl7 0.00009 -0.00029 0.00029
Cl8 -0.00030 0.00007 0.00030
Cl9 0.00189 0.00119 0.00266
Cl10 0.00030 -0.00031 -0.00056
Cl11 0.00070 0.00024 -0.00008
Cl12 -0.00030 -0.00037 0.00025
Cl13 0.00012 0.00058 -0.00028
Cl14 -0.00025 -0.00016 -0.00042
Cl15 0.00029 0.00057 0.00086
Cl16 0.00138 -0.00125 -0.00250
Cl17 -0.00054 0.00008 -0.00116
Cl18 0.00049 0.00013 0.00048
Cl19 0.00018 0.00006 0.00032
Cl20 -0.00014 -0.00038 -0.00007
Cl21 -0.00052 0.00018 0.00009
Cl22 0.00004 -0.00025 0.00000
Cl23 -0.00009 -0.00030 -0.00018
Cl24 -0.00008 0.00003 0.00013
Xe1 0.00303 0.00052 -0.00002
Xe2 0.00326 0.00002 -0.00033
Xe3 0.00009 -0.00006 0.00003
Xe4 -0.00020 -0.00025 -0.00015
Xe5 -0.01014 -0.00020 0.00008
Xe6 0.00013 0.00011 -0.00011
Xe7 0.00009 0.00019 -0.00001
Xe8 -0.00010 -0.00026 0.00000
Xe9 -0.00003 -0.00014 0.00001
Xe10 -0.00010 -0.00019 0.00003

Xe5 moved by -0.01500 0.00002 -0.00002; energy -80302.544012
Be1 0.00013 -0.00024 -0.00003
Be2 -0.00008 -0.00014 -0.00001
Cl1 -0.00003 0.00003 0.00022
Cl2 0.00013 0.00005 0.00026
Cl3 0.00007 -0.00011 -0.00007
Cl4 0.00000 0.00054 -0.00006
Cl5 0.00038 -0.00027 -0.00027
Cl6 0.00014 0.00049 0.00030
Cl7 0.00015 -0.00026 0.00028
Cl8 -0.00023 0.00010 0.00029
Cl9 -0.00187 -0.00100 -0.00225
Cl10 -0.00059 0.00023 -0.00007
Cl11 0.00064 0.00024 -0.00006
Cl12 -0.00026 -0.00028 0.00021
Cl13 0.00010 0.00054 -0.00025
Cl14 -0.00031 -0.00021 -0.00040
Cl15 -0.00033 -0.00009 -0.00017
Cl16 -0.00187 0.00157 0.00247
Cl17 -0.00057 0.00011 -0.00117
Cl18 0.00050 0.00012 0.00050
Cl19 0.00015 0.00007 0.00037
Cl20 -0.00012 -0.00036 -0.00009
Cl21 -0.00048 0.00028 0.00002
Cl22 0.00002 -0.00030 0.00004
Cl23 0.00029 0.00002 -0.00030
Cl24 -0.00007 -0.00014 0.00021
Xe1 -0.00272 -0.00034 0.00039
Xe2 -0.00323 -0.00030 0.00007
Xe3 0.00005 -0.00009 0.00004
Xe4 -0.00023 -0.00022 -0.00019
Xe5 0.01051 0.00000 -0.00032
Xe6 0.00007 0.00011 -0.00011
Xe7 0.00005 0.00017 0.00000
Xe8 -0.00010 -0.00026 0.00000
Xe9 0.00000 -0.00013 0.00006
Xe10 -0.00030 0.00008 0.00008

Xe5 moved by 0.00016 0.01500 -0.00002; energy -80302.544009
Be1 0.00013 -0.00024 0.00000
Be2 -0.00008 -0.00015 0.00003
Cl1 -0.00003 0.00003 0.00021
Cl2 0.00013 0.00006 0.00024
Cl3 0.00007 -0.00011 -0.00009
Cl4 0.00000 0.00054 -0.00007
Cl5 0.00037 -0.00024 -0.00028
Cl6 0.00014 0.00050 0.00030
Cl7 0.00011 -0.00048 0.00025
Cl8 -0.00029 0.00006 0.00028
Cl9 0.00095 0.00098 0.00020
Cl10 -0.00077 0.00150 0.00076
Cl11 0.00069 0.00024 -0.00009
Cl12 -0.00027 -0.00030 0.00023
Cl13 0.00011 0.00055 -0.00025
Cl14 -0.00031 -0.00022 -0.00039
Cl15 0.00062 0.00059 0.00047
Cl16 -0.00146 0.00053 0.00122
Cl17 -0.00055 0.00008 -0.00117
Cl18 0.00049 0.00012 0.00048
Cl19 0.00016 0.00006 0.00036
Cl20 -0.00012 -0.00037 -0.00009
Cl21 -0.00050 0.00024 0.00004
Cl22 0.00003 -0.00027 0.00002
Cl23 0.00002 0.00000 -0.00099
Cl24 -0.00006 -0.00002 0.00002
Xe1 0.00070 0.00355 -0.00201
Xe2 0.00018 0.00220 -0.00282
Xe3 0.00006 -0.00005 0.00017
Xe4 -0.00022 -0.00022 -0.00018
Xe5 -0.00003 -0.01096 0.00310
Xe6 0.00009 0.00011 -0.00011
Xe7 0.00008 0.00018 -0.00001
Xe8 -0.00010 -0.00029 0.00001
Xe9 -0.00010 0.00179 0.00011
Xe10 -0.00025 0.00001 0.00005

Xe5 moved by -0.00016 -0.01500 0.00002; energy -80302.544013
Be1 0.00013 -0.00029 0.00008
Be2 -0.00008 -0.00020 0.00011
Cl1 -0.00003 0.00006 0.00020
Cl2 0.00012 0.00008 0.00017
Cl3 0.00007 -0.00009 -0.00016
Cl4 0.00001 0.00058 -0.00008
Cl5 0.00036 -0.00023 -0.00028
Cl6 0.00013 0.00052 0.00031
Cl7 0.00013 -0.00008 0.00032
Cl8 -0.00024 0.00011 0.00031
Cl9 -0.00092 -0.00076 0.00027
Cl10 0.00045 -0.00152 -0.00134
Cl11 0.00064 0.00024 -0.00005
Cl12 -0.00029 -0.00035 0.00023
Cl13 0.00012 0.00056 -0.00027
Cl14 -0.00025 -0.00015 -0.00043
Cl15 -0.00065 -0.00012 0.00021
Cl16 0.00095 -0.00018 -0.00122
Cl17 -0.00056 0.00011 -0.00116
Cl18 0.00051 0.00012 0.00050
Cl19 0.00018 0.00007 0.00033
Cl20 -0.00014 -0.00038 -0.00007
Cl21 -0.00050 0.00022 0.00006
Cl22 0.00002 -0.00027 0.00002
Cl23 0.00019 -0.00028 0.00051
Cl24 -0.00009 -0.00009 0.00032
Xe1 -0.00038 -0.00339 0.00237
Xe2 -0.00016 -0.00242 0.00252
Xe3 0.00008 -0.00010 -0.00011
Xe4 -0.00021 -0.00025 -0.00016
Xe5 0.00042 0.01072 -0.00339
Xe6 0.00010 0.00011 -0.00011
Xe7 0.00006 0.00018 -0.00001
Xe8 -0.00010 -0.00023 -0.00001
Xe9 0.00007 -0.00219 -0.00005
Xe10 -0.00015 -0.00011 0.00005

Xe5 moved by 0.00129 0.00433 0.01430; energy -80302.544021
Be1 0.00012 -0.00023 -0.00001
Be2 -0.00007 -0.00014 0.00002
Cl1 -0.00003 0.00002 0.00022
Cl2 0.00014 0.00006 0.00025
Cl3 0.00007 -0.00011 -0.00008
Cl4 0.00000 0.00054 -0.00007
Cl5 0.00038 -0.00026 -0.00028
Cl6 0.00014 0.00050 0.00029
Cl7 0.00012 -0.00037 0.00028
Cl8 -0.00024 0.00007 0.00030
Cl9 0.00225 0.00053 0.00040
Cl10 -0.00067 0.00127 0.00068
Cl11 0.00066 0.00025 -0.00007
Cl12 -0.00025 -0.00027 0.00021
Cl13 0.00009 0.00053 -0.00026
Cl14 -0.00031 -0.00021 -0.00039
Cl15 0.00083 0.00071 0.00063
Cl16 -0.00232 0.00114 0.00181
Cl17 -0.00057 0.00009 -0.00118
Cl18 0.00050 0.00012 0.00050
Cl19 0.00014 0.00006 0.00037
Cl20 -0.00011 -0.00036 -0.00010
Cl21 -0.00050 0.00024 0.00003
Cl22 0.00004 -0.00029 0.00001
Cl23 0.00024 -0.00081 0.00227
Cl24 -0.00002 -0.00025 0.00065
Xe1 0.00021 -0.00098 0.00050
Xe2 0.00016 -0.00204 0.00153
Xe3 0.00003 -0.00007 0.00136
Xe4 -0.00022 -0.00023 -0.00020
Xe5 -0.00052 -0.00019 -0.00971
Xe6 0.00010 0.00011 -0.00010
Xe7 0.00008 0.00019 -0.00001
Xe8 -0.00010 -0.00026 0.00001
Xe9 -0.00006 0.00056 0.00009
Xe10 -0.00030 0.00008 0.00007

Xe5 moved by -0.00129 -0.00433 -0.01430; energy -80302.544026
Be1 0.00013 -0.00030 0.00009
Be2 -0.00008 -0.00020 0.00012
Cl1 -0.00003 0.00007 0.00020
Cl2 0.00012 0.00008 0.00016
Cl3 0.00007 -0.00009 -0.00017
Cl4 0.00001 0.00058 -0.00008
Cl5 0.00035 -0.00021 -0.00029
Cl6 0.00013 0.00051 0.00032
Cl7 0.00012 -0.00019 0.00030
Cl8 -0.00029 0.00010 0.00029
Cl9 -0.00228 -0.00033 0.00003
Cl10 0.00036 -0.00130 -0.00127
Cl11 0.00068 0.00024 -0.00007
Cl12 -0.00031 -0.00038 0.00025
Cl13 0.00013 0.00058 -0.00027
Cl14 -0.00024 -0.00015 -0.00043
Cl15 -0.00085 -0.00023 0.00005
Cl16 0.00186 -0.00083 -0.00183
Cl17 -0.00054 0.00010 -0.00115
Cl18 0.00049 0.00013 0.00049
Cl19 0.00020 0.00007 0.00032
Cl20 -0.00015 -0.00039 -0.00006
Cl21 -0.00050 0.00021 0.00008
Cl22 0.00002 -0.00026 0.00002
Cl23 -0.00003 0.00058 -0.00288
Cl24 -0.00014 0.00014 -0.00032
Xe1 0.00009 0.00104 -0.00004
Xe2 -0.00012 0.00183 -0.00189
Xe3 0.00011 -0.00008 -0.00120
Xe4 -0.00020 -0.00024 -0.00013
Xe5 0.00091 -0.00007 0.00949
Xe6 0.00010 0.00011 -0.00011
Xe7 0.00006 0.00017 0.00000
Xe8 -0.00010 -0.00026 0.00000
Xe9 0.00003 -0.00084 -0.00002
Xe10 -0.00010 -0.00019 0.00003

Xe6 moved by 0.01500 -0.00002 0.00002; energy -80302.544018
Be1 0.00012 -0.00029 -0.00004
Be2 -0.00014 -0.00006 0.00015
Cl1 0.00008 0.00006 0.00020
Cl2 0.00009 0.00006 0.00018
Cl3 0.00206 0.00068 -0.00090
Cl4 -0.00002 0.00057 0.00009
Cl5 0.00031 -0.00017 -0.00024
Cl6 0.00017 0.00047 0.00028
Cl7 0.00013 -0.00027 0.00029
Cl8 -0.00026 0.00008 0.00028
Cl9 0.00001 0.00012 0.00024
Cl10 -0.00015 -0.00004 -0.00031
Cl11 0.00066 0.00024 -0.00007
Cl12 0.00018 -0.00123 -0.00056
Cl13 0.00179 0.00152 0.00229
Cl14 -0.00028 -0.00019 -0.00040
Cl15 -0.00003 0.00023 0.00033
Cl16 -0.00025 0.00017 0.00001
Cl17 -0.00056 0.00014 -0.00116
Cl18 0.00048 0.00019 0.00049
Cl19 0.00018 0.00007 0.00035
Cl20 -0.00013 -0.00038 -0.00006
Cl21 -0.00050 0.00023 0.00005
Cl22 0.00004 -0.00028 0.00002
Cl23 0.00010 -0.00014 -0.00024
Cl24 -0.00008 -0.00006 0.00017
Xe1 0.00015 0.00003 0.00022
Xe2 0.00326 -0.00037 0.00005
Xe3 0.00012 -0.00004 0.00002
Xe4 -0.00021 -0.00024 -0.00017
Xe5 0.00023 -0.00012 -0.00015
Xe6 -0.01002 -0.00072 -0.00149
Xe7 0.00007 0.00018 0.00000
Xe8 0.00254 -0.00025 0.00002
Xe9 0.00003 -0.00014 0.00004
Xe10 -0.00020 -0.00005 0.00005

Xe6 moved by -0.01500 0.00002 -0.00002; energy -80302.544015
Be1 0.00014 -0.00024 0.00012
Be2 -0.00002 -0.00029 -0.00002
Cl1 -0.00013 0.00003 0.00022
Cl2 0.00016 0.00008 0.00024
Cl3 -0.00194 -0.00094 0.00072
Cl4 0.00003 0.00056 -0.00025
Cl5 0.00042 -0.00030 -0.00032
Cl6 0.00010 0.00055 0.00033
Cl7 0.00011 -0.00029 0.00028
Cl8 -0.00027 0.00009 0.00031
Cl9 0.00001 0.00012 0.00024
Cl10 -0.00014 -0.00004 -0.00031
Cl11 0.00067 0.00024 -0.00007
Cl12 -0.00075 0.00058 0.00103
Cl13 -0.00155 -0.00036 -0.00273
Cl14 -0.00028 -0.00018 -0.00041
Cl15 -0.00002 0.00023 0.00033
Cl16 -0.00026 0.00017 0.00001
Cl17 -0.00055 0.00005 -0.00117
Cl18 0.00051 0.00006 0.00050
Cl19 0.00016 0.00006 0.00034
Cl20 -0.00013 -0.00037 -0.00009
Cl21 -0.00050 0.00022 0.00006
Cl22 0.00002 -0.00027 0.00001
Cl23 0.00010 -0.00014 -0.00024
Cl24 -0.00008 -0.00006 0.00017
Xe1 0.00015 0.00003 0.00022
Xe2 -0.00324 0.00029 -0.00053
Xe3 0.00003 -0.00011 0.00005
Xe4 -0.00022 -0.00023 -0.00017
Xe5 0.00017 -0.00012 -0.00015
Xe6 0.01022 0.00092 0.00132
Xe7 0.00007 0.00018 -0.00001
Xe8 -0.00274 -0.00034 -0.00011
Xe9 -0.00006 -0.00014 0.00003
Xe10 -0.00020 -0.00005 0.00005

Xe6 moved by 0.00016 0.01500 -0.00002; energy -80302.544024
Be1 0.00007 -0.00022 -0.00005
Be2 -0.00004 -0.00009 0.00006
Cl1 0.00001 0.00003 0.00029
Cl2 0.00012 0.00004 0.00023
Cl3 0.00089 0.00121 -0.00165
Cl4 0.00001 0.00075 -0.00091
Cl5 0.00044 -0.00034 -0.00036
Cl6 0.00007 0.00056 0.00034
Cl7 0.00012 -0.00029 0.00028
Cl8 -0.00027 0.00008 0.00029
Cl9 0.00001 0.00012 0.00025
Cl10 -0.00015 -0.00006 -0.00030
Cl11 0.00067 0.00024 -0.00007
Cl12 -0.00168 0.00091 0.00116
Cl13 0.00165 0.00125 0.00120
Cl14 -0.00028 -0.00018 -0.00041
Cl15 -0.00001 0.00022 0.00032
Cl16 -0.00026 0.00018 0.00001
Cl17 -0.00061 0.00011 -0.00119
Cl18 0.00069 0.00172 0.00078
Cl19 0.00017 0.00006 0.00034
Cl20 -0.00012 -0.00037 -0.00010
Cl21 -0.00050 0.00022 0.00004
Cl22 0.00004 -0.00031 0.00004
Cl23 0.00010 -0.00014 -0.00024
Cl24 -0.00008 -0.00006 0.00017
Xe1 0.00015 0.00003 0.00022
Xe2 -0.00030 0.00239 -0.00306
Xe3 0.00003 -0.00013 0.00004
Xe4 -0.00022 -0.00024 -0.00016
Xe5 0.00020 -0.00012 -0.00015
Xe6 -0.00080 -0.00922 0.00028
Xe7 0.00007 0.00018 -0.00001
Xe8 0.00000 0.00157 0.00222
Xe9 -0.00001 -0.00007 0.00004
Xe10 -0.00020 -0.00005 0.00005

Xe6 moved by -0.00016 -0.01500 0.00002; energy -80302.544020
Be1 0.00018 -0.00031 0.00014
Be2 -0.00011 -0.00025 0.00008
Cl1 -0.00006 0.00006 0.00012
Cl2 0.00014 0.00010 0.00018
Cl3 -0.00078 -0.00144 0.00145
Cl4 0.00000 0.00038 0.00076
Cl5 0.00030 -0.00013 -0.00021
Cl6 0.00020 0.00046 0.00027
Cl7 0.00012 -0.00027 0.00029
Cl8 -0.00026 0.00009 0.00030
Cl9 0.00001 0.00012 0.00023
Cl10 -0.00014 -0.00003 -0.00032
Cl11 0.00066 0.00024 -0.00006
Cl12 0.00107 -0.00152 -0.00066
Cl13 -0.00140 -0.00014 -0.00171
Cl14 -0.00028 -0.00019 -0.00041
Cl15 -0.00004 0.00023 0.00034
Cl16 -0.00025 0.00017 0.00001
Cl17 -0.00050 0.00007 -0.00114
Cl18 0.00029 -0.00158 0.00018
Cl19 0.00017 0.00007 0.00035
Cl20 -0.00014 -0.00038 -0.00006
Cl21 -0.00050 0.00024 0.00007
Cl22 0.00002 -0.00023 -0.00001
Cl23 0.00010 -0.00014 -0.00025
Cl24 -0.00008 -0.00006 0.00017
Xe1 0.00015 0.00003 0.00022
Xe2 0.00032 -0.00253 0.00261
Xe3 0.00011 -0.00001 0.00002
Xe4 -0.00021 -0.00023 -0.00017
Xe5 0.00020 -0.00012 -0.00015
Xe6 0.00107 0.00950 -0.00046
Xe7 0.00007 0.00018 0.00000
Xe8 -0.00020 -0.00211 -0.00228
Xe9 -0.00002 -0.00021 0.00002
Xe10 -0.00020 -0.00005 0.00005

Xe6 moved by 0.00129 0.00433 0.01430; energy -80302.543999
Be1 0.00008 -0.00042 0.00013
Be2 -0.00005 -0.00033 0.00014
Cl1 -0.00004 0.00014 0.00019
Cl2 0.00014 0.00013 0.00015
Cl3 -0.00022 -0.00074 0.00057
Cl4 0.00020 -0.00018 0.00271
Cl5 0.00040 -0.00033 -0.00032
Cl6 0.00009 0.00055 0.00033
Cl7 0.00012 -0.00028 0.00029
Cl8 -0.00027 0.00008 0.00029
Cl9 0.00002 0.00012 0.00023
Cl10 -0.00015 -0.00005 -0.00031
Cl11 0.00067 0.00024 -0.00009
Cl12 -0.00140 0.00058 0.00101
Cl13 0.00295 0.00234 0.00295
Cl14 -0.00029 -0.00019 -0.00041
Cl15 -0.00001 0.00023 0.00032
Cl16 -0.00027 0.00018 0.00001
Cl17 -0.00061 0.00013 -0.00117
Cl18 0.00056 0.00070 0.00061
Cl19 0.00016 0.00004 0.00033
Cl20 -0.00011 -0.00038 -0.00013
Cl21 -0.00049 0.00023 0.00005
Cl22 0.00005 -0.00029 0.00003
Cl23 0.00010 -0.00014 -0.00025
Cl24 -0.00008 -0.00006 0.00017
Xe1 0.00015 0.00003 0.00022
Xe2 0.00052 -0.00198 0.00142
Xe3 0.00004 -0.00010 0.00012
Xe4 -0.00021 -0.00024 -0.00017
Xe5 0.00020 -0.00012 -0.00014
Xe6 -0.00237 -0.00230 -0.01206
Xe7 0.00008 0.00019 -0.00002
Xe8 0.00021 0.00236 0.00285
Xe9 -0.00001 -0.00011 -0.00010
Xe10 -0.00020 -0.00005 0.00005

Xe6 moved by -0.00129 -0.00433 -0.01430; energy -80302.544002
Be1 0.00018 -0.00012 -0.00004
Be2 -0.00011 -0.00002 0.00000
Cl1 -0.00001 -0.00005 0.00022
Cl2 0.00011 0.00001 0.00026
Cl3 0.00036 0.00054 -0.00083
Cl4 -0.00018 0.00125 -0.00273
Cl5 0.00033 -0.00014 -0.00024
Cl6 0.00018 0.00047 0.00028
Cl7 0.00012 -0.00028 0.00029
Cl8 -0.00025 0.00009 0.00030
Cl9 0.00000 0.00012 0.00026
Cl10 -0.00014 -0.00004 -0.00032
Cl11 0.00066 0.00025 -0.00005
Cl12 0.00081 -0.00120 -0.00053
Cl13 -0.00261 -0.00114 -0.00335
Cl14 -0.00027 -0.00018 -0.00041
Cl15 -0.00004 0.00022 0.00034
Cl16 -0.00025 0.00016 0.00001
Cl17 -0.00050 0.00005 -0.00117
Cl18 0.00043 -0.00047 0.00038
Cl19 0.00018 0.00009 0.00036
Cl20 -0.00015 -0.00037 -0.00003
Cl21 -0.00050 0.00022 0.00006
Cl22 0.00000 -0.00026 0.00000
Cl23 0.00010 -0.00014 -0.00024
Cl24 -0.00008 -0.00006 0.00017
Xe1 0.00015 0.00003 0.00023
Xe2 -0.00052 0.00183 -0.00179
Xe3 0.00011 -0.00005 -0.00005
Xe4 -0.00021 -0.00024 -0.00017
Xe5 0.00020 -0.00013 -0.00015
Xe6 0.00250 0.00254 0.01167
Xe7 0.00006 0.00017 0.00000
Xe8 -0.00043 -0.00297 -0.00294
Xe9 -0.00002 -0.00016 0.00015
Xe10 -0.00020 -0.00005 0.00006

Xe7 moved by 0.01500 -0.00002 0.00002; energy -80302.543990
Be1 0.00029 -0.00021 -0.00019
Be2 -0.00026 -0.00008 -0.00020
Cl1 0.00000 -0.00001 0.00024
Cl2 0.00068 -0.00109 -0.00104
Cl3 0.00008 -0.00012 -0.00002
Cl4 0.00009 0.00047 0.00050
Cl5 0.00048 0.00023 -0.00048
Cl6 0.00032 0.00029 0.00021
Cl7 0.00018 -0.00031 0.00028
Cl8 -0.00036 0.00019 0.00039
Cl9 -0.00002 0.00015 0.00027
Cl10 -0.00019 -0.00006 -0.00031
Cl11 0.00102 0.00070 0.00062
Cl12 -0.00034 -0.00044 0.00028
Cl13 0.00019 0.00069 -0.00029
Cl14 0.00042 -0.00156 -0.00117
Cl15 -0.00003 0.00023 0.00034
Cl16 -0.00020 0.00013 -0.00002
Cl17 -0.00048 0.00005 -0.00115
Cl18 0.00047 0.00017 0.00046
Cl19 0.00456 -0.00289 0.00296
Cl20 0.00443 0.00413 -0.00402
Cl21 -0.00062 0.00004 0.00022
Cl22 0.00006 -0.00016 -0.00007
Cl23 0.00018 -0.00083 0.00004
Cl24 -0.00006 0.00079 0.00012
Xe1 0.00303 0.00090 -0.00083
Xe2 0.00001 -0.00009 -0.00019
Xe3 0.00011 -0.00005 0.00001
Xe4 -0.00026 -0.00019 -0.00016
Xe5 0.00022 -0.00012 -0.00014
Xe6 0.00010 0.00011 -0.00010
Xe7 -0.01374 -0.00055 0.00338
Xe8 -0.00010 -0.00025 0.00000
Xe9 -0.00002 -0.00014 0.00003
Xe10 -0.00025 -0.00012 0.00004

Xe7 moved by -0.01500 0.00002 -0.00002; energy -80302.543988
Be1 -0.00003 -0.00032 0.00026
Be2 0.00010 -0.00026 0.00033
Cl1 -0.00005 0.00010 0.00017
Cl2 -0.00043 0.00121 0.00144
Cl3 0.00006 -0.00008 -0.00023
Cl4 -0.00008 0.00065 -0.00065
Cl5 0.00025 -0.00069 -0.00009
Cl6 -0.00005 0.00072 0.00040
Cl7 0.00007 -0.00024 0.00029
Cl8 -0.00017 -0.00002 0.00019
Cl9 0.00004 0.00009 0.00022
Cl10 -0.00010 -0.00003 -0.00032
Cl11 0.00032 -0.00018 -0.00073
Cl12 -0.00022 -0.00022 0.00019
Cl13 0.00003 0.00042 -0.00024
Cl14 -0.00097 0.00119 0.00036
Cl15 -0.00002 0.00023 0.00033
Cl16 -0.00031 0.00021 0.00005
Cl17 -0.00063 0.00014 -0.00119
Cl18 0.00052 0.00008 0.00052
Cl19 -0.00421 0.00321 -0.00243
Cl20 -0.00463 -0.00478 0.00378
Cl21 -0.00038 0.00041 -0.00011
Cl22 0.00000 -0.00038 0.00010
Cl23 0.00002 0.00057 -0.00052
Cl24 -0.00010 -0.00092 0.00021
Xe1 -0.00273 -0.00092 0.00138
Xe2 0.00001 -0.00009 -0.00019
Xe3 0.00003 -0.00010 0.00006
Xe4 -0.00017 -0.00028 -0.00017
Xe5 0.00019 -0.00013 -0.00015
Xe6 0.00010 0.00011 -0.00012
Xe7 0.01381 0.00069 -0.00325
Xe8 -0.00010 -0.00026 0.00000
Xe9 -0.00001 -0.00014 0.00003
Xe10 -0.00016 0.00001 0.00007

Xe7 moved by 0.00016 0.01500 -0.00002; energy -80302.543959
Be1 0.00016 -0.00015 0.00012
Be2 -0.00007 -0.00016 0.00020
Cl1 -0.00009 0.00004 0.00017
Cl2 -0.00104 0.00122 0.00182
Cl3 0.00009 -0.00013 -0.00017
Cl4 0.00003 0.00062 0.00012
Cl5 0.00048 0.00002 -0.00042
Cl6 0.00019 0.00042 0.00028
Cl7 0.00018 -0.00025 0.00036
Cl8 -0.00020 0.00017 0.00067
Cl9 0.00002 0.00008 0.00024
Cl10 -0.00023 -0.00009 -0.00028
Cl11 0.00150 0.00067 0.00020
Cl12 -0.00030 -0.00039 0.00028
Cl13 0.00014 0.00060 -0.00028
Cl14 -0.00210 0.00440 0.00158
Cl15 0.00000 0.00026 0.00032
Cl16 -0.00027 0.00021 0.00002
Cl17 -0.00050 0.00006 -0.00116
Cl18 0.00048 0.00015 0.00048
Cl19 -0.00190 0.00219 -0.00040
Cl20 0.00378 0.00211 -0.00317
Cl21 -0.00056 0.00012 0.00014
Cl22 0.00003 -0.00021 -0.00003
Cl23 0.00032 0.00421 -0.00041
Cl24 -0.00040 0.00107 -0.00014
Xe1 0.00122 0.00187 -0.00217
Xe2 0.00001 -0.00009 -0.00018
Xe3 0.00009 -0.00006 0.00002
Xe4 -0.00024 -0.00025 -0.00017
Xe5 0.00021 -0.00012 -0.00013
Xe6 0.00010 0.00011 -0.00010
Xe7 -0.00074 -0.01796 0.00211
Xe8 -0.00011 -0.00025 0.00000
Xe9 -0.00001 -0.00015 0.00002
Xe10 -0.00026 -0.00035 0.00005

Xe7 moved by -0.00016 -0.01500 0.00002; energy -80302.543953
Be1 0.00010 -0.00039 -0.00004
Be2 -0.00009 -0.00018 -0.00006
Cl1 0.00004 0.00005 0.00024
Cl2 0.00132 -0.00111 -0.00146
Cl3 0.00005 -0.00007 -0.00008
Cl4 -0.00001 0.00050 -0.00027
Cl5 0.00025 -0.00048 -0.00015
Cl6 0.00008 0.00059 0.00033
Cl7 0.00006 -0.00031 0.00021
Cl8 -0.00033 0.00000 -0.00008
Cl9 0.00000 0.00016 0.00024
Cl10 -0.00006 0.00000 -0.00035
Cl11 -0.00014 -0.00017 -0.00033
Cl12 -0.00026 -0.00027 0.00019
Cl13 0.00008 0.00051 -0.00025
Cl14 0.00145 -0.00457 -0.00230
Cl15 -0.00005 0.00020 0.00034
Cl16 -0.00024 0.00014 0.00000
Cl17 -0.00060 0.00013 -0.00117
Cl18 0.00051 0.00010 0.00050
Cl19 0.00226 -0.00198 0.00104
Cl20 -0.00398 -0.00283 0.00294
Cl21 -0.00044 0.00033 -0.00003
Cl22 0.00002 -0.00033 0.00006
Cl23 -0.00012 -0.00474 -0.00007
Cl24 0.00025 -0.00126 0.00049
Xe1 -0.00094 -0.00183 0.00267
Xe2 0.00001 -0.00009 -0.00019
Xe3 0.00005 -0.00009 0.00005
Xe4 -0.00019 -0.00022 -0.00017
Xe5 0.00020 -0.00012 -0.00016
Xe6 0.00010 0.00011 -0.00011
Xe7 0.00086 0.01839 -0.00213
Xe8 -0.00009 -0.00027 0.00001
Xe9 -0.00002 -0.00013 0.00004
Xe10 -0.00014 0.00024 0.00006

Xe7 moved by 0.00129 0.00433 0.01430; energy -80302.544005
Be1 0.00011 -0.00003 0.00039
Be2 -0.00002 -0.00007 0.00046
Cl1 -0.00012 -0.00005 0.00012
Cl2 -0.00144 0.00174 0.00216
Cl3 0.00011 -0.00013 -0.00031
Cl4 0.00039 0.00074 0.00141
Cl5 0.00035 -0.00040 -0.00023
Cl6 0.00006 0.00060 0.00034
Cl7 0.00021 -0.00025 0.00059
Cl8 -0.00020 0.00049 0.00182
Cl9 0.00003 0.00010 0.00023
Cl10 -0.00019 -0.00006 -0.00031
Cl11 0.00168 0.00092 0.00035
Cl12 -0.00027 -0.00028 0.00021
Cl13 0.00009 0.00053 -0.00028
Cl14 -0.00158 0.00279 0.00076
Cl15 0.00000 0.00025 0.00031
Cl16 -0.00029 0.00021 0.00003
Cl17 -0.00057 0.00010 -0.00119
Cl18 0.00051 0.00010 0.00050
Cl19 0.00191 -0.00025 0.00217
Cl20 -0.00193 -0.00220 0.00032
Cl21 -0.00046 0.00028 0.00000
Cl22 0.00001 -0.00031 0.00005
Cl23 0.00028 0.00032 -0.00027
Cl24 -0.00003 0.00085 0.00021
Xe1 -0.00034 -0.00187 0.00218
Xe2 0.00001 -0.00009 -0.00019
Xe3 0.00007 -0.00007 0.00003
Xe4 -0.00019 -0.00027 -0.00017
Xe5 0.00020 -0.00012 -0.00015
Xe6 0.00010 0.00011 -0.00012
Xe7 0.00186 -0.00316 -0.01155
Xe8 -0.00010 -0.00026 -0.00001
Xe9 -0.00001 -0.00015 0.00003
Xe10 -0.00021 -0.00013 0.00009

Xe7 moved by -0.00129 -0.00433 -0.01430; energy -80302.544003
Be1 0.00015 -0.00051 -0.00032
Be2 -0.00014 -0.00029 -0.00034
Cl1 0.00007 0.00014 0.00029
Cl2 0.00176 -0.00168 -0.00184
Cl3 0.00003 -0.00006 0.00006
Cl4 -0.00040 0.00037 -0.00166
Cl5 0.00038 -0.00007 -0.00034
Cl6 0.00021 0.00041 0.00027
Cl7 0.00003 -0.00030 0.00000
Cl8 -0.00032 -0.00030 -0.00114
Cl9 -0.00001 0.00014 0.00025
Cl10 -0.00010 -0.00002 -0.00032
Cl11 -0.00031 -0.00040 -0.00047
Cl12 -0.00028 -0.00037 0.00026
Cl13 0.00013 0.00058 -0.00024
Cl14 0.00098 -0.00309 -0.00156
Cl15 -0.00005 0.00020 0.00035
Cl16 -0.00023 0.00014 -0.00001
Cl17 -0.00054 0.00009 -0.00115
Cl18 0.00048 0.00014 0.00049
Cl19 -0.00155 0.00040 -0.00151
Cl20 0.00166 0.00146 -0.00045
Cl21 -0.00054 0.00017 0.00011
Cl22 0.00005 -0.00024 -0.00001
Cl23 -0.00007 -0.00058 -0.00022
Cl24 -0.00013 -0.00099 0.00014
Xe1 0.00064 0.00189 -0.00171
Xe2 0.00001 -0.00009 -0.00018
Xe3 0.00007 -0.00008 0.00004
Xe4 -0.00023 -0.00021 -0.00017
Xe5 0.00020 -0.00012 -0.00015
Xe6 0.00009 0.00011 -0.00010
Xe7 -0.00175 0.00350 0.01157
Xe8 -0.00010 -0.00026 0.00001
Xe9 -0.00002 -0.00013 0.00004
Xe10 -0.00019 0.00003 0.00002

Xe8 moved by 0.01500 -0.00002 0.00002; energy -80302.544009
Be1 0.00015 -0.00035 -0.00003
Be2 -0.00010 -0.00025 0.00000
Cl1 -0.00003 0.00012 0.00022
Cl2 0.00013 0.00008 0.00025
Cl3 0.00010 -0.00008 -0.00006
Cl4 0.00001 0.00063 -0.00006
Cl5 0.00032 -0.00027 -0.00023
Cl6 0.00014 0.00050 0.00030
Cl7 0.00099 0.00161 0.00121
Cl8 0.00036 -0.00066 -0.00108
Cl9 0.00000 0.00013 0.00025
Cl10 -0.00026 -0.00008 -0.00023
Cl11 0.00063 0.00021 0.00011
Cl12 -0.00026 -0.00032 0.00021
Cl13 0.00011 0.00054 -0.00024
Cl14 -0.00023 -0.00014 -0.00037
Cl15 0.00005 0.00028 0.00028
Cl16 -0.00024 0.00016 0.00002
Cl17 0.00078 -0.00115 0.00026
Cl18 0.00327 0.00054 -0.00039
Cl19 0.00017 0.00007 0.00035
Cl20 -0.00012 -0.00036 -0.00008
Cl21 -0.00045 0.00037 -0.00005
Cl22 0.00047 -0.00067 0.00028
Cl23 0.00010 -0.00013 -0.00024
Cl24 -0.00008 -0.00006 0.00017
Xe1 0.00015 0.00003 0.00023
Xe2 0.00005 -0.00008 -0.00018
Xe3 0.00008 -0.00006 0.00004
Xe4 -0.00022 -0.00024 -0.00018
Xe5 0.00020 -0.00012 -0.00015
Xe6 0.00273 0.00022 0.00001
Xe7 0.00007 0.00017 -0.00001
Xe8 -0.01100 0.00009 -0.00124
Xe9 0.00212 -0.00067 0.00059
Xe10 -0.00021 -0.00006 0.00005

Xe8 moved by -0.01500 0.00002 -0.00002; energy -80302.544013
Be1 0.00011 -0.00018 0.00011
Be2 -0.00006 -0.00009 0.00014
Cl1 -0.00002 -0.00003 0.00019
Cl2 0.00013 0.00006 0.00016
Cl3 0.00003 -0.00011 -0.00019
Cl4 0.00001 0.00050 -0.00009
Cl5 0.00041 -0.00020 -0.00033
Cl6 0.00013 0.00051 0.00031
Cl7 -0.00076 -0.00219 -0.00065
Cl8 -0.00087 0.00079 0.00164
Cl9 0.00002 0.00011 0.00024
Cl10 -0.00003 -0.00001 -0.00040
Cl11 0.00070 0.00027 -0.00024
Cl12 -0.00030 -0.00034 0.00025
Cl13 0.00011 0.00058 -0.00029
Cl14 -0.00033 -0.00023 -0.00044
Cl15 -0.00010 0.00018 0.00038
Cl16 -0.00027 0.00019 0.00000
Cl17 -0.00186 0.00131 -0.00256
Cl18 -0.00226 -0.00041 0.00147
Cl19 0.00017 0.00007 0.00034
Cl20 -0.00014 -0.00039 -0.00007
Cl21 -0.00055 0.00008 0.00015
Cl22 -0.00040 0.00012 -0.00024
Cl23 0.00011 -0.00014 -0.00025
Cl24 -0.00008 -0.00006 0.00017
Xe1 0.00015 0.00003 0.00022
Xe2 -0.00003 -0.00010 -0.00019
Xe3 0.00007 -0.00009 0.00003
Xe4 -0.00021 -0.00024 -0.00016
Xe5 0.00020 -0.00012 -0.00015
Xe6 -0.00254 0.00008 -0.00014
Xe7 0.00007 0.00019 0.00000
Xe8 0.01075 -0.00055 0.00114
Xe9 -0.00216 0.00047 -0.00060
Xe10 -0.00019 -0.00005 0.00006

Xe8 moved by 0.00016 0.01500 -0.00002; energy -80302.544000
Be1 0.00013 -0.00022 0.00010
Be2 -0.00008 -0.00012 0.00013
Cl1 -0.00002 0.00001 0.00020
Cl2 0.00013 0.00007 0.00016
Cl3 0.00008 -0.00006 -0.00020
Cl4 0.00001 0.00053 -0.00010
Cl5 0.00040 -0.00021 -0.00032
Cl6 0.00013 0.00051 0.00031
Cl7 0.00238 0.00299 0.00141
Cl8 -0.00133 0.00075 0.00095
Cl9 0.00002 0.00012 0.00025
Cl10 -0.00011 -0.00025 -0.00026
Cl11 0.00064 0.00033 0.00017
Cl12 -0.00029 -0.00034 0.00023
Cl13 0.00012 0.00057 -0.00027
Cl14 -0.00031 -0.00017 -0.00037
Cl15 0.00004 0.00022 0.00030
Cl16 -0.00026 0.00017 0.00001
Cl17 -0.00068 0.00191 -0.00335
Cl18 -0.00002 0.00131 0.00032
Cl19 0.00016 0.00006 0.00035
Cl20 -0.00013 -0.00038 -0.00008
Cl21 -0.00048 0.00017 0.00010
Cl22 -0.00037 -0.00004 -0.00012
Cl23 0.00011 -0.00014 -0.00024
Cl24 -0.00008 -0.00006 0.00017
Xe1 0.00015 0.00001 0.00021
Xe2 0.00002 0.00110 -0.00014
Xe3 0.00007 -0.00011 0.00003
Xe4 -0.00021 -0.00024 -0.00016
Xe5 0.00020 -0.00015 -0.00014
Xe6 0.00017 0.00197 0.00215
Xe7 0.00008 0.00019 -0.00001
Xe8 0.00012 -0.01212 0.00008
Xe9 -0.00056 0.00167 -0.00191
Xe10 -0.00019 -0.00004 0.00006

Xe8 moved by -0.00016 -0.01500 0.00002; energy -80302.544007
Be1 0.00013 -0.00032 -0.00002
Be2 -0.00008 -0.00022 0.00001
Cl1 -0.00003 0.00008 0.00021
Cl2 0.00013 0.00007 0.00025
Cl3 0.00006 -0.00014 -0.00005
Cl4 0.00001 0.00060 -0.00005
Cl5 0.00034 -0.00026 -0.00024
Cl6 0.00014 0.00050 0.00030
Cl7 -0.00225 -0.00369 -0.00090
Cl8 0.00083 -0.00059 -0.00038
Cl9 0.00001 0.00013 0.00024
Cl10 -0.00017 0.00017 -0.00037
Cl11 0.00069 0.00016 -0.00031
Cl12 -0.00027 -0.00031 0.00023
Cl13 0.00010 0.00054 -0.00026
Cl14 -0.00025 -0.00020 -0.00044
Cl15 -0.00009 0.00023 0.00036
Cl16 -0.00025 0.00017 0.00002
Cl17 -0.00043 -0.00177 0.00109
Cl18 0.00104 -0.00111 0.00069
Cl19 0.00018 0.00007 0.00034
Cl20 -0.00013 -0.00037 -0.00008
Cl21 -0.00052 0.00029 0.00001
Cl22 0.00044 -0.00051 0.00016
Cl23 0.00010 -0.00014 -0.00024
Cl24 -0.00008 -0.00005 0.00017
Xe1 0.00016 0.00005 0.00024
Xe2 0.00001 -0.00119 -0.00023
Xe3 0.00008 -0.00004 0.00004
Xe4 -0.00022 -0.00024 -0.00018
Xe5 0.00020 -0.00009 -0.00016
Xe6 0.00003 -0.00172 -0.00231
Xe7 0.00006 0.00017 0.00000
Xe8 -0.00026 0.01170 -0.00010
Xe9 0.00052 -0.00192 0.00192
Xe10 -0.00021 -0.00006 0.00005

Xe8 moved by 0.00129 0.00433 0.01430; energy -80302.544025
Be1 0.00019 -0.00033 0.00012
Be2 -0.00014 -0.00023 0.00015
Cl1 -0.00003 0.00012 0.00018
Cl2 0.00012 0.00008 0.00018
Cl3 0.00007 -0.00005 -0.00018
Cl4 0.00001 0.00059 -0.00012
Cl5 0.00033 -0.00026 -0.00024
Cl6 0.00015 0.00050 0.00030
Cl7 0.00165 0.00184 0.00107
Cl8 -0.00155 0.00100 0.00102
Cl9 0.00000 0.00013 0.00025
Cl10 -0.00020 -0.00016 -0.00020
Cl11 0.00090 0.00061 0.00113
Cl12 -0.00027 -0.00033 0.00022
Cl13 0.00012 0.00054 -0.00026
Cl14 -0.00030 -0.00022 -0.00062
Cl15 0.00006 0.00026 0.00029
Cl16 -0.00024 0.00016 0.00001
Cl17 -0.00022 -0.00147 -0.00002
Cl18 0.00047 0.00027 0.00040
Cl19 0.00017 0.00006 0.00034
Cl20 -0.00013 -0.00037 -0.00009
Cl21 -0.00051 0.00029 0.00001
Cl22 0.00039 -0.00048 0.00017
Cl23 0.00010 -0.00013 -0.00024
Cl24 -0.00008 -0.00007 0.00017
Xe1 0.00015 0.00001 0.00021
Xe2 0.00002 0.00027 -0.00011
Xe3 0.00007 -0.00008 0.00004
Xe4 -0.00022 -0.00023 -0.00018
Xe5 0.00020 -0.00012 -0.00014
Xe6 0.00041 0.00285 0.00283
Xe7 0.00007 0.00018 -0.00001
Xe8 -0.00207 -0.00358 -0.00806
Xe9 0.00052 -0.00161 0.00135
Xe10 -0.00020 -0.00004 0.00003

Xe8 moved by -0.00129 -0.00433 -0.01430; energy -80302.544027
Be1 0.00006 -0.00021 -0.00004
Be2 -0.00001 -0.00012 -0.00001
Cl1 -0.00002 -0.00003 0.00023
Cl2 0.00013 0.00006 0.00023
Cl3 0.00007 -0.00015 -0.00005
Cl4 0.00001 0.00053 -0.00004
Cl5 0.00040 -0.00021 -0.00032
Cl6 0.00013 0.00052 0.00031
Cl7 -0.00145 -0.00245 -0.00051
Cl8 0.00106 -0.00087 -0.00046
Cl9 0.00002 0.00011 0.00024
Cl10 -0.00008 0.00007 -0.00043
Cl11 0.00042 -0.00015 -0.00135
Cl12 -0.00028 -0.00033 0.00025
Cl13 0.00010 0.00057 -0.00027
Cl14 -0.00026 -0.00015 -0.00019
Cl15 -0.00011 0.00019 0.00037
Cl16 -0.00027 0.00019 0.00001
Cl17 -0.00088 0.00163 -0.00232
Cl18 0.00053 -0.00002 0.00058
Cl19 0.00017 0.00007 0.00035
Cl20 -0.00013 -0.00038 -0.00007
Cl21 -0.00049 0.00017 0.00010
Cl22 -0.00033 -0.00006 -0.00014
Cl23 0.00010 -0.00015 -0.00024
Cl24 -0.00008 -0.00005 0.00017
Xe1 0.00016 0.00005 0.00023
Xe2 0.00000 -0.00045 -0.00027
Xe3 0.00007 -0.00008 0.00003
Xe4 -0.00021 -0.00024 -0.00016
Xe5 0.00020 -0.00012 -0.00015
Xe6 -0.00020 -0.00253 -0.00296
Xe7 0.00007 0.00018 0.00000
Xe8 0.00187 0.00307 0.00808
Xe9 -0.00056 0.00137 -0.00129
Xe10 -0.00020 -0.00006 0.00007

Xe9 moved by 0.01500 -0.00002 0.00002; energy -80302.544047
Be1 0.00013 -0.00027 0.00005
Be2 -0.00008 -0.00018 0.00008
Cl1 -0.00003 0.00005 0.00020
Cl2 0.00013 0.00007 0.00020
Cl3 0.00007 -0.00010 -0.00013
Cl4 0.00001 0.00057 -0.00008
Cl5 0.00036 -0.00023 -0.00028
Cl6 0.00014 0.00050 0.00030
Cl7 0.00013 -0.00028 0.00029
Cl8 -0.00022 0.00011 0.00028
Cl9 0.00018 0.00100 -0.00030
Cl10 -0.00014 -0.00004 -0.00031
Cl11 0.00086 -0.00052 -0.00043
Cl12 -0.00028 -0.00033 0.00023
Cl13 0.00011 0.00056 -0.00026
Cl14 0.00034 0.00142 0.00138
Cl15 -0.00003 0.00023 0.00033
Cl16 0.00008 -0.00058 0.00114
Cl17 -0.00050 0.00005 -0.00113
Cl18 0.00043 0.00019 0.00042
Cl19 0.00017 0.00007 0.00035
Cl20 -0.00013 -0.00037 -0.00008
Cl21 -0.00050 0.00023 0.00006
Cl22 0.00004 -0.00028 0.00002
Cl23 0.00011 -0.00015 -0.00024
Cl24 -0.00008 -0.00006 0.00017
Xe1 0.00015 0.00003 0.00022
Xe2 0.00242 0.00035 0.00037
Xe3 0.00009 -0.00007 0.00004
Xe4 -0.00021 -0.00024 -0.00016
Xe5 0.00019 -0.00021 -0.00016
Xe6 0.00014 0.00011 -0.00010
Xe7 0.00007 0.00018 0.00000
Xe8 0.00204 -0.00086 0.00059
Xe9 -0.00599 -0.00084 -0.00269
Xe10 -0.00020 -0.00011 -0.00035

Xe9 moved by -0.01500 0.00002 -0.00002; energy -80302.544048
Be1 0.00013 -0.00026 0.00003
Be2 -0.00008 -0.00017 0.00006
Cl1 -0.00003 0.00004 0.00021
Cl2 0.00013 0.00007 0.00021
Cl3 0.00007 -0.00010 -0.00012
Cl4 0.00001 0.00056 -0.00007
Cl5 0.00037 -0.00024 -0.00028
Cl6 0.00013 0.00051 0.00031
Cl7 0.00011 -0.00028 0.00028
Cl8 -0.00030 0.00006 0.00030
Cl9 -0.00015 -0.00074 0.00077
Cl10 -0.00014 -0.00004 -0.00031
Cl11 0.00048 0.00100 0.00028
Cl12 -0.00028 -0.00032 0.00023
Cl13 0.00011 0.00056 -0.00027
Cl14 -0.00091 -0.00182 -0.00223
Cl15 -0.00003 0.00023 0.00033
Cl16 -0.00060 0.00093 -0.00113
Cl17 -0.00060 0.00013 -0.00120
Cl18 0.00056 0.00005 0.00056
Cl19 0.00017 0.00007 0.00034
Cl20 -0.00013 -0.00038 -0.00008
Cl21 -0.00050 0.00023 0.00005
Cl22 0.00002 -0.00026 0.00001
Cl23 0.00010 -0.00013 -0.00024
Cl24 -0.00007 -0.00006 0.00017
Xe1 0.00015 0.00003 0.00022
Xe2 -0.00239 -0.00046 -0.00066
Xe3 0.00005 -0.00008 0.00003
Xe4 -0.00022 -0.00023 -0.00017
Xe5 0.00021 -0.00004 -0.00013
Xe6 0.00006 0.00011 -0.00011
Xe7 0.00007 0.00018 -0.00001
Xe8 -0.00224 0.00028 -0.00051
Xe9 0.00595 0.00059 0.00265
Xe10 -0.00021 0.00000 0.00046

Xe9 moved by 0.00016 0.01500 -0.00002; energy -80302.544022
Be1 0.00013 -0.00026 0.00005
Be2 -0.00008 -0.00016 0.00008
Cl1 -0.00003 0.00004 0.00021
Cl2 0.00013 0.00007 0.00020
Cl3 0.00007 -0.00010 -0.00013
Cl4 0.00001 0.00055 -0.00008
Cl5 0.00037 -0.00023 -0.00029
Cl6 0.00014 0.00050 0.00030
Cl7 0.00009 -0.00029 0.00027
Cl8 -0.00026 0.00004 0.00031
Cl9 0.00071 0.00074 -0.00009
Cl10 -0.00012 -0.00003 -0.00032
Cl11 0.00008 0.00109 0.00027
Cl12 -0.00028 -0.00032 0.00022
Cl13 0.00011 0.00056 -0.00026
Cl14 0.00117 0.00140 0.00163
Cl15 -0.00004 0.00020 0.00034
Cl16 -0.00091 0.00080 -0.00120
Cl17 -0.00058 0.00012 -0.00119
Cl18 0.00056 0.00006 0.00057
Cl19 0.00017 0.00007 0.00035
Cl20 -0.00013 -0.00037 -0.00009
Cl21 -0.00050 0.00023 0.00005
Cl22 0.00001 -0.00027 0.00001
Cl23 0.00011 -0.00014 -0.00022
Cl24 -0.00008 -0.00007 0.00017
Xe1 0.00015 0.00001 0.00022
Xe2 0.00046 0.00152 0.00192
Xe3 0.00007 -0.00008 0.00003
Xe4 -0.00022 -0.00023 -0.00016
Xe5 0.00020 0.00193 -0.00001
Xe6 0.00010 0.00018 -0.00010
Xe7 0.00007 0.00017 -0.00001
Xe8 -0.00064 0.00152 -0.00202
Xe9 -0.00081 -0.00924 -0.00131
Xe10 -0.00024 0.00002 0.00028

Xe9 moved by -0.00016 -0.01500 0.00002; energy -80302.544027
Be1 0.00012 -0.00028 0.00003
Be2 -0.00007 -0.00018 0.00006
Cl1 -0.00003 0.00005 0.00021
Cl2 0.00013 0.00007 0.00021
Cl3 0.00007 -0.00010 -0.00012
Cl4 0.00001 0.00057 -0.00007
Cl5 0.00036 -0.00024 -0.00028
Cl6 0.00013 0.00051 0.00031
Cl7 0.00015 -0.00027 0.00031
Cl8 -0.00027 0.00011 0.00028
Cl9 -0.00066 -0.00047 0.00055
Cl10 -0.00017 -0.00006 -0.00031
Cl11 0.00128 -0.00064 -0.00043
Cl12 -0.00028 -0.00033 0.00024
Cl13 0.00011 0.00056 -0.00027
Cl14 -0.00177 -0.00181 -0.00251
Cl15 -0.00001 0.00026 0.00032
Cl16 0.00038 -0.00044 0.00120
Cl17 -0.00052 0.00007 -0.00115
Cl18 0.00043 0.00019 0.00041
Cl19 0.00017 0.00007 0.00034
Cl20 -0.00013 -0.00038 -0.00007
Cl21 -0.00050 0.00023 0.00005
Cl22 0.00005 -0.00027 0.00002
Cl23 0.00010 -0.00014 -0.00026
Cl24 -0.00007 -0.00005 0.00017
Xe1 0.00015 0.00005 0.00022
Xe2 -0.00043 -0.00167 -0.00224
Xe3 0.00007 -0.00007 0.00004
Xe4 -0.00021 -0.00024 -0.00017
Xe5 0.00020 -0.00204 -0.00028
Xe6 0.00010 0.00004 -0.00011
Xe7 0.00007 0.00019 0.00000
Xe8 0.00045 -0.00207 0.00208
Xe9 0.00076 0.00891 0.00139
Xe10 -0.00016 -0.00012 -0.00017

Xe9 moved by 0.00129 0.00433 0.01430; energy -80302.544007
Be1 0.00013 -0.00028 0.00006
Be2 -0.00008 -0.00019 0.00009
Cl1 -0.00003 0.00006 0.00020
Cl2 0.00013 0.00007 0.00019
Cl3 0.00007 -0.00009 -0.00015
Cl4 0.00001 0.00057 -0.00009
Cl5 0.00037 -0.00024 -0.00028
Cl6 0.00013 0.00051 0.00030
Cl7 0.00011 -0.00029 0.00030
Cl8 -0.00027 0.00009 0.00034
Cl9 -0.00030 0.00004 0.00037
Cl10 -0.00013 -0.00004 -0.00031
Cl11 0.00031 0.00090 0.00030
Cl12 -0.00027 -0.00032 0.00021
Cl13 0.00010 0.00055 -0.00027
Cl14 0.00160 0.00210 0.00201
Cl15 -0.00003 0.00021 0.00033
Cl16 0.00054 -0.00073 0.00154
Cl17 -0.00052 0.00008 -0.00115
Cl18 0.00045 0.00017 0.00044
Cl19 0.00017 0.00005 0.00034
Cl20 -0.00013 -0.00038 -0.00009
Cl21 -0.00050 0.00023 0.00005
Cl22 0.00003 -0.00028 0.00002
Cl23 0.00010 -0.00013 -0.00025
Cl24 -0.00008 -0.00006 0.00017
Xe1 0.00015 0.00003 0.00023
Xe2 0.00085 0.00244 0.00280
Xe3 0.00007 -0.00008 0.00003
Xe4 -0.00021 -0.00023 -0.00018
Xe5 0.00018 0.00052 -0.00008
Xe6 0.00011 0.00014 -0.00023
Xe7 0.00007 0.00017 -0.00001
Xe8 0.00049 -0.00163 0.00128
Xe9 -0.00326 -0.00408 -0.01038
Xe10 -0.00037 0.00012 0.00185

Xe9 moved by -0.00129 -0.00433 -0.01430; energy -80302.544007
Be1 0.00012 -0.00025 0.00002
Be2 -0.00007 -0.00016 0.00005
Cl1 -0.00003 0.00003 0.00021
Cl2 0.00013 0.00006 0.00022
Cl3 0.00007 -0.00011 -0.00010
Cl4 0.00001 0.00055 -0.00007
Cl5 0.00037 -0.00023 -0.00029
Cl6 0.00014 0.00050 0.00031
Cl7 0.00013 -0.00027 0.00027
Cl8 -0.00026 0.00008 0.00025
Cl9 0.00033 0.00020 0.00011
Cl10 -0.00016 -0.00005 -0.00031
Cl11 0.00104 -0.00044 -0.00045
Cl12 -0.00029 -0.00033 0.00025
Cl13 0.00012 0.00057 -0.00026
Cl14 -0.00224 -0.00258 -0.00292
Cl15 -0.00002 0.00024 0.00033
Cl16 -0.00108 0.00112 -0.00155
Cl17 -0.00058 0.00011 -0.00119
Cl18 0.00054 0.00007 0.00054
Cl19 0.00017 0.00008 0.00035
Cl20 -0.00013 -0.00037 -0.00007
Cl21 -0.00050 0.00022 0.00006
Cl22 0.00002 -0.00027 0.00002
Cl23 0.00010 -0.00015 -0.00024
Cl24 -0.00008 -0.00006 0.00017
Xe1 0.00015 0.00004 0.00022
Xe2 -0.00079 -0.00252 -0.00307
Xe3 0.00007 -0.00007 0.00004
Xe4 -0.00022 -0.00024 -0.00016
Xe5 0.00022 -0.00076 -0.00022
Xe6 0.00009 0.00008 0.00003
Xe7 0.00007 0.00019 0.00000
Xe8 -0.00068 0.00109 -0.00127
Xe9 0.00325 0.00383 0.01059
Xe10 -0.00002 -0.00023 -0.00186

Xe10 moved by 0.01500 -0.00002 0.00002; energy -80302.543995
Be1 0.00019 -0.00027 0.00006
Be2 -0.00014 -0.00018 0.00008
Cl1 -0.00003 0.00007 0.00021
Cl2 0.00013 0.00009 0.00021
Cl3 0.00007 -0.00010 -0.00016
Cl4 0.00001 0.00053 -0.00008
Cl5 0.00055 -0.00020 -0.00010
Cl6 0.00088 0.00025 0.00104
Cl7 0.00015 -0.00032 0.00038
Cl8 0.00016 0.00032 -0.00003
Cl9 0.00203 -0.00281 -0.00121
Cl10 -0.00023 -0.00010 -0.00030
Cl11 0.00291 0.00278 -0.00233
Cl12 -0.00027 -0.00039 0.00024
Cl13 0.00013 0.00059 -0.00029
Cl14 0.00303 -0.00285 0.00195
Cl15 0.00000 0.00025 0.00033
Cl16 0.00214 0.00194 0.00029
Cl17 -0.00047 0.00005 -0.00115
Cl18 0.00047 0.00016 0.00047
Cl19 0.00088 -0.00076 -0.00033
Cl20 0.00041 -0.00052 0.00025
Cl21 -0.00057 0.00008 0.00017
Cl22 0.00002 -0.00020 -0.00004
Cl23 0.00007 -0.00006 -0.00027
Cl24 -0.00006 -0.00012 0.00020
Xe1 0.00016 0.00003 0.00022
Xe2 0.00001 -0.00009 -0.00018
Xe3 0.00010 -0.00006 0.00002
Xe4 -0.00030 0.00046 -0.00058
Xe5 0.00030 -0.00017 -0.00025
Xe6 0.00010 0.00011 -0.00011
Xe7 0.00003 0.00012 0.00000
Xe8 -0.00011 -0.00025 0.00000
Xe9 -0.00001 -0.00018 -0.00014
Xe10 -0.01273 0.00178 0.00142

Xe10 moved by -0.01500 0.00002 -0.00002; energy -80302.544001
Be1 0.00007 -0.00026 0.00002
Be2 -0.00002 -0.00017 0.00006
Cl1 -0.00002 0.00002 0.00020
Cl2 0.00012 0.00004 0.00020
Cl3 0.00007 -0.00010 -0.00009
Cl4 0.00000 0.00059 -0.00007
Cl5 0.00019 -0.00027 -0.00046
Cl6 -0.00062 0.00078 -0.00047
Cl7 0.00009 -0.00024 0.00019
Cl8 -0.00069 -0.00015 0.00063
Cl9 -0.00203 0.00310 0.00172
Cl10 -0.00006 0.00001 -0.00033
Cl11 -0.00160 -0.00235 0.00224
Cl12 -0.00029 -0.00026 0.00022
Cl13 0.00009 0.00052 -0.00024
Cl14 -0.00358 0.00236 -0.00264
Cl15 -0.00005 0.00020 0.00033
Cl16 -0.00267 -0.00148 -0.00020
Cl17 -0.00063 0.00014 -0.00118
Cl18 0.00052 0.00008 0.00051
Cl19 -0.00055 0.00089 0.00102
Cl20 -0.00067 -0.00027 -0.00044
Cl21 -0.00043 0.00037 -0.00006
Cl22 0.00003 -0.00035 0.00007
Cl23 0.00014 -0.00022 -0.00022
Cl24 -0.00009 0.00000 0.00014
Xe1 0.00015 0.00004 0.00022
Xe2 0.00001 -0.00009 -0.00019
Xe3 0.00004 -0.00010 0.00005
Xe4 -0.00014 -0.00094 0.00025
Xe5 0.00010 -0.00007 -0.00005
Xe6 0.00010 0.00011 -0.00011
Xe7 0.00011 0.00024 -0.00001
Xe8 -0.00009 -0.00027 0.00001
Xe9 -0.00002 -0.00010 0.00020
Xe10 0.01241 -0.00183 -0.00150

Xe10 moved by 0.00016 0.01500 -0.00002; energy -80302.543992
Be1 0.00013 -0.00028 0.00011
Be2 -0.00008 -0.00019 0.00014
Cl1 -0.00002 0.00004 0.00019
Cl2 0.00012 0.00009 0.00015
Cl3 0.00007 -0.00009 -0.00018
Cl4 0.00000 0.00056 -0.00009
Cl5 0.00039 -0.00026 -0.00007
Cl6 -0.00008 0.00082 -0.00030
Cl7 0.00012 -0.00024 0.00028
Cl8 0.00024 0.00019 0.00014
Cl9 -0.00263 0.00279 0.00161
Cl10 -0.00028 -0.00012 -0.00026
Cl11 0.00235 0.00205 -0.00216
Cl12 -0.00030 -0.00033 0.00024
Cl13 0.00012 0.00056 -0.00030
Cl14 -0.00226 0.00065 -0.00052
Cl15 0.00003 0.00029 0.00029
Cl16 0.00130 0.00023 0.00052
Cl17 -0.00053 0.00008 -0.00117
Cl18 0.00049 0.00013 0.00050
Cl19 -0.00141 0.00373 0.00199
Cl20 0.00053 0.00030 0.00010
Cl21 -0.00049 0.00024 0.00006
Cl22 0.00000 -0.00028 0.00003
Cl23 0.00012 -0.00028 -0.00025
Cl24 -0.00010 -0.00004 0.00015
Xe1 0.00016 0.00001 0.00022
Xe2 0.00001 -0.00009 -0.00020
Xe3 0.00008 -0.00007 0.00002
Xe4 0.00051 0.00323 -0.00232
Xe5 0.00006 -0.00006 -0.00002
Xe6 0.00010 0.00011 -0.00011
Xe7 0.00001 -0.00011 0.00000
Xe8 -0.00011 -0.00025 0.00001
Xe9 -0.00007 -0.00007 0.00019
Xe10 0.00143 -0.01336 0.00100

Xe10 moved by -0.00016 -0.01500 0.00002; energy -80302.543994
Be1 0.00013 -0.00025 -0.00003
Be2 -0.00008 -0.00016 -0.00001
Cl1 -0.00003 0.00005 0.00022
Cl2 0.00013 0.00004 0.00026
Cl3 0.00007 -0.00010 -0.00007
Cl4 0.00002 0.00056 -0.00006
Cl5 0.00035 -0.00021 -0.00049
Cl6 0.00035 0.00020 0.00091
Cl7 0.00012 -0.00031 0.00030
Cl8 -0.00077 -0.00003 0.00046
Cl9 0.00258 -0.00248 -0.00107
Cl10 -0.00001 0.00003 -0.00037
Cl11 -0.00104 -0.00160 0.00209
Cl12 -0.00025 -0.00032 0.00022
Cl13 0.00010 0.00055 -0.00023
Cl14 0.00172 -0.00106 -0.00028
Cl15 -0.00009 0.00016 0.00037
Cl16 -0.00178 0.00015 -0.00047
Cl17 -0.00058 0.00011 -0.00116
Cl18 0.00050 0.00011 0.00049
Cl19 0.00183 -0.00378 -0.00138
Cl20 -0.00081 -0.00107 -0.00026
Cl21 -0.00051 0.00022 0.00005
Cl22 0.00005 -0.00027 0.00001
Cl23 0.00009 0.00000 -0.00024
Cl24 -0.00005 -0.00007 0.00019
Xe1 0.00014 0.00005 0.00022
Xe2 0.00001 -0.00009 -0.00018
Xe3 0.00006 -0.00008 0.00005
Xe4 -0.00090 -0.00356 0.00189
Xe5 0.00034 -0.00018 -0.00028
Xe6 0.00010 0.00011 -0.00011
Xe7 0.00014 0.00048 -0.00002
Xe8 -0.00010 -0.00027 -0.00001
Xe9 0.00004 -0.00021 -0.00013
Xe10 -0.00186 0.01328 -0.00087

Xe10 moved by 0.00129 0.00433 0.01430; energy -80302.544014
Be1 0.00015 -0.00022 0.00004
Be2 -0.00009 -0.00013 0.00007
Cl1 -0.00003 0.00002 0.00020
Cl2 0.00013 0.00004 0.00021
Cl3 0.00007 -0.00011 -0.00013
Cl4 -0.00001 0.00053 -0.00008
Cl5 0.00134 -0.00059 0.00182
Cl6 0.00014 0.00053 0.00130
Cl7 0.00015 -0.00027 0.00029
Cl8 -0.00039 0.00005 0.00035
Cl9 -0.00172 0.00197 0.00078
Cl10 -0.00015 -0.00005 -0.00031
Cl11 -0.00008 -0.00095 0.00047
Cl12 -0.00030 -0.00039 0.00021
Cl13 0.00014 0.00056 -0.00033
Cl14 0.00095 -0.00042 0.00061
Cl15 -0.00002 0.00023 0.00033
Cl16 0.00036 0.00075 0.00134
Cl17 -0.00054 0.00009 -0.00117
Cl18 0.00050 0.00013 0.00049
Cl19 -0.00079 0.00225 0.00125
Cl20 0.00042 0.00046 0.00035
Cl21 -0.00050 0.00020 0.00010
Cl22 0.00002 -0.00024 -0.00002
Cl23 0.00011 -0.00018 -0.00023
Cl24 -0.00009 -0.00004 0.00017
Xe1 0.00015 0.00003 0.00022
Xe2 0.00001 -0.00009 -0.00020
Xe3 0.00008 -0.00007 0.00003
Xe4 -0.00041 -0.00113 0.00019
Xe5 0.00015 -0.00011 -0.00009
Xe6 0.00010 0.00011 -0.00011
Xe7 0.00003 0.00009 0.00004
Xe8 -0.00011 -0.00025 -0.00002
Xe9 -0.00043 0.00011 0.00194
Xe10 0.00068 -0.00288 -0.01013

Xe10 moved by -0.00129 -0.00433 -0.01430; energy -80302.544014
Be1 0.00011 -0.00031 0.00004
Be2 -0.00006 -0.00021 0.00007
Cl1 -0.00003 0.00007 0.00021
Cl2 0.00013 0.00009 0.00020
Cl3 0.00007 -0.00009 -0.00013
Cl4 0.00002 0.00060 -0.00007
Cl5 -0.00066 0.00015 -0.00252
Cl6 0.00013 0.00048 -0.00073
Cl7 0.00009 -0.00028 0.00028
Cl8 -0.00014 0.00012 0.00024
Cl9 0.00172 -0.00170 -0.00030
Cl10 -0.00014 -0.00004 -0.00031
Cl11 0.00142 0.00142 -0.00061
Cl12 -0.00026 -0.00027 0.00025
Cl13 0.00009 0.00055 -0.00020
Cl14 -0.00150 0.00004 -0.00141
Cl15 -0.00003 0.00023 0.00033
Cl16 -0.00089 -0.00036 -0.00128
Cl17 -0.00057 0.00010 -0.00117
Cl18 0.00049 0.00012 0.00049
Cl19 0.00116 -0.00217 -0.00058
Cl20 -0.00069 -0.00125 -0.00053
Cl21 -0.00050 0.00026 0.00001
Cl22 0.00004 -0.00030 0.00005
Cl23 0.00009 -0.00010 -0.00026
Cl24 -0.00007 -0.00007 0.00017
Xe1 0.00016 0.00004 0.00022
Xe2 0.00002 -0.00008 -0.00017
Xe3 0.00006 -0.00008 0.00004
Xe4 -0.00001 0.00065 -0.00052
Xe5 0.00025 -0.00014 -0.00020
Xe6 0.00010 0.00011 -0.00010
Xe7 0.00011 0.00027 -0.00005
Xe8 -0.00009 -0.00027 0.00002
Xe9 0.00038 -0.00037 -0.00177
Xe10 -0.00100 0.00278 0.01028
```

The force constants are Φ(iα, jβ) = −ΔF(jβ)/Δu(iα), with the forces at rest taken off. In the first cell the force on Be1 changes by -0.16896 eV/Å along its shift, so its spring that way is 0.16896/0.015 = 11.264 eV/Å² from this one sense. The two senses are averaged, and symmetry supplies the other atoms.

An exact Φ is symmetric, and each row sums to zero over the atoms, since moving the whole crystal costs nothing. The raw one is asymmetric by 0.00034 eV/Å² in root mean square and 0.0049 at most, and its sums miss zero by up to 0.00011. Both faults were taken out. That repair, weighted by the masses and applied to a mode's eigenvector, measures the mode's noise, which is taken as no less than the root-mean-square asymmetry divided by the mode's mean mass, weighted by the squared displacements. For the lowest mode its size is 1.78e-05 eV/Å²/amu, which is worth 521.47 × √1.78e-05 = 2.2 cm⁻¹. A mode whose frequency is under its own noise can't be told from zero.

Each site's own block of Φ gives the springs that hold it when all other atoms stand still, and the frequencies at which it would rattle alone:

| Site | Atoms | Principal springs (eV/Å²) | Lone frequencies (cm⁻¹) |
| --- | --- | --- | --- |
| Be1 | 1 | 7.86 8.15 11.28 | 487 496 583 |
| Be2 | 1 | 7.99 8.17 11.35 | 491 497 585 |
| Cl1 | 1 | 2.06 6.77 11.55 | 126 228 298 |
| Cl2 | 1 | 2.05 6.82 11.58 | 125 229 298 |
| Cl3 | 1 | 1.92 6.92 11.79 | 121 230 301 |
| Cl4 | 1 | 2.02 6.55 11.28 | 125 224 294 |
| Cl5 | 1 | 0.72 1.21 16.75 | 74 96 358 |
| Cl6 | 1 | 0.72 0.82 16.44 | 74 79 355 |
| Cl7 | 1 | 0.87 1.12 18.82 | 82 93 380 |
| Cl8 | 1 | 0.32 0.60 18.81 | 50 68 380 |
| Cl9 | 1 | 0.40 0.45 17.54 | 55 59 367 |
| Cl10 | 1 | 0.86 1.29 15.94 | 81 100 350 |
| Cl11 | 1 | 0.57 0.80 16.43 | 66 78 355 |
| Cl12 | 1 | 0.42 0.59 17.88 | 57 67 370 |
| Cl13 | 1 | 0.40 0.68 18.34 | 55 72 375 |
| Cl14 | 1 | 0.66 0.91 16.62 | 71 83 357 |
| Cl15 | 1 | 0.55 0.65 16.66 | 65 71 357 |
| Cl16 | 1 | 0.47 0.56 17.52 | 60 65 367 |
| Cl17 | 1 | 1.05 1.28 15.41 | 90 99 344 |
| Cl18 | 1 | 0.67 0.84 16.35 | 72 80 354 |
| Cl19 | 1 | 0.93 1.09 16.70 | 85 91 358 |
| Cl20 | 1 | 0.55 0.72 17.38 | 65 74 365 |
| Cl21 | 1 | 1.02 1.16 16.63 | 88 94 357 |
| Cl22 | 1 | 0.65 1.15 17.31 | 70 94 364 |
| Cl23 | 1 | 0.55 0.72 18.79 | 65 74 380 |
| Cl24 | 1 | 0.33 0.60 18.91 | 50 68 381 |
| Xe1 | 1 | 0.61 0.70 1.08 | 36 38 47 |
| Xe2 | 1 | 0.59 0.72 0.81 | 35 39 41 |
| Xe3 | 1 | 0.65 0.74 0.99 | 37 39 45 |
| Xe4 | 1 | 0.58 0.70 1.30 | 35 38 52 |
| Xe5 | 1 | 0.51 0.69 0.95 | 33 38 44 |
| Xe6 | 1 | 0.57 0.69 0.87 | 34 38 43 |
| Xe7 | 1 | 0.66 1.04 1.30 | 37 46 52 |
| Xe8 | 1 | 0.53 0.75 0.80 | 33 39 41 |
| Xe9 | 1 | 0.31 0.56 0.82 | 26 34 41 |
| Xe10 | 1 | 0.63 0.85 0.99 | 36 42 45 |

### The modes

Dividing Φ by the square roots of the two masses gives the dynamical matrix, whose eigenvalues are the squared frequencies. Three are the crystal's rigid translations, which leaves 105 optical modes. The matrix was first split by the point group's representations, so that each mode has a label however close two frequencies lie. By symmetry the optical modes are 105A, allowed in both Raman and infrared spectra.

For the highest mode the eigenvalue is 1.8075 eV/Å²/amu, and 521.47 × √1.8075 = 701.1 cm⁻¹. These are transverse frequencies, without the field of a long polar wave. The number of atoms that take part is the inverse of the sum of the squares of their shares of the kinetic energy.

| Mode | cm⁻¹ | THz | Symmetry | Allowed in | Atoms taking part | Kinetic energy and motion |
| --- | --- | --- | --- | --- | --- | --- |
| 1 | 12.9 | 0.39 | A | Raman and infrared | 16.0 | Xe 65%, Cl 34% |
| 2 | 13.8 | 0.41 | A | Raman and infrared | 14.0 | Xe 74%, Cl 26% |
| 3 | 16.7 | 0.50 | A | Raman and infrared | 11.7 | Xe 77%, Cl 23% |
| 4 | 18.4 | 0.55 | A | Raman and infrared | 11.1 | Xe 82%, Cl 17% |
| 5 | 19.4 | 0.58 | A | Raman and infrared | 16.0 | Xe 66%, Cl 34% |
| 6 | 19.9 | 0.60 | A | Raman and infrared | 17.0 | Xe 61%, Cl 38% |
| 7 | 22.0 | 0.66 | A | Raman and infrared | 11.4 | Xe 62%, Cl 37% |
| 8 | 23.4 | 0.70 | A | Raman and infrared | 15.2 | Xe 68%, Cl 31% |
| 9 | 23.9 | 0.72 | A | Raman and infrared | 12.7 | Xe 74%, Cl 25% |
| 10 | 24.5 | 0.73 | A | Raman and infrared | 14.2 | Xe 66%, Cl 34% |
| 11 | 25.2 | 0.75 | A | Raman and infrared | 13.9 | Xe 67%, Cl 32% |
| 12 | 25.7 | 0.77 | A | Raman and infrared | 15.9 | Xe 57%, Cl 42% |
| 13 | 26.4 | 0.79 | A | Raman and infrared | 14.2 | Xe 65%, Cl 35% |
| 14 | 27.6 | 0.83 | A | Raman and infrared | 12.0 | Xe 66%, Cl 34% |
| 15 | 29.5 | 0.88 | A | Raman and infrared | 11.9 | Xe 80%, Cl 20% |
| 16 | 30.3 | 0.91 | A | Raman and infrared | 15.2 | Xe 64%, Cl 36% |
| 17 | 30.8 | 0.92 | A | Raman and infrared | 14.8 | Xe 64%, Cl 35% |
| 18 | 31.4 | 0.94 | A | Raman and infrared | 19.6 | Cl 61%, Xe 35% |
| 19 | 32.0 | 0.96 | A | Raman and infrared | 14.1 | Xe 60%, Cl 39% |
| 20 | 33.0 | 0.99 | A | Raman and infrared | 17.7 | Xe 58%, Cl 41% |
| 21 | 34.2 | 1.02 | A | Raman and infrared | 17.5 | Xe 54%, Cl 45% |
| 22 | 34.5 | 1.03 | A | Raman and infrared | 18.6 | Xe 51%, Cl 49% |
| 23 | 35.9 | 1.08 | A | Raman and infrared | 18.7 | Cl 50%, Xe 50% |
| 24 | 37.0 | 1.11 | A | Raman and infrared | 16.9 | Xe 54%, Cl 46% |
| 25 | 37.8 | 1.13 | A | Raman and infrared | 9.7 | Xe 62%, Cl 38% |
| 26 | 38.9 | 1.17 | A | Raman and infrared | 16.6 | Xe 69%, Cl 31% |
| 27 | 39.4 | 1.18 | A | Raman and infrared | 16.3 | Cl 54%, Xe 45% |
| 28 | 40.4 | 1.21 | A | Raman and infrared | 12.1 | Xe 60%, Cl 40% |
| 29 | 41.8 | 1.25 | A | Raman and infrared | 20.4 | Cl 53%, Xe 45% |
| 30 | 42.6 | 1.28 | A | Raman and infrared | 17.7 | Cl 52%, Xe 47% |
| 31 | 43.2 | 1.30 | A | Raman and infrared | 14.7 | Xe 63%, Cl 36% |
| 32 | 44.3 | 1.33 | A | Raman and infrared | 17.9 | Cl 54%, Xe 46% |
| 33 | 45.1 | 1.35 | A | Raman and infrared | 11.2 | Xe 54%, Cl 46% |
| 34 | 46.8 | 1.40 | A | Raman and infrared | 17.0 | Xe 54%, Cl 45% |
| 35 | 47.4 | 1.42 | A | Raman and infrared | 8.9 | Xe 61%, Cl 39% |
| 36 | 47.6 | 1.43 | A | Raman and infrared | 19.9 | Cl 59%, Xe 41% |
| 37 | 48.7 | 1.46 | A | Raman and infrared | 17.8 | Xe 52%, Cl 47% |
| 38 | 49.1 | 1.47 | A | Raman and infrared | 13.5 | Cl 55%, Xe 45% |
| 39 | 50.2 | 1.50 | A | Raman and infrared | 15.1 | Xe 52%, Cl 48% |
| 40 | 50.7 | 1.52 | A | Raman and infrared | 17.5 | Cl 65%, Xe 35% |
| 41 | 51.9 | 1.56 | A | Raman and infrared | 18.7 | Cl 55%, Xe 44% |
| 42 | 53.2 | 1.60 | A | Raman and infrared | 9.8 | Xe 61%, Cl 39% |
| 43 | 54.3 | 1.63 | A | Raman and infrared | 10.4 | Cl 82%, Xe 18% |
| 44 | 56.1 | 1.68 | A | Raman and infrared | 11.2 | Cl 80%, Xe 19% |
| 45 | 56.7 | 1.70 | A | Raman and infrared | 17.5 | Cl 74%, Xe 26% |
| 46 | 58.1 | 1.74 | A | Raman and infrared | 15.2 | Cl 78%, Xe 22% |
| 47 | 59.2 | 1.77 | A | Raman and infrared | 15.3 | Cl 82%, Xe 17% |
| 48 | 60.0 | 1.80 | A | Raman and infrared | 19.2 | Cl 80%, Xe 20% |
| 49 | 60.8 | 1.82 | A | Raman and infrared | 15.1 | Cl 87% |
| 50 | 62.0 | 1.86 | A | Raman and infrared | 14.8 | Cl 77%, Xe 23% |
| 51 | 62.9 | 1.89 | A | Raman and infrared | 15.5 | Cl 84%, Xe 16% |
| 52 | 63.1 | 1.89 | A | Raman and infrared | 12.9 | Cl 87% |
| 53 | 65.3 | 1.96 | A | Raman and infrared | 13.8 | Cl 87% |
| 54 | 66.1 | 1.98 | A | Raman and infrared | 16.6 | Cl 89% |
| 55 | 66.9 | 2.00 | A | Raman and infrared | 11.0 | Cl 89% |
| 56 | 68.2 | 2.04 | A | Raman and infrared | 8.1 | Cl 88% |
| 57 | 70.8 | 2.12 | A | Raman and infrared | 11.4 | Cl 90% |
| 58 | 72.7 | 2.18 | A | Raman and infrared | 12.9 | Cl 89% |
| 59 | 73.4 | 2.20 | A | Raman and infrared | 5.8 | Cl 91% |
| 60 | 74.5 | 2.23 | A | Raman and infrared | 9.8 | Cl 94% |
| 61 | 75.8 | 2.27 | A | Raman and infrared | 14.4 | Cl 92% |
| 62 | 76.5 | 2.29 | A | Raman and infrared | 6.7 | Cl 93% |
| 63 | 76.9 | 2.31 | A | Raman and infrared | 5.6 | Cl 89% |
| 64 | 80.1 | 2.40 | A | Raman and infrared | 7.2 | Cl 89% |
| 65 | 80.8 | 2.42 | A | Raman and infrared | 2.6 | Cl 91% |
| 66 | 83.1 | 2.49 | A | Raman and infrared | 10.0 | Cl 90% |
| 67 | 83.7 | 2.51 | A | Raman and infrared | 5.2 | Cl 90% |
| 68 | 89.1 | 2.67 | A | Raman and infrared | 5.1 | Cl 98% |
| 69 | 92.6 | 2.78 | A | Raman and infrared | 8.2 | Cl 96% |
| 70 | 93.2 | 2.79 | A | Raman and infrared | 3.6 | Cl 96% |
| 71 | 96.5 | 2.89 | A | Raman and infrared | 7.4 | Cl 98% |
| 72 | 97.8 | 2.93 | A | Raman and infrared | 8.5 | Cl 98% |
| 73 | 99.4 | 2.98 | A | Raman and infrared | 5.9 | Cl 95% |
| 74 | 99.8 | 2.99 | A | Raman and infrared | 4.3 | Cl 98% |
| 75 | 100.8 | 3.02 | A | Raman and infrared | 4.2 | Cl 98% |
| 76 | 104.2 | 3.12 | A | Raman and infrared | 2.4 | Cl 97% |
| 77 | 110.5 | 3.31 | A | Raman and infrared | 4.9 | Cl 100% |
| 78 | 112.0 | 3.36 | A | Raman and infrared | 5.5 | Cl 99% |
| 79 | 115.1 | 3.45 | A | Raman and infrared | 5.8 | Cl 99% |
| 80 | 116.5 | 3.49 | A | Raman and infrared | 6.2 | Cl 99% |
| 81 | 125.1 | 3.75 | A | Raman and infrared | 4.8 | Cl 100% |
| 82 | 141.4 | 4.24 | A | Raman and infrared | 4.1 | Cl 100% |
| 83 | 166.9 | 5.00 | A | Raman and infrared | 4.2 | Cl 96% |
| 84 | 168.3 | 5.04 | A | Raman and infrared | 4.2 | Cl 96% |
| 85 | 173.0 | 5.19 | A | Raman and infrared | 3.3 | Cl 88% |
| 86 | 175.4 | 5.26 | A | Raman and infrared | 3.4 | Cl 87% |
| 87 | 281.7 | 8.44 | A | Raman and infrared | 4.0 | Cl 100% |
| 88 | 286.5 | 8.59 | A | Raman and infrared | 4.4 | Cl 95% |
| 89 | 336.1 | 10.08 | A | Raman and infrared | 4.0 | Cl 100% |
| 90 | 420.5 | 12.61 | A | Raman and infrared | 2.6 | Be 87%; stretches Be–Cl |
| 91 | 426.4 | 12.78 | A | Raman and infrared | 2.6 | Be 86%; stretches Be–Cl |
| 92 | 488.2 | 14.64 | A | Raman and infrared | 2.0 | Cl 100%; stretches Cl–Cl |
| 93 | 490.9 | 14.72 | A | Raman and infrared | 2.5 | Be 89%; stretches Be–Cl |
| 94 | 495.6 | 14.86 | A | Raman and infrared | 2.1 | Cl 100%; stretches Cl–Cl |
| 95 | 499.9 | 14.99 | A | Raman and infrared | 2.2 | Cl 100%; stretches Cl–Cl |
| 96 | 500.8 | 15.01 | A | Raman and infrared | 2.2 | Cl 100%; stretches Cl–Cl |
| 97 | 505.0 | 15.14 | A | Raman and infrared | 2.5 | Cl 100%; stretches Cl–Cl |
| 98 | 506.8 | 15.19 | A | Raman and infrared | 2.4 | Cl 100%; stretches Cl–Cl |
| 99 | 515.9 | 15.47 | A | Raman and infrared | 2.0 | Cl 100%; stretches Cl–Cl |
| 100 | 524.0 | 15.71 | A | Raman and infrared | 2.0 | Cl 100%; stretches Cl–Cl |
| 101 | 533.7 | 16.00 | A | Raman and infrared | 2.3 | Cl 100%; stretches Cl–Cl |
| 102 | 533.9 | 16.01 | A | Raman and infrared | 2.3 | Cl 100%; stretches Cl–Cl |
| 103 | 616.1 | 18.47 | A | Raman and infrared | 2.7 | Be 85%, Cl 15%; stretches Be–Cl |
| 104 | 622.6 | 18.66 | A | Raman and infrared | 2.7 | Be 85%, Cl 15%; stretches Be–Cl |
| 105 | 701.1 | 21.02 | A | Raman and infrared | 2.2 | Be 95%; stretches Be–Cl |

The eigenvectors of the lowest and highest modes follow, weighted by mass and of unit length, with one partner of any degenerate set:

| Atom | 13 cm⁻¹ (A) | 14 cm⁻¹ (A) | 17 cm⁻¹ (A) | 623 cm⁻¹ (A) | 701 cm⁻¹ (A) |
| --- | --- | --- | --- | --- | --- |
| Be1 | -0.023 0.050 -0.001 | 0.012 -0.004 -0.019 | 0.003 0.031 0.015 | -0.009 0.226 0.610 | 0.683 -0.041 0.020 |
| Be2 | -0.021 0.053 -0.001 | 0.014 -0.003 -0.017 | 0.003 0.030 0.016 | 0.007 0.241 0.603 | -0.690 -0.035 0.024 |
| Cl1 | -0.042 0.097 0.032 | 0.028 -0.011 -0.003 | 0.005 0.060 0.034 | -0.002 -0.129 -0.069 | 0.001 0.127 0.020 |
| Cl2 | -0.044 0.136 0.004 | 0.028 0.022 -0.032 | 0.007 0.075 0.032 | 0.005 0.005 -0.235 | -0.003 -0.011 0.105 |
| Cl3 | -0.041 0.063 -0.009 | 0.023 -0.044 -0.042 | 0.004 0.045 0.028 | 0.000 0.010 -0.240 | 0.001 0.022 -0.127 |
| Cl4 | -0.047 0.108 -0.033 | 0.024 0.001 -0.073 | 0.007 0.061 0.026 | 0.004 -0.121 -0.070 | 0.006 -0.097 -0.020 |
| Cl5 | -0.026 -0.006 0.071 | 0.123 -0.004 0.059 | 0.004 0.014 -0.055 | 0.003 0.001 -0.003 | 0.000 0.000 0.000 |
| Cl6 | 0.036 0.082 0.040 | 0.136 0.025 0.041 | 0.049 0.060 -0.043 | -0.002 0.001 0.001 | 0.001 0.000 0.000 |
| Cl7 | 0.002 -0.028 0.067 | -0.061 -0.118 -0.084 | 0.067 -0.006 -0.039 | -0.001 0.000 -0.001 | 0.001 0.000 0.000 |
| Cl8 | 0.013 -0.146 -0.036 | -0.006 -0.037 -0.066 | 0.080 0.155 0.077 | 0.000 -0.001 0.001 | 0.000 0.000 0.000 |
| Cl9 | -0.054 0.051 0.043 | 0.020 -0.025 0.041 | -0.036 -0.130 -0.018 | 0.001 -0.001 -0.001 | 0.000 0.000 0.000 |
| Cl10 | 0.010 -0.056 0.051 | -0.072 -0.023 -0.027 | 0.051 0.005 -0.080 | 0.002 0.001 0.000 | 0.000 0.000 0.000 |
| Cl11 | 0.026 -0.040 -0.039 | -0.022 -0.011 -0.012 | 0.128 0.117 -0.030 | 0.003 0.002 -0.002 | 0.000 0.000 0.000 |
| Cl12 | -0.013 -0.040 -0.055 | 0.046 -0.046 -0.067 | 0.000 0.047 -0.012 | 0.007 0.009 -0.006 | 0.005 0.004 -0.003 |
| Cl13 | -0.114 0.039 -0.027 | -0.037 -0.027 -0.122 | 0.036 0.026 -0.009 | -0.010 -0.012 0.007 | -0.008 -0.006 0.004 |
| Cl14 | -0.050 0.084 -0.035 | 0.034 -0.029 0.064 | 0.072 0.095 -0.146 | -0.003 -0.001 0.002 | 0.000 0.000 0.000 |
| Cl15 | 0.037 -0.091 0.061 | -0.077 0.006 0.020 | 0.012 0.048 -0.107 | -0.001 -0.001 0.001 | 0.000 0.000 0.000 |
| Cl16 | -0.022 0.040 0.096 | 0.083 0.010 0.100 | 0.056 -0.042 0.029 | -0.001 0.000 0.001 | 0.000 0.000 0.000 |
| Cl17 | 0.094 -0.068 0.088 | -0.060 -0.013 -0.035 | -0.004 -0.014 0.040 | 0.011 -0.006 0.005 | 0.002 0.000 0.001 |
| Cl18 | 0.095 -0.053 0.121 | -0.080 -0.064 -0.085 | -0.012 -0.036 0.008 | -0.010 0.008 -0.004 | -0.001 0.001 -0.002 |
| Cl19 | -0.161 0.110 -0.006 | -0.023 0.058 -0.074 | 0.011 0.047 0.010 | -0.001 -0.001 0.000 | 0.003 0.003 -0.002 |
| Cl20 | -0.153 0.107 0.003 | 0.005 0.040 -0.053 | -0.004 0.052 -0.005 | 0.000 0.001 0.001 | -0.003 -0.001 0.003 |
| Cl21 | 0.054 -0.096 0.025 | 0.032 0.053 0.071 | 0.016 -0.024 -0.042 | -0.004 -0.005 0.004 | 0.001 0.001 -0.001 |
| Cl22 | 0.097 -0.115 0.052 | -0.058 0.086 0.007 | 0.001 -0.008 -0.037 | 0.002 0.003 -0.003 | -0.002 -0.001 0.001 |
| Cl23 | 0.000 0.116 0.014 | 0.120 0.112 0.005 | 0.092 0.042 -0.006 | 0.003 -0.003 0.002 | -0.002 0.002 -0.001 |
| Cl24 | -0.010 -0.032 0.023 | 0.119 -0.125 0.000 | 0.073 -0.099 0.014 | -0.006 0.005 -0.002 | 0.005 -0.003 0.002 |
| Xe1 | -0.160 0.034 0.012 | 0.058 -0.039 -0.170 | 0.039 -0.221 -0.008 | 0.000 0.000 0.000 | 0.000 0.000 0.000 |
| Xe2 | 0.090 -0.111 -0.117 | -0.097 0.151 0.197 | -0.143 -0.114 0.024 | 0.000 0.000 0.000 | 0.000 0.000 0.000 |
| Xe3 | 0.121 -0.236 0.034 | -0.062 0.181 0.180 | -0.029 0.058 -0.189 | 0.000 0.000 0.000 | 0.000 0.000 0.000 |
| Xe4 | 0.086 0.237 -0.080 | 0.299 0.016 0.150 | 0.179 0.194 -0.192 | 0.000 0.000 0.000 | 0.000 0.000 0.000 |
| Xe5 | -0.079 0.007 0.027 | -0.036 0.041 0.039 | -0.104 -0.277 -0.090 | 0.000 0.000 0.000 | 0.000 0.000 0.000 |
| Xe6 | 0.095 -0.106 -0.159 | -0.081 -0.249 -0.225 | -0.114 0.076 0.127 | 0.000 0.000 0.000 | 0.000 0.000 0.000 |
| Xe7 | -0.335 0.141 -0.057 | -0.072 0.073 -0.205 | 0.039 0.064 0.132 | 0.000 0.000 0.000 | 0.000 0.000 0.000 |
| Xe8 | 0.222 -0.222 -0.002 | -0.155 -0.214 -0.210 | -0.144 -0.041 0.313 | 0.000 0.000 0.000 | 0.000 0.000 0.000 |
| Xe9 | 0.230 -0.171 0.009 | -0.177 0.075 0.242 | -0.254 -0.271 0.189 | 0.000 0.000 0.000 | 0.000 0.000 0.000 |
| Xe10 | -0.095 0.264 0.048 | 0.149 0.051 0.202 | 0.161 0.209 -0.142 | 0.000 0.000 0.000 | 0.000 0.000 0.000 |

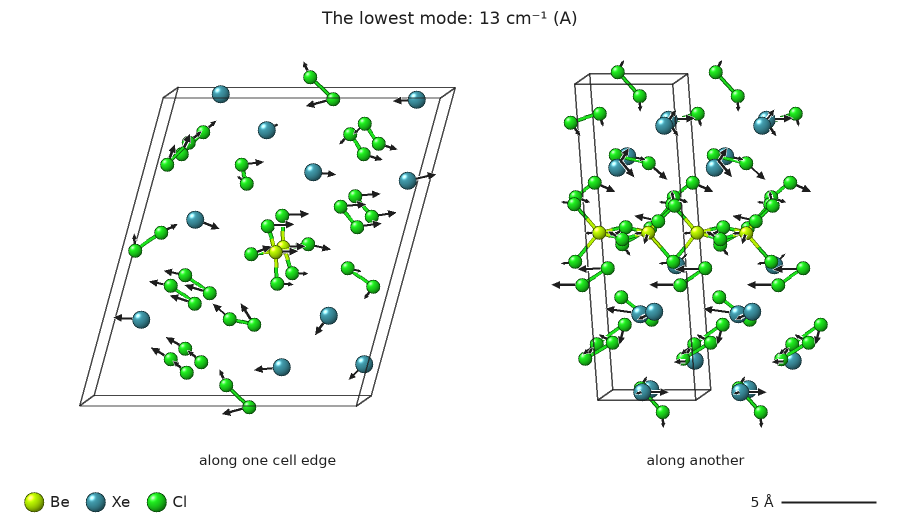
The lowest mode of polymorph S42 of BeXe5Cl12, at 13 cm⁻¹ (A). Its kinetic energy and motion: Xe 65%, Cl 34%. The arrows give the atoms' displacements, much enlarged and seen along two edges of the cell. Those under 15% of the largest are left out.

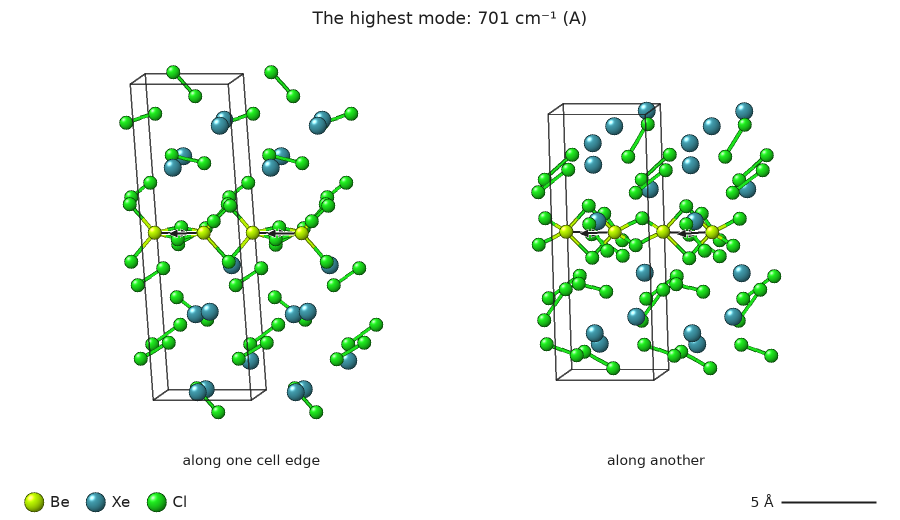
The highest mode of polymorph S42 of BeXe5Cl12, at 701 cm⁻¹ (A). Its kinetic energy and motion: Be 95%; stretches Be–Cl. The arrows give the atoms' displacements, much enlarged and seen along two edges of the cell. Those under 15% of the largest are left out.

### Convergence and error bars

To test the settings, a mode was frozen in, by 0.03 Å for the atom that moves most, in both senses. The table has its normal coordinate Q in Å √amu, and the returned forces projected on it, in eV/(Å √amu). The frequency is 521.47 times the root of (F₋ − F₊)/2Q.

| Mode | k-mesh | Cutoff (eV) | Q | F₊ | F₋ | cm⁻¹ |
| --- | --- | --- | --- | --- | --- | --- |
| 491 cm⁻¹ (A) | 5×2×2 | 500 | 0.13462 | -0.119438 | 0.119198 | 490.94 |
| 491 cm⁻¹ (A) | 7×3×2 | 500 | 0.13462 | -0.119438 | 0.119198 | 490.94 |
| 491 cm⁻¹ (A) | 5×2×2 | 650 | 0.13462 | -0.119471 | 0.119207 | 490.99 |
| 701 cm⁻¹ (A) | 5×2×2 | 500 | 0.13033 | -0.235851 | 0.235762 | 701.44 |
| 701 cm⁻¹ (A) | 7×3×2 | 500 | 0.13033 | -0.235852 | 0.235762 | 701.44 |
| 701 cm⁻¹ (A) | 5×2×2 | 650 | 0.13033 | -0.235867 | 0.235784 | 701.47 |

So the mode at 491 cm⁻¹ (A) moves by 0.00 for the finer mesh, 0.04 for the higher cutoff, 0.01 for freezing the mode in place of single atoms and 0.01 for the noise in the force constants, which add in quadrature to ±0.1 cm⁻¹.

So the mode at 701 cm⁻¹ (A) moves by 0.00 for the finer mesh, 0.03 for the higher cutoff, 0.36 for freezing the mode in place of single atoms and 0.02 for the noise in the force constants, which add in quadrature to ±0.4 cm⁻¹.

The error bars are numerical, and rounded up. They leave out the functional's own error, which is usually the larger, and all effects of temperature.

### Against the learned potential

The search kept no frequencies for this cell, so they can't be compared.


```
Our DFT code, r²SCAN+rVV10, a relaxation of the cell and the atoms: 36 atoms (P1 at rest), 5×2×2 k-points, 500 eV, 10 s on one NVIDIA H100 GPU
Our DFT code, r²SCAN+rVV10, the forces and stress at rest: 36 atoms (P1 at rest), 5×2×2 k-points, 500 eV, 4 s on one NVIDIA H100 GPU
Our DFT code, r²SCAN+rVV10, the forces of a displaced cell: 36 atoms (P1 at rest), 5×2×2 k-points, 500 eV, 4 s (median of 216 runs) on one NVIDIA H100 GPU
Our DFT code, r²SCAN+rVV10, the forces of a frozen mode: 36 atoms (P1 at rest), 5×2×2 k-points, 500 eV, 4 s (median of 4 runs) on one NVIDIA H100 GPU
Our DFT code, r²SCAN+rVV10, the forces of a frozen mode: 36 atoms (P1 at rest), 7×3×2 k-points, 500 eV, 5 s (median of 4 runs) on one NVIDIA H100 GPU
Our DFT code, r²SCAN+rVV10, the forces of a frozen mode: 36 atoms (P1 at rest), 5×2×2 k-points, 650 eV, 4 s (median of 4 runs) on one NVIDIA H100 GPU
```

### Limits

Only Γ was calculated, so these modes say nothing of distortions that enlarge the cell. They are harmonic, at 0 K.

## The vibrations under pressure: polymorph S42 of BeXe5Cl12

The modes are from r²SCAN+rVV10, in our DFT code.

Pressure shortens bonds and usually raises their frequencies, and a mode that falls instead may point to a coming distortion. The elastic constants and the atoms' shifts under strain, from strained cells, gave the cell and the atoms for a small pressure of each sign. Each of those cells then had its force constants calculated as the relaxed one had, by displacements of 0.015 Å in r²SCAN+rVV10, in our DFT code.

### The squeezed cell

Its vectors, as rows in Å, are:

```
 5.1861  -0.0036   0.0037
 0.1680  14.7745  -0.0178
 1.4840   4.9902  16.4792
```

It returned this stress in GPa, positive in tension:

```
-0.0786   0.0007  -0.0001
 0.0007  -0.0789  -0.0005
-0.0001  -0.0005  -0.0791
```

So its pressure is +0.0789 GPa from the relaxed cell's -0.0000, at a volume -1.20% from it. The largest force left on an atom is 1.5 meV/Å. Its displaced cells returned these forces in eV/Å, with the shifts in Å:

```
at rest
Be1 0.00009 -0.00029 0.00000
Be2 -0.00006 -0.00019 0.00007
Cl1 0.00002 0.00032 0.00033
Cl2 0.00011 0.00020 -0.00012
Cl3 0.00016 -0.00008 0.00023
Cl4 -0.00007 0.00025 -0.00004
Cl5 0.00015 -0.00020 -0.00017
Cl6 0.00039 0.00042 0.00014
Cl7 0.00001 -0.00029 0.00022
Cl8 -0.00011 0.00000 0.00039
Cl9 0.00005 0.00007 0.00015
Cl10 -0.00028 -0.00002 -0.00019
Cl11 0.00100 0.00036 -0.00021
Cl12 -0.00053 -0.00076 0.00053
Cl13 0.00041 0.00121 -0.00048
Cl14 -0.00061 -0.00037 -0.00025
Cl15 0.00011 0.00044 0.00026
Cl16 -0.00028 0.00030 0.00005
Cl17 -0.00089 0.00008 -0.00126
Cl18 0.00071 -0.00012 0.00061
Cl19 0.00012 0.00007 0.00031
Cl20 -0.00017 -0.00042 -0.00004
Cl21 0.00004 0.00099 -0.00050
Cl22 -0.00048 -0.00098 0.00046
Cl23 0.00000 -0.00013 -0.00042
Cl24 0.00004 -0.00007 0.00031
Xe1 0.00014 0.00001 0.00018
Xe2 0.00000 -0.00012 -0.00018
Xe3 0.00006 0.00000 0.00006
Xe4 -0.00019 -0.00028 -0.00014
Xe5 0.00021 -0.00019 -0.00026
Xe6 0.00013 0.00010 -0.00008
Xe7 0.00009 0.00019 -0.00006
Xe8 -0.00011 -0.00034 0.00003
Xe9 0.00001 -0.00013 -0.00002
Xe10 -0.00025 -0.00003 0.00009

Be1 moved by 0.01500 -0.00001 0.00001
Be1 -0.16953 0.00256 -0.00130
Be2 0.06375 -0.00026 -0.00031
Cl1 0.02772 -0.03299 -0.00516
Cl2 0.02641 0.00414 -0.03085
Cl3 0.02711 -0.00484 0.03239
Cl4 0.02424 0.03091 0.00607
Cl5 0.00021 -0.00020 -0.00019
Cl6 0.00018 0.00048 0.00020
Cl7 -0.00010 -0.00027 0.00019
Cl8 -0.00002 -0.00005 0.00043
Cl9 0.00010 0.00002 0.00008
Cl10 -0.00020 0.00003 -0.00017
Cl11 0.00099 0.00036 -0.00024
Cl12 -0.00143 -0.00117 0.00079
Cl13 0.00282 0.00253 -0.00135
Cl14 -0.00068 -0.00035 -0.00019
Cl15 0.00012 0.00042 0.00023
Cl16 -0.00037 0.00034 0.00010
Cl17 -0.00136 0.00005 -0.00161
Cl18 0.00077 -0.00014 0.00121
Cl19 -0.00048 -0.00047 0.00079
Cl20 0.00034 -0.00032 -0.00052
Cl21 0.00001 0.00090 -0.00035
Cl22 -0.00012 -0.00094 0.00024
Cl23 0.00005 -0.00059 -0.00053
Cl24 -0.00082 0.00084 0.00025
Xe1 0.00016 0.00003 0.00012
Xe2 0.00000 -0.00012 -0.00020
Xe3 -0.00008 -0.00012 0.00018
Xe4 -0.00011 -0.00037 -0.00001
Xe5 0.00021 -0.00018 -0.00027
Xe6 0.00012 0.00004 -0.00011
Xe7 0.00025 0.00022 -0.00011
Xe8 -0.00009 -0.00034 0.00010
Xe9 0.00001 -0.00012 -0.00002
Xe10 -0.00019 -0.00003 0.00011

Be1 moved by -0.01500 0.00001 -0.00001
Be1 0.16975 -0.00312 0.00135
Be2 -0.06386 -0.00013 0.00047
Cl1 -0.02620 0.03159 0.00551
Cl2 -0.02764 -0.00403 0.03263
Cl3 -0.02834 0.00500 -0.03406
Cl4 -0.02290 -0.02841 -0.00580
Cl5 0.00009 -0.00019 -0.00016
Cl6 0.00059 0.00035 0.00007
Cl7 0.00012 -0.00031 0.00026
Cl8 -0.00019 0.00004 0.00034
Cl9 -0.00001 0.00013 0.00021
Cl10 -0.00037 -0.00008 -0.00021
Cl11 0.00102 0.00036 -0.00017
Cl12 0.00038 -0.00033 0.00026
Cl13 -0.00202 -0.00014 0.00042
Cl14 -0.00055 -0.00038 -0.00030
Cl15 0.00010 0.00045 0.00030
Cl16 -0.00020 0.00025 -0.00001
Cl17 -0.00042 0.00011 -0.00092
Cl18 0.00065 -0.00009 0.00001
Cl19 0.00072 0.00061 -0.00017
Cl20 -0.00068 -0.00053 0.00043
Cl21 0.00007 0.00108 -0.00066
Cl22 -0.00085 -0.00102 0.00068
Cl23 -0.00006 0.00033 -0.00031
Cl24 0.00090 -0.00099 0.00037
Xe1 0.00013 0.00000 0.00025
Xe2 0.00000 -0.00012 -0.00017
Xe3 0.00019 0.00012 -0.00005
Xe4 -0.00026 -0.00020 -0.00027
Xe5 0.00020 -0.00019 -0.00025
Xe6 0.00014 0.00015 -0.00004
Xe7 -0.00008 0.00016 -0.00002
Xe8 -0.00013 -0.00034 -0.00004
Xe9 0.00001 -0.00013 -0.00003
Xe10 -0.00031 -0.00003 0.00008

Be1 moved by 0.00017 0.01500 -0.00002
Be1 -0.00244 -0.11857 -0.00029
Be2 0.00020 -0.04115 -0.00039
Cl1 -0.02305 0.06316 0.00782
Cl2 0.00359 0.01652 -0.00762
Cl3 -0.00337 0.01628 -0.00715
Cl4 0.02409 0.06217 0.00905
Cl5 -0.00028 -0.00057 0.00047
Cl6 -0.00017 0.00099 0.00033
Cl7 0.00004 -0.00024 0.00036
Cl8 -0.00005 0.00000 0.00032
Cl9 0.00021 -0.00012 0.00004
Cl10 -0.00045 -0.00018 -0.00008
Cl11 0.00077 0.00021 -0.00008
Cl12 -0.00034 -0.00164 0.00025
Cl13 0.00175 0.00315 -0.00114
Cl14 -0.00042 -0.00020 -0.00038
Cl15 0.00031 0.00057 0.00008
Cl16 -0.00046 0.00052 0.00020
Cl17 -0.00072 0.00041 -0.00124
Cl18 0.00088 -0.00033 0.00038
Cl19 -0.00053 -0.00083 0.00073
Cl20 0.00046 0.00029 -0.00063
Cl21 0.00052 0.00170 -0.00124
Cl22 -0.00095 -0.00142 0.00095
Cl23 -0.00011 -0.00004 -0.00012
Cl24 0.00041 -0.00007 -0.00026
Xe1 0.00023 0.00007 0.00020
Xe2 0.00000 -0.00014 -0.00020
Xe3 -0.00025 -0.00012 0.00038
Xe4 0.00015 -0.00032 -0.00044
Xe5 0.00018 -0.00016 -0.00023
Xe6 0.00010 0.00015 -0.00026
Xe7 0.00014 0.00032 0.00016
Xe8 -0.00019 -0.00029 -0.00004
Xe9 0.00000 -0.00012 -0.00004
Xe10 -0.00026 -0.00004 0.00014

Be1 moved by -0.00017 -0.01500 0.00002
Be1 -0.00409 0.11805 0.00018
Be2 -0.00033 0.04078 0.00053
Cl1 0.02615 -0.06567 -0.00775
Cl2 -0.00305 -0.01595 0.00690
Cl3 0.00403 -0.01662 0.00810
Cl4 -0.02121 -0.05856 -0.00846
Cl5 0.00058 0.00017 -0.00081
Cl6 0.00094 -0.00016 -0.00006
Cl7 -0.00003 -0.00034 0.00009
Cl8 -0.00017 -0.00001 0.00046
Cl9 -0.00012 0.00027 0.00025
Cl10 -0.00012 0.00013 -0.00030
Cl11 0.00123 0.00050 -0.00033
Cl12 -0.00069 0.00013 0.00080
Cl13 -0.00096 -0.00076 0.00021
Cl14 -0.00081 -0.00054 -0.00011
Cl15 -0.00009 0.00030 0.00045
Cl16 -0.00012 0.00007 -0.00010
Cl17 -0.00106 -0.00025 -0.00129
Cl18 0.00055 0.00009 0.00084
Cl19 0.00077 0.00097 -0.00011
Cl20 -0.00080 -0.00113 0.00054
Cl21 -0.00045 0.00027 0.00024
Cl22 -0.00001 -0.00053 -0.00003
Cl23 0.00010 -0.00023 -0.00071
Cl24 -0.00033 -0.00007 0.00089
Xe1 0.00006 -0.00005 0.00016
Xe2 0.00001 -0.00010 -0.00017
Xe3 0.00036 0.00012 -0.00025
Xe4 -0.00053 -0.00025 0.00016
Xe5 0.00024 -0.00021 -0.00029
Xe6 0.00016 0.00005 0.00011
Xe7 0.00003 0.00006 -0.00029
Xe8 -0.00003 -0.00039 0.00010
Xe9 0.00002 -0.00014 -0.00001
Xe10 -0.00025 -0.00001 0.00004

Be1 moved by 0.00129 0.00433 0.01430
Be1 -0.01263 -0.03494 -0.11686
Be2 0.00513 -0.01240 -0.03966
Cl1 -0.00856 0.02321 0.01793
Cl2 -0.02225 -0.00152 0.05783
Cl3 0.02477 -0.00256 0.06196
Cl4 0.01250 0.02791 0.01870
Cl5 -0.00029 -0.00063 0.00032
Cl6 0.00062 0.00027 0.00009
Cl7 0.00011 -0.00024 0.00039
Cl8 0.00008 0.00004 0.00034
Cl9 -0.00007 0.00016 0.00030
Cl10 -0.00044 -0.00013 -0.00015
Cl11 0.00063 0.00018 -0.00004
Cl12 -0.00123 -0.00125 0.00090
Cl13 0.00215 0.00277 -0.00125
Cl14 -0.00046 -0.00036 -0.00042
Cl15 0.00021 0.00044 0.00014
Cl16 -0.00027 0.00037 -0.00009
Cl17 -0.00200 0.00080 -0.00187
Cl18 0.00135 -0.00095 0.00115
Cl19 0.00033 0.00006 0.00025
Cl20 -0.00012 -0.00038 -0.00024
Cl21 0.00045 0.00151 -0.00106
Cl22 -0.00019 -0.00112 0.00082
Cl23 0.00013 0.00043 -0.00016
Cl24 0.00048 -0.00103 0.00049
Xe1 0.00007 0.00000 0.00026
Xe2 0.00000 -0.00010 -0.00022
Xe3 -0.00008 -0.00008 0.00020
Xe4 -0.00021 -0.00023 -0.00026
Xe5 0.00027 -0.00021 -0.00030
Xe6 0.00004 0.00001 -0.00001
Xe7 -0.00011 0.00032 0.00036
Xe8 -0.00020 -0.00027 0.00010
Xe9 0.00002 -0.00011 -0.00001
Xe10 -0.00023 0.00004 0.00008

Be1 moved by -0.00129 -0.00433 -0.01430
Be1 0.01729 0.03355 0.11775
Be2 -0.00525 0.01201 0.03982
Cl1 0.00869 -0.02250 -0.01703
Cl2 0.02033 0.00137 -0.05600
Cl3 -0.02738 0.00318 -0.06451
Cl4 -0.01210 -0.02688 -0.01901
Cl5 0.00059 0.00024 -0.00066
Cl6 0.00015 0.00057 0.00018
Cl7 -0.00009 -0.00035 0.00006
Cl8 -0.00029 -0.00005 0.00044
Cl9 0.00016 -0.00001 0.00000
Cl10 -0.00013 0.00008 -0.00023
Cl11 0.00137 0.00054 -0.00037
Cl12 0.00018 -0.00026 0.00014
Cl13 -0.00134 -0.00037 0.00032
Cl14 -0.00076 -0.00037 -0.00007
Cl15 0.00002 0.00044 0.00039
Cl16 -0.00030 0.00022 0.00019
Cl17 0.00023 -0.00065 -0.00066
Cl18 0.00006 0.00073 0.00007
Cl19 -0.00009 0.00008 0.00036
Cl20 -0.00023 -0.00046 0.00015
Cl21 -0.00038 0.00046 0.00006
Cl22 -0.00077 -0.00084 0.00010
Cl23 -0.00014 -0.00069 -0.00067
Cl24 -0.00040 0.00088 0.00012
Xe1 0.00022 0.00002 0.00011
Xe2 0.00001 -0.00014 -0.00015
Xe3 0.00019 0.00009 -0.00007
Xe4 -0.00017 -0.00033 -0.00002
Xe5 0.00014 -0.00016 -0.00022
Xe6 0.00021 0.00019 -0.00015
Xe7 0.00028 0.00006 -0.00049
Xe8 -0.00002 -0.00041 -0.00003
Xe9 0.00000 -0.00014 -0.00004
Xe10 -0.00027 -0.00009 0.00010

Be2 moved by 0.01500 -0.00001 0.00001
Be1 0.06389 -0.00072 -0.00019
Be2 -0.17089 -0.00231 0.00162
Cl1 0.02667 0.03201 0.00577
Cl2 0.02625 -0.00369 0.03215
Cl3 0.02854 0.00508 -0.03371
Cl4 0.02634 -0.02950 -0.00552
Cl5 0.00005 -0.00018 -0.00012
Cl6 0.00060 0.00034 0.00006
Cl7 0.00011 -0.00031 0.00026
Cl8 -0.00019 0.00004 0.00034
Cl9 -0.00001 0.00013 0.00022
Cl10 -0.00037 -0.00008 -0.00021
Cl11 0.00102 0.00036 -0.00018
Cl12 0.00013 -0.00070 0.00046
Cl13 -0.00147 0.00057 -0.00005
Cl14 -0.00056 -0.00038 -0.00029
Cl15 0.00011 0.00046 0.00029
Cl16 -0.00020 0.00025 -0.00001
Cl17 -0.00048 0.00011 -0.00082
Cl18 0.00064 -0.00009 -0.00005
Cl19 0.00076 0.00068 -0.00019
Cl20 -0.00072 -0.00057 0.00049
Cl21 0.00007 0.00108 -0.00070
Cl22 -0.00090 -0.00107 0.00065
Cl23 -0.00040 0.00050 -0.00050
Cl24 0.00127 -0.00144 0.00070
Xe1 0.00012 0.00000 0.00025
Xe2 0.00000 -0.00012 -0.00017
Xe3 0.00016 0.00010 -0.00002
Xe4 -0.00028 -0.00019 -0.00026
Xe5 0.00020 -0.00019 -0.00025
Xe6 0.00007 0.00014 -0.00004
Xe7 -0.00010 0.00020 0.00001
Xe8 -0.00013 -0.00034 -0.00003
Xe9 0.00001 -0.00013 -0.00003
Xe10 -0.00031 -0.00002 0.00008

Be2 moved by -0.01500 0.00001 -0.00001
Be1 -0.06372 0.00014 0.00019
Be2 0.17074 0.00199 -0.00145
Cl1 -0.02815 -0.03345 -0.00545
Cl2 -0.02451 0.00379 -0.03033
Cl3 -0.02673 -0.00491 0.03210
Cl4 -0.02793 0.03198 0.00578
Cl5 0.00025 -0.00021 -0.00023
Cl6 0.00017 0.00049 0.00022
Cl7 -0.00010 -0.00027 0.00019
Cl8 -0.00002 -0.00004 0.00043
Cl9 0.00011 0.00001 0.00008
Cl10 -0.00020 0.00003 -0.00017
Cl11 0.00098 0.00035 -0.00023
Cl12 -0.00119 -0.00083 0.00060
Cl13 0.00231 0.00185 -0.00091
Cl14 -0.00067 -0.00035 -0.00020
Cl15 0.00012 0.00042 0.00024
Cl16 -0.00037 0.00034 0.00011
Cl17 -0.00130 0.00005 -0.00170
Cl18 0.00078 -0.00014 0.00127
Cl19 -0.00051 -0.00053 0.00081
Cl20 0.00037 -0.00029 -0.00057
Cl21 0.00000 0.00090 -0.00031
Cl22 -0.00006 -0.00089 0.00026
Cl23 0.00041 -0.00077 -0.00033
Cl24 -0.00121 0.00131 -0.00010
Xe1 0.00017 0.00003 0.00011
Xe2 0.00001 -0.00012 -0.00020
Xe3 -0.00005 -0.00010 0.00015
Xe4 -0.00010 -0.00037 -0.00002
Xe5 0.00021 -0.00018 -0.00027
Xe6 0.00019 0.00006 -0.00011
Xe7 0.00027 0.00018 -0.00014
Xe8 -0.00009 -0.00034 0.00010
Xe9 0.00001 -0.00012 -0.00002
Xe10 -0.00019 -0.00003 0.00011

Be2 moved by 0.00017 0.01500 -0.00002
Be1 0.00073 -0.04126 -0.00034
Be2 -0.00084 -0.12212 -0.00109
Cl1 0.02429 0.06441 0.00823
Cl2 -0.00316 0.01661 -0.00659
Cl3 0.00424 0.01638 -0.00805
Cl4 -0.02592 0.06468 0.00873
Cl5 -0.00024 -0.00060 0.00043
Cl6 -0.00019 0.00102 0.00035
Cl7 0.00005 -0.00024 0.00037
Cl8 -0.00005 0.00001 0.00031
Cl9 0.00020 -0.00012 0.00004
Cl10 -0.00046 -0.00019 -0.00008
Cl11 0.00077 0.00021 -0.00007
Cl12 -0.00005 -0.00134 -0.00004
Cl13 0.00112 0.00290 -0.00056
Cl14 -0.00041 -0.00020 -0.00039
Cl15 0.00031 0.00057 0.00008
Cl16 -0.00045 0.00052 0.00020
Cl17 -0.00084 0.00029 -0.00117
Cl18 0.00085 -0.00023 0.00043
Cl19 -0.00046 -0.00080 0.00068
Cl20 0.00044 0.00028 -0.00064
Cl21 0.00051 0.00170 -0.00124
Cl22 -0.00098 -0.00150 0.00090
Cl23 -0.00024 0.00006 -0.00040
Cl24 0.00052 -0.00042 0.00039
Xe1 0.00022 0.00007 0.00020
Xe2 0.00001 -0.00013 -0.00020
Xe3 -0.00022 -0.00010 0.00036
Xe4 0.00012 -0.00024 -0.00045
Xe5 0.00018 -0.00016 -0.00023
Xe6 0.00024 0.00018 -0.00028
Xe7 0.00017 0.00020 0.00005
Xe8 -0.00019 -0.00029 -0.00004
Xe9 0.00000 -0.00012 -0.00004
Xe10 -0.00026 -0.00004 0.00014

Be2 moved by -0.00017 -0.01500 0.00002
Be1 -0.00054 0.04067 0.00034
Be2 0.00752 0.12191 0.00124
Cl1 -0.02742 -0.06702 -0.00821
Cl2 0.00305 -0.01606 0.00585
Cl3 -0.00423 -0.01674 0.00898
Cl4 0.02279 -0.06105 -0.00816
Cl5 0.00054 0.00020 -0.00078
Cl6 0.00096 -0.00018 -0.00008
Cl7 -0.00004 -0.00035 0.00008
Cl8 -0.00016 -0.00002 0.00046
Cl9 -0.00011 0.00026 0.00025
Cl10 -0.00011 0.00014 -0.00030
Cl11 0.00124 0.00051 -0.00034
Cl12 -0.00099 -0.00018 0.00109
Cl13 -0.00031 -0.00046 -0.00039
Cl14 -0.00082 -0.00053 -0.00010
Cl15 -0.00009 0.00030 0.00045
Cl16 -0.00012 0.00007 -0.00010
Cl17 -0.00094 -0.00014 -0.00136
Cl18 0.00058 0.00000 0.00079
Cl19 0.00070 0.00094 -0.00007
Cl20 -0.00079 -0.00113 0.00055
Cl21 -0.00044 0.00028 0.00024
Cl22 0.00002 -0.00046 0.00001
Cl23 0.00024 -0.00033 -0.00043
Cl24 -0.00045 0.00030 0.00022
Xe1 0.00007 -0.00004 0.00017
Xe2 0.00000 -0.00010 -0.00017
Xe3 0.00033 0.00011 -0.00022
Xe4 -0.00050 -0.00033 0.00017
Xe5 0.00024 -0.00021 -0.00029
Xe6 0.00002 0.00002 0.00013
Xe7 0.00000 0.00018 -0.00018
Xe8 -0.00003 -0.00039 0.00010
Xe9 0.00002 -0.00014 -0.00001
Xe10 -0.00024 -0.00001 0.00004

Be2 moved by 0.00129 0.00433 0.01430
Be1 0.00520 -0.01264 -0.03970
Be2 -0.01604 -0.03655 -0.11632
Cl1 0.01347 0.02908 0.01922
Cl2 0.02574 -0.00133 0.06179
Cl3 -0.01985 -0.00203 0.05702
Cl4 -0.00943 0.02368 0.01792
Cl5 -0.00027 -0.00063 0.00029
Cl6 0.00067 0.00024 0.00007
Cl7 0.00013 -0.00023 0.00043
Cl8 0.00005 0.00006 0.00031
Cl9 -0.00009 0.00017 0.00032
Cl10 -0.00046 -0.00014 -0.00016
Cl11 0.00063 0.00018 -0.00003
Cl12 -0.00078 -0.00070 0.00079
Cl13 0.00118 0.00173 -0.00106
Cl14 -0.00045 -0.00037 -0.00043
Cl15 0.00020 0.00043 0.00015
Cl16 -0.00025 0.00036 -0.00012
Cl17 -0.00192 0.00073 -0.00204
Cl18 0.00140 -0.00095 0.00124
Cl19 0.00046 0.00037 0.00025
Cl20 -0.00028 -0.00052 -0.00014
Cl21 0.00045 0.00157 -0.00103
Cl22 -0.00021 -0.00115 0.00079
Cl23 -0.00032 0.00067 -0.00033
Cl24 0.00112 -0.00161 0.00069
Xe1 0.00006 0.00000 0.00027
Xe2 0.00000 -0.00010 -0.00022
Xe3 -0.00002 -0.00003 0.00015
Xe4 -0.00031 -0.00018 -0.00028
Xe5 0.00027 -0.00022 -0.00030
Xe6 0.00025 0.00011 -0.00006
Xe7 -0.00017 0.00033 0.00038
Xe8 -0.00020 -0.00026 0.00008
Xe9 0.00002 -0.00011 -0.00001
Xe10 -0.00025 0.00004 0.00008

Be2 moved by -0.00129 -0.00433 -0.01430
Be1 -0.00502 0.01206 0.03969
Be2 0.01151 0.03673 0.11550
Cl1 -0.01391 -0.02890 -0.01831
Cl2 -0.02263 0.00103 -0.05904
Cl3 0.02230 0.00246 -0.05859
Cl4 0.00915 -0.02318 -0.01824
Cl5 0.00057 0.00023 -0.00063
Cl6 0.00010 0.00059 0.00021
Cl7 -0.00012 -0.00035 0.00002
Cl8 -0.00027 -0.00006 0.00047
Cl9 0.00018 -0.00003 -0.00003
Cl10 -0.00011 0.00010 -0.00022
Cl11 0.00137 0.00054 -0.00038
Cl12 -0.00027 -0.00082 0.00026
Cl13 -0.00036 0.00068 0.00011
Cl14 -0.00078 -0.00037 -0.00006
Cl15 0.00002 0.00044 0.00038
Cl16 -0.00032 0.00023 0.00021
Cl17 0.00016 -0.00058 -0.00049
Cl18 0.00002 0.00073 -0.00003
Cl19 -0.00021 -0.00022 0.00037
Cl20 -0.00007 -0.00033 0.00006
Cl21 -0.00038 0.00040 0.00003
Cl22 -0.00076 -0.00081 0.00012
Cl23 0.00033 -0.00094 -0.00049
Cl24 -0.00105 0.00149 -0.00009
Xe1 0.00023 0.00003 0.00010
Xe2 0.00000 -0.00014 -0.00015
Xe3 0.00013 0.00004 -0.00002
Xe4 -0.00007 -0.00038 0.00000
Xe5 0.00014 -0.00016 -0.00022
Xe6 0.00001 0.00009 -0.00009
Xe7 0.00034 0.00005 -0.00050
Xe8 -0.00001 -0.00041 -0.00001
Xe9 0.00001 -0.00014 -0.00004
Xe10 -0.00026 -0.00010 0.00010

Cl1 moved by 0.01500 -0.00001 0.00001
Be1 0.02629 -0.02404 -0.00375
Be2 0.02813 0.02653 0.00444
Cl1 -0.10188 -0.00289 0.00023
Cl2 0.02434 -0.00009 -0.00030
Cl3 0.02550 0.00023 0.00011
Cl4 -0.00389 0.00023 -0.00007
Cl5 0.00018 -0.00020 -0.00021
Cl6 0.00036 0.00044 0.00019
Cl7 0.00000 -0.00028 0.00026
Cl8 -0.00011 0.00000 0.00036
Cl9 0.00005 0.00007 0.00014
Cl10 -0.00028 -0.00002 -0.00018
Cl11 0.00100 0.00036 -0.00020
Cl12 -0.00054 -0.00083 0.00053
Cl13 0.00044 0.00130 -0.00049
Cl14 -0.00061 -0.00037 -0.00025
Cl15 0.00011 0.00043 0.00026
Cl16 -0.00028 0.00030 0.00006
Cl17 -0.00060 -0.00024 -0.00280
Cl18 0.00091 -0.00022 0.00115
Cl19 0.00015 0.00011 0.00030
Cl20 -0.00019 -0.00045 -0.00003
Cl21 0.00002 0.00111 -0.00036
Cl22 -0.00012 -0.00032 0.00095
Cl23 0.00006 -0.00017 -0.00052
Cl24 -0.00011 -0.00003 0.00054
Xe1 0.00014 0.00001 0.00018
Xe2 0.00001 -0.00012 -0.00019
Xe3 0.00005 0.00000 0.00007
Xe4 0.00066 -0.00046 0.00000
Xe5 0.00021 -0.00019 -0.00026
Xe6 0.00024 0.00014 -0.00012
Xe7 0.00011 0.00012 -0.00014
Xe8 -0.00012 -0.00033 0.00003
Xe9 0.00001 -0.00013 -0.00002
Xe10 -0.00025 -0.00002 0.00009

Cl1 moved by -0.01500 0.00001 -0.00001
Be1 -0.02764 0.02585 0.00412
Be2 -0.02669 -0.02446 -0.00390
Cl1 0.10190 -0.00158 -0.00035
Cl2 -0.02412 0.00079 0.00037
Cl3 -0.02517 0.00001 0.00012
Cl4 0.00372 -0.00011 -0.00007
Cl5 0.00011 -0.00019 -0.00013
Cl6 0.00041 0.00039 0.00009
Cl7 0.00001 -0.00030 0.00019
Cl8 -0.00010 -0.00001 0.00041
Cl9 0.00004 0.00008 0.00015
Cl10 -0.00029 -0.00003 -0.00019
Cl11 0.00101 0.00036 -0.00021
Cl12 -0.00051 -0.00070 0.00052
Cl13 0.00040 0.00113 -0.00046
Cl14 -0.00062 -0.00037 -0.00024
Cl15 0.00011 0.00044 0.00026
Cl16 -0.00029 0.00030 0.00004
Cl17 -0.00118 0.00039 0.00025
Cl18 0.00051 -0.00001 0.00007
Cl19 0.00009 0.00003 0.00032
Cl20 -0.00015 -0.00040 -0.00006
Cl21 0.00006 0.00087 -0.00065
Cl22 -0.00086 -0.00166 -0.00005
Cl23 -0.00007 -0.00009 -0.00032
Cl24 0.00019 -0.00012 0.00006
Xe1 0.00015 0.00001 0.00019
Xe2 0.00000 -0.00012 -0.00018
Xe3 0.00006 0.00001 0.00006
Xe4 -0.00103 -0.00014 -0.00025
Xe5 0.00021 -0.00019 -0.00026
Xe6 0.00002 0.00007 -0.00004
Xe7 0.00006 0.00026 0.00002
Xe8 -0.00011 -0.00034 0.00004
Xe9 0.00001 -0.00013 -0.00002
Xe10 -0.00025 -0.00003 0.00009

Cl1 moved by 0.00017 0.01500 -0.00002
Be1 -0.03340 0.06573 0.00751
Be2 0.03462 0.06703 0.00811
Cl1 -0.00196 -0.17282 -0.02399
Cl2 0.00023 -0.00119 0.00397
Cl3 0.00063 0.00250 -0.00351
Cl4 0.00116 0.03799 0.00724
Cl5 0.00043 0.00015 -0.00061
Cl6 0.00079 -0.00021 -0.00001
Cl7 -0.00006 -0.00034 0.00007
Cl8 -0.00014 -0.00003 0.00048
Cl9 -0.00004 0.00019 0.00020
Cl10 -0.00013 0.00011 -0.00027
Cl11 0.00121 0.00048 -0.00032
Cl12 -0.00055 -0.00046 0.00078
Cl13 -0.00060 0.00048 -0.00016
Cl14 -0.00080 -0.00049 -0.00011
Cl15 -0.00004 0.00033 0.00039
Cl16 -0.00019 0.00013 -0.00002
Cl17 -0.00130 0.00018 0.00008
Cl18 0.00031 0.00011 0.00044
Cl19 0.00051 0.00048 -0.00002
Cl20 -0.00063 -0.00054 0.00049
Cl21 -0.00016 0.00045 0.00012
Cl22 0.00046 -0.00011 0.00045
Cl23 0.00014 -0.00043 -0.00071
Cl24 -0.00042 0.00034 0.00032
Xe1 0.00010 -0.00002 0.00014
Xe2 0.00000 -0.00011 -0.00018
Xe3 0.00023 0.00004 -0.00013
Xe4 -0.00057 0.00050 -0.00051
Xe5 0.00022 -0.00020 -0.00028
Xe6 0.00014 0.00009 0.00003
Xe7 0.00003 0.00019 -0.00016
Xe8 -0.00003 -0.00038 0.00012
Xe9 0.00002 -0.00013 -0.00001
Xe10 -0.00023 -0.00003 0.00006

Cl1 moved by -0.00017 -0.01500 0.00002
Be1 0.03050 -0.06326 -0.00689
Be2 -0.03156 -0.06425 -0.00730
Cl1 0.00188 0.16650 0.02322
Cl2 -0.00001 0.00145 -0.00434
Cl3 -0.00030 -0.00278 0.00402
Cl4 -0.00129 -0.03641 -0.00708
Cl5 -0.00013 -0.00055 0.00027
Cl6 -0.00003 0.00106 0.00029
Cl7 0.00008 -0.00025 0.00038
Cl8 -0.00008 0.00002 0.00030
Cl9 0.00014 -0.00004 0.00010
Cl10 -0.00044 -0.00016 -0.00011
Cl11 0.00080 0.00023 -0.00009
Cl12 -0.00049 -0.00107 0.00027
Cl13 0.00141 0.00194 -0.00078
Cl14 -0.00043 -0.00025 -0.00038
Cl15 0.00026 0.00054 0.00013
Cl16 -0.00038 0.00046 0.00012
Cl17 -0.00045 -0.00003 -0.00261
Cl18 0.00111 -0.00033 0.00077
Cl19 -0.00026 -0.00033 0.00063
Cl20 0.00028 -0.00031 -0.00058
Cl21 0.00024 0.00154 -0.00114
Cl22 -0.00146 -0.00189 0.00045
Cl23 -0.00014 0.00018 -0.00013
Cl24 0.00050 -0.00050 0.00028
Xe1 0.00019 0.00005 0.00023
Xe2 0.00000 -0.00013 -0.00019
Xe3 -0.00012 -0.00003 0.00026
Xe4 0.00020 -0.00110 0.00025
Xe5 0.00019 -0.00017 -0.00024
Xe6 0.00011 0.00011 -0.00018
Xe7 0.00014 0.00019 0.00004
Xe8 -0.00019 -0.00030 -0.00005
Xe9 0.00001 -0.00012 -0.00004
Xe10 -0.00027 -0.00002 0.00012

Cl1 moved by 0.00129 0.00433 0.01430
Be1 -0.01208 0.02376 0.01726
Be2 0.01737 0.02892 0.01838
Cl1 -0.00887 -0.07154 -0.03995
Cl2 0.00176 0.00723 0.00353
Cl3 0.00220 -0.00699 -0.00196
Cl4 0.00018 0.01792 -0.00425
Cl5 0.00031 -0.00001 -0.00039
Cl6 0.00048 0.00025 0.00011
Cl7 -0.00004 -0.00031 0.00016
Cl8 -0.00015 -0.00002 0.00044
Cl9 0.00005 0.00008 0.00011
Cl10 -0.00021 0.00003 -0.00022
Cl11 0.00115 0.00043 -0.00028
Cl12 -0.00040 -0.00062 0.00056
Cl13 -0.00021 0.00085 -0.00027
Cl14 -0.00071 -0.00041 -0.00016
Cl15 0.00005 0.00042 0.00032
Cl16 -0.00027 0.00024 0.00007
Cl17 -0.00082 0.00002 0.00154
Cl18 -0.00003 0.00066 0.00154
Cl19 0.00016 0.00012 0.00023
Cl20 -0.00029 -0.00041 0.00015
Cl21 -0.00003 0.00081 -0.00021
Cl22 0.00006 -0.00032 0.00079
Cl23 -0.00005 -0.00040 -0.00001
Cl24 0.00013 0.00016 0.00280
Xe1 0.00017 0.00001 0.00015
Xe2 0.00000 -0.00012 -0.00018
Xe3 0.00013 0.00002 -0.00002
Xe4 -0.00017 -0.00040 0.00022
Xe5 0.00020 -0.00019 -0.00025
Xe6 0.00013 0.00018 -0.00009
Xe7 0.00011 0.00015 -0.00018
Xe8 -0.00007 -0.00035 0.00003
Xe9 0.00001 -0.00013 -0.00002
Xe10 -0.00024 -0.00004 0.00008

Cl1 moved by -0.00129 -0.00433 -0.01430
Be1 0.01208 -0.02436 -0.01760
Be2 -0.01694 -0.02878 -0.01860
Cl1 0.00850 0.07162 0.04147
Cl2 -0.00147 -0.00674 -0.00374
Cl3 -0.00191 0.00681 0.00250
Cl4 -0.00033 -0.01734 0.00402
Cl5 -0.00002 -0.00039 0.00005
Cl6 0.00029 0.00058 0.00016
Cl7 0.00005 -0.00027 0.00029
Cl8 -0.00006 0.00001 0.00033
Cl9 0.00004 0.00006 0.00018
Cl10 -0.00036 -0.00008 -0.00016
Cl11 0.00086 0.00028 -0.00013
Cl12 -0.00065 -0.00090 0.00050
Cl13 0.00103 0.00158 -0.00068
Cl14 -0.00052 -0.00033 -0.00033
Cl15 0.00017 0.00046 0.00020
Cl16 -0.00030 0.00035 0.00003
Cl17 -0.00093 0.00012 -0.00420
Cl18 0.00148 -0.00091 -0.00041
Cl19 0.00008 0.00003 0.00039
Cl20 -0.00006 -0.00044 -0.00024
Cl21 0.00010 0.00118 -0.00080
Cl22 -0.00106 -0.00168 0.00011
Cl23 0.00004 0.00014 -0.00081
Cl24 -0.00005 -0.00032 -0.00205
Xe1 0.00012 0.00001 0.00022
Xe2 0.00000 -0.00012 -0.00019
Xe3 -0.00002 -0.00001 0.00015
Xe4 -0.00021 -0.00017 -0.00050
Xe5 0.00022 -0.00019 -0.00026
Xe6 0.00012 0.00002 -0.00006
Xe7 0.00007 0.00023 0.00006
Xe8 -0.00015 -0.00032 0.00004
Xe9 0.00001 -0.00012 -0.00002
Xe10 -0.00026 -0.00001 0.00010

Cl2 moved by 0.01500 -0.00001 0.00001
Be1 0.02786 0.00284 -0.02681
Be2 0.02454 -0.00340 0.02302
Cl1 0.02425 0.00007 -0.00030
Cl2 -0.10287 0.00146 0.00440
Cl3 -0.00365 -0.00020 0.00126
Cl4 0.02625 0.00076 -0.00004
Cl5 0.00015 -0.00018 -0.00018
Cl6 0.00038 0.00041 0.00012
Cl7 0.00001 -0.00029 0.00022
Cl8 -0.00011 0.00001 0.00040
Cl9 0.00008 0.00005 0.00012
Cl10 -0.00030 -0.00003 -0.00018
Cl11 0.00098 0.00035 -0.00019
Cl12 -0.00037 -0.00053 0.00046
Cl13 0.00016 0.00082 -0.00041
Cl14 -0.00058 -0.00037 -0.00027
Cl15 0.00012 0.00044 0.00026
Cl16 -0.00029 0.00029 0.00007
Cl17 -0.00085 0.00004 -0.00137
Cl18 0.00070 -0.00011 0.00065
Cl19 0.00021 0.00014 0.00029
Cl20 -0.00019 -0.00043 -0.00005
Cl21 0.00003 0.00100 -0.00048
Cl22 -0.00047 -0.00096 0.00046
Cl23 0.00159 -0.00108 0.00045
Cl24 0.00188 0.00102 -0.00003
Xe1 0.00017 0.00003 0.00016
Xe2 0.00000 -0.00012 -0.00018
Xe3 0.00007 0.00001 0.00005
Xe4 -0.00042 -0.00037 -0.00017
Xe5 0.00020 -0.00018 -0.00025
Xe6 0.00009 0.00009 -0.00005
Xe7 0.00069 -0.00107 -0.00152
Xe8 -0.00011 -0.00034 0.00003
Xe9 0.00001 -0.00013 -0.00003
Xe10 -0.00025 -0.00003 0.00009

Cl2 moved by -0.01500 0.00001 -0.00001
Be1 -0.02617 -0.00310 0.02442
Be2 -0.02623 0.00336 -0.02525
Cl1 -0.02420 0.00037 0.00058
Cl2 0.10309 -0.00180 0.00032
Cl3 0.00398 -0.00001 -0.00041
Cl4 -0.02640 0.00010 -0.00037
Cl5 0.00015 -0.00021 -0.00017
Cl6 0.00039 0.00042 0.00015
Cl7 0.00001 -0.00029 0.00023
Cl8 -0.00011 -0.00001 0.00038
Cl9 0.00002 0.00009 0.00017
Cl10 -0.00027 -0.00002 -0.00020
Cl11 0.00102 0.00037 -0.00023
Cl12 -0.00068 -0.00099 0.00059
Cl13 0.00065 0.00161 -0.00054
Cl14 -0.00065 -0.00036 -0.00022
Cl15 0.00010 0.00043 0.00027
Cl16 -0.00028 0.00030 0.00003
Cl17 -0.00093 0.00012 -0.00116
Cl18 0.00072 -0.00013 0.00057
Cl19 0.00003 0.00000 0.00033
Cl20 -0.00016 -0.00042 -0.00004
Cl21 0.00004 0.00098 -0.00053
Cl22 -0.00050 -0.00100 0.00046
Cl23 -0.00156 0.00078 -0.00126
Cl24 -0.00179 -0.00120 0.00073
Xe1 0.00012 0.00000 0.00021
Xe2 0.00001 -0.00012 -0.00019
Xe3 0.00005 0.00000 0.00008
Xe4 0.00005 -0.00018 -0.00011
Xe5 0.00021 -0.00019 -0.00027
Xe6 0.00016 0.00011 -0.00010
Xe7 -0.00052 0.00147 0.00142
Xe8 -0.00011 -0.00034 0.00003
Xe9 0.00001 -0.00013 -0.00002
Xe10 -0.00026 -0.00002 0.00009

Cl2 moved by 0.00017 0.01500 -0.00002
Be1 0.00442 0.01583 -0.00693
Be2 -0.00342 0.01607 -0.00537
Cl1 -0.00015 -0.00096 0.00805
Cl2 0.00053 -0.03373 0.01995
Cl3 0.00005 -0.00693 -0.00687
Cl4 0.00027 0.00360 -0.00841
Cl5 0.00010 -0.00010 -0.00023
Cl6 0.00082 0.00011 -0.00004
Cl7 0.00001 -0.00029 0.00022
Cl8 -0.00010 -0.00001 0.00039
Cl9 0.00000 0.00013 0.00019
Cl10 -0.00026 0.00000 -0.00021
Cl11 0.00104 0.00039 -0.00024
Cl12 -0.00060 -0.00050 0.00064
Cl13 0.00015 0.00060 -0.00027
Cl14 -0.00068 -0.00043 -0.00021
Cl15 0.00007 0.00040 0.00029
Cl16 -0.00025 0.00023 0.00002
Cl17 -0.00104 0.00008 -0.00138
Cl18 0.00076 -0.00017 0.00073
Cl19 0.00040 0.00060 0.00024
Cl20 -0.00033 -0.00062 0.00015
Cl21 -0.00002 0.00090 -0.00043
Cl22 -0.00034 -0.00091 0.00039
Cl23 0.00022 0.00052 -0.00133
Cl24 -0.00053 0.00015 -0.00031
Xe1 0.00012 0.00001 0.00018
Xe2 0.00000 -0.00012 -0.00018
Xe3 0.00013 0.00003 -0.00001
Xe4 -0.00024 0.00428 -0.00038
Xe5 0.00022 -0.00020 -0.00027
Xe6 0.00012 0.00007 -0.00001
Xe7 -0.00115 0.00143 0.00158
Xe8 -0.00010 -0.00034 0.00004
Xe9 0.00001 -0.00013 -0.00002
Xe10 -0.00022 0.00000 0.00005

Cl2 moved by -0.00017 -0.01500 0.00002
Be1 -0.00446 -0.01661 0.00735
Be2 0.00352 -0.01660 0.00593
Cl1 0.00019 0.00166 -0.00745
Cl2 -0.00030 0.03469 -0.02115
Cl3 0.00027 0.00668 0.00751
Cl4 -0.00041 -0.00310 0.00822
Cl5 0.00020 -0.00029 -0.00012
Cl6 -0.00005 0.00073 0.00032
Cl7 0.00001 -0.00029 0.00023
Cl8 -0.00012 0.00000 0.00039
Cl9 0.00010 0.00002 0.00010
Cl10 -0.00031 -0.00005 -0.00016
Cl11 0.00097 0.00033 -0.00018
Cl12 -0.00045 -0.00102 0.00042
Cl13 0.00068 0.00183 -0.00068
Cl14 -0.00054 -0.00031 -0.00028
Cl15 0.00015 0.00047 0.00023
Cl16 -0.00032 0.00036 0.00008
Cl17 -0.00073 0.00007 -0.00114
Cl18 0.00066 -0.00006 0.00048
Cl19 -0.00016 -0.00043 0.00039
Cl20 -0.00001 -0.00022 -0.00023
Cl21 0.00009 0.00108 -0.00057
Cl22 -0.00063 -0.00105 0.00053
Cl23 -0.00023 -0.00080 0.00051
Cl24 0.00062 -0.00026 0.00095
Xe1 0.00017 0.00002 0.00019
Xe2 0.00000 -0.00012 -0.00019
Xe3 -0.00002 -0.00002 0.00014
Xe4 -0.00014 -0.00508 0.00013
Xe5 0.00019 -0.00018 -0.00025
Xe6 0.00014 0.00013 -0.00015
Xe7 0.00130 -0.00104 -0.00167
Xe8 -0.00012 -0.00033 0.00002
Xe9 0.00001 -0.00012 -0.00003
Xe10 -0.00028 -0.00005 0.00013

Cl2 moved by 0.00129 0.00433 0.01430
Be1 -0.02562 -0.00156 0.05645
Be2 0.02935 -0.00156 0.05862
Cl1 0.00162 0.00391 0.00501
Cl2 -0.00579 0.00902 -0.15475
Cl3 0.00015 -0.00855 0.03414
Cl4 0.00223 -0.00313 -0.00336
Cl5 0.00035 0.00005 -0.00035
Cl6 0.00005 0.00068 0.00021
Cl7 -0.00009 -0.00032 0.00011
Cl8 -0.00020 -0.00006 0.00041
Cl9 0.00019 -0.00006 -0.00003
Cl10 -0.00018 0.00004 -0.00018
Cl11 0.00123 0.00045 -0.00032
Cl12 -0.00033 -0.00093 0.00025
Cl13 0.00042 0.00134 -0.00026
Cl14 -0.00072 -0.00032 -0.00012
Cl15 0.00010 0.00046 0.00029
Cl16 -0.00036 0.00031 0.00022
Cl17 -0.00036 -0.00018 -0.00076
Cl18 0.00038 0.00024 0.00014
Cl19 -0.00039 -0.00034 0.00062
Cl20 0.00009 -0.00014 -0.00016
Cl21 -0.00016 0.00071 -0.00021
Cl22 -0.00063 -0.00093 0.00024
Cl23 -0.00004 -0.00219 0.00129
Cl24 0.00015 0.00121 0.00105
Xe1 0.00022 0.00006 -0.00003
Xe2 0.00000 -0.00013 -0.00017
Xe3 0.00001 -0.00003 0.00010
Xe4 -0.00009 0.00039 -0.00029
Xe5 0.00015 -0.00015 -0.00022
Xe6 0.00009 0.00012 -0.00012
Xe7 -0.00153 0.00218 0.00208
Xe8 -0.00006 -0.00039 0.00002
Xe9 0.00001 -0.00013 -0.00004
Xe10 -0.00024 -0.00007 0.00010

Cl2 moved by -0.00129 -0.00433 -0.01430
Be1 0.02801 0.00161 -0.05846
Be2 -0.03236 0.00199 -0.06137
Cl1 -0.00164 -0.00324 -0.00432
Cl2 0.00684 -0.01030 0.15994
Cl3 0.00018 0.00868 -0.03457
Cl4 -0.00241 0.00348 0.00341
Cl5 -0.00005 -0.00044 0.00000
Cl6 0.00073 0.00015 0.00006
Cl7 0.00010 -0.00026 0.00033
Cl8 -0.00002 0.00005 0.00036
Cl9 -0.00010 0.00020 0.00032
Cl10 -0.00039 -0.00008 -0.00020
Cl11 0.00078 0.00027 -0.00009
Cl12 -0.00072 -0.00060 0.00080
Cl13 0.00042 0.00110 -0.00070
Cl14 -0.00051 -0.00042 -0.00037
Cl15 0.00013 0.00041 0.00024
Cl16 -0.00021 0.00028 -0.00012
Cl17 -0.00141 0.00034 -0.00177
Cl18 0.00104 -0.00046 0.00108
Cl19 0.00061 0.00048 0.00001
Cl20 -0.00043 -0.00070 0.00007
Cl21 0.00023 0.00126 -0.00079
Cl22 -0.00033 -0.00103 0.00067
Cl23 0.00005 0.00185 -0.00204
Cl24 -0.00009 -0.00131 -0.00042
Xe1 0.00007 -0.00004 0.00039
Xe2 0.00001 -0.00011 -0.00019
Xe3 0.00010 0.00003 0.00003
Xe4 -0.00028 -0.00094 0.00002
Xe5 0.00026 -0.00022 -0.00029
Xe6 0.00016 0.00008 -0.00004
Xe7 0.00164 -0.00171 -0.00211
Xe8 -0.00016 -0.00029 0.00004
Xe9 0.00002 -0.00012 -0.00001
Xe10 -0.00026 0.00002 0.00008

Cl3 moved by 0.01500 -0.00001 0.00001
Be1 0.02863 -0.00450 0.02734
Be2 0.02681 0.00350 -0.02443
Cl1 0.02536 0.00033 0.00031
Cl2 -0.00371 0.00016 0.00007
Cl3 -0.10431 -0.00021 -0.00120
Cl4 0.02402 0.00019 -0.00053
Cl5 0.00015 -0.00021 -0.00017
Cl6 0.00038 0.00042 0.00015
Cl7 0.00001 -0.00030 0.00020
Cl8 -0.00010 -0.00001 0.00040
Cl9 0.00005 0.00007 0.00015
Cl10 -0.00028 -0.00002 -0.00019
Cl11 0.00100 0.00036 -0.00020
Cl12 -0.00050 -0.00084 0.00044
Cl13 0.00036 0.00120 -0.00029
Cl14 -0.00061 -0.00037 -0.00025
Cl15 0.00011 0.00044 0.00027
Cl16 -0.00029 0.00030 0.00005
Cl17 -0.00026 0.00091 -0.00084
Cl18 0.00133 -0.00094 -0.00032
Cl19 0.00011 -0.00002 0.00028
Cl20 -0.00013 -0.00037 -0.00007
Cl21 0.00004 0.00098 -0.00051
Cl22 -0.00044 -0.00094 0.00050
Cl23 -0.00004 -0.00010 -0.00048
Cl24 0.00002 -0.00012 0.00040
Xe1 0.00014 0.00001 0.00018
Xe2 0.00003 -0.00012 -0.00019
Xe3 0.00006 0.00000 0.00006
Xe4 -0.00013 -0.00029 -0.00014
Xe5 0.00021 -0.00019 -0.00026
Xe6 0.00224 0.00092 -0.00081
Xe7 0.00009 0.00021 -0.00002
Xe8 -0.00008 -0.00033 0.00003
Xe9 0.00001 -0.00013 -0.00002
Xe10 -0.00025 -0.00003 0.00009

Cl3 moved by -0.01500 0.00001 -0.00001
Be1 -0.02684 0.00352 -0.02486
Be2 -0.02846 -0.00425 0.02700
Cl1 -0.02531 -0.00002 0.00066
Cl2 0.00392 0.00029 -0.00069
Cl3 0.10453 0.00086 -0.00344
Cl4 -0.02418 0.00053 0.00082
Cl5 0.00015 -0.00019 -0.00018
Cl6 0.00040 0.00041 0.00013
Cl7 0.00000 -0.00028 0.00025
Cl8 -0.00011 0.00000 0.00037
Cl9 0.00005 0.00007 0.00015
Cl10 -0.00029 -0.00003 -0.00019
Cl11 0.00101 0.00036 -0.00021
Cl12 -0.00055 -0.00068 0.00062
Cl13 0.00047 0.00122 -0.00066
Cl14 -0.00061 -0.00037 -0.00025
Cl15 0.00011 0.00043 0.00026
Cl16 -0.00028 0.00029 0.00005
Cl17 -0.00152 -0.00077 -0.00170
Cl18 0.00013 0.00067 0.00150
Cl19 0.00014 0.00017 0.00033
Cl20 -0.00022 -0.00048 -0.00001
Cl21 0.00003 0.00100 -0.00049
Cl22 -0.00053 -0.00102 0.00042
Cl23 0.00004 -0.00015 -0.00036
Cl24 0.00006 -0.00003 0.00022
Xe1 0.00015 0.00001 0.00018
Xe2 -0.00003 -0.00012 -0.00018
Xe3 0.00006 0.00000 0.00006
Xe4 -0.00025 -0.00028 -0.00014
Xe5 0.00021 -0.00019 -0.00026
Xe6 -0.00197 -0.00064 0.00059
Xe7 0.00008 0.00017 -0.00010
Xe8 -0.00014 -0.00035 0.00004
Xe9 0.00001 -0.00013 -0.00002
Xe10 -0.00025 -0.00003 0.00009

Cl3 moved by 0.00017 0.01500 -0.00002
Be1 -0.00465 0.01628 -0.00754
Be2 0.00540 0.01647 -0.00829
Cl1 0.00042 0.00296 -0.00766
Cl2 -0.00003 -0.00656 -0.00721
Cl3 -0.00158 -0.03288 0.02273
Cl4 -0.00032 -0.00097 0.00764
Cl5 0.00023 -0.00016 -0.00031
Cl6 0.00054 0.00026 0.00009
Cl7 0.00001 -0.00029 0.00019
Cl8 -0.00010 0.00000 0.00041
Cl9 0.00000 0.00012 0.00018
Cl10 -0.00026 0.00000 -0.00022
Cl11 0.00102 0.00037 -0.00022
Cl12 -0.00091 -0.00014 0.00082
Cl13 0.00060 0.00261 -0.00045
Cl14 -0.00064 -0.00041 -0.00023
Cl15 0.00007 0.00040 0.00030
Cl16 -0.00025 0.00025 0.00001
Cl17 -0.00022 0.00168 -0.00023
Cl18 0.00008 0.00019 0.00134
Cl19 0.00027 0.00027 0.00021
Cl20 -0.00030 -0.00061 0.00005
Cl21 -0.00007 0.00079 -0.00036
Cl22 -0.00025 -0.00101 0.00036
Cl23 0.00003 -0.00011 -0.00043
Cl24 -0.00002 -0.00010 0.00036
Xe1 0.00012 0.00000 0.00019
Xe2 0.00001 -0.00012 -0.00018
Xe3 0.00013 0.00002 0.00000
Xe4 -0.00028 -0.00031 -0.00003
Xe5 0.00022 -0.00020 -0.00027
Xe6 0.00096 0.00149 -0.00130
Xe7 0.00006 0.00016 -0.00009
Xe8 -0.00009 -0.00030 0.00007
Xe9 0.00001 -0.00013 -0.00002
Xe10 -0.00025 -0.00002 0.00008

Cl3 moved by -0.00017 -0.01500 0.00002
Be1 0.00460 -0.01665 0.00712
Be2 -0.00532 -0.01662 0.00803
Cl1 -0.00039 -0.00231 0.00842
Cl2 0.00025 0.00704 0.00680
Cl3 0.00195 0.03216 -0.02134
Cl4 0.00017 0.00141 -0.00768
Cl5 0.00007 -0.00024 -0.00004
Cl6 0.00024 0.00057 0.00018
Cl7 0.00000 -0.00029 0.00026
Cl8 -0.00011 0.00000 0.00037
Cl9 0.00009 0.00003 0.00011
Cl10 -0.00031 -0.00005 -0.00016
Cl11 0.00099 0.00034 -0.00019
Cl12 -0.00015 -0.00137 0.00024
Cl13 0.00023 -0.00009 -0.00049
Cl14 -0.00059 -0.00033 -0.00026
Cl15 0.00016 0.00047 0.00022
Cl16 -0.00032 0.00034 0.00009
Cl17 -0.00160 -0.00157 -0.00235
Cl18 0.00136 -0.00043 -0.00013
Cl19 -0.00003 -0.00012 0.00041
Cl20 -0.00005 -0.00024 -0.00013
Cl21 0.00014 0.00119 -0.00065
Cl22 -0.00071 -0.00096 0.00056
Cl23 -0.00004 -0.00014 -0.00040
Cl24 0.00010 -0.00005 0.00026
Xe1 0.00016 0.00002 0.00018
Xe2 0.00000 -0.00012 -0.00019
Xe3 -0.00001 -0.00001 0.00013
Xe4 -0.00010 -0.00025 -0.00025
Xe5 0.00020 -0.00018 -0.00025
Xe6 -0.00069 -0.00126 0.00110
Xe7 0.00011 0.00022 -0.00003
Xe8 -0.00013 -0.00037 -0.00001
Xe9 0.00001 -0.00013 -0.00003
Xe10 -0.00026 -0.00003 0.00011

Cl3 moved by 0.00129 0.00433 0.01430
Be1 0.03417 -0.00388 0.06419
Be2 -0.02877 -0.00313 0.05956
Cl1 0.00224 -0.00242 -0.00322
Cl2 0.00052 -0.00875 0.03469
Cl3 -0.00818 0.01222 -0.16231
Cl4 0.00171 0.00390 0.00453
Cl5 0.00035 0.00003 -0.00037
Cl6 0.00011 0.00067 0.00022
Cl7 -0.00005 -0.00033 0.00009
Cl8 -0.00023 -0.00004 0.00042
Cl9 0.00015 -0.00001 0.00002
Cl10 -0.00021 0.00001 -0.00021
Cl11 0.00122 0.00045 -0.00030
Cl12 -0.00032 -0.00055 0.00023
Cl13 -0.00005 0.00137 0.00008
Cl14 -0.00066 -0.00034 -0.00016
Cl15 0.00008 0.00047 0.00032
Cl16 -0.00032 0.00029 0.00017
Cl17 0.00089 0.00163 0.00099
Cl18 -0.00111 0.00108 0.00053
Cl19 -0.00004 -0.00006 0.00031
Cl20 -0.00018 -0.00033 0.00005
Cl21 -0.00011 0.00077 -0.00029
Cl22 -0.00086 -0.00113 0.00033
Cl23 -0.00003 -0.00056 -0.00035
Cl24 -0.00033 0.00064 0.00022
Xe1 0.00020 0.00002 0.00012
Xe2 0.00000 -0.00013 -0.00016
Xe3 0.00010 0.00005 0.00003
Xe4 -0.00006 -0.00035 -0.00012
Xe5 0.00015 -0.00016 -0.00022
Xe6 -0.00022 -0.00096 0.00077
Xe7 0.00018 0.00014 -0.00025
Xe8 -0.00004 -0.00040 0.00003
Xe9 0.00000 -0.00013 -0.00005
Xe10 -0.00028 -0.00008 0.00011

Cl3 moved by -0.00129 -0.00433 -0.01430
Be1 -0.03105 0.00242 -0.06127
Be2 0.02644 0.00207 -0.05744
Cl1 -0.00217 0.00321 0.00374
Cl2 -0.00030 0.00884 -0.03405
Cl3 0.00769 -0.01057 0.15728
Cl4 -0.00180 -0.00342 -0.00465
Cl5 -0.00006 -0.00043 0.00003
Cl6 0.00067 0.00016 0.00006
Cl7 0.00006 -0.00025 0.00036
Cl8 0.00002 0.00003 0.00035
Cl9 -0.00006 0.00016 0.00027
Cl10 -0.00035 -0.00005 -0.00017
Cl11 0.00078 0.00026 -0.00011
Cl12 -0.00073 -0.00099 0.00082
Cl13 0.00088 0.00108 -0.00103
Cl14 -0.00056 -0.00040 -0.00033
Cl15 0.00014 0.00040 0.00020
Cl16 -0.00025 0.00031 -0.00007
Cl17 -0.00273 -0.00155 -0.00360
Cl18 0.00259 -0.00136 0.00068
Cl19 0.00028 0.00020 0.00031
Cl20 -0.00016 -0.00051 -0.00014
Cl21 0.00018 0.00121 -0.00071
Cl22 -0.00009 -0.00083 0.00058
Cl23 0.00003 0.00030 -0.00048
Cl24 0.00041 -0.00078 0.00040
Xe1 0.00009 0.00000 0.00025
Xe2 0.00000 -0.00011 -0.00021
Xe3 0.00001 -0.00004 0.00010
Xe4 -0.00031 -0.00022 -0.00016
Xe5 0.00026 -0.00022 -0.00029
Xe6 0.00048 0.00118 -0.00094
Xe7 -0.00001 0.00024 0.00013
Xe8 -0.00018 -0.00027 0.00002
Xe9 0.00002 -0.00012 0.00000
Xe10 -0.00022 0.00003 0.00008

Cl4 moved by 0.01500 -0.00001 0.00001
Be1 0.02289 0.02089 0.00381
Be2 0.02783 -0.02606 -0.00486
Cl1 -0.00378 0.00177 0.00058
Cl2 0.02643 0.00001 0.00005
Cl3 0.02426 -0.00074 -0.00010
Cl4 -0.09889 0.00433 0.00181
Cl5 0.00026 -0.00025 -0.00029
Cl6 0.00040 0.00038 0.00015
Cl7 0.00003 -0.00030 0.00021
Cl8 -0.00011 0.00000 0.00039
Cl9 0.00004 0.00008 0.00016
Cl10 -0.00029 -0.00002 -0.00020
Cl11 0.00100 0.00036 -0.00020
Cl12 0.00048 0.00104 0.00007
Cl13 0.00020 0.00001 -0.00049
Cl14 -0.00061 -0.00037 -0.00025
Cl15 0.00009 0.00042 0.00030
Cl16 -0.00028 0.00029 0.00004
Cl17 -0.00077 0.00009 -0.00119
Cl18 0.00069 -0.00011 0.00055
Cl19 0.00026 -0.00074 -0.00006
Cl20 0.00004 -0.00036 -0.00036
Cl21 0.00002 0.00095 -0.00048
Cl22 -0.00050 -0.00095 0.00043
Cl23 0.00017 -0.00021 -0.00026
Cl24 -0.00006 0.00015 0.00006
Xe1 0.00014 0.00001 0.00019
Xe2 0.00000 -0.00012 -0.00018
Xe3 0.00019 0.00010 -0.00008
Xe4 -0.00026 -0.00028 -0.00013
Xe5 0.00021 -0.00019 -0.00026
Xe6 0.00009 0.00010 0.00015
Xe7 0.00017 0.00021 0.00036
Xe8 -0.00011 -0.00034 0.00003
Xe9 0.00001 -0.00013 -0.00002
Xe10 -0.00024 -0.00004 0.00008

Cl4 moved by -0.01500 0.00001 -0.00001
Be1 -0.02425 -0.02379 -0.00422
Be2 -0.02644 0.02333 0.00459
Cl1 0.00383 -0.00072 0.00014
Cl2 -0.02622 -0.00005 -0.00005
Cl3 -0.02393 0.00029 0.00025
Cl4 0.09877 0.00111 -0.00106
Cl5 0.00004 -0.00014 -0.00006
Cl6 0.00037 0.00045 0.00012
Cl7 -0.00002 -0.00029 0.00024
Cl8 -0.00011 -0.00001 0.00038
Cl9 0.00006 0.00006 0.00014
Cl10 -0.00027 -0.00003 -0.00017
Cl11 0.00101 0.00036 -0.00021
Cl12 -0.00152 -0.00251 0.00097
Cl13 0.00062 0.00241 -0.00047
Cl14 -0.00062 -0.00037 -0.00024
Cl15 0.00014 0.00045 0.00023
Cl16 -0.00029 0.00030 0.00006
Cl17 -0.00100 0.00006 -0.00134
Cl18 0.00073 -0.00013 0.00067
Cl19 -0.00003 0.00091 0.00070
Cl20 -0.00039 -0.00052 0.00027
Cl21 0.00005 0.00103 -0.00052
Cl22 -0.00046 -0.00101 0.00048
Cl23 -0.00018 -0.00005 -0.00057
Cl24 0.00014 -0.00029 0.00056
Xe1 0.00015 0.00001 0.00018
Xe2 0.00001 -0.00012 -0.00019
Xe3 -0.00007 -0.00009 0.00020
Xe4 -0.00012 -0.00029 -0.00015
Xe5 0.00020 -0.00018 -0.00026
Xe6 0.00016 0.00010 -0.00029
Xe7 0.00000 0.00017 -0.00048
Xe8 -0.00011 -0.00034 0.00003
Xe9 0.00001 -0.00013 -0.00002
Xe10 -0.00026 -0.00001 0.00010

Cl4 moved by 0.00017 0.01500 -0.00002
Be1 0.02855 0.05847 0.00756
Be2 -0.02896 0.06122 0.00786
Cl1 0.00017 0.03700 0.00742
Cl2 0.00074 0.00362 -0.00465
Cl3 0.00026 -0.00121 0.00450
Cl4 0.00034 -0.16227 -0.02233
Cl5 0.00058 0.00002 -0.00076
Cl6 0.00077 0.00001 0.00002
Cl7 0.00002 -0.00034 0.00011
Cl8 -0.00019 0.00000 0.00043
Cl9 -0.00009 0.00023 0.00025
Cl10 -0.00018 0.00009 -0.00029
Cl11 0.00120 0.00047 -0.00031
Cl12 0.00096 0.00116 0.00053
Cl13 -0.00176 -0.00009 -0.00074
Cl14 -0.00074 -0.00049 -0.00016
Cl15 -0.00006 0.00033 0.00044
Cl16 -0.00013 0.00011 -0.00008
Cl17 -0.00070 -0.00012 -0.00096
Cl18 0.00042 0.00018 0.00041
Cl19 0.00063 0.00136 -0.00001
Cl20 -0.00149 0.00119 0.00173
Cl21 -0.00031 0.00047 0.00005
Cl22 -0.00025 -0.00065 0.00013
Cl23 0.00003 -0.00004 -0.00056
Cl24 0.00007 -0.00034 0.00058
Xe1 0.00008 -0.00003 0.00018
Xe2 0.00000 -0.00011 -0.00015
Xe3 0.00041 0.00019 -0.00030
Xe4 -0.00043 -0.00020 0.00006
Xe5 0.00023 -0.00021 -0.00028
Xe6 0.00014 0.00029 -0.00093
Xe7 0.00000 0.00025 0.00014
Xe8 -0.00004 -0.00037 0.00007
Xe9 0.00002 -0.00014 -0.00001
Xe10 -0.00028 -0.00003 0.00006

Cl4 moved by -0.00017 -0.01500 0.00002
Be1 -0.03139 -0.06209 -0.00827
Be2 0.03184 -0.06464 -0.00841
Cl1 -0.00013 -0.03742 -0.00701
Cl2 -0.00053 -0.00308 0.00436
Cl3 0.00006 0.00119 -0.00391
Cl4 -0.00043 0.16947 0.02378
Cl5 -0.00027 -0.00042 0.00040
Cl6 0.00001 0.00082 0.00025
Cl7 0.00000 -0.00024 0.00034
Cl8 -0.00002 -0.00001 0.00035
Cl9 0.00018 -0.00008 0.00005
Cl10 -0.00039 -0.00014 -0.00009
Cl11 0.00081 0.00025 -0.00010
Cl12 -0.00192 -0.00258 0.00050
Cl13 0.00247 0.00246 -0.00019
Cl14 -0.00048 -0.00025 -0.00034
Cl15 0.00028 0.00054 0.00009
Cl16 -0.00044 0.00048 0.00017
Cl17 -0.00106 0.00027 -0.00156
Cl18 0.00099 -0.00041 0.00080
Cl19 -0.00037 -0.00117 0.00062
Cl20 0.00109 -0.00194 -0.00174
Cl21 0.00037 0.00150 -0.00105
Cl22 -0.00071 -0.00130 0.00079
Cl23 -0.00003 -0.00022 -0.00028
Cl24 0.00001 0.00019 0.00004
Xe1 0.00021 0.00006 0.00019
Xe2 0.00000 -0.00012 -0.00022
Xe3 -0.00029 -0.00017 0.00042
Xe4 0.00005 -0.00036 -0.00034
Xe5 0.00019 -0.00016 -0.00024
Xe6 0.00012 -0.00009 0.00078
Xe7 0.00017 0.00013 -0.00027
Xe8 -0.00018 -0.00030 0.00000
Xe9 0.00001 -0.00011 -0.00004
Xe10 -0.00022 -0.00003 0.00013

Cl4 moved by 0.00129 0.00433 0.01430
Be1 0.01605 0.02697 0.01863
Be2 -0.01187 0.02404 0.01831
Cl1 -0.00024 0.01796 -0.00370
Cl2 0.00264 -0.00676 -0.00246
Cl3 0.00151 0.00680 0.00385
Cl4 -0.00654 -0.06920 -0.04014
Cl5 0.00038 -0.00006 -0.00046
Cl6 0.00046 0.00032 0.00011
Cl7 -0.00001 -0.00032 0.00016
Cl8 -0.00017 -0.00002 0.00041
Cl9 0.00003 0.00011 0.00014
Cl10 -0.00021 0.00004 -0.00023
Cl11 0.00114 0.00043 -0.00028
Cl12 -0.00021 -0.00019 0.00034
Cl13 -0.00122 -0.00040 0.00045
Cl14 -0.00069 -0.00041 -0.00018
Cl15 0.00004 0.00040 0.00035
Cl16 -0.00024 0.00022 0.00004
Cl17 -0.00059 -0.00010 -0.00101
Cl18 0.00047 0.00012 0.00038
Cl19 -0.00012 0.00080 0.00057
Cl20 -0.00082 0.00070 0.00086
Cl21 -0.00015 0.00071 -0.00023
Cl22 -0.00049 -0.00086 0.00029
Cl23 0.00005 -0.00022 -0.00049
Cl24 -0.00008 0.00018 0.00027
Xe1 0.00014 0.00000 0.00015
Xe2 0.00001 -0.00013 -0.00017
Xe3 0.00021 0.00010 -0.00009
Xe4 -0.00026 -0.00024 -0.00006
Xe5 0.00020 -0.00018 -0.00026
Xe6 0.00028 -0.00067 0.00278
Xe7 0.00066 0.00041 0.00162
Xe8 -0.00007 -0.00037 0.00001
Xe9 0.00001 -0.00013 -0.00003
Xe10 -0.00027 -0.00004 0.00008

Cl4 moved by -0.00129 -0.00433 -0.01430
Be1 -0.01645 -0.02813 -0.01828
Be2 0.01198 -0.02449 -0.01782
Cl1 0.00029 -0.01738 0.00449
Cl2 -0.00238 0.00718 0.00212
Cl3 -0.00125 -0.00705 -0.00342
Cl4 0.00681 0.07038 0.03927
Cl5 -0.00008 -0.00033 0.00011
Cl6 0.00032 0.00051 0.00016
Cl7 0.00002 -0.00027 0.00029
Cl8 -0.00005 0.00001 0.00037
Cl9 0.00007 0.00004 0.00015
Cl10 -0.00035 -0.00008 -0.00015
Cl11 0.00087 0.00029 -0.00013
Cl12 -0.00084 -0.00133 0.00070
Cl13 0.00202 0.00280 -0.00133
Cl14 -0.00054 -0.00033 -0.00031
Cl15 0.00019 0.00047 0.00018
Cl16 -0.00033 0.00037 0.00006
Cl17 -0.00118 0.00025 -0.00151
Cl18 0.00095 -0.00034 0.00084
Cl19 0.00035 -0.00061 0.00006
Cl20 0.00045 -0.00151 -0.00091
Cl21 0.00022 0.00126 -0.00077
Cl22 -0.00047 -0.00110 0.00062
Cl23 -0.00006 -0.00004 -0.00035
Cl24 0.00017 -0.00033 0.00036
Xe1 0.00014 0.00002 0.00022
Xe2 0.00000 -0.00011 -0.00020
Xe3 -0.00009 -0.00009 0.00021
Xe4 -0.00012 -0.00033 -0.00022
Xe5 0.00022 -0.00019 -0.00026
Xe6 -0.00003 0.00091 -0.00305
Xe7 -0.00046 -0.00001 -0.00164
Xe8 -0.00015 -0.00030 0.00006
Xe9 0.00001 -0.00012 -0.00002
Xe10 -0.00024 -0.00001 0.00010

Cl5 moved by 0.01500 -0.00001 0.00001
Be1 0.00015 -0.00073 -0.00033
Be2 -0.00016 -0.00059 -0.00023
Cl1 0.00006 0.00061 0.00041
Cl2 0.00011 0.00015 0.00010
Cl3 0.00016 0.00001 0.00041
Cl4 0.00004 0.00068 0.00006
Cl5 -0.12313 0.09488 0.06406
Cl6 0.11544 -0.09341 -0.06376
Cl7 0.00004 -0.00029 0.00029
Cl8 -0.00014 0.00001 0.00036
Cl9 0.00000 0.00017 0.00022
Cl10 -0.00038 -0.00013 -0.00017
Cl11 0.00094 0.00030 -0.00016
Cl12 -0.00158 -0.00051 0.00405
Cl13 0.00165 -0.00046 -0.00208
Cl14 -0.00048 -0.00029 -0.00033
Cl15 0.00022 0.00053 0.00018
Cl16 -0.00022 0.00015 -0.00007
Cl17 -0.00016 -0.00032 -0.00096
Cl18 0.00053 0.00047 0.00028
Cl19 0.00091 0.00093 -0.00095
Cl20 -0.00019 -0.00087 0.00073
Cl21 0.00185 0.00199 0.00085
Cl22 0.00033 0.00193 -0.00278
Cl23 0.00013 -0.00023 -0.00040
Cl24 0.00004 -0.00004 0.00019
Xe1 0.00014 0.00001 0.00018
Xe2 0.00000 -0.00012 -0.00020
Xe3 0.00011 -0.00001 0.00132
Xe4 0.00332 -0.00468 -0.00205
Xe5 0.00020 -0.00018 -0.00024
Xe6 0.00007 0.00018 -0.00005
Xe7 0.00021 0.00031 -0.00013
Xe8 -0.00015 -0.00031 -0.00001
Xe9 0.00000 -0.00012 -0.00002
Xe10 -0.00006 0.00000 0.00122

Cl5 moved by -0.01500 0.00001 -0.00001
Be1 0.00003 0.00012 0.00034
Be2 0.00003 0.00019 0.00039
Cl1 -0.00001 0.00005 0.00024
Cl2 0.00011 0.00025 -0.00035
Cl3 0.00016 -0.00016 0.00004
Cl4 -0.00019 -0.00016 -0.00014
Cl5 0.12800 -0.10148 -0.06870
Cl6 -0.11925 0.10039 0.06827
Cl7 -0.00003 -0.00029 0.00016
Cl8 -0.00008 -0.00002 0.00042
Cl9 0.00009 -0.00002 0.00007
Cl10 -0.00019 0.00008 -0.00021
Cl11 0.00107 0.00041 -0.00025
Cl12 0.00044 -0.00106 -0.00281
Cl13 -0.00077 0.00295 0.00104
Cl14 -0.00075 -0.00045 -0.00017
Cl15 0.00001 0.00035 0.00034
Cl16 -0.00035 0.00044 0.00016
Cl17 -0.00160 0.00047 -0.00156
Cl18 0.00089 -0.00069 0.00093
Cl19 -0.00070 -0.00085 0.00161
Cl20 -0.00016 0.00010 -0.00086
Cl21 -0.00172 -0.00008 -0.00183
Cl22 -0.00130 -0.00379 0.00363
Cl23 -0.00014 -0.00003 -0.00044
Cl24 0.00004 -0.00010 0.00043
Xe1 0.00015 0.00002 0.00019
Xe2 0.00001 -0.00012 -0.00017
Xe3 0.00000 0.00001 -0.00119
Xe4 -0.00369 0.00411 0.00177
Xe5 0.00022 -0.00020 -0.00027
Xe6 0.00019 0.00002 -0.00010
Xe7 -0.00004 0.00007 0.00001
Xe8 -0.00007 -0.00037 0.00007
Xe9 0.00002 -0.00013 -0.00002
Xe10 -0.00045 -0.00005 -0.00104

Cl5 moved by 0.00017 0.01500 -0.00002
Be1 0.00009 -0.00067 -0.00035
Be2 -0.00005 -0.00059 -0.00026
Cl1 0.00002 0.00067 0.00042
Cl2 0.00012 0.00029 0.00011
Cl3 0.00015 -0.00004 0.00046
Cl4 -0.00013 0.00047 0.00004
Cl5 0.09901 -0.10581 -0.05639
Cl6 -0.09723 0.08993 0.05720
Cl7 0.00006 -0.00024 0.00027
Cl8 0.00007 0.00000 0.00037
Cl9 0.00013 -0.00010 0.00009
Cl10 -0.00045 -0.00015 -0.00016
Cl11 0.00085 0.00033 -0.00017
Cl12 -0.00071 0.00024 0.00027
Cl13 -0.00040 0.00640 0.00046
Cl14 -0.00073 -0.00043 -0.00019
Cl15 0.00022 0.00053 0.00021
Cl16 -0.00050 0.00062 0.00017
Cl17 -0.00052 -0.00017 -0.00112
Cl18 0.00079 0.00036 0.00035
Cl19 0.00087 0.00191 -0.00072
Cl20 0.00050 -0.00175 0.00053
Cl21 -0.00240 0.00075 0.00325
Cl22 0.00450 0.00467 -0.00523
Cl23 -0.00013 -0.00002 -0.00042
Cl24 0.00004 -0.00007 0.00039
Xe1 0.00017 0.00004 0.00019
Xe2 0.00001 -0.00012 -0.00019
Xe3 0.00000 -0.00010 -0.00010
Xe4 -0.00501 0.00329 0.00165
Xe5 0.00024 -0.00019 -0.00028
Xe6 0.00019 -0.00001 -0.00016
Xe7 0.00057 0.00045 -0.00037
Xe8 -0.00014 -0.00031 0.00000
Xe9 0.00002 -0.00012 -0.00003
Xe10 -0.00022 -0.00006 -0.00031

Cl5 moved by -0.00017 -0.01500 0.00002
Be1 0.00010 0.00008 0.00035
Be2 -0.00008 0.00022 0.00041
Cl1 0.00003 -0.00003 0.00023
Cl2 0.00010 0.00010 -0.00035
Cl3 0.00017 -0.00012 0.00000
Cl4 -0.00002 0.00003 -0.00012
Cl5 -0.09421 0.10354 0.05357
Cl6 0.09335 -0.08720 -0.05426
Cl7 -0.00005 -0.00034 0.00018
Cl8 -0.00028 -0.00001 0.00041
Cl9 -0.00004 0.00025 0.00020
Cl10 -0.00012 0.00010 -0.00022
Cl11 0.00116 0.00039 -0.00024
Cl12 -0.00023 -0.00183 0.00068
Cl13 0.00124 -0.00416 -0.00142
Cl14 -0.00050 -0.00031 -0.00030
Cl15 0.00001 0.00035 0.00032
Cl16 -0.00007 -0.00003 -0.00007
Cl17 -0.00124 0.00032 -0.00141
Cl18 0.00063 -0.00059 0.00086
Cl19 -0.00068 -0.00183 0.00139
Cl20 -0.00086 0.00090 -0.00062
Cl21 0.00234 0.00140 -0.00418
Cl22 -0.00526 -0.00652 0.00595
Cl23 0.00012 -0.00024 -0.00042
Cl24 0.00004 -0.00007 0.00023
Xe1 0.00012 -0.00001 0.00018
Xe2 0.00000 -0.00012 -0.00018
Xe3 0.00011 0.00011 0.00024
Xe4 0.00465 -0.00386 -0.00194
Xe5 0.00017 -0.00018 -0.00023
Xe6 0.00006 0.00021 0.00000
Xe7 -0.00041 -0.00008 0.00025
Xe8 -0.00008 -0.00037 0.00006
Xe9 0.00000 -0.00013 -0.00002
Xe10 -0.00028 0.00001 0.00048

Cl5 moved by 0.00129 0.00433 0.01430
Be1 0.00008 0.00017 0.00018
Be2 -0.00002 0.00024 0.00023
Cl1 -0.00001 0.00003 0.00027
Cl2 0.00011 0.00017 -0.00020
Cl3 0.00016 -0.00018 0.00015
Cl4 -0.00019 -0.00020 -0.00012
Cl5 0.08267 -0.07656 -0.05812
Cl6 -0.08101 0.07229 0.05178
Cl7 -0.00004 -0.00029 0.00017
Cl8 -0.00009 -0.00002 0.00042
Cl9 0.00012 -0.00001 0.00011
Cl10 -0.00020 0.00007 -0.00024
Cl11 0.00104 0.00038 -0.00025
Cl12 0.00236 -0.00143 -0.00062
Cl13 -0.00063 0.00419 0.00017
Cl14 -0.00067 -0.00038 -0.00020
Cl15 0.00006 0.00039 0.00033
Cl16 -0.00043 0.00045 0.00013
Cl17 -0.00146 0.00042 -0.00153
Cl18 0.00085 -0.00057 0.00087
Cl19 -0.00080 -0.00041 0.00072
Cl20 0.00074 0.00060 -0.00020
Cl21 0.00140 0.00235 -0.00078
Cl22 -0.00209 -0.00327 0.00156
Cl23 -0.00009 -0.00013 -0.00047
Cl24 0.00005 -0.00004 0.00040
Xe1 0.00015 0.00002 0.00018
Xe2 0.00002 -0.00012 -0.00017
Xe3 0.00095 -0.00009 0.00276
Xe4 -0.00338 0.00229 0.00035
Xe5 0.00020 -0.00019 -0.00025
Xe6 0.00019 0.00000 -0.00012
Xe7 0.00004 0.00014 -0.00003
Xe8 -0.00007 -0.00037 0.00007
Xe9 0.00001 -0.00013 -0.00002
Xe10 0.00000 0.00019 0.00248

Cl5 moved by -0.00129 -0.00433 -0.01430
Be1 0.00010 -0.00077 -0.00017
Be2 -0.00011 -0.00062 -0.00008
Cl1 0.00006 0.00063 0.00038
Cl2 0.00011 0.00023 -0.00005
Cl3 0.00016 0.00003 0.00031
Cl4 0.00004 0.00071 0.00004
Cl5 -0.07897 0.07411 0.05772
Cl6 0.07850 -0.06936 -0.05146
Cl7 0.00005 -0.00029 0.00028
Cl8 -0.00013 0.00001 0.00036
Cl9 -0.00002 0.00015 0.00018
Cl10 -0.00037 -0.00011 -0.00014
Cl11 0.00097 0.00034 -0.00016
Cl12 -0.00359 -0.00012 0.00169
Cl13 0.00154 -0.00180 -0.00115
Cl14 -0.00055 -0.00036 -0.00029
Cl15 0.00016 0.00049 0.00019
Cl16 -0.00014 0.00014 -0.00003
Cl17 -0.00030 -0.00027 -0.00100
Cl18 0.00057 0.00034 0.00034
Cl19 0.00102 0.00054 -0.00011
Cl20 -0.00106 -0.00140 0.00012
Cl21 -0.00134 -0.00043 -0.00024
Cl22 0.00113 0.00134 -0.00062
Cl23 0.00008 -0.00014 -0.00036
Cl24 0.00003 -0.00011 0.00022
Xe1 0.00014 0.00001 0.00019
Xe2 -0.00001 -0.00012 -0.00020
Xe3 -0.00088 0.00011 -0.00278
Xe4 0.00300 -0.00285 -0.00062
Xe5 0.00021 -0.00018 -0.00026
Xe6 0.00007 0.00021 -0.00003
Xe7 0.00013 0.00024 -0.00009
Xe8 -0.00015 -0.00031 0.00000
Xe9 0.00001 -0.00013 -0.00003
Xe10 -0.00048 -0.00024 -0.00214

Cl6 moved by 0.01500 -0.00001 0.00001
Be1 -0.00011 -0.00084 0.00043
Be2 0.00015 -0.00075 0.00052
Cl1 0.00000 0.00072 0.00031
Cl2 0.00011 0.00062 -0.00060
Cl3 0.00015 0.00007 -0.00010
Cl4 -0.00006 0.00062 -0.00008
Cl5 0.11979 -0.10002 -0.06722
Cl6 -0.12873 0.10005 0.06762
Cl7 -0.00005 -0.00027 0.00021
Cl8 -0.00004 -0.00003 0.00041
Cl9 0.00018 -0.00015 -0.00005
Cl10 -0.00026 0.00000 -0.00016
Cl11 0.00099 0.00037 -0.00022
Cl12 0.00212 -0.00291 -0.00272
Cl13 -0.00010 0.00186 0.00022
Cl14 -0.00067 -0.00041 -0.00019
Cl15 0.00015 0.00045 0.00023
Cl16 -0.00033 0.00055 0.00026
Cl17 -0.00111 0.00022 -0.00137
Cl18 0.00080 -0.00028 0.00068
Cl19 -0.00032 0.00045 0.00055
Cl20 0.00043 -0.00040 -0.00054
Cl21 0.00383 -0.00206 0.00076
Cl22 -0.00086 0.00012 0.00068
Cl23 -0.00017 0.00015 -0.00040
Cl24 0.00000 -0.00031 0.00048
Xe1 0.00019 0.00004 0.00019
Xe2 0.00001 -0.00012 -0.00018
Xe3 0.00007 0.00000 0.00004
Xe4 0.00275 0.00288 0.00070
Xe5 0.00020 -0.00018 -0.00026
Xe6 0.00017 0.00003 -0.00011
Xe7 0.00028 0.00024 -0.00018
Xe8 -0.00010 -0.00035 0.00004
Xe9 0.00002 -0.00012 -0.00003
Xe10 0.00055 -0.00027 0.00011

Cl6 moved by -0.01500 0.00001 -0.00001
Be1 0.00030 0.00028 -0.00044
Be2 -0.00028 0.00040 -0.00039
Cl1 0.00005 -0.00010 0.00035
Cl2 0.00011 -0.00025 0.00038
Cl3 0.00017 -0.00023 0.00058
Cl4 -0.00009 -0.00014 0.00000
Cl5 -0.11490 0.09349 0.06269
Cl6 0.12488 -0.09298 -0.06308
Cl7 0.00006 -0.00031 0.00024
Cl8 -0.00017 0.00002 0.00037
Cl9 -0.00010 0.00030 0.00035
Cl10 -0.00031 -0.00004 -0.00022
Cl11 0.00101 0.00035 -0.00019
Cl12 -0.00321 0.00133 0.00381
Cl13 0.00097 0.00059 -0.00121
Cl14 -0.00056 -0.00033 -0.00030
Cl15 0.00007 0.00043 0.00029
Cl16 -0.00023 0.00003 -0.00017
Cl17 -0.00065 -0.00007 -0.00115
Cl18 0.00062 0.00005 0.00053
Cl19 0.00055 -0.00031 0.00007
Cl20 -0.00074 -0.00041 0.00042
Cl21 -0.00385 0.00393 -0.00182
Cl22 -0.00008 -0.00203 0.00023
Cl23 0.00017 -0.00042 -0.00043
Cl24 0.00008 0.00018 0.00013
Xe1 0.00010 -0.00002 0.00018
Xe2 0.00000 -0.00012 -0.00019
Xe3 0.00004 0.00000 0.00009
Xe4 -0.00305 -0.00348 -0.00097
Xe5 0.00022 -0.00020 -0.00026
Xe6 0.00009 0.00017 -0.00004
Xe7 -0.00011 0.00014 0.00006
Xe8 -0.00012 -0.00033 0.00002
Xe9 0.00001 -0.00013 -0.00002
Xe10 -0.00105 0.00020 0.00010

Cl6 moved by 0.00017 0.01500 -0.00002
Be1 0.00016 0.00029 -0.00034
Be2 -0.00013 0.00042 -0.00029
Cl1 0.00005 -0.00032 0.00035
Cl2 0.00010 -0.00011 0.00025
Cl3 0.00017 -0.00024 0.00055
Cl4 -0.00011 -0.00016 -0.00002
Cl5 -0.09281 0.08737 0.05343
Cl6 0.09274 -0.09110 -0.05389
Cl7 0.00006 -0.00031 0.00024
Cl8 -0.00018 0.00002 0.00037
Cl9 -0.00012 0.00034 0.00032
Cl10 -0.00030 -0.00003 -0.00022
Cl11 0.00102 0.00034 -0.00018
Cl12 -0.00221 0.00059 0.00192
Cl13 0.00019 0.00019 -0.00044
Cl14 -0.00053 -0.00033 -0.00029
Cl15 0.00007 0.00042 0.00030
Cl16 -0.00011 -0.00001 -0.00023
Cl17 -0.00062 -0.00009 -0.00111
Cl18 0.00058 0.00006 0.00052
Cl19 0.00032 -0.00072 0.00041
Cl20 -0.00088 0.00363 -0.00053
Cl21 -0.00004 0.00173 -0.00156
Cl22 -0.00102 -0.00168 0.00084
Cl23 0.00026 -0.00034 -0.00034
Cl24 0.00002 -0.00006 0.00001
Xe1 0.00010 -0.00002 0.00018
Xe2 0.00000 -0.00012 -0.00019
Xe3 0.00008 0.00005 -0.00002
Xe4 0.00359 0.00032 0.00015
Xe5 0.00022 -0.00020 -0.00027
Xe6 0.00008 0.00016 -0.00004
Xe7 -0.00014 0.00010 0.00009
Xe8 -0.00012 -0.00033 0.00002
Xe9 0.00001 -0.00013 -0.00002
Xe10 -0.00051 0.00030 0.00003

Cl6 moved by -0.00017 -0.01500 0.00002
Be1 0.00003 -0.00085 0.00032
Be2 0.00000 -0.00077 0.00042
Cl1 0.00000 0.00095 0.00031
Cl2 0.00012 0.00050 -0.00047
Cl3 0.00016 0.00007 -0.00007
Cl4 -0.00005 0.00065 -0.00006
Cl5 0.09807 -0.08975 -0.05665
Cl6 -0.09714 0.09416 0.05703
Cl7 -0.00005 -0.00027 0.00021
Cl8 -0.00003 -0.00003 0.00040
Cl9 0.00021 -0.00019 -0.00002
Cl10 -0.00028 -0.00002 -0.00016
Cl11 0.00099 0.00038 -0.00023
Cl12 0.00115 -0.00215 -0.00086
Cl13 0.00066 0.00225 -0.00053
Cl14 -0.00070 -0.00041 -0.00021
Cl15 0.00016 0.00046 0.00022
Cl16 -0.00046 0.00060 0.00032
Cl17 -0.00114 0.00024 -0.00141
Cl18 0.00084 -0.00028 0.00069
Cl19 -0.00005 0.00087 0.00020
Cl20 0.00051 -0.00465 0.00050
Cl21 0.00003 0.00014 0.00064
Cl22 0.00010 -0.00021 0.00002
Cl23 -0.00026 0.00008 -0.00049
Cl24 0.00006 -0.00009 0.00060
Xe1 0.00019 0.00004 0.00019
Xe2 0.00001 -0.00012 -0.00018
Xe3 0.00004 -0.00004 0.00015
Xe4 -0.00376 -0.00089 -0.00047
Xe5 0.00019 -0.00018 -0.00025
Xe6 0.00017 0.00005 -0.00011
Xe7 0.00031 0.00028 -0.00021
Xe8 -0.00010 -0.00034 0.00004
Xe9 0.00002 -0.00012 -0.00003
Xe10 0.00001 -0.00035 0.00014

Cl6 moved by 0.00129 0.00433 0.01430
Be1 0.00015 0.00002 -0.00016
Be2 -0.00014 0.00015 -0.00012
Cl1 0.00008 0.00003 0.00035
Cl2 0.00010 -0.00003 0.00007
Cl3 0.00017 -0.00015 0.00038
Cl4 -0.00007 0.00005 -0.00003
Cl5 -0.07901 0.07027 0.05134
Cl6 0.07797 -0.07099 -0.05783
Cl7 0.00003 -0.00031 0.00024
Cl8 -0.00017 0.00001 0.00037
Cl9 -0.00009 0.00025 0.00025
Cl10 -0.00028 -0.00002 -0.00021
Cl11 0.00104 0.00037 -0.00021
Cl12 -0.00388 0.00147 0.00248
Cl13 0.00064 0.00034 -0.00069
Cl14 -0.00055 -0.00034 -0.00029
Cl15 0.00009 0.00042 0.00027
Cl16 -0.00011 -0.00002 -0.00028
Cl17 -0.00068 -0.00005 -0.00117
Cl18 0.00063 0.00000 0.00055
Cl19 0.00053 -0.00020 0.00020
Cl20 -0.00092 -0.00011 0.00005
Cl21 0.00132 0.00124 0.00266
Cl22 -0.00011 -0.00122 -0.00010
Cl23 0.00012 -0.00019 -0.00033
Cl24 0.00006 -0.00013 0.00015
Xe1 0.00012 -0.00001 0.00018
Xe2 0.00000 -0.00013 -0.00020
Xe3 0.00006 -0.00008 -0.00037
Xe4 0.00224 0.00032 0.00143
Xe5 0.00022 -0.00020 -0.00027
Xe6 0.00009 0.00015 -0.00005
Xe7 -0.00006 0.00015 0.00003
Xe8 -0.00012 -0.00033 0.00002
Xe9 0.00001 -0.00013 -0.00003
Xe10 0.00052 -0.00060 0.00132

Cl6 moved by -0.00129 -0.00433 -0.01430
Be1 0.00003 -0.00060 0.00017
Be2 0.00001 -0.00051 0.00026
Cl1 -0.00003 0.00061 0.00031
Cl2 0.00012 0.00042 -0.00031
Cl3 0.00015 -0.00001 0.00008
Cl4 -0.00008 0.00044 -0.00006
Cl5 0.08260 -0.07275 -0.05167
Cl6 -0.08053 0.07389 0.05797
Cl7 -0.00002 -0.00028 0.00021
Cl8 -0.00004 -0.00002 0.00040
Cl9 0.00018 -0.00010 0.00005
Cl10 -0.00029 -0.00002 -0.00016
Cl11 0.00097 0.00035 -0.00020
Cl12 0.00279 -0.00303 -0.00141
Cl13 0.00022 0.00209 -0.00028
Cl14 -0.00068 -0.00039 -0.00021
Cl15 0.00013 0.00045 0.00026
Cl16 -0.00046 0.00061 0.00038
Cl17 -0.00110 0.00020 -0.00135
Cl18 0.00080 -0.00024 0.00066
Cl19 -0.00029 0.00034 0.00041
Cl20 0.00059 -0.00070 -0.00014
Cl21 -0.00131 0.00074 -0.00365
Cl22 -0.00085 -0.00073 0.00099
Cl23 -0.00013 -0.00007 -0.00051
Cl24 0.00003 -0.00001 0.00047
Xe1 0.00017 0.00003 0.00019
Xe2 0.00001 -0.00011 -0.00017
Xe3 0.00005 0.00009 0.00051
Xe4 -0.00256 -0.00086 -0.00165
Xe5 0.00020 -0.00018 -0.00024
Xe6 0.00017 0.00005 -0.00010
Xe7 0.00023 0.00023 -0.00015
Xe8 -0.00010 -0.00034 0.00004
Xe9 0.00002 -0.00012 -0.00002
Xe10 -0.00098 0.00052 -0.00107

Cl7 moved by 0.01500 -0.00001 0.00001
Be1 -0.00002 -0.00026 0.00010
Be2 0.00004 -0.00014 0.00018
Cl1 0.00002 0.00025 0.00030
Cl2 0.00011 0.00020 -0.00022
Cl3 0.00017 -0.00008 0.00017
Cl4 -0.00005 0.00026 -0.00006
Cl5 0.00019 -0.00014 -0.00024
Cl6 0.00033 0.00047 0.00015
Cl7 -0.09636 0.07489 -0.09299
Cl8 0.08254 -0.07593 0.09615
Cl9 0.00016 0.00003 0.00004
Cl10 0.00108 -0.00319 0.00315
Cl11 0.00228 0.00010 0.00039
Cl12 -0.00076 -0.00098 0.00079
Cl13 0.00055 0.00137 -0.00062
Cl14 -0.00063 0.00000 -0.00074
Cl15 0.00784 0.00454 -0.00226
Cl16 -0.00033 0.00030 0.00010
Cl17 -0.00109 0.00049 -0.00053
Cl18 0.00171 -0.00154 -0.00171
Cl19 -0.00001 0.00000 0.00038
Cl20 -0.00014 -0.00041 -0.00006
Cl21 -0.00010 0.00073 -0.00036
Cl22 -0.00017 -0.00080 0.00040
Cl23 0.00009 -0.00005 -0.00041
Cl24 0.00004 -0.00012 0.00030
Xe1 0.00101 -0.00207 -0.00234
Xe2 0.00001 -0.00014 -0.00018
Xe3 0.00057 0.00044 -0.00044
Xe4 -0.00016 -0.00030 -0.00013
Xe5 0.00017 -0.00019 -0.00026
Xe6 0.00014 0.00010 -0.00008
Xe7 0.00014 0.00025 0.00002
Xe8 0.00083 0.00213 0.00093
Xe9 0.00002 -0.00016 -0.00002
Xe10 -0.00021 -0.00003 0.00012

Cl7 moved by -0.01500 0.00001 -0.00001
Be1 0.00020 -0.00033 -0.00010
Be2 -0.00017 -0.00023 -0.00004
Cl1 0.00003 0.00040 0.00035
Cl2 0.00011 0.00020 -0.00002
Cl3 0.00016 -0.00008 0.00029
Cl4 -0.00010 0.00024 -0.00002
Cl5 0.00011 -0.00025 -0.00011
Cl6 0.00044 0.00036 0.00012
Cl7 0.09797 -0.07813 0.09707
Cl8 -0.08386 0.07889 -0.09914
Cl9 -0.00006 0.00012 0.00026
Cl10 -0.00204 0.00328 -0.00368
Cl11 -0.00025 0.00059 -0.00078
Cl12 -0.00029 -0.00054 0.00026
Cl13 0.00028 0.00105 -0.00033
Cl14 -0.00060 -0.00071 0.00023
Cl15 -0.00777 -0.00412 0.00306
Cl16 -0.00024 0.00029 -0.00001
Cl17 -0.00068 -0.00034 -0.00198
Cl18 -0.00027 0.00131 0.00294
Cl19 0.00025 0.00015 0.00024
Cl20 -0.00021 -0.00044 -0.00003
Cl21 0.00017 0.00126 -0.00065
Cl22 -0.00080 -0.00116 0.00052
Cl23 -0.00010 -0.00022 -0.00042
Cl24 0.00004 -0.00002 0.00032
Xe1 -0.00072 0.00207 0.00268
Xe2 0.00000 -0.00010 -0.00019
Xe3 -0.00047 -0.00043 0.00058
Xe4 -0.00021 -0.00026 -0.00014
Xe5 0.00024 -0.00018 -0.00026
Xe6 0.00012 0.00010 -0.00008
Xe7 0.00003 0.00013 -0.00014
Xe8 -0.00104 -0.00276 -0.00085
Xe9 0.00000 -0.00009 -0.00003
Xe10 -0.00029 -0.00002 0.00006

Cl7 moved by 0.00017 0.01500 -0.00002
Be1 0.00011 -0.00024 0.00005
Be2 -0.00008 -0.00013 0.00012
Cl1 0.00004 0.00028 0.00032
Cl2 0.00011 0.00019 -0.00015
Cl3 0.00016 -0.00008 0.00019
Cl4 -0.00008 0.00020 -0.00005
Cl5 0.00015 -0.00015 -0.00019
Cl6 0.00041 0.00039 0.00013
Cl7 0.07681 -0.08577 0.09235
Cl8 -0.07848 0.07515 -0.09486
Cl9 0.00002 0.00009 0.00016
Cl10 -0.00353 0.00122 0.00153
Cl11 -0.00039 0.00104 -0.00140
Cl12 -0.00054 -0.00079 0.00055
Cl13 0.00044 0.00124 -0.00049
Cl14 -0.00052 -0.00024 -0.00037
Cl15 0.00712 0.00198 -0.00242
Cl16 -0.00025 0.00027 0.00003
Cl17 -0.00083 0.00003 -0.00238
Cl18 -0.00039 0.00085 0.00304
Cl19 0.00019 0.00013 0.00025
Cl20 -0.00023 -0.00048 -0.00001
Cl21 0.00003 0.00098 -0.00048
Cl22 -0.00058 -0.00097 0.00045
Cl23 -0.00003 -0.00016 -0.00041
Cl24 0.00002 -0.00005 0.00031
Xe1 -0.00199 0.00218 0.00333
Xe2 0.00001 -0.00013 -0.00018
Xe3 0.00043 0.00018 -0.00013
Xe4 -0.00019 -0.00028 -0.00013
Xe5 0.00019 -0.00039 -0.00029
Xe6 0.00014 0.00009 -0.00008
Xe7 0.00005 0.00023 -0.00004
Xe8 0.00198 0.00328 0.00121
Xe9 0.00001 -0.00014 -0.00004
Xe10 -0.00030 0.00001 0.00009

Cl7 moved by -0.00017 -0.01500 0.00002
Be1 0.00007 -0.00035 -0.00004
Be2 -0.00005 -0.00024 0.00003
Cl1 0.00001 0.00037 0.00034
Cl2 0.00011 0.00020 -0.00009
Cl3 0.00017 -0.00008 0.00027
Cl4 -0.00007 0.00030 -0.00003
Cl5 0.00015 -0.00024 -0.00016
Cl6 0.00037 0.00044 0.00015
Cl7 -0.07397 0.08424 -0.08832
Cl8 0.07541 -0.07442 0.09207
Cl9 0.00007 0.00005 0.00013
Cl10 0.00314 -0.00137 -0.00188
Cl11 0.00234 -0.00034 0.00097
Cl12 -0.00051 -0.00074 0.00051
Cl13 0.00039 0.00119 -0.00046
Cl14 -0.00069 -0.00048 -0.00012
Cl15 -0.00714 -0.00092 0.00289
Cl16 -0.00032 0.00032 0.00007
Cl17 -0.00095 0.00014 -0.00015
Cl18 0.00180 -0.00109 -0.00179
Cl19 0.00005 0.00002 0.00037
Cl20 -0.00012 -0.00037 -0.00008
Cl21 0.00004 0.00099 -0.00052
Cl22 -0.00038 -0.00098 0.00046
Cl23 0.00003 -0.00010 -0.00043
Cl24 0.00006 -0.00009 0.00031
Xe1 0.00234 -0.00219 -0.00304
Xe2 0.00000 -0.00011 -0.00019
Xe3 -0.00033 -0.00017 0.00026
Xe4 -0.00019 -0.00029 -0.00014
Xe5 0.00022 0.00002 -0.00023
Xe6 0.00012 0.00011 -0.00008
Xe7 0.00012 0.00016 -0.00008
Xe8 -0.00209 -0.00380 -0.00108
Xe9 0.00001 -0.00012 -0.00001
Xe10 -0.00021 -0.00006 0.00009

Cl7 moved by 0.00129 0.00433 0.01430
Be1 0.00006 -0.00014 0.00016
Be2 -0.00002 -0.00003 0.00026
Cl1 0.00007 0.00015 0.00029
Cl2 0.00010 0.00019 -0.00025
Cl3 0.00014 -0.00012 0.00008
Cl4 -0.00009 0.00013 -0.00008
Cl5 0.00022 -0.00014 -0.00026
Cl6 0.00037 0.00043 0.00015
Cl7 -0.07543 0.06681 -0.10533
Cl8 0.07640 -0.07240 0.09393
Cl9 0.00003 0.00008 0.00016
Cl10 0.00043 0.00017 0.00240
Cl11 0.00229 -0.00083 0.00111
Cl12 -0.00051 -0.00076 0.00051
Cl13 0.00041 0.00124 -0.00046
Cl14 -0.00073 -0.00018 -0.00054
Cl15 0.00030 -0.00095 -0.00023
Cl16 -0.00030 0.00030 0.00004
Cl17 -0.00186 0.00026 -0.00225
Cl18 -0.00023 0.00159 0.00534
Cl19 0.00011 0.00008 0.00031
Cl20 -0.00018 -0.00044 -0.00004
Cl21 0.00000 0.00089 -0.00045
Cl22 -0.00062 -0.00088 0.00042
Cl23 0.00003 -0.00006 -0.00037
Cl24 0.00001 -0.00010 0.00028
Xe1 -0.00257 0.00318 0.00420
Xe2 0.00000 -0.00012 -0.00018
Xe3 -0.00002 -0.00004 0.00010
Xe4 -0.00019 -0.00029 -0.00012
Xe5 0.00021 -0.00028 -0.00027
Xe6 0.00014 0.00009 -0.00008
Xe7 0.00008 0.00029 0.00025
Xe8 0.00152 0.00206 0.00083
Xe9 0.00002 -0.00015 -0.00001
Xe10 -0.00016 -0.00003 0.00009

Cl7 moved by -0.00129 -0.00433 -0.01430
Be1 0.00013 -0.00044 -0.00014
Be2 -0.00010 -0.00034 -0.00010
Cl1 -0.00002 0.00049 0.00036
Cl2 0.00012 0.00020 0.00000
Cl3 0.00019 -0.00004 0.00037
Cl4 -0.00006 0.00037 -0.00001
Cl5 0.00009 -0.00025 -0.00009
Cl6 0.00040 0.00040 0.00013
Cl7 0.07804 -0.07082 0.10729
Cl8 -0.07932 0.07584 -0.09469
Cl9 0.00006 0.00007 0.00013
Cl10 -0.00095 -0.00025 -0.00273
Cl11 -0.00033 0.00156 -0.00150
Cl12 -0.00054 -0.00076 0.00055
Cl13 0.00041 0.00120 -0.00049
Cl14 -0.00049 -0.00055 0.00004
Cl15 -0.00004 0.00182 0.00073
Cl16 -0.00027 0.00028 0.00006
Cl17 0.00004 -0.00010 -0.00038
Cl18 0.00160 -0.00173 -0.00390
Cl19 0.00013 0.00007 0.00031
Cl20 -0.00017 -0.00041 -0.00004
Cl21 0.00007 0.00108 -0.00055
Cl22 -0.00036 -0.00108 0.00049
Cl23 -0.00003 -0.00020 -0.00047
Cl24 0.00008 -0.00004 0.00035
Xe1 0.00299 -0.00330 -0.00397
Xe2 0.00000 -0.00012 -0.00019
Xe3 0.00013 0.00005 0.00002
Xe4 -0.00019 -0.00028 -0.00016
Xe5 0.00021 -0.00009 -0.00025
Xe6 0.00012 0.00011 -0.00008
Xe7 0.00009 0.00010 -0.00035
Xe8 -0.00169 -0.00268 -0.00075
Xe9 0.00001 -0.00010 -0.00004
Xe10 -0.00034 -0.00003 0.00009

Cl8 moved by 0.01500 -0.00001 0.00001
Be1 0.00018 -0.00023 0.00017
Be2 -0.00015 -0.00013 0.00023
Cl1 0.00002 0.00029 0.00029
Cl2 0.00011 0.00020 -0.00022
Cl3 0.00017 -0.00007 0.00010
Cl4 -0.00007 0.00016 -0.00008
Cl5 0.00012 -0.00002 -0.00020
Cl6 0.00045 0.00034 0.00009
Cl7 0.08377 -0.07971 0.10002
Cl8 -0.09053 0.07910 -0.09854
Cl9 0.00002 0.00014 0.00013
Cl10 0.00052 0.00044 -0.00089
Cl11 0.00069 -0.00082 0.00218
Cl12 -0.00053 -0.00083 0.00052
Cl13 0.00043 0.00126 -0.00049
Cl14 0.00420 0.00083 -0.00236
Cl15 0.00007 0.00024 0.00051
Cl16 -0.00014 0.00015 0.00002
Cl17 -0.00049 -0.00020 -0.00062
Cl18 0.00053 0.00013 0.00043
Cl19 0.00031 0.00021 0.00016
Cl20 -0.00032 -0.00058 0.00004
Cl21 -0.00003 0.00089 -0.00042
Cl22 -0.00058 -0.00095 0.00042
Cl23 -0.00010 -0.00026 -0.00049
Cl24 0.00008 -0.00003 0.00038
Xe1 0.00024 0.00077 0.00059
Xe2 0.00001 -0.00011 -0.00018
Xe3 0.00011 -0.00002 0.00008
Xe4 -0.00018 -0.00027 -0.00014
Xe5 0.00017 -0.00021 -0.00022
Xe6 0.00013 0.00009 -0.00009
Xe7 -0.00002 0.00026 0.00001
Xe8 0.00055 -0.00149 -0.00113
Xe9 0.00005 -0.00012 -0.00004
Xe10 0.00020 0.00050 -0.00025

Cl8 moved by -0.01500 0.00001 -0.00001
Be1 0.00001 -0.00035 -0.00016
Be2 0.00002 -0.00024 -0.00008
Cl1 0.00003 0.00035 0.00036
Cl2 0.00011 0.00019 -0.00003
Cl3 0.00016 -0.00008 0.00036
Cl4 -0.00008 0.00033 0.00000
Cl5 0.00018 -0.00037 -0.00014
Cl6 0.00032 0.00049 0.00018
Cl7 -0.08263 0.07609 -0.09574
Cl8 0.08878 -0.07620 0.09559
Cl9 0.00007 0.00001 0.00016
Cl10 -0.00109 -0.00047 0.00048
Cl11 0.00169 0.00139 -0.00240
Cl12 -0.00053 -0.00070 0.00053
Cl13 0.00040 0.00117 -0.00046
Cl14 -0.00536 -0.00129 0.00155
Cl15 0.00013 0.00060 0.00004
Cl16 -0.00043 0.00043 0.00008
Cl17 -0.00129 0.00036 -0.00192
Cl18 0.00091 -0.00037 0.00079
Cl19 -0.00007 -0.00007 0.00046
Cl20 -0.00003 -0.00027 -0.00012
Cl21 0.00010 0.00109 -0.00058
Cl22 -0.00039 -0.00102 0.00049
Cl23 0.00009 0.00000 -0.00034
Cl24 0.00001 -0.00012 0.00025
Xe1 0.00004 -0.00076 -0.00022
Xe2 0.00000 -0.00013 -0.00019
Xe3 0.00000 0.00002 0.00005
Xe4 -0.00019 -0.00030 -0.00013
Xe5 0.00024 -0.00016 -0.00029
Xe6 0.00012 0.00011 -0.00007
Xe7 0.00019 0.00012 -0.00012
Xe8 -0.00079 0.00084 0.00122
Xe9 -0.00003 -0.00014 -0.00001
Xe10 -0.00070 -0.00055 0.00043

Cl8 moved by 0.00017 0.01500 -0.00002
Be1 0.00005 -0.00029 0.00005
Be2 -0.00002 -0.00017 0.00013
Cl1 0.00003 0.00030 0.00032
Cl2 0.00012 0.00020 -0.00018
Cl3 0.00016 -0.00008 0.00019
Cl4 -0.00007 0.00026 -0.00006
Cl5 0.00017 -0.00019 -0.00019
Cl6 0.00037 0.00044 0.00015
Cl7 -0.07506 0.07417 -0.09072
Cl8 0.07513 -0.08053 0.09359
Cl9 0.00007 0.00005 0.00013
Cl10 -0.00157 0.00161 -0.00254
Cl11 -0.00108 0.00255 0.00037
Cl12 -0.00058 -0.00081 0.00058
Cl13 0.00044 0.00124 -0.00050
Cl14 0.00297 -0.00043 -0.00169
Cl15 -0.00057 0.00172 0.00007
Cl16 -0.00029 0.00028 0.00007
Cl17 -0.00123 0.00020 -0.00136
Cl18 0.00096 -0.00019 0.00065
Cl19 -0.00001 -0.00001 0.00042
Cl20 -0.00010 -0.00036 -0.00009
Cl21 0.00000 0.00091 -0.00046
Cl22 -0.00038 -0.00092 0.00046
Cl23 0.00000 -0.00013 -0.00045
Cl24 0.00007 -0.00009 0.00033
Xe1 0.00094 0.00017 0.00009
Xe2 0.00000 -0.00014 -0.00019
Xe3 0.00000 0.00002 0.00004
Xe4 -0.00018 -0.00029 -0.00014
Xe5 0.00020 -0.00021 -0.00027
Xe6 0.00012 0.00010 -0.00008
Xe7 0.00020 0.00028 0.00037
Xe8 -0.00089 0.00038 0.00094
Xe9 0.00004 -0.00013 -0.00001
Xe10 0.00001 0.00009 -0.00001

Cl8 moved by -0.00017 -0.01500 0.00002
Be1 0.00013 -0.00030 -0.00005
Be2 -0.00010 -0.00020 0.00002
Cl1 0.00002 0.00035 0.00034
Cl2 0.00010 0.00020 -0.00006
Cl3 0.00017 -0.00008 0.00027
Cl4 -0.00008 0.00025 -0.00002
Cl5 0.00013 -0.00020 -0.00015
Cl6 0.00041 0.00039 0.00013
Cl7 0.07785 -0.07539 0.09463
Cl8 -0.07811 0.08113 -0.09635
Cl9 0.00003 0.00009 0.00017
Cl10 0.00105 -0.00168 0.00224
Cl11 0.00299 -0.00177 -0.00084
Cl12 -0.00048 -0.00072 0.00048
Cl13 0.00039 0.00119 -0.00045
Cl14 -0.00413 -0.00036 0.00125
Cl15 0.00079 -0.00083 0.00042
Cl16 -0.00028 0.00031 0.00003
Cl17 -0.00056 -0.00004 -0.00118
Cl18 0.00047 -0.00004 0.00058
Cl19 0.00025 0.00016 0.00020
Cl20 -0.00025 -0.00049 0.00001
Cl21 0.00007 0.00107 -0.00054
Cl22 -0.00058 -0.00104 0.00046
Cl23 -0.00001 -0.00013 -0.00038
Cl24 0.00001 -0.00006 0.00029
Xe1 -0.00068 -0.00017 0.00028
Xe2 0.00001 -0.00010 -0.00018
Xe3 0.00011 -0.00001 0.00008
Xe4 -0.00020 -0.00028 -0.00014
Xe5 0.00022 -0.00016 -0.00025
Xe6 0.00013 0.00010 -0.00007
Xe7 -0.00003 0.00010 -0.00049
Xe8 0.00067 -0.00104 -0.00085
Xe9 -0.00002 -0.00011 -0.00004
Xe10 -0.00051 -0.00014 0.00019

Cl8 moved by 0.00129 0.00433 0.01430
Be1 0.00013 -0.00035 0.00000
Be2 -0.00010 -0.00025 0.00005
Cl1 0.00000 0.00040 0.00035
Cl2 0.00012 0.00020 -0.00012
Cl3 0.00018 -0.00006 0.00024
Cl4 -0.00007 0.00028 -0.00004
Cl5 0.00013 -0.00020 -0.00014
Cl6 0.00040 0.00040 0.00012
Cl7 0.07911 -0.07692 0.09552
Cl8 -0.07911 0.07628 -0.10062
Cl9 0.00003 0.00008 0.00016
Cl10 0.00170 -0.00046 0.00058
Cl11 0.00307 0.00152 0.00070
Cl12 -0.00051 -0.00075 0.00051
Cl13 0.00040 0.00120 -0.00047
Cl14 -0.00313 -0.00176 0.00052
Cl15 -0.00074 0.00022 -0.00002
Cl16 -0.00027 0.00028 0.00004
Cl17 -0.00068 0.00028 0.00058
Cl18 0.00114 -0.00054 -0.00050
Cl19 0.00008 0.00005 0.00033
Cl20 -0.00016 -0.00040 -0.00008
Cl21 0.00006 0.00106 -0.00054
Cl22 -0.00050 -0.00105 0.00046
Cl23 -0.00006 -0.00020 -0.00046
Cl24 0.00007 -0.00006 0.00034
Xe1 0.00043 0.00037 0.00040
Xe2 0.00000 -0.00012 -0.00019
Xe3 0.00009 0.00001 0.00007
Xe4 -0.00019 -0.00028 -0.00015
Xe5 0.00020 -0.00022 -0.00025
Xe6 0.00011 0.00009 -0.00008
Xe7 0.00021 0.00062 0.00155
Xe8 -0.00169 0.00050 0.00094
Xe9 0.00001 -0.00012 0.00003
Xe10 -0.00048 -0.00010 0.00017

Cl8 moved by -0.00129 -0.00433 -0.01430
Be1 0.00006 -0.00023 0.00001
Be2 -0.00002 -0.00012 0.00010
Cl1 0.00005 0.00025 0.00030
Cl2 0.00010 0.00020 -0.00012
Cl3 0.00015 -0.00010 0.00023
Cl4 -0.00008 0.00022 -0.00004
Cl5 0.00017 -0.00019 -0.00020
Cl6 0.00037 0.00043 0.00015
Cl7 -0.07645 0.07291 -0.09359
Cl8 0.07631 -0.07286 0.10005
Cl9 0.00006 0.00007 0.00014
Cl10 -0.00218 0.00042 -0.00098
Cl11 -0.00115 -0.00079 -0.00117
Cl12 -0.00054 -0.00078 0.00054
Cl13 0.00042 0.00123 -0.00048
Cl14 0.00193 0.00102 -0.00100
Cl15 0.00093 0.00065 0.00055
Cl16 -0.00030 0.00031 0.00006
Cl17 -0.00109 -0.00013 -0.00312
Cl18 0.00028 0.00031 0.00169
Cl19 0.00016 0.00010 0.00028
Cl20 -0.00020 -0.00045 -0.00001
Cl21 0.00002 0.00092 -0.00047
Cl22 -0.00047 -0.00092 0.00045
Cl23 0.00005 -0.00006 -0.00037
Cl24 0.00001 -0.00009 0.00028
Xe1 -0.00014 -0.00037 -0.00004
Xe2 0.00000 -0.00011 -0.00018
Xe3 0.00002 -0.00001 0.00006
Xe4 -0.00018 -0.00029 -0.00013
Xe5 0.00021 -0.00016 -0.00027
Xe6 0.00014 0.00011 -0.00007
Xe7 -0.00005 -0.00025 -0.00175
Xe8 0.00143 -0.00115 -0.00084
Xe9 0.00001 -0.00014 -0.00007
Xe10 -0.00002 0.00005 0.00001

Cl9 moved by 0.01500 -0.00001 0.00001
Be1 0.00015 -0.00013 -0.00017
Be2 -0.00012 -0.00003 -0.00011
Cl1 0.00003 0.00024 0.00036
Cl2 0.00014 0.00015 0.00004
Cl3 0.00016 -0.00012 0.00035
Cl4 -0.00008 0.00011 -0.00002
Cl5 0.00010 -0.00011 -0.00012
Cl6 0.00053 0.00025 0.00003
Cl7 0.00011 -0.00032 0.00021
Cl8 -0.00013 0.00002 0.00037
Cl9 -0.14357 0.09095 0.09524
Cl10 -0.00048 -0.00004 -0.00004
Cl11 0.00090 0.00030 -0.00014
Cl12 -0.00051 -0.00071 0.00049
Cl13 0.00040 0.00121 -0.00045
Cl14 -0.00039 -0.00028 -0.00032
Cl15 0.00022 0.00054 0.00013
Cl16 0.13756 -0.08789 -0.09618
Cl17 -0.00090 0.00009 -0.00127
Cl18 0.00073 -0.00012 0.00064
Cl19 0.00028 0.00003 0.00017
Cl20 -0.00027 -0.00052 0.00005
Cl21 0.00003 0.00103 -0.00049
Cl22 -0.00049 -0.00099 0.00046
Cl23 0.00087 -0.00103 0.00077
Cl24 0.00028 -0.00072 0.00003
Xe1 0.00012 -0.00003 0.00016
Xe2 0.00003 -0.00015 -0.00011
Xe3 0.00002 -0.00003 0.00010
Xe4 -0.00012 -0.00028 -0.00003
Xe5 0.00225 0.00077 0.00172
Xe6 0.00013 0.00010 -0.00007
Xe7 0.00006 0.00020 -0.00004
Xe8 -0.00012 -0.00033 0.00002
Xe9 0.00020 0.00061 -0.00062
Xe10 0.00188 -0.00275 -0.00115

Cl9 moved by -0.01500 0.00001 -0.00001
Be1 0.00004 -0.00046 0.00018
Be2 -0.00001 -0.00035 0.00026
Cl1 0.00002 0.00042 0.00030
Cl2 0.00008 0.00025 -0.00029
Cl3 0.00016 -0.00003 0.00010
Cl4 -0.00007 0.00039 -0.00006
Cl5 0.00020 -0.00028 -0.00023
Cl6 0.00025 0.00058 0.00024
Cl7 -0.00010 -0.00027 0.00024
Cl8 -0.00009 -0.00002 0.00040
Cl9 0.13816 -0.08528 -0.08904
Cl10 -0.00008 0.00000 -0.00034
Cl11 0.00111 0.00041 -0.00027
Cl12 -0.00055 -0.00082 0.00056
Cl13 0.00043 0.00122 -0.00050
Cl14 -0.00084 -0.00045 -0.00017
Cl15 0.00000 0.00033 0.00040
Cl16 -0.13261 0.08295 0.09039
Cl17 -0.00088 0.00007 -0.00126
Cl18 0.00069 -0.00011 0.00058
Cl19 -0.00003 0.00012 0.00045
Cl20 -0.00008 -0.00033 -0.00014
Cl21 0.00004 0.00095 -0.00051
Cl22 -0.00048 -0.00097 0.00046
Cl23 -0.00090 0.00076 -0.00162
Cl24 -0.00020 0.00059 0.00059
Xe1 0.00017 0.00005 0.00021
Xe2 -0.00002 -0.00009 -0.00026
Xe3 0.00010 0.00004 0.00003
Xe4 -0.00025 -0.00029 -0.00025
Xe5 -0.00179 -0.00114 -0.00224
Xe6 0.00013 0.00010 -0.00009
Xe7 0.00012 0.00018 -0.00008
Xe8 -0.00010 -0.00034 0.00005
Xe9 -0.00018 -0.00087 0.00057
Xe10 -0.00241 0.00271 0.00134

Cl9 moved by 0.00017 0.01500 -0.00002
Be1 0.00004 -0.00049 0.00015
Be2 -0.00001 -0.00038 0.00023
Cl1 0.00002 0.00044 0.00030
Cl2 0.00009 0.00025 -0.00027
Cl3 0.00016 -0.00003 0.00012
Cl4 -0.00007 0.00041 -0.00005
Cl5 0.00024 -0.00037 -0.00021
Cl6 0.00016 0.00068 0.00026
Cl7 -0.00003 -0.00027 0.00023
Cl8 -0.00004 -0.00002 0.00039
Cl9 0.08507 -0.06419 -0.05833
Cl10 -0.00023 0.00000 -0.00022
Cl11 0.00104 0.00041 -0.00024
Cl12 -0.00052 -0.00077 0.00053
Cl13 0.00040 0.00119 -0.00048
Cl14 -0.00083 -0.00061 -0.00019
Cl15 0.00009 0.00039 0.00028
Cl16 -0.08322 0.05798 0.05892
Cl17 -0.00088 0.00007 -0.00127
Cl18 0.00071 -0.00012 0.00060
Cl19 -0.00004 0.00008 0.00046
Cl20 -0.00007 -0.00030 -0.00015
Cl21 0.00007 0.00102 -0.00056
Cl22 -0.00051 -0.00101 0.00048
Cl23 -0.00110 0.00026 -0.00157
Cl24 0.00006 0.00106 -0.00031
Xe1 0.00027 0.00067 0.00032
Xe2 0.00004 -0.00002 -0.00025
Xe3 0.00007 0.00002 0.00005
Xe4 -0.00013 -0.00022 -0.00016
Xe5 0.00137 0.00074 -0.00009
Xe6 0.00013 0.00010 -0.00008
Xe7 0.00012 0.00015 -0.00008
Xe8 -0.00010 -0.00034 0.00005
Xe9 0.00093 0.00052 -0.00040
Xe10 -0.00331 0.00271 0.00153

Cl9 moved by -0.00017 -0.01500 0.00002
Be1 0.00014 -0.00010 -0.00014
Be2 -0.00012 0.00000 -0.00008
Cl1 0.00003 0.00021 0.00035
Cl2 0.00013 0.00014 0.00002
Cl3 0.00016 -0.00013 0.00033
Cl4 -0.00008 0.00009 -0.00003
Cl5 0.00006 -0.00002 -0.00013
Cl6 0.00061 0.00015 0.00002
Cl7 0.00005 -0.00031 0.00022
Cl8 -0.00017 0.00002 0.00038
Cl9 -0.08765 0.06416 0.06056
Cl10 -0.00034 -0.00004 -0.00015
Cl11 0.00096 0.00031 -0.00017
Cl12 -0.00053 -0.00076 0.00052
Cl13 0.00043 0.00124 -0.00047
Cl14 -0.00040 -0.00012 -0.00030
Cl15 0.00014 0.00048 0.00025
Cl16 0.08539 -0.05733 -0.06073
Cl17 -0.00090 0.00009 -0.00126
Cl18 0.00072 -0.00012 0.00062
Cl19 0.00028 0.00007 0.00016
Cl20 -0.00028 -0.00054 0.00006
Cl21 0.00000 0.00096 -0.00045
Cl22 -0.00046 -0.00095 0.00044
Cl23 0.00106 -0.00051 0.00069
Cl24 0.00003 -0.00116 0.00090
Xe1 0.00002 -0.00061 0.00006
Xe2 -0.00003 -0.00022 -0.00012
Xe3 0.00004 -0.00001 0.00008
Xe4 -0.00025 -0.00035 -0.00011
Xe5 -0.00095 -0.00108 -0.00041
Xe6 0.00012 0.00010 -0.00007
Xe7 0.00006 0.00023 -0.00005
Xe8 -0.00012 -0.00033 0.00002
Xe9 -0.00094 -0.00079 0.00037
Xe10 0.00279 -0.00277 -0.00135

Cl9 moved by 0.00129 0.00433 0.01430
Be1 0.00002 -0.00044 0.00022
Be2 0.00001 -0.00033 0.00030
Cl1 0.00002 0.00040 0.00027
Cl2 0.00008 0.00025 -0.00034
Cl3 0.00016 -0.00003 0.00008
Cl4 -0.00006 0.00038 -0.00008
Cl5 0.00024 -0.00030 -0.00020
Cl6 0.00014 0.00064 0.00023
Cl7 -0.00010 -0.00027 0.00024
Cl8 -0.00011 -0.00003 0.00041
Cl9 0.09877 -0.06780 -0.07520
Cl10 -0.00005 0.00003 -0.00033
Cl11 0.00109 0.00039 -0.00025
Cl12 -0.00056 -0.00080 0.00057
Cl13 0.00042 0.00121 -0.00050
Cl14 -0.00078 -0.00043 -0.00020
Cl15 -0.00001 0.00029 0.00035
Cl16 -0.09967 0.06622 0.07404
Cl17 -0.00090 0.00008 -0.00127
Cl18 0.00070 -0.00012 0.00058
Cl19 0.00000 0.00009 0.00041
Cl20 -0.00011 -0.00037 -0.00010
Cl21 0.00005 0.00097 -0.00052
Cl22 -0.00047 -0.00098 0.00046
Cl23 0.00005 -0.00108 -0.00052
Cl24 0.00029 0.00023 0.00080
Xe1 0.00023 0.00027 0.00029
Xe2 0.00004 -0.00003 -0.00036
Xe3 0.00009 0.00003 0.00004
Xe4 -0.00029 -0.00025 -0.00009
Xe5 0.00321 0.00013 0.00001
Xe6 0.00013 0.00011 -0.00010
Xe7 0.00012 0.00018 -0.00008
Xe8 -0.00010 -0.00034 0.00004
Xe9 -0.00024 -0.00021 0.00010
Xe10 -0.00242 0.00189 0.00069

Cl9 moved by -0.00129 -0.00433 -0.01430
Be1 0.00017 -0.00015 -0.00021
Be2 -0.00014 -0.00005 -0.00015
Cl1 0.00003 0.00025 0.00038
Cl2 0.00014 0.00014 0.00009
Cl3 0.00016 -0.00012 0.00038
Cl4 -0.00009 0.00012 -0.00001
Cl5 0.00005 -0.00010 -0.00014
Cl6 0.00063 0.00019 0.00004
Cl7 0.00011 -0.00031 0.00021
Cl8 -0.00011 0.00002 0.00037
Cl9 -0.10358 0.07031 0.07657
Cl10 -0.00051 -0.00008 -0.00006
Cl11 0.00092 0.00033 -0.00016
Cl12 -0.00049 -0.00073 0.00049
Cl13 0.00041 0.00122 -0.00046
Cl14 -0.00045 -0.00031 -0.00029
Cl15 0.00022 0.00057 0.00017
Cl16 0.10381 -0.06797 -0.07501
Cl17 -0.00088 0.00008 -0.00126
Cl18 0.00072 -0.00011 0.00063
Cl19 0.00024 0.00006 0.00021
Cl20 -0.00024 -0.00048 0.00002
Cl21 0.00002 0.00101 -0.00048
Cl22 -0.00049 -0.00098 0.00045
Cl23 -0.00005 0.00081 -0.00029
Cl24 -0.00019 -0.00038 -0.00018
Xe1 0.00006 -0.00024 0.00008
Xe2 -0.00003 -0.00020 0.00000
Xe3 0.00002 -0.00002 0.00009
Xe4 -0.00009 -0.00032 -0.00022
Xe5 -0.00263 -0.00051 -0.00052
Xe6 0.00013 0.00009 -0.00006
Xe7 0.00006 0.00020 -0.00005
Xe8 -0.00012 -0.00034 0.00002
Xe9 0.00027 -0.00004 -0.00015
Xe10 0.00191 -0.00195 -0.00052

Cl10 moved by 0.01500 -0.00001 0.00001
Be1 0.00018 -0.00046 -0.00012
Be2 -0.00015 -0.00036 -0.00006
Cl1 0.00003 0.00048 0.00035
Cl2 0.00010 0.00022 -0.00001
Cl3 0.00017 -0.00005 0.00030
Cl4 -0.00009 0.00036 0.00000
Cl5 0.00006 -0.00036 -0.00003
Cl6 0.00041 0.00041 0.00014
Cl7 0.00161 -0.00362 0.00180
Cl8 0.00069 -0.00142 0.00286
Cl9 -0.00016 0.00013 0.00039
Cl10 -0.15430 -0.09307 0.04238
Cl11 0.00237 0.00070 -0.00082
Cl12 -0.00035 -0.00049 0.00038
Cl13 0.00034 0.00105 -0.00043
Cl14 -0.00105 -0.00055 0.00007
Cl15 0.14862 0.09723 -0.04646
Cl16 -0.00025 0.00033 -0.00005
Cl17 -0.00057 -0.00016 -0.00139
Cl18 0.00074 0.00066 0.00101
Cl19 0.00019 0.00010 0.00029
Cl20 -0.00016 -0.00038 -0.00006
Cl21 0.00042 0.00163 -0.00116
Cl22 -0.00087 -0.00114 0.00123
Cl23 -0.00006 -0.00016 -0.00039
Cl24 0.00005 -0.00004 0.00028
Xe1 0.00046 0.00013 0.00102
Xe2 0.00001 -0.00006 -0.00019
Xe3 0.00149 0.00043 -0.00043
Xe4 -0.00020 -0.00028 -0.00015
Xe5 0.00069 -0.00089 -0.00070
Xe6 0.00013 0.00009 -0.00008
Xe7 0.00004 0.00010 -0.00008
Xe8 -0.00023 -0.00031 -0.00004
Xe9 0.00001 -0.00010 -0.00002
Xe10 -0.00034 -0.00017 0.00014

Cl10 moved by -0.01500 0.00001 -0.00001
Be1 0.00001 -0.00013 0.00012
Be2 0.00002 -0.00002 0.00020
Cl1 0.00002 0.00017 0.00030
Cl2 0.00012 0.00017 -0.00023
Cl3 0.00016 -0.00011 0.00017
Cl4 -0.00007 0.00014 -0.00008
Cl5 0.00024 -0.00004 -0.00031
Cl6 0.00037 0.00042 0.00013
Cl7 -0.00151 0.00308 -0.00140
Cl8 -0.00092 0.00123 -0.00188
Cl9 0.00024 0.00001 -0.00009
Cl10 0.16209 0.10096 -0.04671
Cl11 -0.00030 0.00003 0.00039
Cl12 -0.00069 -0.00101 0.00065
Cl13 0.00048 0.00137 -0.00052
Cl14 -0.00019 -0.00019 -0.00055
Cl15 -0.15682 -0.10411 0.05081
Cl16 -0.00032 0.00026 0.00015
Cl17 -0.00119 0.00030 -0.00114
Cl18 0.00069 -0.00089 0.00020
Cl19 0.00005 0.00004 0.00033
Cl20 -0.00019 -0.00047 -0.00003
Cl21 -0.00034 0.00036 0.00015
Cl22 -0.00011 -0.00084 -0.00035
Cl23 0.00005 -0.00010 -0.00044
Cl24 0.00003 -0.00010 0.00033
Xe1 -0.00017 -0.00011 -0.00065
Xe2 0.00000 -0.00018 -0.00018
Xe3 -0.00141 -0.00046 0.00060
Xe4 -0.00018 -0.00028 -0.00013
Xe5 -0.00027 0.00051 0.00018
Xe6 0.00013 0.00011 -0.00008
Xe7 0.00013 0.00027 -0.00004
Xe8 0.00000 -0.00037 0.00010
Xe9 0.00001 -0.00015 -0.00003
Xe10 -0.00016 0.00011 0.00005

Cl10 moved by 0.00017 0.01500 -0.00002
Be1 0.00015 -0.00045 -0.00007
Be2 -0.00012 -0.00035 0.00000
Cl1 0.00003 0.00047 0.00034
Cl2 0.00010 0.00022 -0.00006
Cl3 0.00017 -0.00005 0.00025
Cl4 -0.00007 0.00037 -0.00002
Cl5 0.00004 -0.00032 -0.00003
Cl6 0.00041 0.00041 0.00014
Cl7 -0.00328 0.00105 0.00037
Cl8 0.00039 0.00167 -0.00064
Cl9 0.00002 0.00010 0.00021
Cl10 -0.09687 -0.08015 0.03211
Cl11 0.00168 0.00053 -0.00048
Cl12 -0.00052 -0.00072 0.00057
Cl13 0.00044 0.00119 -0.00052
Cl14 -0.00079 -0.00045 -0.00009
Cl15 0.09721 0.07297 -0.03197
Cl16 -0.00031 0.00032 0.00003
Cl17 -0.00075 -0.00003 -0.00122
Cl18 0.00118 0.00126 0.00146
Cl19 0.00014 0.00007 0.00031
Cl20 -0.00015 -0.00037 -0.00006
Cl21 0.00037 0.00146 -0.00080
Cl22 -0.00089 -0.00125 0.00125
Cl23 -0.00002 -0.00011 -0.00039
Cl24 0.00004 -0.00008 0.00028
Xe1 0.00027 0.00004 0.00043
Xe2 0.00003 -0.00008 -0.00019
Xe3 0.00165 0.00170 -0.00169
Xe4 -0.00019 -0.00029 -0.00015
Xe5 -0.00008 0.00145 0.00073
Xe6 0.00013 0.00009 -0.00008
Xe7 0.00007 0.00014 -0.00007
Xe8 -0.00015 -0.00055 -0.00003
Xe9 0.00001 -0.00011 -0.00002
Xe10 -0.00031 -0.00011 0.00012

Cl10 moved by -0.00017 -0.01500 0.00002
Be1 0.00004 -0.00014 0.00007
Be2 -0.00001 -0.00002 0.00015
Cl1 0.00002 0.00018 0.00031
Cl2 0.00012 0.00017 -0.00018
Cl3 0.00016 -0.00011 0.00021
Cl4 -0.00008 0.00013 -0.00007
Cl5 0.00025 -0.00007 -0.00032
Cl6 0.00037 0.00042 0.00014
Cl7 0.00315 -0.00154 0.00012
Cl8 -0.00054 -0.00159 0.00131
Cl9 0.00007 0.00005 0.00009
Cl10 0.10090 0.08097 -0.03395
Cl11 0.00034 0.00020 0.00006
Cl12 -0.00052 -0.00079 0.00048
Cl13 0.00039 0.00123 -0.00043
Cl14 -0.00044 -0.00028 -0.00040
Cl15 -0.10158 -0.07310 0.03398
Cl16 -0.00025 0.00027 0.00006
Cl17 -0.00104 0.00019 -0.00130
Cl18 0.00027 -0.00144 -0.00020
Cl19 0.00010 0.00008 0.00031
Cl20 -0.00020 -0.00047 -0.00003
Cl21 -0.00029 0.00053 -0.00021
Cl22 -0.00008 -0.00072 -0.00035
Cl23 0.00001 -0.00015 -0.00044
Cl24 0.00005 -0.00006 0.00034
Xe1 0.00003 -0.00001 -0.00005
Xe2 -0.00002 -0.00015 -0.00018
Xe3 -0.00154 -0.00175 0.00187
Xe4 -0.00018 -0.00028 -0.00012
Xe5 0.00053 -0.00190 -0.00130
Xe6 0.00013 0.00012 -0.00007
Xe7 0.00010 0.00024 -0.00006
Xe8 -0.00007 -0.00013 0.00009
Xe9 0.00001 -0.00014 -0.00003
Xe10 -0.00020 0.00005 0.00007

Cl10 moved by 0.00129 0.00433 0.01430
Be1 0.00013 -0.00025 -0.00002
Be2 -0.00011 -0.00014 0.00005
Cl1 0.00003 0.00030 0.00033
Cl2 0.00012 0.00018 -0.00009
Cl3 0.00016 -0.00010 0.00023
Cl4 -0.00009 0.00019 -0.00005
Cl5 0.00013 -0.00022 -0.00018
Cl6 0.00042 0.00039 0.00012
Cl7 0.00253 0.00142 0.00212
Cl8 -0.00056 -0.00189 0.00183
Cl9 0.00017 0.00005 0.00004
Cl10 -0.00018 -0.00085 -0.01938
Cl11 0.00100 0.00038 -0.00018
Cl12 -0.00039 -0.00064 0.00034
Cl13 0.00032 0.00111 -0.00036
Cl14 -0.00065 -0.00039 -0.00025
Cl15 -0.00188 0.00001 0.00716
Cl16 -0.00032 0.00029 0.00009
Cl17 -0.00073 -0.00007 -0.00102
Cl18 0.00106 0.00102 0.00119
Cl19 0.00014 0.00009 0.00030
Cl20 -0.00018 -0.00043 -0.00005
Cl21 -0.00011 0.00092 0.00028
Cl22 -0.00136 -0.00106 0.00303
Cl23 -0.00007 -0.00020 -0.00047
Cl24 0.00010 -0.00004 0.00037
Xe1 0.00160 0.00056 0.00305
Xe2 0.00001 -0.00013 -0.00017
Xe3 -0.00091 -0.00140 0.00106
Xe4 -0.00020 -0.00027 -0.00016
Xe5 -0.00009 0.00134 0.00075
Xe6 0.00013 0.00011 -0.00007
Xe7 0.00008 0.00020 -0.00007
Xe8 -0.00005 -0.00034 0.00010
Xe9 0.00001 -0.00013 -0.00002
Xe10 -0.00026 0.00000 0.00008

Cl10 moved by -0.00129 -0.00433 -0.01430
Be1 0.00005 -0.00034 0.00003
Be2 -0.00002 -0.00023 0.00010
Cl1 0.00002 0.00035 0.00033
Cl2 0.00010 0.00021 -0.00016
Cl3 0.00016 -0.00006 0.00023
Cl4 -0.00006 0.00030 -0.00004
Cl5 0.00017 -0.00017 -0.00017
Cl6 0.00035 0.00045 0.00015
Cl7 -0.00237 -0.00195 -0.00180
Cl8 0.00035 0.00193 -0.00105
Cl9 -0.00007 0.00010 0.00025
Cl10 -0.00195 -0.00025 0.01970
Cl11 0.00099 0.00034 -0.00023
Cl12 -0.00066 -0.00088 0.00072
Cl13 0.00051 0.00132 -0.00059
Cl14 -0.00057 -0.00035 -0.00025
Cl15 0.00359 0.00185 -0.00727
Cl16 -0.00025 0.00030 0.00000
Cl17 -0.00103 0.00023 -0.00148
Cl18 0.00037 -0.00121 0.00004
Cl19 0.00010 0.00005 0.00032
Cl20 -0.00017 -0.00042 -0.00004
Cl21 0.00018 0.00106 -0.00127
Cl22 0.00036 -0.00089 -0.00191
Cl23 0.00006 -0.00005 -0.00036
Cl24 -0.00002 -0.00010 0.00025
Xe1 -0.00140 -0.00056 -0.00287
Xe2 0.00000 -0.00011 -0.00020
Xe3 0.00104 0.00139 -0.00093
Xe4 -0.00017 -0.00030 -0.00012
Xe5 0.00053 -0.00176 -0.00129
Xe6 0.00013 0.00009 -0.00008
Xe7 0.00009 0.00018 -0.00006
Xe8 -0.00017 -0.00034 -0.00004
Xe9 0.00001 -0.00013 -0.00003
Xe10 -0.00024 -0.00005 0.00010

Cl11 moved by 0.01500 -0.00001 0.00001
Be1 0.00008 -0.00052 -0.00031
Be2 -0.00005 -0.00042 -0.00024
Cl1 0.00002 0.00053 0.00042
Cl2 0.00009 0.00023 0.00010
Cl3 0.00016 -0.00006 0.00045
Cl4 -0.00008 0.00044 0.00004
Cl5 0.00008 -0.00034 -0.00008
Cl6 0.00038 0.00043 0.00017
Cl7 0.00131 -0.00161 0.00184
Cl8 -0.00067 -0.00205 0.00327
Cl9 -0.00006 0.00012 0.00023
Cl10 0.00102 0.00061 -0.00050
Cl11 -0.14946 -0.08803 0.08018
Cl12 -0.00043 -0.00066 0.00045
Cl13 0.00036 0.00112 -0.00043
Cl14 0.14518 0.08906 -0.08503
Cl15 -0.00044 -0.00002 0.00044
Cl16 -0.00017 0.00028 0.00003
Cl17 -0.00106 0.00025 -0.00123
Cl18 0.00085 -0.00027 0.00071
Cl19 0.00022 0.00012 0.00092
Cl20 0.00003 -0.00022 -0.00030
Cl21 0.00013 0.00116 -0.00061
Cl22 -0.00047 -0.00108 0.00049
Cl23 0.00006 -0.00002 -0.00035
Cl24 -0.00001 -0.00011 0.00024
Xe1 0.00016 0.00002 0.00026
Xe2 0.00001 -0.00012 -0.00019
Xe3 -0.00005 -0.00006 0.00016
Xe4 -0.00017 -0.00022 -0.00020
Xe5 0.00024 -0.00016 -0.00028
Xe6 0.00012 0.00010 -0.00007
Xe7 0.00046 0.00105 0.00073
Xe8 -0.00015 -0.00036 0.00032
Xe9 0.00022 -0.00077 -0.00026
Xe10 0.00207 0.00161 -0.00137

Cl11 moved by -0.01500 0.00001 -0.00001
Be1 0.00011 -0.00006 0.00033
Be2 -0.00008 0.00006 0.00040
Cl1 0.00003 0.00012 0.00024
Cl2 0.00013 0.00016 -0.00035
Cl3 0.00016 -0.00010 0.00000
Cl4 -0.00007 0.00005 -0.00013
Cl5 0.00022 -0.00004 -0.00026
Cl6 0.00040 0.00040 0.00010
Cl7 -0.00121 0.00114 -0.00151
Cl8 0.00032 0.00201 -0.00247
Cl9 0.00016 0.00003 0.00006
Cl10 -0.00165 -0.00069 0.00013
Cl11 0.14463 0.08254 -0.07463
Cl12 -0.00063 -0.00087 0.00061
Cl13 0.00047 0.00132 -0.00052
Cl14 -0.13948 -0.08367 0.07872
Cl15 0.00069 0.00091 0.00008
Cl16 -0.00039 0.00031 0.00006
Cl17 -0.00071 -0.00010 -0.00130
Cl18 0.00056 0.00004 0.00050
Cl19 0.00003 0.00003 -0.00030
Cl20 -0.00038 -0.00064 0.00021
Cl21 -0.00006 0.00081 -0.00039
Cl22 -0.00050 -0.00087 0.00042
Cl23 -0.00008 -0.00024 -0.00049
Cl24 0.00009 -0.00003 0.00039
Xe1 0.00013 0.00001 0.00010
Xe2 0.00000 -0.00012 -0.00018
Xe3 0.00017 0.00007 -0.00003
Xe4 -0.00020 -0.00035 -0.00007
Xe5 0.00017 -0.00021 -0.00024
Xe6 0.00013 0.00010 -0.00009
Xe7 -0.00031 -0.00067 -0.00087
Xe8 -0.00007 -0.00032 -0.00026
Xe9 -0.00020 0.00052 0.00021
Xe10 -0.00257 -0.00163 0.00154

Cl11 moved by 0.00017 0.01500 -0.00002
Be1 0.00009 -0.00044 -0.00014
Be2 -0.00006 -0.00034 -0.00007
Cl1 0.00002 0.00045 0.00037
Cl2 0.00010 0.00023 -0.00003
Cl3 0.00016 -0.00006 0.00033
Cl4 -0.00008 0.00037 0.00000
Cl5 0.00009 -0.00023 -0.00013
Cl6 0.00040 0.00040 0.00015
Cl7 -0.00024 0.00039 -0.00117
Cl8 -0.00121 0.00209 0.00108
Cl9 -0.00001 0.00013 0.00017
Cl10 0.00007 0.00015 -0.00025
Cl11 -0.08754 -0.06443 0.05236
Cl12 -0.00047 -0.00074 0.00050
Cl13 0.00039 0.00118 -0.00047
Cl14 0.08668 0.05792 -0.05184
Cl15 -0.00004 0.00032 0.00031
Cl16 -0.00017 0.00017 0.00007
Cl17 -0.00093 0.00012 -0.00125
Cl18 0.00075 -0.00016 0.00064
Cl19 0.00019 0.00017 0.00064
Cl20 -0.00007 -0.00036 -0.00010
Cl21 0.00006 0.00103 -0.00053
Cl22 -0.00048 -0.00101 0.00047
Cl23 0.00003 -0.00010 -0.00040
Cl24 0.00002 -0.00010 0.00028
Xe1 0.00012 0.00023 0.00019
Xe2 0.00000 -0.00012 -0.00019
Xe3 0.00002 -0.00002 0.00010
Xe4 -0.00017 -0.00025 -0.00017
Xe5 0.00021 -0.00018 -0.00026
Xe6 0.00013 0.00010 -0.00008
Xe7 0.00055 0.00064 0.00050
Xe8 -0.00014 -0.00025 0.00045
Xe9 -0.00082 0.00083 0.00054
Xe10 0.00237 0.00189 -0.00205

Cl11 moved by -0.00017 -0.01500 0.00002
Be1 0.00009 -0.00015 0.00015
Be2 -0.00007 -0.00003 0.00022
Cl1 0.00003 0.00020 0.00028
Cl2 0.00012 0.00017 -0.00022
Cl3 0.00016 -0.00009 0.00013
Cl4 -0.00007 0.00013 -0.00008
Cl5 0.00020 -0.00016 -0.00021
Cl6 0.00038 0.00043 0.00012
Cl7 0.00022 -0.00097 0.00167
Cl8 0.00102 -0.00221 -0.00030
Cl9 0.00010 0.00002 0.00012
Cl10 -0.00063 -0.00019 -0.00013
Cl11 0.08662 0.06525 -0.05107
Cl12 -0.00059 -0.00079 0.00056
Cl13 0.00044 0.00125 -0.00049
Cl14 -0.08490 -0.05864 0.04963
Cl15 0.00026 0.00055 0.00022
Cl16 -0.00040 0.00041 0.00003
Cl17 -0.00085 0.00003 -0.00128
Cl18 0.00068 -0.00008 0.00058
Cl19 0.00005 -0.00003 -0.00002
Cl20 -0.00028 -0.00049 0.00001
Cl21 0.00001 0.00094 -0.00048
Cl22 -0.00048 -0.00095 0.00045
Cl23 -0.00004 -0.00016 -0.00044
Cl24 0.00006 -0.00005 0.00035
Xe1 0.00017 -0.00022 0.00018
Xe2 0.00001 -0.00012 -0.00018
Xe3 0.00010 0.00003 0.00003
Xe4 -0.00020 -0.00031 -0.00011
Xe5 0.00021 -0.00019 -0.00026
Xe6 0.00013 0.00010 -0.00007
Xe7 -0.00038 -0.00028 -0.00065
Xe8 -0.00008 -0.00043 -0.00038
Xe9 0.00080 -0.00105 -0.00057
Xe10 -0.00289 -0.00191 0.00220

Cl11 moved by 0.00129 0.00433 0.01430
Be1 0.00006 -0.00024 0.00007
Be2 -0.00003 -0.00013 0.00014
Cl1 0.00003 0.00027 0.00030
Cl2 0.00012 0.00018 -0.00019
Cl3 0.00016 -0.00008 0.00019
Cl4 -0.00007 0.00020 -0.00007
Cl5 0.00017 -0.00019 -0.00021
Cl6 0.00037 0.00043 0.00014
Cl7 0.00060 -0.00137 0.00157
Cl8 0.00171 0.00103 0.00146
Cl9 0.00008 0.00006 0.00012
Cl10 -0.00065 -0.00017 -0.00008
Cl11 0.03778 0.02305 -0.03336
Cl12 -0.00055 -0.00078 0.00056
Cl13 0.00042 0.00123 -0.00050
Cl14 -0.03827 -0.02268 0.02653
Cl15 0.00027 0.00057 0.00019
Cl16 -0.00035 0.00030 0.00007
Cl17 -0.00085 0.00003 -0.00128
Cl18 0.00064 -0.00005 0.00055
Cl19 -0.00023 -0.00013 0.00060
Cl20 -0.00029 -0.00048 0.00061
Cl21 0.00002 0.00096 -0.00049
Cl22 -0.00047 -0.00096 0.00046
Cl23 -0.00003 -0.00018 -0.00044
Cl24 0.00006 -0.00005 0.00034
Xe1 0.00017 0.00006 0.00020
Xe2 0.00000 -0.00013 -0.00018
Xe3 0.00009 0.00002 0.00004
Xe4 -0.00019 -0.00031 -0.00011
Xe5 0.00020 -0.00020 -0.00025
Xe6 0.00013 0.00010 -0.00009
Xe7 0.00091 0.00065 0.00046
Xe8 0.00007 -0.00005 0.00150
Xe9 -0.00057 0.00048 0.00044
Xe10 -0.00151 -0.00143 0.00077

Cl11 moved by -0.00129 -0.00433 -0.01430
Be1 0.00012 -0.00035 -0.00006
Be2 -0.00009 -0.00025 0.00001
Cl1 0.00002 0.00038 0.00035
Cl2 0.00010 0.00021 -0.00006
Cl3 0.00016 -0.00007 0.00027
Cl4 -0.00008 0.00030 -0.00001
Cl5 0.00012 -0.00021 -0.00013
Cl6 0.00040 0.00040 0.00014
Cl7 -0.00060 0.00073 -0.00109
Cl8 -0.00194 -0.00099 -0.00056
Cl9 0.00001 0.00009 0.00017
Cl10 0.00009 0.00013 -0.00030
Cl11 -0.03532 -0.02225 0.03170
Cl12 -0.00050 -0.00075 0.00050
Cl13 0.00041 0.00120 -0.00045
Cl14 0.03663 0.02187 -0.02589
Cl15 -0.00005 0.00029 0.00034
Cl16 -0.00022 0.00029 0.00003
Cl17 -0.00093 0.00013 -0.00125
Cl18 0.00078 -0.00019 0.00067
Cl19 0.00048 0.00027 -0.00007
Cl20 -0.00006 -0.00037 -0.00070
Cl21 0.00005 0.00102 -0.00051
Cl22 -0.00049 -0.00100 0.00046
Cl23 0.00002 -0.00008 -0.00039
Cl24 0.00002 -0.00009 0.00028
Xe1 0.00012 -0.00003 0.00017
Xe2 0.00001 -0.00011 -0.00019
Xe3 0.00003 -0.00001 0.00009
Xe4 -0.00019 -0.00026 -0.00016
Xe5 0.00021 -0.00017 -0.00026
Xe6 0.00013 0.00010 -0.00006
Xe7 -0.00074 -0.00029 -0.00060
Xe8 -0.00028 -0.00061 -0.00135
Xe9 0.00058 -0.00072 -0.00049
Xe10 0.00100 0.00139 -0.00060

Cl12 moved by 0.01500 -0.00001 0.00001
Be1 -0.00081 -0.00011 -0.00071
Be2 0.00060 0.00028 -0.00039
Cl1 0.00001 0.00030 0.00046
Cl2 0.00026 0.00012 0.00009
Cl3 0.00018 -0.00046 0.00056
Cl4 0.00092 0.00166 -0.00024
Cl5 -0.00086 -0.00046 0.00307
Cl6 0.00301 -0.00124 -0.00303
Cl7 -0.00023 -0.00030 0.00026
Cl8 -0.00011 -0.00005 0.00042
Cl9 0.00007 0.00008 0.00010
Cl10 -0.00011 -0.00002 -0.00006
Cl11 0.00111 0.00042 -0.00026
Cl12 -0.07109 -0.09531 0.05275
Cl13 0.06572 0.09824 -0.05399
Cl14 -0.00069 -0.00043 -0.00019
Cl15 0.00025 0.00051 0.00000
Cl16 -0.00026 0.00026 0.00006
Cl17 -0.00101 0.00013 -0.00133
Cl18 0.00075 -0.00017 0.00062
Cl19 0.00061 0.00041 0.00033
Cl20 0.00023 -0.00108 0.00146
Cl21 0.00036 0.00095 -0.00064
Cl22 -0.00048 -0.00067 0.00049
Cl23 0.00000 -0.00018 -0.00042
Cl24 0.00004 -0.00003 0.00031
Xe1 0.00014 0.00001 0.00017
Xe2 0.00007 -0.00010 0.00009
Xe3 0.00067 -0.00025 0.00138
Xe4 0.00010 -0.00058 -0.00023
Xe5 0.00019 -0.00018 -0.00022
Xe6 0.00065 -0.00140 -0.00095
Xe7 0.00002 0.00017 -0.00005
Xe8 -0.00009 -0.00035 0.00004
Xe9 0.00001 -0.00013 -0.00001
Xe10 -0.00025 -0.00005 0.00008

Cl12 moved by -0.01500 0.00001 -0.00001
Be1 0.00100 -0.00047 0.00072
Be2 -0.00073 -0.00064 0.00055
Cl1 0.00004 0.00035 0.00019
Cl2 -0.00004 0.00027 -0.00034
Cl3 0.00014 0.00030 -0.00010
Cl4 -0.00108 -0.00118 0.00015
Cl5 0.00117 -0.00001 -0.00349
Cl6 -0.00231 0.00219 0.00342
Cl7 0.00024 -0.00028 0.00019
Cl8 -0.00011 0.00005 0.00036
Cl9 0.00003 0.00007 0.00019
Cl10 -0.00045 -0.00002 -0.00031
Cl11 0.00090 0.00030 -0.00015
Cl12 0.07039 0.09718 -0.05376
Cl13 -0.06516 -0.09921 0.05501
Cl14 -0.00054 -0.00030 -0.00030
Cl15 -0.00003 0.00036 0.00052
Cl16 -0.00031 0.00033 0.00003
Cl17 -0.00077 0.00002 -0.00120
Cl18 0.00067 -0.00006 0.00060
Cl19 -0.00036 -0.00026 0.00028
Cl20 -0.00057 0.00023 -0.00151
Cl21 -0.00030 0.00101 -0.00035
Cl22 -0.00048 -0.00129 0.00042
Cl23 -0.00001 -0.00009 -0.00041
Cl24 0.00004 -0.00011 0.00032
Xe1 0.00015 0.00002 0.00020
Xe2 -0.00006 -0.00014 -0.00045
Xe3 -0.00058 0.00024 -0.00121
Xe4 -0.00049 0.00003 -0.00004
Xe5 0.00023 -0.00020 -0.00029
Xe6 -0.00038 0.00157 0.00078
Xe7 0.00015 0.00021 -0.00008
Xe8 -0.00013 -0.00033 0.00003
Xe9 0.00001 -0.00013 -0.00004
Xe10 -0.00026 0.00000 0.00010

Cl12 moved by 0.00017 0.01500 -0.00002
Be1 -0.00034 -0.00116 -0.00022
Be2 0.00001 -0.00074 0.00031
Cl1 -0.00004 0.00062 0.00039
Cl2 0.00034 0.00045 -0.00039
Cl3 0.00008 0.00053 0.00028
Cl4 0.00171 0.00211 -0.00017
Cl5 0.00041 0.00088 -0.00116
Cl6 -0.00173 0.00180 0.00226
Cl7 -0.00022 -0.00031 0.00025
Cl8 -0.00017 -0.00005 0.00042
Cl9 0.00010 0.00007 0.00011
Cl10 -0.00002 0.00001 -0.00009
Cl11 0.00111 0.00039 -0.00024
Cl12 -0.09451 -0.15842 0.08187
Cl13 0.09615 0.15169 -0.08382
Cl14 -0.00058 -0.00036 -0.00025
Cl15 0.00004 0.00046 0.00010
Cl16 -0.00027 0.00026 0.00005
Cl17 -0.00096 0.00010 -0.00127
Cl18 0.00073 -0.00013 0.00059
Cl19 0.00060 0.00055 -0.00059
Cl20 -0.00020 -0.00069 0.00056
Cl21 -0.00051 0.00047 0.00017
Cl22 -0.00015 -0.00072 0.00016
Cl23 -0.00003 -0.00011 -0.00045
Cl24 0.00005 -0.00013 0.00037
Xe1 0.00015 0.00001 0.00018
Xe2 -0.00001 -0.00001 0.00011
Xe3 0.00001 0.00144 0.00000
Xe4 -0.00063 0.00014 0.00000
Xe5 0.00016 -0.00016 -0.00020
Xe6 -0.00085 0.00141 0.00064
Xe7 -0.00003 0.00013 0.00001
Xe8 -0.00010 -0.00035 0.00003
Xe9 0.00001 -0.00012 -0.00002
Xe10 -0.00032 -0.00003 0.00003

Cl12 moved by -0.00017 -0.01500 0.00002
Be1 0.00052 0.00059 0.00023
Be2 -0.00014 0.00040 -0.00015
Cl1 0.00009 0.00001 0.00027
Cl2 -0.00012 -0.00006 0.00015
Cl3 0.00024 -0.00069 0.00017
Cl4 -0.00186 -0.00162 0.00008
Cl5 -0.00011 -0.00118 0.00081
Cl6 0.00245 -0.00095 -0.00193
Cl7 0.00023 -0.00027 0.00020
Cl8 -0.00005 0.00004 0.00036
Cl9 -0.00001 0.00008 0.00018
Cl10 -0.00054 -0.00006 -0.00028
Cl11 0.00090 0.00033 -0.00017
Cl12 0.10015 0.16382 -0.08659
Cl13 -0.10195 -0.15626 0.08860
Cl14 -0.00065 -0.00038 -0.00024
Cl15 0.00017 0.00041 0.00042
Cl16 -0.00030 0.00033 0.00005
Cl17 -0.00082 0.00006 -0.00126
Cl18 0.00070 -0.00011 0.00063
Cl19 -0.00036 -0.00040 0.00122
Cl20 -0.00016 -0.00017 -0.00067
Cl21 0.00057 0.00151 -0.00116
Cl22 -0.00081 -0.00125 0.00075
Cl23 0.00002 -0.00015 -0.00038
Cl24 0.00003 -0.00001 0.00025
Xe1 0.00014 0.00001 0.00019
Xe2 0.00001 -0.00022 -0.00047
Xe3 0.00008 -0.00142 0.00016
Xe4 0.00025 -0.00070 -0.00028
Xe5 0.00025 -0.00021 -0.00031
Xe6 0.00116 -0.00127 -0.00083
Xe7 0.00020 0.00025 -0.00014
Xe8 -0.00012 -0.00032 0.00003
Xe9 0.00001 -0.00013 -0.00003
Xe10 -0.00018 -0.00002 0.00015

Cl12 moved by 0.00129 0.00433 0.01430
Be1 0.00014 -0.00080 0.00032
Be2 -0.00006 -0.00085 0.00054
Cl1 0.00001 0.00066 0.00031
Cl2 0.00013 0.00037 -0.00048
Cl3 0.00006 0.00034 -0.00010
Cl4 0.00009 0.00092 -0.00024
Cl5 0.00344 -0.00018 -0.00154
Cl6 -0.00316 0.00208 0.00230
Cl7 0.00018 -0.00028 0.00019
Cl8 -0.00013 0.00003 0.00037
Cl9 0.00003 0.00008 0.00017
Cl10 -0.00032 0.00003 -0.00034
Cl11 0.00097 0.00034 -0.00018
Cl12 0.01606 0.02398 -0.02016
Cl13 -0.01660 -0.02665 0.01496
Cl14 -0.00057 -0.00034 -0.00029
Cl15 -0.00002 0.00034 0.00056
Cl16 -0.00028 0.00029 0.00003
Cl17 -0.00081 0.00003 -0.00120
Cl18 0.00068 -0.00007 0.00059
Cl19 -0.00006 -0.00009 0.00141
Cl20 0.00077 -0.00097 0.00183
Cl21 -0.00013 0.00100 -0.00032
Cl22 -0.00045 -0.00117 0.00047
Cl23 -0.00001 -0.00009 -0.00043
Cl24 0.00005 -0.00013 0.00033
Xe1 0.00014 0.00001 0.00019
Xe2 0.00006 -0.00002 0.00059
Xe3 0.00130 0.00022 -0.00021
Xe4 -0.00052 0.00005 -0.00001
Xe5 0.00021 -0.00018 -0.00026
Xe6 -0.00092 0.00131 0.00068
Xe7 0.00009 0.00021 -0.00008
Xe8 -0.00012 -0.00034 0.00002
Xe9 0.00001 -0.00013 -0.00004
Xe10 -0.00026 -0.00002 0.00005

Cl12 moved by -0.00129 -0.00433 -0.01430
Be1 0.00004 0.00021 -0.00031
Be2 -0.00007 0.00048 -0.00038
Cl1 0.00004 -0.00001 0.00035
Cl2 0.00009 0.00002 0.00024
Cl3 0.00027 -0.00050 0.00056
Cl4 -0.00025 -0.00043 0.00016
Cl5 -0.00309 -0.00027 0.00124
Cl6 0.00383 -0.00116 -0.00200
Cl7 -0.00016 -0.00030 0.00026
Cl8 -0.00008 -0.00004 0.00041
Cl9 0.00006 0.00007 0.00012
Cl10 -0.00025 -0.00007 -0.00003
Cl11 0.00104 0.00038 -0.00024
Cl12 -0.01781 -0.02638 0.02233
Cl13 0.01811 0.03004 -0.01710
Cl14 -0.00065 -0.00039 -0.00020
Cl15 0.00024 0.00053 -0.00003
Cl16 -0.00029 0.00030 0.00007
Cl17 -0.00097 0.00013 -0.00133
Cl18 0.00074 -0.00017 0.00062
Cl19 0.00030 0.00024 -0.00082
Cl20 -0.00105 0.00008 -0.00179
Cl21 0.00020 0.00097 -0.00069
Cl22 -0.00052 -0.00079 0.00045
Cl23 0.00000 -0.00018 -0.00041
Cl24 0.00004 -0.00002 0.00029
Xe1 0.00015 0.00001 0.00018
Xe2 -0.00006 -0.00023 -0.00102
Xe3 -0.00122 -0.00023 0.00031
Xe4 0.00013 -0.00061 -0.00026
Xe5 0.00020 -0.00019 -0.00026
Xe6 0.00123 -0.00116 -0.00085
Xe7 0.00008 0.00017 -0.00004
Xe8 -0.00010 -0.00033 0.00004
Xe9 0.00001 -0.00012 0.00000
Xe10 -0.00025 -0.00003 0.00013

Cl13 moved by 0.01500 -0.00001 0.00001
Be1 0.00249 0.00102 0.00120
Be2 -0.00194 0.00055 0.00082
Cl1 0.00004 -0.00067 -0.00002
Cl2 -0.00013 -0.00006 -0.00002
Cl3 0.00011 0.00012 -0.00030
Cl4 -0.00028 -0.00185 -0.00107
Cl5 0.00138 -0.00105 -0.00119
Cl6 -0.00016 0.00020 0.00049
Cl7 0.00014 -0.00027 0.00021
Cl8 -0.00009 0.00002 0.00037
Cl9 0.00004 0.00006 0.00016
Cl10 -0.00035 0.00000 -0.00029
Cl11 0.00095 0.00034 -0.00019
Cl12 0.06505 0.09900 -0.05420
Cl13 -0.07085 -0.10064 0.05474
Cl14 -0.00060 -0.00034 -0.00023
Cl15 0.00001 0.00037 0.00045
Cl16 -0.00030 0.00032 0.00006
Cl17 -0.00090 0.00011 -0.00129
Cl18 0.00074 -0.00016 0.00064
Cl19 0.00062 -0.00014 0.00052
Cl20 0.00065 0.00025 0.00005
Cl21 0.00013 0.00123 -0.00069
Cl22 -0.00056 -0.00119 0.00055
Cl23 0.00000 -0.00014 -0.00040
Cl24 0.00003 -0.00004 0.00029
Xe1 0.00015 0.00002 0.00019
Xe2 0.00002 -0.00012 -0.00022
Xe3 0.00179 0.00218 -0.00256
Xe4 -0.00010 -0.00034 -0.00017
Xe5 0.00022 -0.00019 -0.00028
Xe6 0.00187 0.00168 0.00235
Xe7 0.00017 0.00022 -0.00010
Xe8 -0.00011 -0.00032 0.00004
Xe9 0.00001 -0.00013 -0.00003
Xe10 -0.00023 -0.00001 0.00011

Cl13 moved by -0.01500 0.00001 -0.00001
Be1 -0.00235 -0.00164 -0.00122
Be2 0.00184 -0.00093 -0.00069
Cl1 0.00001 0.00134 0.00068
Cl2 0.00036 0.00046 -0.00023
Cl3 0.00022 -0.00025 0.00077
Cl4 0.00014 0.00237 0.00101
Cl5 -0.00104 0.00063 0.00080
Cl6 0.00091 0.00066 -0.00019
Cl7 -0.00013 -0.00031 0.00024
Cl8 -0.00012 -0.00003 0.00041
Cl9 0.00006 0.00008 0.00014
Cl10 -0.00021 -0.00005 -0.00009
Cl11 0.00106 0.00038 -0.00022
Cl12 -0.06583 -0.09705 0.05331
Cl13 0.07139 0.09957 -0.05373
Cl14 -0.00062 -0.00039 -0.00026
Cl15 0.00021 0.00050 0.00007
Cl16 -0.00027 0.00027 0.00004
Cl17 -0.00087 0.00005 -0.00124
Cl18 0.00068 -0.00008 0.00057
Cl19 -0.00038 0.00030 0.00006
Cl20 -0.00097 -0.00108 -0.00005
Cl21 -0.00006 0.00074 -0.00031
Cl22 -0.00041 -0.00077 0.00036
Cl23 -0.00001 -0.00012 -0.00043
Cl24 0.00005 -0.00011 0.00034
Xe1 0.00014 0.00001 0.00018
Xe2 -0.00001 -0.00012 -0.00015
Xe3 -0.00169 -0.00219 0.00271
Xe4 -0.00028 -0.00022 -0.00011
Xe5 0.00019 -0.00018 -0.00024
Xe6 -0.00163 -0.00152 -0.00258
Xe7 0.00000 0.00016 -0.00002
Xe8 -0.00011 -0.00035 0.00003
Xe9 0.00001 -0.00013 -0.00002
Xe10 -0.00027 -0.00004 0.00007

Cl13 moved by 0.00017 0.01500 -0.00002
Be1 0.00144 0.00163 0.00094
Be2 -0.00072 0.00150 0.00018
Cl1 0.00011 -0.00041 0.00016
Cl2 -0.00028 -0.00041 0.00023
Cl3 0.00016 0.00123 -0.00004
Cl4 -0.00125 -0.00102 -0.00123
Cl5 -0.00160 0.00519 0.00155
Cl6 0.00104 -0.00063 -0.00054
Cl7 0.00017 -0.00026 0.00022
Cl8 -0.00006 0.00002 0.00036
Cl9 0.00004 0.00005 0.00015
Cl10 -0.00044 -0.00004 -0.00028
Cl11 0.00091 0.00032 -0.00017
Cl12 0.10256 0.15670 -0.08793
Cl13 -0.10410 -0.16537 0.08899
Cl14 -0.00060 -0.00034 -0.00026
Cl15 0.00014 0.00040 0.00043
Cl16 -0.00032 0.00034 0.00007
Cl17 -0.00082 0.00005 -0.00129
Cl18 0.00072 -0.00014 0.00063
Cl19 -0.00041 -0.00061 0.00005
Cl20 0.00003 0.00020 -0.00069
Cl21 0.00028 0.00167 -0.00087
Cl22 -0.00070 -0.00112 0.00062
Cl23 0.00000 -0.00016 -0.00039
Cl24 0.00001 -0.00001 0.00027
Xe1 0.00015 0.00002 0.00019
Xe2 0.00001 -0.00010 -0.00022
Xe3 0.00222 0.00143 -0.00213
Xe4 0.00004 -0.00051 -0.00023
Xe5 0.00023 -0.00020 -0.00028
Xe6 0.00115 0.00082 0.00155
Xe7 0.00023 0.00024 -0.00012
Xe8 -0.00013 -0.00032 0.00001
Xe9 0.00001 -0.00013 -0.00004
Xe10 -0.00022 -0.00002 0.00009

Cl13 moved by -0.00017 -0.01500 0.00002
Be1 -0.00129 -0.00228 -0.00097
Be2 0.00060 -0.00191 -0.00003
Cl1 -0.00006 0.00108 0.00050
Cl2 0.00052 0.00082 -0.00048
Cl3 0.00017 -0.00147 0.00050
Cl4 0.00115 0.00155 0.00118
Cl5 0.00179 -0.00540 -0.00181
Cl6 -0.00022 0.00145 0.00077
Cl7 -0.00016 -0.00032 0.00023
Cl8 -0.00015 -0.00003 0.00042
Cl9 0.00005 0.00010 0.00014
Cl10 -0.00012 -0.00001 -0.00010
Cl11 0.00110 0.00040 -0.00024
Cl12 -0.09694 -0.15123 0.08327
Cl13 0.09830 0.16077 -0.08427
Cl14 -0.00062 -0.00040 -0.00023
Cl15 0.00008 0.00047 0.00009
Cl16 -0.00025 0.00025 0.00003
Cl17 -0.00096 0.00011 -0.00124
Cl18 0.00070 -0.00009 0.00058
Cl19 0.00065 0.00076 0.00055
Cl20 -0.00037 -0.00104 0.00058
Cl21 -0.00021 0.00031 -0.00013
Cl22 -0.00027 -0.00084 0.00030
Cl23 -0.00001 -0.00010 -0.00045
Cl24 0.00007 -0.00014 0.00035
Xe1 0.00014 0.00001 0.00018
Xe2 -0.00001 -0.00013 -0.00015
Xe3 -0.00213 -0.00145 0.00230
Xe4 -0.00041 -0.00006 -0.00005
Xe5 0.00019 -0.00018 -0.00023
Xe6 -0.00090 -0.00062 -0.00172
Xe7 -0.00006 0.00014 -0.00001
Xe8 -0.00009 -0.00035 0.00005
Xe9 0.00001 -0.00013 -0.00001
Xe10 -0.00029 -0.00003 0.00009

Cl13 moved by 0.00129 0.00433 0.01430
Be1 -0.00014 -0.00024 -0.00013
Be2 -0.00001 0.00029 -0.00042
Cl1 0.00004 0.00031 0.00036
Cl2 0.00003 0.00018 0.00015
Cl3 0.00033 0.00034 0.00063
Cl4 -0.00048 -0.00060 0.00048
Cl5 -0.00174 0.00217 0.00075
Cl6 0.00120 0.00015 -0.00030
Cl7 -0.00007 -0.00030 0.00025
Cl8 -0.00010 -0.00002 0.00039
Cl9 0.00007 0.00006 0.00013
Cl10 -0.00029 -0.00007 -0.00010
Cl11 0.00101 0.00036 -0.00023
Cl12 -0.01871 -0.03018 0.01736
Cl13 0.01752 0.02830 -0.02740
Cl14 -0.00060 -0.00035 -0.00022
Cl15 0.00021 0.00052 0.00008
Cl16 -0.00030 0.00031 0.00006
Cl17 -0.00088 0.00007 -0.00129
Cl18 0.00072 -0.00014 0.00061
Cl19 0.00206 0.00030 0.00379
Cl20 -0.00080 -0.00098 0.00139
Cl21 -0.00007 0.00091 -0.00036
Cl22 -0.00045 -0.00086 0.00038
Cl23 -0.00001 -0.00014 -0.00041
Cl24 0.00003 -0.00006 0.00031
Xe1 0.00015 0.00002 0.00018
Xe2 0.00000 -0.00009 -0.00042
Xe3 -0.00157 -0.00133 0.00124
Xe4 -0.00019 -0.00029 -0.00015
Xe5 0.00020 -0.00018 -0.00026
Xe6 0.00307 0.00184 0.00321
Xe7 0.00011 0.00019 -0.00009
Xe8 -0.00009 -0.00033 0.00003
Xe9 0.00001 -0.00012 -0.00003
Xe10 -0.00026 -0.00006 0.00004

Cl13 moved by -0.00129 -0.00433 -0.01430
Be1 0.00036 -0.00032 0.00016
Be2 -0.00014 -0.00064 0.00059
Cl1 0.00001 0.00032 0.00028
Cl2 0.00018 0.00020 -0.00039
Cl3 -0.00001 -0.00050 -0.00019
Cl4 0.00027 0.00102 -0.00059
Cl5 0.00201 -0.00258 -0.00109
Cl6 -0.00044 0.00071 0.00057
Cl7 0.00009 -0.00029 0.00020
Cl8 -0.00011 0.00001 0.00039
Cl9 0.00003 0.00009 0.00016
Cl10 -0.00028 0.00002 -0.00028
Cl11 0.00099 0.00036 -0.00019
Cl12 0.01701 0.02777 -0.01517
Cl13 -0.01594 -0.02484 0.02521
Cl14 -0.00063 -0.00038 -0.00027
Cl15 0.00001 0.00035 0.00045
Cl16 -0.00027 0.00028 0.00004
Cl17 -0.00090 0.00008 -0.00124
Cl18 0.00071 -0.00010 0.00061
Cl19 -0.00174 -0.00016 -0.00306
Cl20 0.00047 0.00012 -0.00139
Cl21 0.00014 0.00106 -0.00064
Cl22 -0.00051 -0.00110 0.00054
Cl23 0.00000 -0.00013 -0.00042
Cl24 0.00005 -0.00008 0.00031
Xe1 0.00014 0.00000 0.00019
Xe2 0.00001 -0.00015 0.00006
Xe3 0.00168 0.00133 -0.00111
Xe4 -0.00019 -0.00027 -0.00013
Xe5 0.00021 -0.00019 -0.00025
Xe6 -0.00292 -0.00173 -0.00349
Xe7 0.00006 0.00019 -0.00003
Xe8 -0.00013 -0.00034 0.00003
Xe9 0.00001 -0.00013 -0.00002
Xe10 -0.00024 0.00001 0.00014

Cl14 moved by 0.01500 -0.00001 0.00001
Be1 0.00003 -0.00010 0.00011
Be2 -0.00001 0.00002 0.00018
Cl1 0.00003 0.00014 0.00028
Cl2 0.00014 0.00012 -0.00021
Cl3 0.00016 -0.00011 0.00019
Cl4 -0.00007 0.00012 -0.00008
Cl5 0.00029 -0.00032 -0.00021
Cl6 0.00033 0.00050 0.00018
Cl7 -0.00003 -0.00020 0.00007
Cl8 0.00470 0.00348 -0.00374
Cl9 0.00027 -0.00015 0.00002
Cl10 -0.00071 -0.00019 -0.00014
Cl11 0.13989 0.08139 -0.07492
Cl12 -0.00061 -0.00073 0.00057
Cl13 0.00043 0.00123 -0.00046
Cl14 -0.14912 -0.08295 0.07630
Cl15 0.00034 0.00055 0.00023
Cl16 -0.00070 0.00069 0.00020
Cl17 -0.00094 0.00008 -0.00129
Cl18 0.00068 -0.00010 0.00058
Cl19 0.00023 0.00030 0.00082
Cl20 -0.00004 -0.00035 -0.00044
Cl21 0.00007 0.00104 -0.00055
Cl22 -0.00044 -0.00100 0.00049
Cl23 -0.00003 -0.00017 -0.00043
Cl24 0.00008 -0.00005 0.00034
Xe1 0.00014 0.00007 0.00015
Xe2 0.00001 -0.00011 -0.00017
Xe3 0.00008 0.00001 0.00004
Xe4 -0.00024 -0.00040 -0.00004
Xe5 0.00024 -0.00022 -0.00029
Xe6 0.00013 0.00010 -0.00009
Xe7 0.00080 -0.00169 -0.00098
Xe8 -0.00005 -0.00037 0.00002
Xe9 0.00068 0.00144 0.00160
Xe10 0.00323 -0.00209 0.00171

Cl14 moved by -0.01500 0.00001 -0.00001
Be1 0.00015 -0.00049 -0.00010
Be2 -0.00012 -0.00039 -0.00003
Cl1 0.00002 0.00051 0.00037
Cl2 0.00008 0.00027 -0.00003
Cl3 0.00016 -0.00005 0.00028
Cl4 -0.00008 0.00038 0.00000
Cl5 0.00002 -0.00008 -0.00013
Cl6 0.00044 0.00033 0.00009
Cl7 0.00001 -0.00037 0.00037
Cl8 -0.00487 -0.00350 0.00454
Cl9 -0.00018 0.00029 0.00027
Cl10 0.00014 0.00015 -0.00024
Cl11 -0.14477 -0.08672 0.08018
Cl12 -0.00045 -0.00080 0.00049
Cl13 0.00040 0.00120 -0.00049
Cl14 0.15487 0.08826 -0.08247
Cl15 -0.00011 0.00032 0.00030
Cl16 0.00012 -0.00010 -0.00011
Cl17 -0.00084 0.00008 -0.00124
Cl18 0.00075 -0.00013 0.00064
Cl19 -0.00001 -0.00017 -0.00020
Cl20 -0.00030 -0.00049 0.00036
Cl21 0.00000 0.00094 -0.00046
Cl22 -0.00052 -0.00097 0.00043
Cl23 0.00002 -0.00010 -0.00040
Cl24 0.00000 -0.00010 0.00028
Xe1 0.00015 -0.00004 0.00022
Xe2 -0.00001 -0.00012 -0.00020
Xe3 0.00003 0.00000 0.00009
Xe4 -0.00014 -0.00017 -0.00023
Xe5 0.00017 -0.00015 -0.00023
Xe6 0.00013 0.00010 -0.00007
Xe7 -0.00064 0.00206 0.00085
Xe8 -0.00016 -0.00031 0.00004
Xe9 -0.00065 -0.00167 -0.00162
Xe10 -0.00382 0.00204 -0.00154

Cl14 moved by 0.00017 0.01500 -0.00002
Be1 0.00011 -0.00012 -0.00004
Be2 -0.00008 -0.00002 0.00002
Cl1 0.00002 0.00020 0.00032
Cl2 0.00010 0.00014 -0.00005
Cl3 0.00017 -0.00012 0.00028
Cl4 -0.00007 0.00012 -0.00004
Cl5 0.00023 -0.00026 -0.00017
Cl6 0.00035 0.00046 0.00016
Cl7 0.00036 -0.00018 0.00036
Cl8 0.00103 -0.00001 -0.00122
Cl9 0.00014 -0.00018 0.00015
Cl10 -0.00046 -0.00011 -0.00017
Cl11 0.08758 0.05859 -0.04876
Cl12 -0.00059 -0.00075 0.00056
Cl13 0.00044 0.00125 -0.00047
Cl14 -0.08657 -0.06662 0.04632
Cl15 0.00020 0.00051 0.00024
Cl16 -0.00048 0.00058 -0.00005
Cl17 -0.00092 0.00008 -0.00128
Cl18 0.00068 -0.00010 0.00057
Cl19 0.00052 0.00055 0.00061
Cl20 -0.00021 -0.00039 -0.00031
Cl21 0.00005 0.00102 -0.00052
Cl22 -0.00044 -0.00099 0.00048
Cl23 -0.00001 -0.00013 -0.00041
Cl24 0.00004 -0.00006 0.00030
Xe1 0.00015 0.00009 0.00020
Xe2 0.00002 -0.00012 -0.00018
Xe3 0.00007 0.00001 0.00004
Xe4 -0.00021 -0.00034 -0.00009
Xe5 0.00023 -0.00022 -0.00028
Xe6 0.00013 0.00010 -0.00009
Xe7 -0.00130 0.00481 0.00183
Xe8 -0.00006 -0.00032 -0.00001
Xe9 0.00176 0.00159 0.00197
Xe10 -0.00295 0.00093 -0.00024

Cl14 moved by -0.00017 -0.01500 0.00002
Be1 0.00008 -0.00047 0.00005
Be2 -0.00005 -0.00035 0.00012
Cl1 0.00003 0.00045 0.00033
Cl2 0.00012 0.00026 -0.00019
Cl3 0.00016 -0.00004 0.00019
Cl4 -0.00008 0.00038 -0.00004
Cl5 0.00007 -0.00014 -0.00017
Cl6 0.00043 0.00038 0.00012
Cl7 -0.00036 -0.00041 0.00011
Cl8 -0.00121 0.00001 0.00196
Cl9 -0.00004 0.00032 0.00014
Cl10 -0.00010 0.00006 -0.00021
Cl11 -0.08862 -0.05792 0.05009
Cl12 -0.00046 -0.00078 0.00050
Cl13 0.00039 0.00118 -0.00048
Cl14 0.08834 0.06605 -0.04850
Cl15 0.00002 0.00036 0.00029
Cl16 -0.00009 0.00004 0.00014
Cl17 -0.00086 0.00008 -0.00125
Cl18 0.00075 -0.00014 0.00064
Cl19 -0.00030 -0.00041 -0.00001
Cl20 -0.00014 -0.00046 0.00023
Cl21 0.00002 0.00096 -0.00048
Cl22 -0.00052 -0.00098 0.00044
Cl23 0.00000 -0.00013 -0.00042
Cl24 0.00004 -0.00009 0.00032
Xe1 0.00014 -0.00006 0.00017
Xe2 -0.00001 -0.00012 -0.00019
Xe3 0.00004 0.00000 0.00008
Xe4 -0.00016 -0.00023 -0.00018
Xe5 0.00018 -0.00015 -0.00023
Xe6 0.00013 0.00010 -0.00007
Xe7 0.00157 -0.00463 -0.00205
Xe8 -0.00016 -0.00035 0.00008
Xe9 -0.00169 -0.00181 -0.00196
Xe10 0.00236 -0.00095 0.00043

Cl14 moved by 0.00129 0.00433 0.01430
Be1 0.00014 -0.00036 -0.00014
Be2 -0.00011 -0.00026 -0.00007
Cl1 0.00002 0.00040 0.00037
Cl2 0.00009 0.00021 0.00000
Cl3 0.00016 -0.00008 0.00032
Cl4 -0.00008 0.00029 -0.00001
Cl5 0.00011 -0.00017 -0.00014
Cl6 0.00042 0.00039 0.00011
Cl7 -0.00035 -0.00038 0.00004
Cl8 -0.00125 -0.00108 0.00093
Cl9 0.00002 0.00004 0.00017
Cl10 -0.00008 0.00008 -0.00025
Cl11 -0.03971 -0.02330 0.02618
Cl12 -0.00050 -0.00076 0.00050
Cl13 0.00044 0.00122 -0.00045
Cl14 0.03707 0.01769 -0.03265
Cl15 0.00002 0.00033 0.00031
Cl16 -0.00014 0.00034 0.00010
Cl17 -0.00089 0.00009 -0.00125
Cl18 0.00073 -0.00013 0.00062
Cl19 0.00080 0.00058 0.00154
Cl20 0.00024 -0.00009 -0.00009
Cl21 0.00003 0.00099 -0.00050
Cl22 -0.00048 -0.00098 0.00045
Cl23 0.00002 -0.00009 -0.00039
Cl24 0.00001 -0.00009 0.00028
Xe1 0.00014 0.00002 0.00023
Xe2 0.00002 -0.00012 -0.00018
Xe3 0.00004 -0.00001 0.00008
Xe4 -0.00018 -0.00024 -0.00018
Xe5 0.00021 -0.00018 -0.00025
Xe6 0.00013 0.00010 -0.00008
Xe7 -0.00101 0.00333 0.00111
Xe8 -0.00006 -0.00030 -0.00023
Xe9 0.00244 0.00262 0.00253
Xe10 0.00155 -0.00012 0.00099

Cl14 moved by -0.00129 -0.00433 -0.01430
Be1 0.00004 -0.00023 0.00015
Be2 -0.00002 -0.00011 0.00022
Cl1 0.00003 0.00025 0.00029
Cl2 0.00013 0.00019 -0.00025
Cl3 0.00016 -0.00008 0.00014
Cl4 -0.00007 0.00021 -0.00008
Cl5 0.00019 -0.00023 -0.00021
Cl6 0.00035 0.00044 0.00016
Cl7 0.00037 -0.00023 0.00042
Cl8 0.00104 0.00110 -0.00015
Cl9 0.00007 0.00011 0.00012
Cl10 -0.00049 -0.00013 -0.00013
Cl11 0.04210 0.02405 -0.02772
Cl12 -0.00055 -0.00076 0.00056
Cl13 0.00039 0.00122 -0.00050
Cl14 -0.03878 -0.01844 0.03341
Cl15 0.00021 0.00055 0.00021
Cl16 -0.00042 0.00025 0.00000
Cl17 -0.00088 0.00006 -0.00128
Cl18 0.00069 -0.00011 0.00060
Cl19 -0.00060 -0.00048 -0.00104
Cl20 -0.00061 -0.00078 -0.00001
Cl21 0.00004 0.00099 -0.00051
Cl22 -0.00048 -0.00098 0.00047
Cl23 -0.00003 -0.00018 -0.00045
Cl24 0.00007 -0.00006 0.00035
Xe1 0.00015 0.00001 0.00014
Xe2 -0.00002 -0.00012 -0.00019
Xe3 0.00007 0.00001 0.00005
Xe4 -0.00020 -0.00033 -0.00010
Xe5 0.00021 -0.00019 -0.00026
Xe6 0.00012 0.00010 -0.00007
Xe7 0.00122 -0.00303 -0.00124
Xe8 -0.00016 -0.00038 0.00028
Xe9 -0.00233 -0.00278 -0.00251
Xe10 -0.00205 0.00010 -0.00087

Cl15 moved by 0.01500 -0.00001 0.00001
Be1 0.00010 -0.00010 0.00004
Be2 -0.00007 0.00001 0.00011
Cl1 0.00003 0.00018 0.00031
Cl2 0.00012 0.00016 -0.00013
Cl3 0.00016 -0.00012 0.00021
Cl4 -0.00010 0.00008 -0.00007
Cl5 0.00025 -0.00009 -0.00027
Cl6 0.00042 0.00037 0.00013
Cl7 0.00775 0.00675 -0.00245
Cl8 -0.00011 -0.00069 -0.00026
Cl9 0.00016 0.00005 0.00002
Cl10 0.15657 0.10133 -0.04821
Cl11 0.00044 0.00022 0.00005
Cl12 -0.00039 -0.00083 0.00040
Cl13 0.00032 0.00124 -0.00037
Cl14 -0.00039 -0.00028 -0.00039
Cl15 -0.16847 -0.10703 0.05056
Cl16 -0.00030 0.00028 0.00010
Cl17 -0.00090 -0.00060 -0.00172
Cl18 0.00085 -0.00021 0.00045
Cl19 0.00015 0.00011 0.00030
Cl20 -0.00020 -0.00047 -0.00003
Cl21 -0.00013 0.00079 -0.00031
Cl22 -0.00006 -0.00072 0.00007
Cl23 -0.00002 -0.00016 -0.00045
Cl24 0.00005 -0.00006 0.00034
Xe1 0.00028 0.00001 0.00050
Xe2 0.00007 -0.00016 -0.00019
Xe3 0.00312 -0.00025 0.00088
Xe4 -0.00021 -0.00026 -0.00012
Xe5 0.00057 0.00050 0.00045
Xe6 0.00013 0.00012 -0.00007
Xe7 0.00008 0.00021 -0.00004
Xe8 -0.00003 -0.00027 0.00009
Xe9 0.00001 -0.00014 -0.00003
Xe10 -0.00023 0.00004 0.00007

Cl15 moved by -0.01500 0.00001 -0.00001
Be1 0.00008 -0.00049 -0.00004
Be2 -0.00006 -0.00038 0.00004
Cl1 0.00002 0.00048 0.00034
Cl2 0.00010 0.00023 -0.00012
Cl3 0.00017 -0.00003 0.00025
Cl4 -0.00005 0.00042 -0.00002
Cl5 0.00004 -0.00030 -0.00008
Cl6 0.00035 0.00046 0.00015
Cl7 -0.00786 -0.00732 0.00286
Cl8 -0.00005 0.00068 0.00107
Cl9 -0.00007 0.00010 0.00027
Cl10 -0.14887 -0.09384 0.04414
Cl11 0.00157 0.00050 -0.00047
Cl12 -0.00067 -0.00069 0.00066
Cl13 0.00051 0.00118 -0.00058
Cl14 -0.00084 -0.00045 -0.00010
Cl15 0.16043 0.10039 -0.04632
Cl16 -0.00027 0.00031 0.00000
Cl17 -0.00087 0.00076 -0.00081
Cl18 0.00059 -0.00003 0.00077
Cl19 0.00009 0.00003 0.00032
Cl20 -0.00015 -0.00037 -0.00006
Cl21 0.00021 0.00118 -0.00070
Cl22 -0.00090 -0.00124 0.00082
Cl23 0.00001 -0.00010 -0.00039
Cl24 0.00003 -0.00009 0.00028
Xe1 0.00001 0.00001 -0.00012
Xe2 -0.00006 -0.00007 -0.00018
Xe3 -0.00296 0.00023 -0.00073
Xe4 -0.00017 -0.00031 -0.00015
Xe5 -0.00016 -0.00088 -0.00098
Xe6 0.00013 0.00008 -0.00009
Xe7 0.00010 0.00017 -0.00008
Xe8 -0.00019 -0.00041 -0.00003
Xe9 0.00001 -0.00011 -0.00002
Xe10 -0.00027 -0.00009 0.00011

Cl15 moved by 0.00017 0.01500 -0.00002
Be1 0.00007 -0.00016 -0.00004
Be2 -0.00004 -0.00005 0.00003
Cl1 0.00002 0.00022 0.00034
Cl2 0.00012 0.00016 -0.00009
Cl3 0.00017 -0.00011 0.00028
Cl4 -0.00009 0.00014 -0.00005
Cl5 0.00024 -0.00011 -0.00026
Cl6 0.00040 0.00039 0.00013
Cl7 0.00440 0.00114 -0.00206
Cl8 -0.00029 0.00131 -0.00025
Cl9 0.00015 0.00003 0.00000
Cl10 0.10443 0.07347 -0.03328
Cl11 0.00053 0.00024 0.00002
Cl12 -0.00045 -0.00074 0.00042
Cl13 0.00034 0.00118 -0.00037
Cl14 -0.00050 -0.00029 -0.00040
Cl15 -0.10777 -0.08011 0.03501
Cl16 -0.00029 0.00028 0.00010
Cl17 -0.00166 0.00194 -0.00015
Cl18 0.00090 -0.00001 0.00074
Cl19 0.00014 0.00010 0.00030
Cl20 -0.00020 -0.00047 -0.00002
Cl21 -0.00018 0.00089 -0.00051
Cl22 0.00027 -0.00049 0.00049
Cl23 -0.00002 -0.00016 -0.00046
Cl24 0.00005 -0.00006 0.00034
Xe1 0.00021 0.00012 0.00037
Xe2 -0.00002 0.00005 -0.00019
Xe3 -0.00124 0.00126 -0.00048
Xe4 -0.00020 -0.00027 -0.00013
Xe5 0.00056 0.00021 0.00016
Xe6 0.00013 0.00010 -0.00007
Xe7 0.00008 0.00022 -0.00004
Xe8 -0.00005 -0.00034 0.00007
Xe9 0.00001 -0.00016 -0.00003
Xe10 -0.00022 0.00004 0.00007

Cl15 moved by -0.00017 -0.01500 0.00002
Be1 0.00011 -0.00043 0.00004
Be2 -0.00008 -0.00032 0.00012
Cl1 0.00003 0.00043 0.00032
Cl2 0.00010 0.00023 -0.00016
Cl3 0.00016 -0.00004 0.00018
Cl4 -0.00006 0.00036 -0.00004
Cl5 0.00006 -0.00029 -0.00009
Cl6 0.00038 0.00044 0.00015
Cl7 -0.00444 -0.00183 0.00254
Cl8 0.00007 -0.00122 0.00096
Cl9 -0.00006 0.00012 0.00029
Cl10 -0.10051 -0.07253 0.03142
Cl11 0.00147 0.00047 -0.00043
Cl12 -0.00061 -0.00078 0.00064
Cl13 0.00048 0.00125 -0.00058
Cl14 -0.00073 -0.00044 -0.00010
Cl15 0.10354 0.07999 -0.03303
Cl16 -0.00027 0.00031 -0.00001
Cl17 -0.00015 -0.00171 -0.00232
Cl18 0.00052 -0.00023 0.00048
Cl19 0.00010 0.00004 0.00032
Cl20 -0.00014 -0.00037 -0.00006
Cl21 0.00026 0.00109 -0.00050
Cl22 -0.00122 -0.00146 0.00043
Cl23 0.00001 -0.00010 -0.00038
Cl24 0.00003 -0.00009 0.00028
Xe1 0.00008 -0.00010 0.00000
Xe2 0.00003 -0.00032 -0.00018
Xe3 0.00140 -0.00129 0.00062
Xe4 -0.00018 -0.00030 -0.00014
Xe5 -0.00015 -0.00060 -0.00070
Xe6 0.00013 0.00010 -0.00009
Xe7 0.00009 0.00016 -0.00008
Xe8 -0.00017 -0.00034 -0.00001
Xe9 0.00001 -0.00010 -0.00002
Xe10 -0.00028 -0.00009 0.00011

Cl15 moved by 0.00129 0.00433 0.01430
Be1 0.00006 -0.00042 -0.00008
Be2 -0.00003 -0.00031 0.00000
Cl1 0.00002 0.00041 0.00035
Cl2 0.00011 0.00021 -0.00009
Cl3 0.00017 -0.00006 0.00029
Cl4 -0.00005 0.00037 -0.00002
Cl5 0.00011 -0.00022 -0.00011
Cl6 0.00036 0.00044 0.00013
Cl7 -0.00061 -0.00177 -0.00017
Cl8 0.00006 0.00013 -0.00009
Cl9 -0.00004 0.00007 0.00019
Cl10 -0.00520 -0.00224 0.00773
Cl11 0.00099 0.00036 -0.00022
Cl12 -0.00074 -0.00090 0.00084
Cl13 0.00057 0.00136 -0.00068
Cl14 -0.00059 -0.00036 -0.00024
Cl15 0.00292 0.00104 -0.00998
Cl16 -0.00026 0.00030 0.00002
Cl17 -0.00165 0.00160 -0.00063
Cl18 0.00093 0.00007 0.00093
Cl19 0.00011 0.00006 0.00030
Cl20 -0.00017 -0.00041 -0.00004
Cl21 0.00046 0.00158 -0.00040
Cl22 0.00026 -0.00068 0.00187
Cl23 -0.00001 -0.00014 -0.00044
Cl24 0.00004 -0.00006 0.00029
Xe1 0.00004 -0.00008 0.00030
Xe2 0.00000 -0.00001 -0.00012
Xe3 0.00160 0.00007 0.00011
Xe4 -0.00017 -0.00030 -0.00014
Xe5 0.00086 0.00013 0.00016
Xe6 0.00013 0.00009 -0.00008
Xe7 0.00009 0.00019 -0.00008
Xe8 -0.00014 -0.00037 0.00002
Xe9 0.00001 -0.00013 -0.00002
Xe10 -0.00024 -0.00004 0.00009

Cl15 moved by -0.00129 -0.00433 -0.01430
Be1 0.00013 -0.00017 0.00008
Be2 -0.00009 -0.00007 0.00015
Cl1 0.00003 0.00024 0.00030
Cl2 0.00011 0.00018 -0.00015
Cl3 0.00016 -0.00010 0.00017
Cl4 -0.00010 0.00012 -0.00007
Cl5 0.00019 -0.00018 -0.00023
Cl6 0.00041 0.00039 0.00014
Cl7 0.00063 0.00121 0.00059
Cl8 -0.00028 -0.00014 0.00088
Cl9 0.00014 0.00007 0.00010
Cl10 0.00317 0.00127 -0.00747
Cl11 0.00102 0.00036 -0.00019
Cl12 -0.00031 -0.00061 0.00021
Cl13 0.00026 0.00106 -0.00027
Cl14 -0.00064 -0.00038 -0.00025
Cl15 -0.00131 0.00062 0.00972
Cl16 -0.00031 0.00029 0.00008
Cl17 -0.00014 -0.00140 -0.00187
Cl18 0.00049 -0.00030 0.00029
Cl19 0.00013 0.00009 0.00032
Cl20 -0.00018 -0.00044 -0.00004
Cl21 -0.00036 0.00043 -0.00059
Cl22 -0.00118 -0.00124 -0.00081
Cl23 0.00000 -0.00012 -0.00040
Cl24 0.00004 -0.00008 0.00033
Xe1 0.00026 0.00012 0.00002
Xe2 0.00001 -0.00023 -0.00025
Xe3 -0.00148 -0.00007 0.00005
Xe4 -0.00021 -0.00027 -0.00014
Xe5 -0.00045 -0.00052 -0.00069
Xe6 0.00012 0.00011 -0.00008
Xe7 0.00008 0.00019 -0.00005
Xe8 -0.00008 -0.00031 0.00005
Xe9 0.00001 -0.00012 -0.00002
Xe10 -0.00026 -0.00002 0.00009

Cl16 moved by 0.01500 -0.00001 0.00001
Be1 0.00001 -0.00047 0.00008
Be2 0.00002 -0.00036 0.00016
Cl1 0.00003 0.00042 0.00031
Cl2 0.00011 0.00023 -0.00022
Cl3 0.00016 -0.00004 0.00018
Cl4 -0.00007 0.00041 -0.00004
Cl5 0.00022 -0.00042 -0.00026
Cl6 0.00033 0.00060 0.00027
Cl7 -0.00004 -0.00026 0.00021
Cl8 0.00004 -0.00001 0.00040
Cl9 0.13237 -0.08314 -0.08976
Cl10 -0.00025 -0.00005 -0.00022
Cl11 0.00111 0.00047 -0.00032
Cl12 -0.00050 -0.00074 0.00053
Cl13 0.00040 0.00118 -0.00048
Cl14 -0.00103 -0.00056 0.00000
Cl15 0.00010 0.00043 0.00029
Cl16 -0.13860 0.08318 0.09041
Cl17 -0.00090 0.00008 -0.00127
Cl18 0.00070 -0.00012 0.00059
Cl19 -0.00018 0.00015 0.00061
Cl20 0.00003 -0.00024 -0.00024
Cl21 0.00009 0.00105 -0.00058
Cl22 -0.00050 -0.00102 0.00049
Cl23 0.00004 0.00083 -0.00087
Cl24 0.00086 -0.00014 0.00076
Xe1 0.00016 -0.00003 0.00016
Xe2 0.00002 -0.00010 -0.00025
Xe3 0.00006 0.00000 0.00005
Xe4 0.00043 -0.00051 0.00030
Xe5 0.00190 -0.00146 -0.00229
Xe6 0.00013 0.00010 -0.00009
Xe7 0.00014 0.00017 -0.00009
Xe8 -0.00009 -0.00034 0.00005
Xe9 0.00038 -0.00083 0.00108
Xe10 0.00232 0.00154 0.00005

Cl16 moved by -0.01500 0.00001 -0.00001
Be1 0.00017 -0.00013 -0.00007
Be2 -0.00014 -0.00002 -0.00001
Cl1 0.00002 0.00023 0.00034
Cl2 0.00011 0.00016 -0.00003
Cl3 0.00017 -0.00012 0.00028
Cl4 -0.00008 0.00010 -0.00004
Cl5 0.00008 0.00001 -0.00008
Cl6 0.00043 0.00024 0.00000
Cl7 0.00005 -0.00032 0.00024
Cl8 -0.00025 0.00000 0.00038
Cl9 -0.13780 0.08885 0.09594
Cl10 -0.00032 0.00001 -0.00016
Cl11 0.00089 0.00025 -0.00009
Cl12 -0.00055 -0.00078 0.00053
Cl13 0.00043 0.00125 -0.00047
Cl14 -0.00021 -0.00018 -0.00049
Cl15 0.00013 0.00045 0.00023
Cl16 0.14359 -0.08818 -0.09619
Cl17 -0.00088 0.00008 -0.00126
Cl18 0.00073 -0.00012 0.00062
Cl19 0.00040 0.00000 0.00002
Cl20 -0.00037 -0.00060 0.00015
Cl21 -0.00001 0.00093 -0.00043
Cl22 -0.00047 -0.00094 0.00042
Cl23 -0.00003 -0.00110 0.00005
Cl24 -0.00079 0.00000 -0.00014
Xe1 0.00013 0.00005 0.00021
Xe2 -0.00001 -0.00014 -0.00013
Xe3 0.00006 0.00000 0.00007
Xe4 -0.00081 -0.00005 -0.00060
Xe5 -0.00147 0.00108 0.00177
Xe6 0.00013 0.00010 -0.00007
Xe7 0.00003 0.00021 -0.00003
Xe8 -0.00013 -0.00034 0.00001
Xe9 -0.00036 0.00057 -0.00111
Xe10 -0.00287 -0.00157 0.00013

Cl16 moved by 0.00017 0.01500 -0.00002
Be1 0.00014 -0.00007 0.00001
Be2 -0.00011 0.00004 0.00008
Cl1 0.00002 0.00016 0.00032
Cl2 0.00011 0.00013 -0.00009
Cl3 0.00017 -0.00012 0.00023
Cl4 -0.00008 0.00007 -0.00007
Cl5 0.00001 0.00012 -0.00009
Cl6 0.00064 0.00011 -0.00012
Cl7 0.00001 -0.00032 0.00024
Cl8 -0.00024 -0.00001 0.00039
Cl9 -0.08508 0.05772 0.06024
Cl10 -0.00025 0.00000 -0.00020
Cl11 0.00099 0.00024 -0.00016
Cl12 -0.00056 -0.00080 0.00054
Cl13 0.00044 0.00126 -0.00048
Cl14 -0.00023 -0.00012 -0.00031
Cl15 0.00010 0.00042 0.00028
Cl16 0.08508 -0.06120 -0.05977
Cl17 -0.00089 0.00009 -0.00127
Cl18 0.00073 -0.00013 0.00063
Cl19 0.00037 0.00004 0.00005
Cl20 -0.00034 -0.00064 0.00012
Cl21 -0.00004 0.00090 -0.00039
Cl22 -0.00044 -0.00091 0.00041
Cl23 0.00042 0.00099 -0.00062
Cl24 -0.00012 0.00120 0.00008
Xe1 0.00014 0.00011 0.00022
Xe2 -0.00002 -0.00013 -0.00012
Xe3 0.00006 0.00001 0.00006
Xe4 -0.00052 0.00000 -0.00030
Xe5 -0.00123 0.00018 0.00080
Xe6 0.00013 0.00010 -0.00007
Xe7 0.00005 0.00023 -0.00003
Xe8 -0.00013 -0.00034 0.00002
Xe9 -0.00078 0.00054 -0.00119
Xe10 0.00148 0.00013 0.00060

Cl16 moved by -0.00017 -0.01500 0.00002
Be1 0.00004 -0.00052 0.00000
Be2 -0.00002 -0.00041 0.00007
Cl1 0.00002 0.00049 0.00034
Cl2 0.00011 0.00026 -0.00015
Cl3 0.00016 -0.00003 0.00023
Cl4 -0.00007 0.00043 -0.00002
Cl5 0.00029 -0.00052 -0.00026
Cl6 0.00013 0.00072 0.00040
Cl7 0.00000 -0.00026 0.00021
Cl8 0.00003 0.00000 0.00039
Cl9 0.08237 -0.05757 -0.05803
Cl10 -0.00032 -0.00005 -0.00017
Cl11 0.00102 0.00048 -0.00025
Cl12 -0.00049 -0.00073 0.00052
Cl13 0.00039 0.00117 -0.00047
Cl14 -0.00101 -0.00065 -0.00018
Cl15 0.00013 0.00045 0.00025
Cl16 -0.08276 0.06164 0.05793
Cl17 -0.00089 0.00007 -0.00126
Cl18 0.00069 -0.00011 0.00059
Cl19 -0.00014 0.00011 0.00058
Cl20 0.00000 -0.00020 -0.00021
Cl21 0.00012 0.00109 -0.00062
Cl22 -0.00052 -0.00105 0.00051
Cl23 -0.00040 -0.00119 -0.00023
Cl24 0.00022 -0.00125 0.00052
Xe1 0.00015 -0.00009 0.00015
Xe2 0.00002 -0.00011 -0.00025
Xe3 0.00005 0.00000 0.00007
Xe4 0.00014 -0.00057 0.00003
Xe5 0.00164 -0.00055 -0.00131
Xe6 0.00013 0.00010 -0.00009
Xe7 0.00013 0.00015 -0.00009
Xe8 -0.00009 -0.00034 0.00005
Xe9 0.00082 -0.00079 0.00117
Xe10 -0.00211 -0.00017 -0.00039

Cl16 moved by 0.00129 0.00433 0.01430
Be1 0.00015 -0.00010 -0.00018
Be2 -0.00013 0.00000 -0.00012
Cl1 0.00004 0.00022 0.00036
Cl2 0.00013 0.00015 0.00005
Cl3 0.00017 -0.00013 0.00036
Cl4 -0.00009 0.00009 -0.00002
Cl5 0.00001 -0.00001 -0.00010
Cl6 0.00066 0.00008 -0.00019
Cl7 0.00006 -0.00032 0.00022
Cl8 -0.00016 0.00001 0.00038
Cl9 -0.10429 0.06896 0.07502
Cl10 -0.00037 -0.00003 -0.00014
Cl11 0.00099 0.00035 -0.00018
Cl12 -0.00052 -0.00077 0.00051
Cl13 0.00043 0.00124 -0.00048
Cl14 -0.00039 -0.00040 -0.00018
Cl15 0.00015 0.00048 0.00022
Cl16 0.10364 -0.06876 -0.08085
Cl17 -0.00088 0.00008 -0.00126
Cl18 0.00071 -0.00011 0.00061
Cl19 0.00029 0.00004 0.00015
Cl20 -0.00028 -0.00054 0.00004
Cl21 -0.00001 0.00095 -0.00044
Cl22 -0.00046 -0.00095 0.00043
Cl23 0.00071 0.00057 0.00004
Cl24 -0.00027 -0.00088 0.00034
Xe1 0.00009 0.00003 0.00021
Xe2 -0.00003 -0.00012 -0.00020
Xe3 0.00004 -0.00001 0.00006
Xe4 0.00038 -0.00059 0.00070
Xe5 -0.00252 0.00106 0.00161
Xe6 0.00013 0.00010 -0.00008
Xe7 0.00005 0.00021 -0.00003
Xe8 -0.00010 -0.00034 0.00003
Xe9 0.00099 -0.00126 0.00169
Xe10 0.00069 0.00069 0.00142

Cl16 moved by -0.00129 -0.00433 -0.01430
Be1 0.00003 -0.00049 0.00019
Be2 0.00000 -0.00038 0.00027
Cl1 0.00001 0.00043 0.00029
Cl2 0.00009 0.00024 -0.00030
Cl3 0.00016 -0.00003 0.00010
Cl4 -0.00006 0.00041 -0.00006
Cl5 0.00029 -0.00039 -0.00024
Cl6 0.00011 0.00076 0.00046
Cl7 -0.00004 -0.00026 0.00023
Cl8 -0.00005 -0.00002 0.00040
Cl9 0.09970 -0.06648 -0.07370
Cl10 -0.00020 -0.00001 -0.00024
Cl11 0.00101 0.00037 -0.00023
Cl12 -0.00053 -0.00075 0.00055
Cl13 0.00040 0.00119 -0.00048
Cl14 -0.00085 -0.00033 -0.00031
Cl15 0.00007 0.00039 0.00030
Cl16 -0.09950 0.06706 0.07996
Cl17 -0.00089 0.00008 -0.00127
Cl18 0.00071 -0.00013 0.00060
Cl19 -0.00005 0.00011 0.00048
Cl20 -0.00007 -0.00030 -0.00013
Cl21 0.00009 0.00103 -0.00056
Cl22 -0.00051 -0.00101 0.00049
Cl23 -0.00070 -0.00084 -0.00087
Cl24 0.00035 0.00073 0.00028
Xe1 0.00020 -0.00001 0.00015
Xe2 0.00003 -0.00011 -0.00017
Xe3 0.00007 0.00002 0.00006
Xe4 -0.00078 0.00004 -0.00103
Xe5 0.00294 -0.00143 -0.00212
Xe6 0.00013 0.00010 -0.00008
Xe7 0.00013 0.00017 -0.00009
Xe8 -0.00012 -0.00033 0.00003
Xe9 -0.00093 0.00096 -0.00170
Xe10 -0.00124 -0.00076 -0.00127

Cl17 moved by 0.01500 -0.00001 0.00001
Be1 -0.00040 -0.00010 -0.00121
Be2 0.00037 -0.00013 -0.00110
Cl1 0.00031 -0.00011 0.00049
Cl2 0.00015 0.00003 0.00049
Cl3 0.00079 0.00061 0.00190
Cl4 0.00004 0.00043 0.00021
Cl5 0.00089 0.00016 -0.00097
Cl6 0.00015 0.00069 0.00030
Cl7 -0.00020 -0.00023 -0.00075
Cl8 0.00029 -0.00034 0.00067
Cl9 0.00004 0.00008 0.00013
Cl10 0.00003 0.00012 -0.00010
Cl11 0.00082 0.00032 -0.00013
Cl12 -0.00065 -0.00083 0.00065
Cl13 0.00040 0.00129 -0.00048
Cl14 -0.00066 -0.00040 -0.00024
Cl15 0.00009 -0.00032 -0.00030
Cl16 -0.00030 0.00029 0.00005
Cl17 -0.16047 0.08775 -0.03597
Cl18 0.15308 -0.09280 0.04113
Cl19 0.00005 0.00010 0.00032
Cl20 -0.00025 -0.00060 0.00008
Cl21 0.00077 0.00219 -0.00097
Cl22 0.00287 0.00309 -0.00395
Cl23 0.00003 -0.00018 -0.00038
Cl24 0.00004 0.00002 0.00027
Xe1 0.00014 0.00000 0.00017
Xe2 0.00000 -0.00011 -0.00018
Xe3 0.00003 -0.00020 0.00000
Xe4 -0.00014 -0.00028 -0.00004
Xe5 0.00022 -0.00018 -0.00028
Xe6 0.00012 0.00004 -0.00012
Xe7 0.00017 0.00024 -0.00010
Xe8 0.00126 -0.00046 0.00029
Xe9 0.00007 -0.00016 0.00002
Xe10 -0.00017 0.00000 0.00009

Cl17 moved by -0.01500 0.00001 -0.00001
Be1 0.00054 -0.00046 0.00116
Be2 -0.00045 -0.00021 0.00119
Cl1 -0.00027 0.00074 0.00017
Cl2 0.00007 0.00035 -0.00070
Cl3 -0.00047 -0.00076 -0.00137
Cl4 -0.00019 0.00007 -0.00028
Cl5 -0.00055 -0.00054 0.00059
Cl6 0.00061 0.00016 -0.00003
Cl7 0.00020 -0.00035 0.00125
Cl8 -0.00050 0.00034 0.00011
Cl9 0.00006 0.00007 0.00016
Cl10 -0.00058 -0.00016 -0.00028
Cl11 0.00118 0.00040 -0.00028
Cl12 -0.00041 -0.00070 0.00042
Cl13 0.00043 0.00115 -0.00047
Cl14 -0.00057 -0.00034 -0.00025
Cl15 0.00012 0.00119 0.00082
Cl16 -0.00027 0.00030 0.00004
Cl17 0.16812 -0.09564 0.03712
Cl18 -0.16114 0.10038 -0.04346
Cl19 0.00019 0.00005 0.00030
Cl20 -0.00010 -0.00025 -0.00016
Cl21 -0.00070 0.00001 -0.00016
Cl22 -0.00378 -0.00512 0.00486
Cl23 -0.00004 -0.00009 -0.00045
Cl24 0.00004 -0.00016 0.00035
Xe1 0.00015 0.00002 0.00019
Xe2 0.00001 -0.00013 -0.00019
Xe3 0.00008 0.00020 0.00013
Xe4 -0.00024 -0.00029 -0.00023
Xe5 0.00019 -0.00019 -0.00024
Xe6 0.00013 0.00016 -0.00004
Xe7 0.00001 0.00014 -0.00002
Xe8 -0.00151 -0.00018 -0.00027
Xe9 -0.00005 -0.00009 -0.00006
Xe10 -0.00033 -0.00005 0.00009

Cl17 moved by 0.00017 0.01500 -0.00002
Be1 0.00005 0.00004 0.00065
Be2 -0.00002 0.00004 0.00068
Cl1 -0.00028 0.00042 0.00027
Cl2 0.00007 0.00020 -0.00038
Cl3 0.00103 0.00157 0.00139
Cl4 -0.00006 0.00005 -0.00016
Cl5 -0.00024 -0.00043 0.00029
Cl6 0.00053 0.00025 0.00004
Cl7 0.00042 -0.00035 0.00038
Cl8 -0.00038 0.00012 0.00060
Cl9 0.00006 0.00006 0.00015
Cl10 -0.00051 -0.00013 -0.00029
Cl11 0.00118 0.00040 -0.00028
Cl12 -0.00047 -0.00074 0.00047
Cl13 0.00045 0.00119 -0.00048
Cl14 -0.00061 -0.00037 -0.00023
Cl15 -0.00055 0.00222 0.00131
Cl16 -0.00029 0.00030 0.00005
Cl17 0.09069 -0.07492 0.02361
Cl18 -0.09261 0.06441 -0.02514
Cl19 0.00017 0.00007 0.00030
Cl20 -0.00014 -0.00034 -0.00011
Cl21 -0.00105 0.00370 -0.00280
Cl22 0.00385 0.00143 0.00238
Cl23 -0.00003 -0.00012 -0.00044
Cl24 0.00004 -0.00011 0.00034
Xe1 0.00015 0.00002 0.00018
Xe2 0.00001 -0.00014 -0.00019
Xe3 0.00004 -0.00012 0.00007
Xe4 -0.00021 -0.00028 -0.00019
Xe5 0.00020 -0.00020 -0.00026
Xe6 0.00017 0.00013 -0.00005
Xe7 0.00004 0.00016 -0.00004
Xe8 -0.00135 0.00163 -0.00217
Xe9 -0.00003 -0.00010 -0.00005
Xe10 -0.00030 -0.00004 0.00010

Cl17 moved by -0.00017 -0.01500 0.00002
Be1 0.00012 -0.00062 -0.00065
Be2 -0.00009 -0.00040 -0.00054
Cl1 0.00033 0.00022 0.00038
Cl2 0.00015 0.00019 0.00015
Cl3 -0.00066 -0.00168 -0.00085
Cl4 -0.00009 0.00045 0.00008
Cl5 0.00054 0.00004 -0.00064
Cl6 0.00024 0.00058 0.00023
Cl7 -0.00040 -0.00024 0.00006
Cl8 0.00017 -0.00013 0.00019
Cl9 0.00004 0.00008 0.00015
Cl10 -0.00006 0.00008 -0.00009
Cl11 0.00083 0.00032 -0.00013
Cl12 -0.00058 -0.00078 0.00059
Cl13 0.00038 0.00124 -0.00048
Cl14 -0.00062 -0.00037 -0.00026
Cl15 0.00081 -0.00142 -0.00083
Cl16 -0.00028 0.00029 0.00005
Cl17 -0.08877 0.07491 -0.02516
Cl18 0.09024 -0.06421 0.02533
Cl19 0.00007 0.00008 0.00032
Cl20 -0.00021 -0.00051 0.00002
Cl21 0.00118 -0.00188 0.00195
Cl22 -0.00489 -0.00352 -0.00154
Cl23 0.00002 -0.00015 -0.00039
Cl24 0.00005 -0.00003 0.00029
Xe1 0.00014 0.00000 0.00019
Xe2 0.00000 -0.00010 -0.00018
Xe3 0.00007 0.00013 0.00006
Xe4 -0.00017 -0.00028 -0.00009
Xe5 0.00022 -0.00017 -0.00026
Xe6 0.00008 0.00006 -0.00011
Xe7 0.00014 0.00022 -0.00008
Xe8 0.00115 -0.00224 0.00217
Xe9 0.00006 -0.00016 0.00000
Xe10 -0.00020 -0.00001 0.00009

Cl17 moved by 0.00129 0.00433 0.01430
Be1 -0.00028 -0.00016 -0.00048
Be2 0.00039 -0.00004 -0.00068
Cl1 -0.00154 0.00166 0.00302
Cl2 0.00000 0.00007 0.00040
Cl3 0.00089 0.00149 0.00266
Cl4 0.00001 0.00049 0.00010
Cl5 0.00038 -0.00010 -0.00043
Cl6 0.00031 0.00053 0.00018
Cl7 0.00077 -0.00136 -0.00051
Cl8 0.00045 -0.00009 0.00224
Cl9 0.00004 0.00007 0.00014
Cl10 -0.00043 0.00000 0.00001
Cl11 0.00107 0.00038 -0.00024
Cl12 -0.00058 -0.00077 0.00059
Cl13 0.00040 0.00119 -0.00049
Cl14 -0.00064 -0.00038 -0.00022
Cl15 -0.00051 0.00192 0.00087
Cl16 -0.00029 0.00030 0.00006
Cl17 -0.02390 0.00982 -0.02364
Cl18 0.02438 -0.01318 0.01391
Cl19 0.00013 0.00010 0.00030
Cl20 -0.00021 -0.00048 0.00001
Cl21 0.00024 0.00012 0.00004
Cl22 -0.00242 0.00117 0.00158
Cl23 0.00000 -0.00016 -0.00040
Cl24 0.00004 -0.00002 0.00028
Xe1 0.00015 0.00000 0.00017
Xe2 0.00000 -0.00012 -0.00018
Xe3 0.00004 -0.00008 0.00006
Xe4 -0.00018 -0.00026 -0.00017
Xe5 0.00021 -0.00019 -0.00027
Xe6 0.00015 0.00008 -0.00006
Xe7 0.00010 0.00019 -0.00008
Xe8 0.00104 -0.00201 0.00117
Xe9 0.00004 -0.00014 0.00000
Xe10 -0.00025 -0.00004 0.00009

Cl17 moved by -0.00129 -0.00433 -0.01430
Be1 0.00048 -0.00043 0.00051
Be2 -0.00053 -0.00034 0.00084
Cl1 0.00151 -0.00094 -0.00220
Cl2 0.00022 0.00032 -0.00065
Cl3 -0.00052 -0.00158 -0.00216
Cl4 -0.00016 0.00001 -0.00019
Cl5 -0.00008 -0.00029 0.00009
Cl6 0.00047 0.00030 0.00009
Cl7 -0.00081 0.00081 0.00090
Cl8 -0.00069 0.00009 -0.00157
Cl9 0.00005 0.00008 0.00015
Cl10 -0.00011 -0.00004 -0.00041
Cl11 0.00093 0.00034 -0.00017
Cl12 -0.00047 -0.00076 0.00047
Cl13 0.00043 0.00124 -0.00046
Cl14 -0.00059 -0.00035 -0.00027
Cl15 0.00074 -0.00109 -0.00034
Cl16 -0.00028 0.00029 0.00004
Cl17 0.02096 -0.00926 0.02007
Cl18 -0.02179 0.01239 -0.01184
Cl19 0.00012 0.00004 0.00032
Cl20 -0.00014 -0.00037 -0.00009
Cl21 -0.00015 0.00184 -0.00106
Cl22 0.00153 -0.00312 -0.00050
Cl23 0.00000 -0.00010 -0.00043
Cl24 0.00005 -0.00012 0.00034
Xe1 0.00014 0.00003 0.00020
Xe2 0.00000 -0.00012 -0.00019
Xe3 0.00007 0.00008 0.00007
Xe4 -0.00020 -0.00031 -0.00011
Xe5 0.00021 -0.00018 -0.00025
Xe6 0.00011 0.00012 -0.00009
Xe7 0.00007 0.00019 -0.00004
Xe8 -0.00125 0.00134 -0.00111
Xe9 -0.00002 -0.00011 -0.00005
Xe10 -0.00026 -0.00001 0.00009

Cl18 moved by 0.01500 -0.00001 0.00001
Be1 0.00015 -0.00013 0.00061
Be2 -0.00013 -0.00005 0.00076
Cl1 0.00022 -0.00008 -0.00037
Cl2 0.00010 0.00025 -0.00048
Cl3 0.00075 -0.00072 -0.00155
Cl4 -0.00010 -0.00003 -0.00020
Cl5 -0.00003 -0.00012 -0.00004
Cl6 0.00048 0.00029 0.00008
Cl7 0.00100 -0.00141 -0.00047
Cl8 -0.00030 0.00025 0.00078
Cl9 0.00006 0.00007 0.00014
Cl10 -0.00026 0.00042 0.00003
Cl11 0.00115 0.00039 -0.00030
Cl12 -0.00049 -0.00075 0.00049
Cl13 0.00044 0.00123 -0.00048
Cl14 -0.00065 -0.00040 -0.00021
Cl15 0.00024 0.00063 0.00042
Cl16 -0.00030 0.00031 0.00004
Cl17 0.16086 -0.09703 0.03881
Cl18 -0.17559 0.10465 -0.04227
Cl19 0.00015 0.00007 0.00030
Cl20 -0.00015 -0.00038 -0.00008
Cl21 -0.00028 0.00178 -0.00115
Cl22 0.00975 -0.00791 0.00579
Cl23 -0.00002 -0.00012 -0.00044
Cl24 0.00004 -0.00011 0.00034
Xe1 0.00015 0.00001 0.00018
Xe2 0.00000 -0.00013 -0.00019
Xe3 0.00006 0.00002 0.00008
Xe4 -0.00021 -0.00029 -0.00018
Xe5 0.00020 -0.00020 -0.00025
Xe6 0.00011 0.00031 -0.00007
Xe7 0.00006 0.00018 -0.00004
Xe8 0.00283 -0.00094 -0.00009
Xe9 -0.00006 -0.00005 -0.00009
Xe10 -0.00027 -0.00003 0.00010

Cl18 moved by -0.01500 0.00001 -0.00001
Be1 0.00003 -0.00046 -0.00063
Be2 0.00001 -0.00032 -0.00063
Cl1 -0.00018 0.00073 0.00101
Cl2 0.00012 0.00014 0.00025
Cl3 -0.00045 0.00058 0.00205
Cl4 -0.00006 0.00054 0.00012
Cl5 0.00033 -0.00028 -0.00031
Cl6 0.00029 0.00055 0.00020
Cl7 -0.00097 0.00081 0.00095
Cl8 0.00008 -0.00025 -0.00001
Cl9 0.00003 0.00008 0.00016
Cl10 -0.00031 -0.00049 -0.00041
Cl11 0.00086 0.00032 -0.00011
Cl12 -0.00057 -0.00078 0.00057
Cl13 0.00039 0.00120 -0.00048
Cl14 -0.00058 -0.00033 -0.00028
Cl15 -0.00001 0.00025 0.00009
Cl16 -0.00027 0.00027 0.00005
Cl17 -0.15336 0.08957 -0.03791
Cl18 0.16781 -0.09727 0.04005
Cl19 0.00009 0.00008 0.00032
Cl20 -0.00019 -0.00047 0.00000
Cl21 0.00044 0.00022 0.00014
Cl22 -0.01090 0.00591 -0.00486
Cl23 0.00001 -0.00015 -0.00039
Cl24 0.00004 -0.00003 0.00028
Xe1 0.00014 0.00001 0.00018
Xe2 0.00001 -0.00011 -0.00018
Xe3 0.00005 -0.00002 0.00005
Xe4 -0.00017 -0.00028 -0.00010
Xe5 0.00021 -0.00018 -0.00027
Xe6 0.00015 -0.00012 -0.00009
Xe7 0.00012 0.00020 -0.00008
Xe8 -0.00304 0.00029 0.00013
Xe9 0.00009 -0.00021 0.00004
Xe10 -0.00023 -0.00003 0.00009

Cl18 moved by 0.00017 0.01500 -0.00002
Be1 0.00006 -0.00050 -0.00081
Be2 -0.00004 -0.00030 -0.00077
Cl1 -0.00008 0.00054 0.00108
Cl2 0.00012 0.00014 0.00026
Cl3 -0.00064 0.00023 0.00148
Cl4 -0.00007 0.00054 0.00011
Cl5 0.00072 0.00026 -0.00083
Cl6 0.00022 0.00058 0.00022
Cl7 -0.00140 0.00068 0.00177
Cl8 0.00014 -0.00008 -0.00005
Cl9 0.00004 0.00007 0.00014
Cl10 0.00048 0.00129 0.00049
Cl11 0.00085 0.00032 -0.00011
Cl12 -0.00058 -0.00077 0.00059
Cl13 0.00037 0.00119 -0.00049
Cl14 -0.00060 -0.00035 -0.00027
Cl15 0.00002 0.00055 0.00044
Cl16 -0.00028 0.00029 0.00006
Cl17 -0.09378 0.06418 -0.02486
Cl18 0.09784 -0.07264 0.02450
Cl19 0.00009 0.00010 0.00031
Cl20 -0.00023 -0.00054 0.00004
Cl21 0.00065 0.00256 -0.00122
Cl22 -0.00482 -0.00050 -0.00145
Cl23 0.00001 -0.00016 -0.00039
Cl24 0.00004 -0.00002 0.00028
Xe1 0.00014 0.00001 0.00018
Xe2 0.00000 -0.00013 -0.00017
Xe3 0.00003 -0.00007 0.00005
Xe4 -0.00015 -0.00030 -0.00010
Xe5 0.00021 -0.00018 -0.00026
Xe6 0.00020 0.00198 0.00005
Xe7 0.00013 0.00021 -0.00009
Xe8 0.00041 0.00097 -0.00030
Xe9 0.00009 -0.00020 0.00005
Xe10 -0.00022 -0.00002 0.00009

Cl18 moved by -0.00017 -0.01500 0.00002
Be1 0.00011 -0.00008 0.00080
Be2 -0.00008 -0.00007 0.00091
Cl1 0.00013 0.00010 -0.00043
Cl2 0.00010 0.00025 -0.00050
Cl3 0.00095 -0.00039 -0.00099
Cl4 -0.00008 -0.00004 -0.00019
Cl5 -0.00044 -0.00068 0.00050
Cl6 0.00055 0.00025 0.00005
Cl7 0.00143 -0.00126 -0.00135
Cl8 -0.00036 0.00007 0.00083
Cl9 0.00005 0.00007 0.00015
Cl10 -0.00107 -0.00139 -0.00090
Cl11 0.00116 0.00040 -0.00030
Cl12 -0.00047 -0.00076 0.00047
Cl13 0.00045 0.00124 -0.00046
Cl14 -0.00063 -0.00039 -0.00023
Cl15 0.00020 0.00032 0.00009
Cl16 -0.00029 0.00030 0.00004
Cl17 0.09565 -0.06451 0.02337
Cl18 -0.09999 0.07286 -0.02429
Cl19 0.00015 0.00005 0.00031
Cl20 -0.00012 -0.00031 -0.00013
Cl21 -0.00062 -0.00070 0.00031
Cl22 0.00383 -0.00140 0.00228
Cl23 -0.00002 -0.00011 -0.00044
Cl24 0.00004 -0.00012 0.00034
Xe1 0.00014 0.00001 0.00019
Xe2 0.00001 -0.00011 -0.00020
Xe3 0.00009 0.00007 0.00007
Xe4 -0.00023 -0.00027 -0.00017
Xe5 0.00020 -0.00019 -0.00025
Xe6 0.00006 -0.00168 -0.00019
Xe7 0.00004 0.00017 -0.00003
Xe8 -0.00059 -0.00160 0.00035
Xe9 -0.00006 -0.00006 -0.00009
Xe10 -0.00029 -0.00003 0.00009

Cl18 moved by 0.00129 0.00433 0.01430
Be1 0.00067 -0.00058 0.00039
Be2 -0.00071 -0.00038 0.00064
Cl1 0.00053 0.00020 0.00152
Cl2 0.00015 0.00030 -0.00056
Cl3 -0.00089 0.00067 0.00022
Cl4 -0.00013 0.00013 -0.00018
Cl5 -0.00001 -0.00030 0.00001
Cl6 0.00042 0.00037 0.00012
Cl7 -0.00249 0.00218 0.00460
Cl8 -0.00021 0.00002 -0.00078
Cl9 0.00008 0.00006 0.00012
Cl10 0.00032 0.00117 0.00032
Cl11 0.00107 0.00038 -0.00026
Cl12 -0.00053 -0.00078 0.00053
Cl13 0.00044 0.00123 -0.00049
Cl14 -0.00064 -0.00040 -0.00023
Cl15 -0.00006 0.00061 0.00062
Cl16 -0.00030 0.00032 0.00005
Cl17 0.02444 -0.01329 0.01120
Cl18 -0.02360 0.01074 -0.01754
Cl19 0.00014 0.00007 0.00030
Cl20 -0.00016 -0.00040 -0.00007
Cl21 -0.00006 0.00034 -0.00075
Cl22 0.00200 -0.00270 0.00076
Cl23 -0.00002 -0.00013 -0.00043
Cl24 0.00005 -0.00009 0.00032
Xe1 0.00013 0.00004 0.00019
Xe2 0.00000 -0.00013 -0.00018
Xe3 0.00008 0.00000 0.00006
Xe4 -0.00020 -0.00027 -0.00017
Xe5 0.00020 -0.00020 -0.00025
Xe6 0.00014 0.00096 -0.00002
Xe7 0.00007 0.00019 -0.00006
Xe8 -0.00062 -0.00025 -0.00002
Xe9 -0.00005 -0.00005 -0.00008
Xe10 -0.00026 -0.00002 0.00009

Cl18 moved by -0.00129 -0.00433 -0.01430
Be1 -0.00047 -0.00002 -0.00036
Be2 0.00055 -0.00001 -0.00047
Cl1 -0.00046 0.00046 -0.00075
Cl2 0.00007 0.00009 0.00030
Cl3 0.00121 -0.00082 0.00022
Cl4 -0.00002 0.00037 0.00009
Cl5 0.00031 -0.00010 -0.00036
Cl6 0.00035 0.00046 0.00015
Cl7 0.00261 -0.00288 -0.00441
Cl8 0.00001 -0.00004 0.00158
Cl9 0.00002 0.00009 0.00017
Cl10 -0.00090 -0.00126 -0.00072
Cl11 0.00094 0.00034 -0.00015
Cl12 -0.00052 -0.00074 0.00052
Cl13 0.00039 0.00120 -0.00046
Cl14 -0.00059 -0.00034 -0.00027
Cl15 0.00027 0.00026 -0.00010
Cl16 -0.00027 0.00028 0.00005
Cl17 -0.02733 0.01394 -0.01455
Cl18 0.02599 -0.01126 0.01971
Cl19 0.00010 0.00008 0.00032
Cl20 -0.00019 -0.00045 -0.00002
Cl21 0.00013 0.00165 -0.00027
Cl22 -0.00295 0.00072 0.00019
Cl23 0.00001 -0.00013 -0.00041
Cl24 0.00003 -0.00005 0.00030
Xe1 0.00016 -0.00001 0.00018
Xe2 0.00001 -0.00011 -0.00019
Xe3 0.00003 0.00001 0.00007
Xe4 -0.00018 -0.00029 -0.00011
Xe5 0.00022 -0.00018 -0.00027
Xe6 0.00011 -0.00075 -0.00014
Xe7 0.00010 0.00019 -0.00006
Xe8 0.00042 -0.00045 0.00007
Xe9 0.00007 -0.00020 0.00004
Xe10 -0.00024 -0.00003 0.00009

Cl19 moved by 0.01500 -0.00001 0.00001
Be1 -0.00050 -0.00093 0.00046
Be2 0.00056 -0.00076 0.00054
Cl1 0.00006 0.00071 0.00025
Cl2 0.00020 0.00047 -0.00073
Cl3 0.00015 0.00007 0.00002
Cl4 0.00008 0.00074 -0.00046
Cl5 0.00094 0.00058 -0.00142
Cl6 -0.00003 0.00060 0.00054
Cl7 -0.00012 -0.00022 0.00021
Cl8 0.00008 -0.00013 0.00037
Cl9 0.00020 -0.00009 0.00006
Cl10 -0.00022 0.00000 -0.00018
Cl11 0.00110 0.00043 -0.00061
Cl12 -0.00004 -0.00030 0.00015
Cl13 0.00092 0.00069 0.00164
Cl14 -0.00049 0.00005 0.00035
Cl15 0.00015 0.00046 0.00024
Cl16 -0.00057 0.00055 0.00018
Cl17 -0.00095 0.00013 -0.00127
Cl18 0.00074 -0.00015 0.00063
Cl19 -0.13448 -0.09151 0.07815
Cl20 0.12724 0.09388 -0.08027
Cl21 0.00012 0.00109 -0.00054
Cl22 -0.00049 -0.00104 0.00047
Cl23 -0.00009 -0.00015 -0.00055
Cl24 0.00021 -0.00016 0.00048
Xe1 -0.00013 -0.00025 0.00038
Xe2 0.00000 -0.00012 -0.00019
Xe3 -0.00004 -0.00005 0.00013
Xe4 -0.00017 -0.00030 -0.00013
Xe5 0.00022 -0.00020 -0.00029
Xe6 0.00014 0.00010 -0.00009
Xe7 0.00483 -0.00195 0.00202
Xe8 -0.00011 -0.00035 0.00003
Xe9 0.00001 -0.00013 -0.00002
Xe10 0.00049 -0.00174 -0.00054

Cl19 moved by -0.01500 0.00001 -0.00001
Be1 0.00070 0.00035 -0.00047
Be2 -0.00070 0.00040 -0.00041
Cl1 -0.00001 -0.00006 0.00041
Cl2 0.00002 -0.00008 0.00051
Cl3 0.00018 -0.00023 0.00045
Cl4 -0.00022 -0.00026 0.00037
Cl5 -0.00066 -0.00094 0.00109
Cl6 0.00084 0.00021 -0.00028
Cl7 0.00014 -0.00037 0.00025
Cl8 -0.00030 0.00013 0.00041
Cl9 -0.00011 0.00024 0.00024
Cl10 -0.00036 -0.00004 -0.00020
Cl11 0.00091 0.00028 0.00019
Cl12 -0.00102 -0.00124 0.00090
Cl13 -0.00007 0.00176 -0.00259
Cl14 -0.00072 -0.00077 -0.00084
Cl15 0.00008 0.00042 0.00028
Cl16 0.00001 0.00003 -0.00008
Cl17 -0.00082 0.00002 -0.00126
Cl18 0.00068 -0.00008 0.00058
Cl19 0.12957 0.08574 -0.07248
Cl20 -0.12260 -0.08886 0.07516
Cl21 -0.00006 0.00087 -0.00045
Cl22 -0.00047 -0.00091 0.00044
Cl23 0.00008 -0.00010 -0.00028
Cl24 -0.00013 0.00001 0.00013
Xe1 0.00044 0.00029 -0.00002
Xe2 0.00001 -0.00012 -0.00018
Xe3 0.00016 0.00006 0.00000
Xe4 -0.00021 -0.00026 -0.00015
Xe5 0.00019 -0.00017 -0.00023
Xe6 0.00012 0.00010 -0.00007
Xe7 -0.00455 0.00233 -0.00214
Xe8 -0.00011 -0.00033 0.00003
Xe9 0.00001 -0.00012 -0.00003
Xe10 -0.00099 0.00170 0.00073

Cl19 moved by 0.00017 0.01500 -0.00002
Be1 -0.00045 -0.00118 0.00031
Be2 0.00054 -0.00106 0.00060
Cl1 0.00007 0.00073 0.00025
Cl2 0.00018 0.00070 -0.00072
Cl3 0.00007 0.00012 0.00004
Cl4 -0.00088 0.00151 0.00037
Cl5 0.00105 0.00168 -0.00133
Cl6 0.00077 -0.00039 0.00006
Cl7 -0.00007 -0.00023 0.00022
Cl8 0.00003 -0.00009 0.00037
Cl9 -0.00001 0.00008 0.00017
Cl10 -0.00026 -0.00003 -0.00017
Cl11 0.00105 0.00046 -0.00046
Cl12 -0.00019 -0.00029 0.00019
Cl13 0.00020 0.00052 0.00002
Cl14 -0.00037 0.00012 0.00016
Cl15 0.00015 0.00047 0.00023
Cl16 -0.00021 0.00026 0.00002
Cl17 -0.00086 0.00007 -0.00123
Cl18 0.00071 -0.00009 0.00060
Cl19 -0.09227 -0.08469 0.06158
Cl20 0.09528 0.07645 -0.06166
Cl21 -0.00005 0.00090 -0.00030
Cl22 -0.00043 -0.00092 0.00034
Cl23 -0.00005 -0.00007 -0.00048
Cl24 0.00013 -0.00018 0.00041
Xe1 -0.00009 -0.00022 0.00038
Xe2 0.00000 -0.00012 -0.00019
Xe3 -0.00006 -0.00006 0.00016
Xe4 -0.00018 -0.00030 -0.00014
Xe5 0.00020 -0.00019 -0.00026
Xe6 0.00014 0.00010 -0.00010
Xe7 -0.00293 0.00239 -0.00087
Xe8 -0.00011 -0.00034 0.00003
Xe9 0.00001 -0.00013 -0.00004
Xe10 -0.00115 0.00404 0.00145

Cl19 moved by -0.00017 -0.01500 0.00002
Be1 0.00065 0.00061 -0.00032
Be2 -0.00068 0.00070 -0.00046
Cl1 -0.00002 -0.00009 0.00041
Cl2 0.00003 -0.00034 0.00048
Cl3 0.00025 -0.00028 0.00042
Cl4 0.00076 -0.00105 -0.00048
Cl5 -0.00075 -0.00206 0.00098
Cl6 0.00002 0.00121 0.00020
Cl7 0.00009 -0.00035 0.00023
Cl8 -0.00025 0.00009 0.00040
Cl9 0.00009 0.00008 0.00013
Cl10 -0.00032 -0.00002 -0.00021
Cl11 0.00095 0.00026 0.00004
Cl12 -0.00087 -0.00124 0.00088
Cl13 0.00064 0.00191 -0.00095
Cl14 -0.00084 -0.00084 -0.00064
Cl15 0.00007 0.00040 0.00029
Cl16 -0.00035 0.00032 0.00007
Cl17 -0.00091 0.00008 -0.00129
Cl18 0.00072 -0.00014 0.00062
Cl19 0.08829 0.08369 -0.05832
Cl20 -0.09149 -0.07625 0.05889
Cl21 0.00011 0.00107 -0.00069
Cl22 -0.00054 -0.00103 0.00057
Cl23 0.00004 -0.00019 -0.00035
Cl24 -0.00005 0.00004 0.00021
Xe1 0.00038 0.00026 -0.00002
Xe2 0.00001 -0.00012 -0.00018
Xe3 0.00017 0.00007 -0.00004
Xe4 -0.00020 -0.00026 -0.00014
Xe5 0.00021 -0.00018 -0.00025
Xe6 0.00012 0.00011 -0.00005
Xe7 0.00320 -0.00207 0.00072
Xe8 -0.00011 -0.00033 0.00004
Xe9 0.00001 -0.00012 -0.00001
Xe10 0.00057 -0.00390 -0.00119

Cl19 moved by 0.00129 0.00433 0.01430
Be1 0.00034 -0.00022 -0.00009
Be2 -0.00031 -0.00013 0.00013
Cl1 0.00003 0.00017 0.00032
Cl2 0.00012 0.00030 -0.00001
Cl3 0.00011 -0.00010 0.00019
Cl4 -0.00064 0.00035 0.00041
Cl5 -0.00075 -0.00058 0.00021
Cl6 0.00069 0.00030 -0.00001
Cl7 0.00004 -0.00033 0.00024
Cl8 -0.00019 0.00007 0.00039
Cl9 -0.00009 0.00021 0.00021
Cl10 -0.00029 -0.00002 -0.00019
Cl11 0.00162 0.00071 -0.00011
Cl12 -0.00037 -0.00144 0.00176
Cl13 0.00058 0.00075 0.00320
Cl14 -0.00003 0.00012 0.00113
Cl15 0.00011 0.00044 0.00025
Cl16 -0.00001 0.00005 -0.00006
Cl17 -0.00088 0.00007 -0.00126
Cl18 0.00071 -0.00012 0.00060
Cl19 0.03524 0.02472 -0.03962
Cl20 -0.03693 -0.02685 0.03022
Cl21 -0.00002 0.00098 -0.00054
Cl22 -0.00047 -0.00100 0.00048
Cl23 0.00005 -0.00015 -0.00036
Cl24 -0.00003 0.00001 0.00026
Xe1 0.00022 0.00010 0.00011
Xe2 0.00000 -0.00012 -0.00019
Xe3 0.00003 -0.00001 0.00007
Xe4 -0.00017 -0.00030 -0.00014
Xe5 0.00018 -0.00017 -0.00024
Xe6 0.00013 0.00009 -0.00010
Xe7 0.00220 -0.00017 0.00183
Xe8 -0.00011 -0.00034 0.00003
Xe9 0.00002 -0.00012 -0.00003
Xe10 -0.00113 0.00272 0.00093

Cl19 moved by -0.00129 -0.00433 -0.01430
Be1 -0.00016 -0.00038 0.00008
Be2 0.00018 -0.00025 0.00000
Cl1 0.00002 0.00048 0.00034
Cl2 0.00010 0.00010 -0.00023
Cl3 0.00021 -0.00006 0.00027
Cl4 0.00054 0.00011 -0.00052
Cl5 0.00104 0.00019 -0.00056
Cl6 0.00009 0.00053 0.00028
Cl7 -0.00002 -0.00025 0.00021
Cl8 -0.00002 -0.00007 0.00039
Cl9 0.00018 -0.00006 0.00008
Cl10 -0.00028 -0.00002 -0.00019
Cl11 0.00042 0.00003 -0.00028
Cl12 -0.00069 -0.00008 -0.00072
Cl13 0.00018 0.00171 -0.00439
Cl14 -0.00116 -0.00081 -0.00151
Cl15 0.00011 0.00044 0.00028
Cl16 -0.00056 0.00053 0.00016
Cl17 -0.00090 0.00009 -0.00126
Cl18 0.00072 -0.00012 0.00062
Cl19 -0.03457 -0.02457 0.03922
Cl20 0.03619 0.02588 -0.02919
Cl21 0.00009 0.00099 -0.00046
Cl22 -0.00049 -0.00096 0.00043
Cl23 -0.00006 -0.00011 -0.00047
Cl24 0.00011 -0.00015 0.00037
Xe1 0.00007 -0.00008 0.00026
Xe2 0.00000 -0.00012 -0.00018
Xe3 0.00008 0.00001 0.00006
Xe4 -0.00021 -0.00027 -0.00013
Xe5 0.00023 -0.00020 -0.00028
Xe6 0.00012 0.00011 -0.00006
Xe7 -0.00205 0.00052 -0.00189
Xe8 -0.00011 -0.00034 0.00004
Xe9 0.00001 -0.00013 -0.00001
Xe10 0.00059 -0.00271 -0.00074

Cl20 moved by 0.01500 -0.00001 0.00001
Be1 0.00060 0.00033 -0.00017
Be2 -0.00061 0.00043 -0.00017
Cl1 0.00000 -0.00013 0.00034
Cl2 0.00010 0.00003 0.00020
Cl3 0.00021 -0.00021 0.00025
Cl4 0.00013 -0.00105 -0.00033
Cl5 0.00014 0.00051 0.00057
Cl6 0.00099 -0.00033 -0.00050
Cl7 0.00004 -0.00034 0.00023
Cl8 -0.00025 0.00007 0.00040
Cl9 -0.00005 0.00018 0.00019
Cl10 -0.00027 0.00000 -0.00020
Cl11 0.00121 0.00046 -0.00037
Cl12 -0.00012 -0.00080 0.00146
Cl13 0.00122 0.00140 -0.00129
Cl14 -0.00049 -0.00041 0.00020
Cl15 0.00008 0.00041 0.00027
Cl16 -0.00008 0.00012 -0.00003
Cl17 -0.00097 0.00012 -0.00131
Cl18 0.00073 -0.00017 0.00064
Cl19 0.12260 0.08898 -0.07461
Cl20 -0.13057 -0.09358 0.07821
Cl21 0.00018 0.00126 -0.00076
Cl22 -0.00052 -0.00112 0.00059
Cl23 0.00005 -0.00015 -0.00035
Cl24 -0.00005 0.00001 0.00022
Xe1 0.00035 0.00018 0.00003
Xe2 0.00000 -0.00012 -0.00018
Xe3 0.00011 0.00002 0.00003
Xe4 -0.00010 -0.00034 -0.00016
Xe5 0.00020 -0.00018 -0.00024
Xe6 0.00012 0.00011 -0.00006
Xe7 0.00478 0.00408 -0.00356
Xe8 -0.00010 -0.00034 0.00004
Xe9 0.00001 -0.00012 -0.00003
Xe10 0.00033 0.00066 0.00043

Cl20 moved by -0.01500 0.00001 -0.00001
Be1 -0.00042 -0.00091 0.00018
Be2 0.00048 -0.00080 0.00032
Cl1 0.00005 0.00077 0.00031
Cl2 0.00012 0.00036 -0.00045
Cl3 0.00012 0.00005 0.00020
Cl4 -0.00029 0.00154 0.00025
Cl5 0.00017 -0.00085 -0.00090
Cl6 -0.00018 0.00108 0.00076
Cl7 -0.00003 -0.00024 0.00022
Cl8 0.00003 -0.00008 0.00038
Cl9 0.00014 -0.00003 0.00010
Cl10 -0.00030 -0.00004 -0.00018
Cl11 0.00080 0.00026 -0.00004
Cl12 -0.00093 -0.00075 -0.00039
Cl13 -0.00040 0.00102 0.00030
Cl14 -0.00074 -0.00034 -0.00069
Cl15 0.00014 0.00047 0.00025
Cl16 -0.00048 0.00047 0.00013
Cl17 -0.00081 0.00004 -0.00122
Cl18 0.00069 -0.00006 0.00058
Cl19 -0.12724 -0.09464 0.08016
Cl20 0.13503 0.09855 -0.08322
Cl21 -0.00011 0.00071 -0.00025
Cl22 -0.00044 -0.00084 0.00032
Cl23 -0.00005 -0.00011 -0.00048
Cl24 0.00013 -0.00015 0.00040
Xe1 -0.00005 -0.00016 0.00033
Xe2 0.00000 -0.00012 -0.00019
Xe3 0.00000 -0.00002 0.00010
Xe4 -0.00028 -0.00023 -0.00012
Xe5 0.00022 -0.00020 -0.00028
Xe6 0.00013 0.00009 -0.00010
Xe7 -0.00457 -0.00368 0.00343
Xe8 -0.00012 -0.00034 0.00003
Xe9 0.00001 -0.00013 -0.00002
Xe10 -0.00083 -0.00070 -0.00023

Cl20 moved by 0.00017 0.01500 -0.00002
Be1 0.00021 0.00043 -0.00019
Be2 -0.00022 0.00053 -0.00023
Cl1 0.00000 0.00019 0.00038
Cl2 0.00010 0.00000 0.00024
Cl3 0.00022 -0.00027 0.00038
Cl4 0.00002 0.00173 0.00060
Cl5 -0.00035 -0.00152 0.00135
Cl6 0.00040 0.00465 -0.00084
Cl7 0.00002 -0.00035 0.00022
Cl8 -0.00026 0.00006 0.00041
Cl9 -0.00005 0.00020 0.00018
Cl10 -0.00023 0.00003 -0.00021
Cl11 0.00122 0.00043 -0.00030
Cl12 -0.00118 -0.00102 0.00013
Cl13 0.00108 0.00182 -0.00130
Cl14 -0.00054 -0.00034 0.00010
Cl15 0.00006 0.00039 0.00030
Cl16 -0.00010 0.00007 -0.00003
Cl17 -0.00107 0.00017 -0.00134
Cl18 0.00076 -0.00023 0.00067
Cl19 0.09106 0.07591 -0.05801
Cl20 -0.09590 -0.08546 0.06093
Cl21 0.00050 0.00165 -0.00124
Cl22 -0.00069 -0.00139 0.00086
Cl23 0.00003 -0.00020 -0.00038
Cl24 -0.00001 -0.00002 0.00025
Xe1 0.00030 0.00014 0.00008
Xe2 0.00001 -0.00012 -0.00018
Xe3 0.00014 0.00004 -0.00001
Xe4 -0.00006 -0.00042 -0.00015
Xe5 0.00020 -0.00018 -0.00024
Xe6 0.00012 0.00011 -0.00009
Xe7 0.00471 0.00272 -0.00324
Xe8 -0.00009 -0.00035 0.00004
Xe9 0.00001 -0.00012 -0.00003
Xe10 -0.00041 0.00073 0.00086

Cl20 moved by -0.00017 -0.01500 0.00002
Be1 -0.00001 -0.00101 0.00019
Be2 0.00008 -0.00090 0.00038
Cl1 0.00005 0.00044 0.00027
Cl2 0.00012 0.00040 -0.00048
Cl3 0.00011 0.00011 0.00008
Cl4 -0.00015 -0.00137 -0.00074
Cl5 0.00063 0.00111 -0.00165
Cl6 0.00037 -0.00361 0.00106
Cl7 -0.00001 -0.00024 0.00023
Cl8 0.00004 -0.00007 0.00036
Cl9 0.00014 -0.00005 0.00012
Cl10 -0.00033 -0.00007 -0.00017
Cl11 0.00079 0.00029 -0.00011
Cl12 0.00012 -0.00051 0.00094
Cl13 -0.00027 0.00059 0.00036
Cl14 -0.00069 -0.00040 -0.00060
Cl15 0.00016 0.00049 0.00023
Cl16 -0.00047 0.00052 0.00012
Cl17 -0.00071 -0.00001 -0.00119
Cl18 0.00067 0.00000 0.00055
Cl19 -0.09483 -0.07680 0.06127
Cl20 0.09958 0.08561 -0.06365
Cl21 -0.00043 0.00033 0.00022
Cl22 -0.00028 -0.00057 0.00006
Cl23 -0.00004 -0.00007 -0.00046
Cl24 0.00009 -0.00013 0.00037
Xe1 -0.00001 -0.00011 0.00028
Xe2 0.00000 -0.00012 -0.00019
Xe3 -0.00003 -0.00003 0.00014
Xe4 -0.00031 -0.00015 -0.00013
Xe5 0.00022 -0.00019 -0.00028
Xe6 0.00014 0.00009 -0.00007
Xe7 -0.00452 -0.00235 0.00313
Xe8 -0.00013 -0.00033 0.00002
Xe9 0.00001 -0.00013 -0.00002
Xe10 -0.00011 -0.00075 -0.00065

Cl20 moved by 0.00129 0.00433 0.01430
Be1 -0.00029 -0.00059 -0.00005
Be2 0.00035 -0.00050 -0.00001
Cl1 0.00003 0.00076 0.00038
Cl2 0.00010 0.00031 -0.00016
Cl3 0.00016 -0.00006 0.00035
Cl4 -0.00032 0.00221 0.00053
Cl5 0.00077 0.00005 -0.00009
Cl6 -0.00001 0.00104 0.00009
Cl7 0.00000 -0.00028 0.00021
Cl8 -0.00009 -0.00003 0.00037
Cl9 0.00010 0.00002 0.00012
Cl10 -0.00028 -0.00002 -0.00020
Cl11 0.00084 0.00034 0.00045
Cl12 0.00070 -0.00028 0.00197
Cl13 0.00069 0.00081 0.00074
Cl14 -0.00097 -0.00062 0.00001
Cl15 0.00011 0.00044 0.00027
Cl16 -0.00040 0.00037 0.00008
Cl17 -0.00083 0.00005 -0.00123
Cl18 0.00069 -0.00007 0.00058
Cl19 -0.03670 -0.02681 0.02967
Cl20 0.03752 0.02537 -0.03472
Cl21 -0.00001 0.00080 -0.00023
Cl22 -0.00045 -0.00084 0.00031
Cl23 -0.00003 -0.00011 -0.00044
Cl24 0.00008 -0.00014 0.00035
Xe1 0.00009 -0.00002 0.00022
Xe2 0.00000 -0.00012 -0.00019
Xe3 0.00006 0.00002 0.00007
Xe4 -0.00026 -0.00025 -0.00012
Xe5 0.00022 -0.00019 -0.00027
Xe6 0.00014 0.00008 -0.00013
Xe7 -0.00199 -0.00171 0.00036
Xe8 -0.00011 -0.00034 0.00002
Xe9 0.00001 -0.00013 -0.00004
Xe10 0.00006 0.00044 0.00073

Cl20 moved by -0.00129 -0.00433 -0.01430
Be1 0.00048 0.00000 0.00006
Be2 -0.00049 0.00013 0.00015
Cl1 0.00002 -0.00012 0.00027
Cl2 0.00012 0.00009 -0.00008
Cl3 0.00017 -0.00010 0.00011
Cl4 0.00020 -0.00178 -0.00063
Cl5 -0.00046 -0.00038 -0.00031
Cl6 0.00080 -0.00026 0.00018
Cl7 0.00001 -0.00031 0.00024
Cl8 -0.00013 0.00002 0.00041
Cl9 -0.00001 0.00013 0.00017
Cl10 -0.00029 -0.00002 -0.00018
Cl11 0.00117 0.00038 -0.00085
Cl12 -0.00182 -0.00127 -0.00097
Cl13 0.00007 0.00164 -0.00179
Cl14 -0.00026 -0.00012 -0.00042
Cl15 0.00011 0.00043 0.00026
Cl16 -0.00017 0.00022 0.00002
Cl17 -0.00095 0.00011 -0.00130
Cl18 0.00074 -0.00016 0.00064
Cl19 0.03730 0.02706 -0.03016
Cl20 -0.03815 -0.02626 0.03586
Cl21 0.00007 0.00116 -0.00076
Cl22 -0.00050 -0.00111 0.00060
Cl23 0.00002 -0.00015 -0.00039
Cl24 0.00000 -0.00001 0.00027
Xe1 0.00020 0.00005 0.00015
Xe2 0.00000 -0.00012 -0.00018
Xe3 0.00005 -0.00001 0.00006
Xe4 -0.00012 -0.00032 -0.00016
Xe5 0.00020 -0.00018 -0.00025
Xe6 0.00011 0.00012 -0.00003
Xe7 0.00217 0.00209 -0.00048
Xe8 -0.00011 -0.00033 0.00004
Xe9 0.00001 -0.00012 -0.00001
Xe10 -0.00058 -0.00047 -0.00053

Cl21 moved by 0.01500 -0.00001 0.00001
Be1 0.00006 0.00019 0.00028
Be2 -0.00002 0.00028 0.00035
Cl1 0.00000 0.00013 0.00032
Cl2 0.00011 0.00014 -0.00031
Cl3 0.00017 -0.00018 0.00011
Cl4 -0.00009 -0.00008 -0.00013
Cl5 0.00186 -0.00256 0.00182
Cl6 0.00424 0.00030 0.00129
Cl7 -0.00013 -0.00029 0.00020
Cl8 -0.00017 -0.00004 0.00042
Cl9 0.00005 0.00011 0.00015
Cl10 0.00009 0.00030 -0.00047
Cl11 0.00110 0.00038 -0.00023
Cl12 -0.00019 -0.00130 0.00049
Cl13 0.00050 0.00146 -0.00066
Cl14 -0.00058 -0.00035 -0.00026
Cl15 -0.00006 0.00022 0.00077
Cl16 -0.00024 0.00022 0.00002
Cl17 -0.00012 -0.00108 -0.00076
Cl18 0.00032 0.00055 0.00033
Cl19 0.00021 -0.00001 0.00027
Cl20 -0.00003 0.00004 -0.00024
Cl21 -0.09137 -0.09685 0.05303
Cl22 0.08171 0.09833 -0.05651
Cl23 -0.00003 -0.00015 -0.00045
Cl24 0.00005 -0.00007 0.00035
Xe1 0.00014 0.00001 0.00017
Xe2 0.00002 -0.00012 -0.00018
Xe3 0.00326 0.00074 -0.00007
Xe4 -0.00076 0.00010 0.00014
Xe5 0.00018 -0.00018 -0.00025
Xe6 0.00013 0.00010 -0.00007
Xe7 -0.00004 0.00013 0.00001
Xe8 -0.00006 -0.00032 0.00001
Xe9 0.00001 -0.00012 -0.00002
Xe10 -0.00033 -0.00002 0.00010

Cl21 moved by -0.01500 0.00001 -0.00001
Be1 0.00012 -0.00079 -0.00029
Be2 -0.00010 -0.00066 -0.00022
Cl1 0.00004 0.00053 0.00034
Cl2 0.00011 0.00025 0.00007
Cl3 0.00016 0.00002 0.00036
Cl4 -0.00006 0.00059 0.00005
Cl5 -0.00172 0.00220 -0.00217
Cl6 -0.00345 0.00045 -0.00083
Cl7 0.00014 -0.00029 0.00025
Cl8 -0.00004 0.00003 0.00035
Cl9 0.00005 0.00004 0.00014
Cl10 -0.00067 -0.00035 0.00010
Cl11 0.00091 0.00034 -0.00018
Cl12 -0.00086 -0.00022 0.00056
Cl13 0.00032 0.00098 -0.00028
Cl14 -0.00065 -0.00038 -0.00023
Cl15 0.00029 0.00065 -0.00025
Cl16 -0.00033 0.00038 0.00008
Cl17 -0.00158 0.00117 -0.00173
Cl18 0.00104 -0.00073 0.00086
Cl19 0.00002 0.00015 0.00035
Cl20 -0.00032 -0.00089 0.00015
Cl21 0.09041 0.09461 -0.05163
Cl22 -0.08151 -0.09593 0.05496
Cl23 0.00002 -0.00011 -0.00038
Cl24 0.00003 -0.00008 0.00027
Xe1 0.00015 0.00002 0.00019
Xe2 -0.00001 -0.00012 -0.00019
Xe3 -0.00314 -0.00082 0.00010
Xe4 0.00039 -0.00068 -0.00044
Xe5 0.00023 -0.00019 -0.00026
Xe6 0.00013 0.00010 -0.00008
Xe7 0.00021 0.00025 -0.00014
Xe8 -0.00016 -0.00036 0.00005
Xe9 0.00001 -0.00013 -0.00003
Xe10 -0.00018 -0.00004 0.00009

Cl21 moved by 0.00017 0.01500 -0.00002
Be1 0.00000 0.00042 0.00033
Be2 0.00003 0.00052 0.00045
Cl1 0.00014 -0.00022 0.00029
Cl2 0.00012 0.00011 -0.00038
Cl3 0.00015 -0.00028 0.00007
Cl4 -0.00011 -0.00026 -0.00017
Cl5 0.00118 -0.00058 0.00130
Cl6 -0.00249 0.00123 0.00036
Cl7 -0.00026 -0.00029 0.00015
Cl8 -0.00021 -0.00008 0.00049
Cl9 0.00008 0.00010 0.00011
Cl10 0.00035 0.00043 -0.00047
Cl11 0.00118 0.00040 -0.00026
Cl12 -0.00056 -0.00129 0.00071
Cl13 0.00066 0.00188 -0.00078
Cl14 -0.00056 -0.00034 -0.00026
Cl15 -0.00008 0.00034 0.00092
Cl16 -0.00023 0.00020 0.00003
Cl17 0.00031 0.00285 -0.00313
Cl18 0.00147 0.00151 -0.00063
Cl19 0.00023 -0.00002 0.00032
Cl20 0.00010 0.00023 -0.00045
Cl21 -0.10035 -0.14131 0.06874
Cl22 0.09937 0.13249 -0.07223
Cl23 -0.00004 -0.00014 -0.00047
Cl24 0.00004 -0.00009 0.00038
Xe1 0.00015 0.00001 0.00017
Xe2 -0.00001 -0.00011 -0.00017
Xe3 -0.00009 0.00205 0.00248
Xe4 -0.00044 0.00080 0.00216
Xe5 0.00015 -0.00018 -0.00024
Xe6 0.00013 0.00009 -0.00007
Xe7 -0.00010 0.00009 0.00005
Xe8 0.00005 -0.00041 0.00011
Xe9 0.00001 -0.00013 -0.00002
Xe10 -0.00040 -0.00001 0.00007

Cl21 moved by -0.00017 -0.01500 0.00002
Be1 0.00018 -0.00103 -0.00036
Be2 -0.00016 -0.00091 -0.00033
Cl1 -0.00009 0.00088 0.00037
Cl2 0.00010 0.00029 0.00015
Cl3 0.00018 0.00012 0.00042
Cl4 -0.00003 0.00078 0.00009
Cl5 -0.00092 0.00016 -0.00168
Cl6 0.00341 -0.00043 -0.00022
Cl7 0.00028 -0.00028 0.00030
Cl8 0.00000 0.00007 0.00028
Cl9 0.00001 0.00004 0.00018
Cl10 -0.00093 -0.00049 0.00009
Cl11 0.00082 0.00032 -0.00015
Cl12 -0.00050 -0.00024 0.00035
Cl13 0.00016 0.00051 -0.00016
Cl14 -0.00067 -0.00040 -0.00023
Cl15 0.00031 0.00054 -0.00039
Cl16 -0.00035 0.00039 0.00006
Cl17 -0.00189 -0.00269 0.00055
Cl18 -0.00009 -0.00174 0.00186
Cl19 0.00001 0.00016 0.00030
Cl20 -0.00046 -0.00109 0.00037
Cl21 0.09365 0.13752 -0.06452
Cl22 -0.09385 -0.12852 0.06812
Cl23 0.00003 -0.00012 -0.00037
Cl24 0.00004 -0.00005 0.00024
Xe1 0.00014 0.00001 0.00020
Xe2 0.00002 -0.00013 -0.00020
Xe3 0.00020 -0.00208 -0.00241
Xe4 0.00008 -0.00139 -0.00241
Xe5 0.00026 -0.00020 -0.00028
Xe6 0.00012 0.00011 -0.00008
Xe7 0.00028 0.00030 -0.00017
Xe8 -0.00027 -0.00027 -0.00005
Xe9 0.00001 -0.00013 -0.00003
Xe10 -0.00010 -0.00004 0.00012

Cl21 moved by 0.00129 0.00433 0.01430
Be1 0.00021 -0.00075 -0.00023
Be2 -0.00022 -0.00064 -0.00009
Cl1 0.00020 0.00075 0.00042
Cl2 0.00014 0.00023 0.00005
Cl3 0.00015 -0.00001 0.00034
Cl4 -0.00006 0.00059 0.00002
Cl5 0.00188 0.00303 -0.00095
Cl6 0.00110 -0.00044 0.00371
Cl7 0.00005 -0.00027 0.00023
Cl8 -0.00006 0.00001 0.00037
Cl9 0.00007 0.00003 0.00013
Cl10 -0.00069 -0.00014 0.00063
Cl11 0.00096 0.00035 -0.00020
Cl12 -0.00065 -0.00033 0.00058
Cl13 0.00032 0.00109 -0.00032
Cl14 -0.00064 -0.00038 -0.00024
Cl15 0.00022 0.00038 0.00053
Cl16 -0.00034 0.00037 0.00007
Cl17 -0.00092 -0.00146 -0.00048
Cl18 0.00031 -0.00032 0.00025
Cl19 0.00011 0.00022 0.00022
Cl20 -0.00032 -0.00088 0.00032
Cl21 0.01484 0.01613 -0.02943
Cl22 -0.01781 -0.02073 0.01703
Cl23 0.00000 -0.00009 -0.00037
Cl24 0.00003 -0.00010 0.00029
Xe1 0.00015 0.00002 0.00018
Xe2 0.00000 -0.00013 -0.00020
Xe3 0.00023 0.00213 0.00233
Xe4 0.00055 0.00165 0.00519
Xe5 0.00022 -0.00019 -0.00028
Xe6 0.00013 0.00009 -0.00008
Xe7 0.00019 0.00024 -0.00013
Xe8 -0.00016 -0.00031 0.00000
Xe9 0.00001 -0.00013 -0.00003
Xe10 -0.00019 -0.00002 0.00012

Cl21 moved by -0.00129 -0.00433 -0.01430
Be1 -0.00003 0.00016 0.00024
Be2 0.00009 0.00027 0.00024
Cl1 -0.00015 -0.00010 0.00024
Cl2 0.00008 0.00016 -0.00030
Cl3 0.00017 -0.00015 0.00012
Cl4 -0.00009 -0.00009 -0.00011
Cl5 -0.00159 -0.00341 0.00076
Cl6 -0.00029 0.00121 -0.00337
Cl7 -0.00004 -0.00031 0.00022
Cl8 -0.00015 -0.00001 0.00041
Cl9 0.00003 0.00011 0.00016
Cl10 0.00013 0.00009 -0.00100
Cl11 0.00105 0.00037 -0.00021
Cl12 -0.00041 -0.00120 0.00048
Cl13 0.00051 0.00135 -0.00063
Cl14 -0.00059 -0.00036 -0.00026
Cl15 -0.00001 0.00049 -0.00010
Cl16 -0.00023 0.00022 0.00002
Cl17 -0.00090 0.00164 -0.00204
Cl18 0.00114 0.00008 0.00095
Cl19 0.00013 -0.00008 0.00040
Cl20 -0.00002 0.00004 -0.00041
Cl21 -0.01410 -0.01331 0.02688
Cl22 0.01613 0.01789 -0.01498
Cl23 -0.00001 -0.00017 -0.00046
Cl24 0.00005 -0.00005 0.00033
Xe1 0.00014 0.00001 0.00019
Xe2 0.00001 -0.00011 -0.00017
Xe3 -0.00009 -0.00219 -0.00224
Xe4 -0.00091 -0.00211 -0.00518
Xe5 0.00019 -0.00018 -0.00024
Xe6 0.00013 0.00011 -0.00008
Xe7 -0.00002 0.00014 0.00000
Xe8 -0.00006 -0.00037 0.00006
Xe9 0.00001 -0.00013 -0.00002
Xe10 -0.00032 -0.00004 0.00006

Cl22 moved by 0.01500 -0.00001 0.00001
Be1 0.00046 -0.00077 0.00041
Be2 -0.00048 -0.00068 0.00054
Cl1 0.00040 0.00129 0.00059
Cl2 0.00012 0.00034 -0.00032
Cl3 0.00021 0.00015 -0.00024
Cl4 -0.00009 0.00048 -0.00012
Cl5 0.00096 0.00469 -0.00341
Cl6 0.00001 -0.00015 0.00073
Cl7 0.00032 -0.00039 0.00009
Cl8 -0.00020 0.00010 0.00035
Cl9 0.00004 0.00005 0.00016
Cl10 -0.00067 -0.00042 -0.00093
Cl11 0.00102 0.00036 -0.00020
Cl12 -0.00053 -0.00043 0.00046
Cl13 0.00034 0.00100 -0.00037
Cl14 -0.00057 -0.00033 -0.00026
Cl15 0.00053 0.00117 0.00075
Cl16 -0.00030 0.00034 0.00006
Cl17 0.00223 0.00433 -0.00491
Cl18 0.01096 -0.00428 0.00346
Cl19 0.00011 0.00013 0.00030
Cl20 -0.00022 -0.00063 0.00005
Cl21 0.08101 0.09442 -0.05340
Cl22 -0.09713 -0.09820 0.05624
Cl23 -0.00002 -0.00008 -0.00041
Cl24 0.00004 -0.00013 0.00031
Xe1 0.00015 0.00001 0.00020
Xe2 0.00002 -0.00012 -0.00019
Xe3 0.00067 -0.00092 -0.00007
Xe4 0.00002 -0.00046 -0.00008
Xe5 0.00021 -0.00018 -0.00025
Xe6 0.00013 0.00011 -0.00005
Xe7 0.00012 0.00020 -0.00009
Xe8 0.00034 -0.00076 0.00051
Xe9 0.00003 -0.00015 -0.00001
Xe10 -0.00025 -0.00005 0.00009

Cl22 moved by -0.01500 0.00001 -0.00001
Be1 -0.00027 0.00018 -0.00042
Be2 0.00036 0.00031 -0.00041
Cl1 -0.00034 -0.00062 0.00007
Cl2 0.00010 0.00005 0.00008
Cl3 0.00012 -0.00031 0.00071
Cl4 -0.00006 0.00002 0.00004
Cl5 -0.00067 -0.00503 0.00306
Cl6 0.00079 0.00096 -0.00046
Cl7 -0.00031 -0.00019 0.00035
Cl8 -0.00001 -0.00010 0.00043
Cl9 0.00005 0.00010 0.00013
Cl10 0.00010 0.00038 0.00056
Cl11 0.00098 0.00036 -0.00021
Cl12 -0.00053 -0.00109 0.00059
Cl13 0.00049 0.00143 -0.00058
Cl14 -0.00065 -0.00041 -0.00023
Cl15 -0.00032 -0.00031 -0.00024
Cl16 -0.00027 0.00025 0.00003
Cl17 -0.00441 -0.00433 0.00246
Cl18 -0.00970 0.00459 -0.00256
Cl19 0.00013 0.00002 0.00032
Cl20 -0.00013 -0.00022 -0.00013
Cl21 -0.08220 -0.09647 0.05466
Cl22 0.09800 0.09987 -0.05731
Cl23 0.00001 -0.00018 -0.00042
Cl24 0.00004 -0.00001 0.00031
Xe1 0.00014 0.00001 0.00017
Xe2 -0.00002 -0.00012 -0.00018
Xe3 -0.00055 0.00090 0.00019
Xe4 -0.00040 -0.00011 -0.00021
Xe5 0.00020 -0.00019 -0.00027
Xe6 0.00012 0.00009 -0.00010
Xe7 0.00005 0.00018 -0.00004
Xe8 -0.00057 0.00009 -0.00045
Xe9 0.00000 -0.00010 -0.00004
Xe10 -0.00025 0.00000 0.00009

Cl22 moved by 0.00017 0.01500 -0.00002
Be1 0.00014 -0.00075 0.00000
Be2 -0.00016 -0.00071 0.00008
Cl1 0.00071 0.00123 0.00072
Cl2 0.00013 0.00027 -0.00009
Cl3 0.00020 -0.00010 0.00007
Cl4 -0.00005 0.00058 -0.00002
Cl5 0.00301 0.00547 -0.00456
Cl6 0.00148 -0.00037 0.00000
Cl7 0.00019 -0.00029 0.00032
Cl8 -0.00008 0.00006 0.00029
Cl9 0.00004 0.00004 0.00016
Cl10 -0.00044 -0.00030 -0.00018
Cl11 0.00090 0.00033 -0.00017
Cl12 -0.00022 -0.00049 0.00023
Cl13 0.00020 0.00107 -0.00028
Cl14 -0.00063 -0.00037 -0.00025
Cl15 0.00037 0.00092 0.00038
Cl16 -0.00033 0.00037 0.00007
Cl17 0.00343 0.00258 -0.00016
Cl18 -0.00623 0.00027 -0.00062
Cl19 0.00005 0.00013 0.00028
Cl20 -0.00032 -0.00084 0.00023
Cl21 0.09506 0.12848 -0.06691
Cl22 -0.09764 -0.13817 0.07083
Cl23 0.00001 -0.00009 -0.00039
Cl24 0.00004 -0.00009 0.00027
Xe1 0.00014 0.00002 0.00021
Xe2 0.00002 -0.00013 -0.00020
Xe3 0.00004 0.00150 0.00046
Xe4 0.00006 -0.00051 -0.00008
Xe5 0.00023 -0.00019 -0.00028
Xe6 0.00012 0.00006 -0.00008
Xe7 0.00021 0.00025 -0.00013
Xe8 -0.00052 -0.00009 -0.00024
Xe9 0.00000 -0.00012 -0.00003
Xe10 -0.00017 -0.00003 0.00012

Cl22 moved by -0.00017 -0.01500 0.00002
Be1 0.00005 0.00015 0.00002
Be2 0.00003 0.00033 0.00008
Cl1 -0.00064 -0.00055 -0.00005
Cl2 0.00009 0.00012 -0.00015
Cl3 0.00012 -0.00005 0.00038
Cl4 -0.00010 -0.00008 -0.00007
Cl5 -0.00275 -0.00578 0.00423
Cl6 -0.00067 0.00114 0.00024
Cl7 -0.00017 -0.00029 0.00014
Cl8 -0.00014 -0.00007 0.00048
Cl9 0.00006 0.00010 0.00013
Cl10 -0.00014 0.00025 -0.00017
Cl11 0.00111 0.00039 -0.00024
Cl12 -0.00084 -0.00102 0.00083
Cl13 0.00063 0.00134 -0.00067
Cl14 -0.00060 -0.00036 -0.00024
Cl15 -0.00016 -0.00006 0.00013
Cl16 -0.00024 0.00022 0.00003
Cl17 -0.00487 -0.00237 -0.00237
Cl18 0.00737 -0.00069 0.00197
Cl19 0.00018 0.00001 0.00034
Cl20 -0.00003 -0.00001 -0.00032
Cl21 -0.10153 -0.13249 0.07084
Cl22 0.10314 0.14236 -0.07496
Cl23 -0.00002 -0.00017 -0.00044
Cl24 0.00004 -0.00005 0.00035
Xe1 0.00015 0.00001 0.00016
Xe2 -0.00001 -0.00010 -0.00017
Xe3 0.00010 -0.00158 -0.00035
Xe4 -0.00043 -0.00006 -0.00020
Xe5 0.00018 -0.00018 -0.00024
Xe6 0.00013 0.00014 -0.00007
Xe7 -0.00003 0.00013 0.00001
Xe8 0.00030 -0.00058 0.00030
Xe9 0.00002 -0.00013 -0.00002
Xe10 -0.00033 -0.00002 0.00007

Cl22 moved by 0.00129 0.00433 0.01430
Be1 -0.00008 0.00001 0.00027
Be2 0.00007 0.00005 0.00030
Cl1 0.00073 0.00066 0.00076
Cl2 0.00012 0.00016 -0.00032
Cl3 0.00021 -0.00016 0.00005
Cl4 -0.00009 0.00005 -0.00011
Cl5 -0.00202 -0.00346 0.00126
Cl6 0.00088 0.00053 -0.00053
Cl7 0.00003 -0.00030 0.00021
Cl8 -0.00014 0.00002 0.00037
Cl9 0.00004 0.00008 0.00015
Cl10 0.00038 0.00061 0.00188
Cl11 0.00101 0.00036 -0.00020
Cl12 -0.00040 -0.00094 0.00053
Cl13 0.00044 0.00131 -0.00055
Cl14 -0.00058 -0.00035 -0.00026
Cl15 -0.00014 0.00066 0.00163
Cl16 -0.00026 0.00027 0.00003
Cl17 -0.00367 0.00310 -0.00046
Cl18 0.00473 -0.00218 0.00087
Cl19 0.00011 -0.00002 0.00036
Cl20 -0.00009 -0.00018 -0.00023
Cl21 -0.01770 -0.01926 0.01549
Cl22 0.01634 0.01873 -0.02127
Cl23 0.00000 -0.00012 -0.00044
Cl24 0.00003 -0.00011 0.00031
Xe1 0.00015 0.00001 0.00020
Xe2 0.00001 -0.00012 -0.00018
Xe3 -0.00002 0.00134 0.00058
Xe4 -0.00024 -0.00026 -0.00057
Xe5 0.00020 -0.00019 -0.00027
Xe6 0.00013 0.00012 -0.00007
Xe7 0.00004 0.00016 -0.00003
Xe8 0.00007 -0.00044 0.00018
Xe9 0.00002 -0.00013 -0.00002
Xe10 -0.00028 -0.00002 0.00007

Cl22 moved by -0.00129 -0.00433 -0.01430
Be1 0.00026 -0.00059 -0.00026
Be2 -0.00018 -0.00041 -0.00016
Cl1 -0.00067 0.00000 -0.00010
Cl2 0.00010 0.00023 0.00008
Cl3 0.00011 0.00000 0.00042
Cl4 -0.00006 0.00045 0.00002
Cl5 0.00230 0.00308 -0.00159
Cl6 -0.00010 0.00028 0.00081
Cl7 -0.00001 -0.00028 0.00024
Cl8 -0.00008 -0.00003 0.00041
Cl9 0.00005 0.00006 0.00014
Cl10 -0.00098 -0.00068 -0.00234
Cl11 0.00100 0.00036 -0.00021
Cl12 -0.00065 -0.00059 0.00053
Cl13 0.00039 0.00112 -0.00041
Cl14 -0.00064 -0.00039 -0.00023
Cl15 0.00035 0.00018 -0.00124
Cl16 -0.00031 0.00032 0.00006
Cl17 0.00179 -0.00289 -0.00216
Cl18 -0.00321 0.00195 0.00035
Cl19 0.00013 0.00016 0.00026
Cl20 -0.00026 -0.00067 0.00014
Cl21 0.01851 0.02210 -0.01755
Cl22 -0.01803 -0.02153 0.02350
Cl23 -0.00001 -0.00014 -0.00040
Cl24 0.00005 -0.00004 0.00031
Xe1 0.00014 0.00002 0.00016
Xe2 0.00000 -0.00012 -0.00019
Xe3 0.00016 -0.00137 -0.00046
Xe4 -0.00015 -0.00032 0.00030
Xe5 0.00022 -0.00019 -0.00025
Xe6 0.00012 0.00008 -0.00009
Xe7 0.00014 0.00022 -0.00009
Xe8 -0.00029 -0.00023 -0.00011
Xe9 0.00001 -0.00012 -0.00003
Xe10 -0.00022 -0.00003 0.00012

Cl23 moved by 0.01500 -0.00001 0.00001
Be1 0.00014 -0.00041 0.00019
Be2 -0.00047 -0.00043 -0.00015
Cl1 0.00009 0.00047 0.00023
Cl2 0.00168 0.00041 -0.00039
Cl3 0.00012 -0.00004 0.00018
Cl4 0.00010 0.00029 -0.00001
Cl5 0.00029 -0.00032 -0.00024
Cl6 0.00021 0.00068 0.00021
Cl7 0.00010 -0.00032 0.00026
Cl8 -0.00021 0.00000 0.00034
Cl9 0.00095 -0.00102 0.00044
Cl10 -0.00034 -0.00003 -0.00025
Cl11 0.00108 0.00039 -0.00025
Cl12 -0.00052 -0.00079 0.00053
Cl13 0.00042 0.00122 -0.00048
Cl14 -0.00064 -0.00037 -0.00021
Cl15 0.00010 0.00042 0.00026
Cl16 -0.00026 0.00071 0.00067
Cl17 -0.00085 0.00005 -0.00126
Cl18 0.00070 -0.00010 0.00059
Cl19 0.00003 0.00003 0.00038
Cl20 -0.00012 -0.00039 -0.00008
Cl21 0.00001 0.00095 -0.00049
Cl22 -0.00050 -0.00097 0.00046
Cl23 -0.17852 0.00606 -0.12626
Cl24 0.17264 -0.00448 0.12609
Xe1 0.00259 -0.00069 0.00058
Xe2 0.00000 -0.00012 -0.00018
Xe3 0.00008 0.00002 0.00005
Xe4 0.00119 -0.00096 -0.00122
Xe5 -0.00001 -0.00027 -0.00007
Xe6 0.00013 0.00010 -0.00008
Xe7 0.00017 0.00039 0.00006
Xe8 -0.00011 -0.00033 0.00003
Xe9 0.00002 -0.00012 -0.00003
Xe10 -0.00029 -0.00001 0.00010

Cl23 moved by -0.01500 0.00001 -0.00001
Be1 0.00004 -0.00020 -0.00015
Be2 0.00035 0.00004 0.00032
Cl1 -0.00004 0.00019 0.00042
Cl2 -0.00147 0.00000 0.00011
Cl3 0.00020 -0.00011 0.00026
Cl4 -0.00025 0.00023 -0.00007
Cl5 0.00002 -0.00007 -0.00011
Cl6 0.00056 0.00016 0.00007
Cl7 -0.00008 -0.00026 0.00019
Cl8 -0.00001 -0.00001 0.00044
Cl9 -0.00082 0.00116 -0.00018
Cl10 -0.00023 -0.00001 -0.00013
Cl11 0.00093 0.00033 -0.00016
Cl12 -0.00053 -0.00074 0.00053
Cl13 0.00041 0.00121 -0.00047
Cl14 -0.00059 -0.00036 -0.00028
Cl15 0.00012 0.00045 0.00026
Cl16 -0.00033 -0.00011 -0.00055
Cl17 -0.00092 0.00010 -0.00127
Cl18 0.00072 -0.00013 0.00062
Cl19 0.00021 0.00011 0.00023
Cl20 -0.00023 -0.00046 0.00000
Cl21 0.00006 0.00102 -0.00052
Cl22 -0.00047 -0.00100 0.00046
Cl23 0.18773 -0.00651 0.13473
Cl24 -0.18174 0.00453 -0.13474
Xe1 -0.00236 0.00072 -0.00020
Xe2 0.00001 -0.00012 -0.00019
Xe3 0.00004 -0.00001 0.00008
Xe4 -0.00156 0.00040 0.00094
Xe5 0.00042 -0.00009 -0.00047
Xe6 0.00013 0.00010 -0.00008
Xe7 0.00000 -0.00004 -0.00018
Xe8 -0.00011 -0.00035 0.00003
Xe9 0.00000 -0.00013 -0.00002
Xe10 -0.00022 -0.00005 0.00008

Cl23 moved by 0.00017 0.01500 -0.00002
Be1 -0.00037 -0.00020 0.00060
Be2 0.00057 0.00000 0.00081
Cl1 -0.00002 0.00002 0.00014
Cl2 -0.00079 0.00087 -0.00238
Cl3 0.00019 -0.00006 -0.00023
Cl4 -0.00016 0.00034 -0.00015
Cl5 0.00005 -0.00009 -0.00019
Cl6 0.00067 0.00021 0.00011
Cl7 0.00009 -0.00032 0.00030
Cl8 -0.00024 0.00000 0.00032
Cl9 -0.00083 0.00046 -0.00087
Cl10 -0.00032 0.00000 -0.00027
Cl11 0.00111 0.00039 -0.00028
Cl12 -0.00057 -0.00074 0.00057
Cl13 0.00040 0.00119 -0.00047
Cl14 -0.00065 -0.00037 -0.00019
Cl15 0.00008 0.00040 0.00026
Cl16 0.00064 0.00134 0.00038
Cl17 -0.00093 0.00009 -0.00130
Cl18 0.00073 -0.00014 0.00061
Cl19 0.00009 0.00013 0.00028
Cl20 -0.00019 -0.00049 0.00000
Cl21 0.00001 0.00098 -0.00045
Cl22 -0.00043 -0.00094 0.00046
Cl23 0.00361 -0.00942 0.00106
Cl24 -0.00038 -0.00020 0.00004
Xe1 -0.00145 -0.00008 0.00034
Xe2 0.00000 -0.00012 -0.00019
Xe3 0.00008 0.00001 0.00004
Xe4 -0.00022 0.00225 0.00268
Xe5 0.00004 -0.00004 -0.00109
Xe6 0.00013 0.00010 -0.00008
Xe7 -0.00066 0.00507 -0.00096
Xe8 -0.00011 -0.00033 0.00004
Xe9 0.00000 -0.00013 -0.00002
Xe10 -0.00017 -0.00017 0.00008

Cl23 moved by -0.00017 -0.01500 0.00002
Be1 0.00054 -0.00040 -0.00059
Be2 -0.00069 -0.00037 -0.00065
Cl1 0.00006 0.00062 0.00051
Cl2 0.00103 -0.00047 0.00210
Cl3 0.00014 -0.00009 0.00069
Cl4 0.00001 0.00016 0.00007
Cl5 0.00025 -0.00031 -0.00015
Cl6 0.00010 0.00063 0.00016
Cl7 -0.00008 -0.00026 0.00015
Cl8 0.00002 -0.00001 0.00046
Cl9 0.00094 -0.00030 0.00118
Cl10 -0.00025 -0.00004 -0.00011
Cl11 0.00089 0.00033 -0.00013
Cl12 -0.00048 -0.00079 0.00048
Cl13 0.00043 0.00124 -0.00048
Cl14 -0.00058 -0.00037 -0.00030
Cl15 0.00014 0.00047 0.00026
Cl16 -0.00130 -0.00084 -0.00028
Cl17 -0.00085 0.00006 -0.00123
Cl18 0.00070 -0.00009 0.00061
Cl19 0.00014 0.00001 0.00034
Cl20 -0.00015 -0.00036 -0.00009
Cl21 0.00006 0.00100 -0.00055
Cl22 -0.00053 -0.00102 0.00046
Cl23 -0.00509 0.00898 -0.00295
Cl24 0.00206 0.00004 0.00178
Xe1 0.00166 0.00010 0.00001
Xe2 0.00001 -0.00012 -0.00018
Xe3 0.00003 -0.00001 0.00009
Xe4 -0.00011 -0.00286 -0.00303
Xe5 0.00038 -0.00032 0.00057
Xe6 0.00013 0.00010 -0.00008
Xe7 0.00080 -0.00438 0.00079
Xe8 -0.00011 -0.00034 0.00002
Xe9 0.00002 -0.00012 -0.00003
Xe10 -0.00034 0.00012 0.00010

Cl23 moved by 0.00129 0.00433 0.01430
Be1 -0.00015 0.00001 0.00038
Be2 0.00001 -0.00013 0.00036
Cl1 -0.00008 -0.00003 0.00076
Cl2 0.00080 -0.00046 0.00103
Cl3 0.00011 -0.00009 0.00016
Cl4 0.00007 0.00015 -0.00012
Cl5 0.00015 -0.00018 -0.00024
Cl6 0.00046 0.00046 0.00020
Cl7 0.00005 -0.00029 0.00030
Cl8 -0.00023 -0.00004 0.00034
Cl9 0.00100 -0.00100 -0.00003
Cl10 -0.00027 0.00001 -0.00029
Cl11 0.00111 0.00039 -0.00027
Cl12 -0.00054 -0.00079 0.00054
Cl13 0.00042 0.00123 -0.00048
Cl14 -0.00064 -0.00036 -0.00020
Cl15 0.00007 0.00039 0.00026
Cl16 -0.00044 0.00046 0.00075
Cl17 -0.00086 0.00006 -0.00126
Cl18 0.00069 -0.00010 0.00059
Cl19 -0.00002 0.00003 0.00039
Cl20 -0.00011 -0.00040 -0.00008
Cl21 0.00000 0.00093 -0.00042
Cl22 -0.00046 -0.00094 0.00043
Cl23 -0.13473 0.00061 -0.11366
Cl24 0.13460 -0.00315 0.10336
Xe1 -0.00113 0.00066 0.00194
Xe2 0.00002 -0.00010 -0.00021
Xe3 0.00008 0.00001 0.00005
Xe4 -0.00009 0.00267 0.00307
Xe5 0.00019 -0.00095 0.00261
Xe6 0.00013 0.00010 -0.00008
Xe7 0.00016 0.00138 -0.00031
Xe8 -0.00011 -0.00034 0.00003
Xe9 0.00001 -0.00011 -0.00003
Xe10 -0.00025 -0.00007 0.00011

Cl23 moved by -0.00129 -0.00433 -0.01430
Be1 0.00032 -0.00060 -0.00035
Be2 -0.00012 -0.00024 -0.00019
Cl1 0.00013 0.00067 -0.00010
Cl2 -0.00056 0.00089 -0.00135
Cl3 0.00022 -0.00007 0.00028
Cl4 -0.00022 0.00036 0.00003
Cl5 0.00015 -0.00022 -0.00011
Cl6 0.00030 0.00039 0.00007
Cl7 -0.00003 -0.00029 0.00015
Cl8 0.00001 0.00003 0.00044
Cl9 -0.00090 0.00114 0.00029
Cl10 -0.00030 -0.00005 -0.00009
Cl11 0.00090 0.00033 -0.00014
Cl12 -0.00051 -0.00074 0.00051
Cl13 0.00040 0.00120 -0.00047
Cl14 -0.00058 -0.00037 -0.00029
Cl15 0.00015 0.00048 0.00027
Cl16 -0.00013 0.00013 -0.00064
Cl17 -0.00091 0.00010 -0.00127
Cl18 0.00073 -0.00013 0.00062
Cl19 0.00026 0.00012 0.00022
Cl20 -0.00024 -0.00044 -0.00001
Cl21 0.00008 0.00104 -0.00058
Cl22 -0.00050 -0.00102 0.00048
Cl23 0.14169 -0.00154 0.11585
Cl24 -0.14149 0.00383 -0.10569
Xe1 0.00133 -0.00065 -0.00155
Xe2 -0.00001 -0.00013 -0.00016
Xe3 0.00003 -0.00001 0.00008
Xe4 -0.00021 -0.00336 -0.00348
Xe5 0.00023 0.00054 -0.00303
Xe6 0.00013 0.00010 -0.00007
Xe7 0.00001 -0.00102 0.00018
Xe8 -0.00011 -0.00034 0.00003
Xe9 0.00001 -0.00015 -0.00002
Xe10 -0.00025 0.00001 0.00007

Cl24 moved by 0.01500 -0.00001 0.00001
Be1 -0.00076 0.00008 0.00043
Be2 0.00116 0.00028 0.00095
Cl1 -0.00013 -0.00013 0.00059
Cl2 0.00195 -0.00038 0.00000
Cl3 0.00014 -0.00013 -0.00013
Cl4 -0.00017 0.00028 -0.00017
Cl5 0.00015 -0.00020 -0.00017
Cl6 0.00035 0.00039 0.00016
Cl7 0.00001 -0.00031 0.00019
Cl8 -0.00007 0.00002 0.00041
Cl9 0.00029 0.00008 0.00037
Cl10 -0.00028 -0.00003 -0.00013
Cl11 0.00096 0.00034 -0.00017
Cl12 -0.00052 -0.00075 0.00053
Cl13 0.00040 0.00119 -0.00047
Cl14 -0.00057 -0.00037 -0.00028
Cl15 0.00012 0.00044 0.00026
Cl16 0.00054 0.00013 -0.00029
Cl17 -0.00089 0.00007 -0.00127
Cl18 0.00071 -0.00011 0.00062
Cl19 0.00029 0.00016 0.00019
Cl20 -0.00026 -0.00047 0.00002
Cl21 0.00005 0.00099 -0.00052
Cl22 -0.00048 -0.00098 0.00045
Cl23 0.18176 -0.00332 0.13408
Cl24 -0.18905 0.00277 -0.13626
Xe1 0.00214 0.00036 -0.00008
Xe2 0.00000 -0.00012 -0.00018
Xe3 0.00005 0.00000 0.00007
Xe4 0.00203 0.00044 0.00089
Xe5 0.00020 -0.00017 -0.00020
Xe6 0.00013 0.00010 -0.00008
Xe7 0.00011 -0.00015 0.00010
Xe8 -0.00011 -0.00034 0.00003
Xe9 0.00001 -0.00013 -0.00002
Xe10 -0.00024 -0.00005 0.00009

Cl24 moved by -0.01500 0.00001 -0.00001
Be1 0.00096 -0.00068 -0.00042
Be2 -0.00132 -0.00067 -0.00082
Cl1 0.00018 0.00079 0.00009
Cl2 -0.00173 0.00082 -0.00029
Cl3 0.00018 -0.00002 0.00061
Cl4 0.00003 0.00022 0.00009
Cl5 0.00015 -0.00020 -0.00018
Cl6 0.00043 0.00044 0.00011
Cl7 0.00001 -0.00027 0.00026
Cl8 -0.00014 -0.00003 0.00037
Cl9 -0.00020 0.00006 -0.00009
Cl10 -0.00029 -0.00002 -0.00025
Cl11 0.00105 0.00038 -0.00024
Cl12 -0.00053 -0.00078 0.00053
Cl13 0.00042 0.00124 -0.00048
Cl14 -0.00065 -0.00037 -0.00021
Cl15 0.00011 0.00043 0.00027
Cl16 -0.00112 0.00049 0.00040
Cl17 -0.00089 0.00008 -0.00126
Cl18 0.00071 -0.00012 0.00060
Cl19 -0.00005 -0.00002 0.00042
Cl20 -0.00009 -0.00038 -0.00011
Cl21 0.00003 0.00099 -0.00049
Cl22 -0.00048 -0.00098 0.00047
Cl23 -0.17262 0.00285 -0.12568
Cl24 0.18002 -0.00270 0.12770
Xe1 -0.00187 -0.00034 0.00044
Xe2 0.00001 -0.00012 -0.00019
Xe3 0.00006 0.00000 0.00006
Xe4 -0.00241 -0.00105 -0.00120
Xe5 0.00021 -0.00020 -0.00032
Xe6 0.00013 0.00010 -0.00008
Xe7 0.00007 0.00051 -0.00022
Xe8 -0.00011 -0.00034 0.00003
Xe9 0.00002 -0.00012 -0.00003
Xe10 -0.00027 0.00000 0.00010

Cl24 moved by 0.00017 0.01500 -0.00002
Be1 0.00099 -0.00030 -0.00107
Be2 -0.00143 -0.00052 -0.00132
Cl1 0.00007 0.00074 0.00045
Cl2 0.00126 0.00039 0.00104
Cl3 0.00012 -0.00010 0.00098
Cl4 0.00014 -0.00001 0.00028
Cl5 0.00018 -0.00020 -0.00014
Cl6 0.00014 0.00044 0.00009
Cl7 -0.00004 -0.00027 0.00019
Cl8 -0.00006 -0.00002 0.00041
Cl9 -0.00060 0.00119 0.00018
Cl10 -0.00026 -0.00003 -0.00016
Cl11 0.00096 0.00034 -0.00017
Cl12 -0.00048 -0.00083 0.00049
Cl13 0.00045 0.00128 -0.00049
Cl14 -0.00059 -0.00035 -0.00027
Cl15 0.00013 0.00045 0.00027
Cl16 -0.00035 0.00147 -0.00113
Cl17 -0.00080 0.00004 -0.00120
Cl18 0.00067 -0.00007 0.00058
Cl19 0.00003 -0.00004 0.00043
Cl20 -0.00009 -0.00037 -0.00013
Cl21 0.00004 0.00097 -0.00052
Cl22 -0.00054 -0.00100 0.00043
Cl23 -0.00347 -0.00019 -0.00289
Cl24 0.00158 -0.00556 0.00034
Xe1 0.00105 0.00134 0.00267
Xe2 0.00001 -0.00012 -0.00018
Xe3 0.00004 0.00000 0.00008
Xe4 -0.00020 0.00036 0.00067
Xe5 0.00030 -0.00015 -0.00050
Xe6 0.00013 0.00010 -0.00008
Xe7 0.00104 0.00152 0.00054
Xe8 -0.00011 -0.00034 0.00002
Xe9 0.00001 -0.00014 -0.00002
Xe10 -0.00032 -0.00001 0.00011

Cl24 moved by -0.00017 -0.01500 0.00002
Be1 -0.00081 -0.00029 0.00108
Be2 0.00130 0.00016 0.00145
Cl1 -0.00001 -0.00009 0.00021
Cl2 -0.00100 0.00001 -0.00129
Cl3 0.00021 -0.00006 -0.00052
Cl4 -0.00029 0.00051 -0.00037
Cl5 0.00012 -0.00020 -0.00021
Cl6 0.00063 0.00040 0.00018
Cl7 0.00006 -0.00031 0.00026
Cl8 -0.00015 0.00001 0.00037
Cl9 0.00070 -0.00105 0.00010
Cl10 -0.00031 -0.00002 -0.00022
Cl11 0.00105 0.00038 -0.00024
Cl12 -0.00057 -0.00070 0.00057
Cl13 0.00038 0.00115 -0.00047
Cl14 -0.00064 -0.00038 -0.00022
Cl15 0.00010 0.00042 0.00026
Cl16 -0.00024 -0.00098 0.00130
Cl17 -0.00098 0.00012 -0.00132
Cl18 0.00075 -0.00017 0.00064
Cl19 0.00020 0.00018 0.00019
Cl20 -0.00025 -0.00048 0.00004
Cl21 0.00003 0.00101 -0.00048
Cl22 -0.00042 -0.00096 0.00048
Cl23 0.00182 0.00002 0.00083
Cl24 0.00000 0.00527 0.00138
Xe1 -0.00078 -0.00131 -0.00227
Xe2 0.00000 -0.00012 -0.00019
Xe3 0.00007 0.00001 0.00005
Xe4 -0.00011 -0.00091 -0.00096
Xe5 0.00012 -0.00022 -0.00002
Xe6 0.00013 0.00010 -0.00008
Xe7 -0.00080 -0.00102 -0.00063
Xe8 -0.00011 -0.00033 0.00004
Xe9 0.00001 -0.00011 -0.00003
Xe10 -0.00019 -0.00004 0.00007

Cl24 moved by 0.00129 0.00433 0.01430
Be1 0.00022 -0.00080 0.00009
Be2 0.00003 -0.00016 0.00008
Cl1 0.00025 0.00042 0.00273
Cl2 0.00021 -0.00039 0.00115
Cl3 0.00023 -0.00004 0.00030
Cl4 -0.00026 0.00043 -0.00006
Cl5 0.00004 -0.00012 -0.00009
Cl6 0.00048 0.00014 0.00003
Cl7 -0.00002 -0.00029 0.00018
Cl8 -0.00003 0.00001 0.00042
Cl9 -0.00040 -0.00017 0.00086
Cl10 -0.00030 -0.00005 -0.00011
Cl11 0.00092 0.00032 -0.00015
Cl12 -0.00052 -0.00072 0.00052
Cl13 0.00040 0.00119 -0.00047
Cl14 -0.00057 -0.00037 -0.00029
Cl15 0.00015 0.00047 0.00024
Cl16 0.00019 0.00043 -0.00027
Cl17 -0.00091 0.00009 -0.00128
Cl18 0.00073 -0.00013 0.00062
Cl19 0.00028 0.00014 0.00024
Cl20 -0.00025 -0.00046 0.00000
Cl21 0.00008 0.00105 -0.00055
Cl22 -0.00050 -0.00102 0.00046
Cl23 0.14160 -0.00298 0.10523
Cl24 -0.14414 -0.00021 -0.11564
Xe1 0.00173 0.00247 0.00410
Xe2 0.00000 -0.00013 -0.00018
Xe3 0.00004 -0.00001 0.00008
Xe4 0.00004 0.00142 0.00125
Xe5 0.00019 -0.00032 0.00024
Xe6 0.00013 0.00010 -0.00008
Xe7 0.00032 0.00023 0.00025
Xe8 -0.00011 -0.00034 0.00003
Xe9 0.00001 -0.00013 -0.00002
Xe10 -0.00024 -0.00005 0.00010

Cl24 moved by -0.00129 -0.00433 -0.01430
Be1 -0.00005 0.00023 -0.00007
Be2 -0.00014 -0.00020 0.00008
Cl1 -0.00021 0.00022 -0.00218
Cl2 -0.00002 0.00080 -0.00145
Cl3 0.00009 -0.00012 0.00015
Cl4 0.00011 0.00006 -0.00002
Cl5 0.00026 -0.00028 -0.00026
Cl6 0.00029 0.00070 0.00024
Cl7 0.00003 -0.00029 0.00027
Cl8 -0.00018 -0.00002 0.00036
Cl9 0.00048 0.00032 -0.00058
Cl10 -0.00027 0.00001 -0.00027
Cl11 0.00109 0.00040 -0.00026
Cl12 -0.00054 -0.00080 0.00054
Cl13 0.00043 0.00124 -0.00048
Cl14 -0.00065 -0.00036 -0.00020
Cl15 0.00008 0.00040 0.00029
Cl16 -0.00077 0.00018 0.00037
Cl17 -0.00087 0.00007 -0.00125
Cl18 0.00070 -0.00011 0.00060
Cl19 -0.00003 0.00000 0.00038
Cl20 -0.00010 -0.00038 -0.00009
Cl21 -0.00001 0.00093 -0.00045
Cl22 -0.00046 -0.00094 0.00046
Cl23 -0.13469 0.00187 -0.10316
Cl24 0.13740 0.00082 0.11341
Xe1 -0.00150 -0.00238 -0.00360
Xe2 0.00001 -0.00011 -0.00019
Xe3 0.00008 0.00002 0.00005
Xe4 -0.00040 -0.00202 -0.00155
Xe5 0.00022 -0.00005 -0.00077
Xe6 0.00013 0.00010 -0.00008
Xe7 -0.00014 0.00015 -0.00037
Xe8 -0.00011 -0.00034 0.00004
Xe9 0.00001 -0.00012 -0.00003
Xe10 -0.00026 0.00000 0.00008

Xe1 moved by 0.01500 -0.00001 0.00001
Be1 0.00011 -0.00021 -0.00010
Be2 -0.00009 -0.00011 -0.00003
Cl1 0.00002 0.00028 0.00036
Cl2 0.00014 0.00017 -0.00004
Cl3 0.00016 -0.00010 0.00029
Cl4 -0.00008 0.00018 -0.00002
Cl5 0.00014 -0.00017 -0.00017
Cl6 0.00043 0.00037 0.00012
Cl7 0.00087 -0.00246 -0.00210
Cl8 0.00000 0.00082 0.00044
Cl9 0.00003 0.00020 0.00020
Cl10 0.00003 0.00010 0.00133
Cl11 0.00102 0.00033 -0.00017
Cl12 -0.00053 -0.00076 0.00052
Cl13 0.00042 0.00122 -0.00047
Cl14 -0.00062 -0.00036 -0.00025
Cl15 0.00024 0.00050 0.00012
Cl16 -0.00027 0.00029 0.00000
Cl17 -0.00089 0.00008 -0.00126
Cl18 0.00071 -0.00012 0.00060
Cl19 -0.00017 -0.00016 0.00048
Cl20 0.00003 -0.00027 -0.00016
Cl21 0.00004 0.00100 -0.00050
Cl22 -0.00048 -0.00098 0.00046
Cl23 0.00247 -0.00175 -0.00151
Cl24 0.00203 0.00081 0.00154
Xe1 -0.01189 0.00030 0.00243
Xe2 0.00003 -0.00011 -0.00019
Xe3 0.00005 0.00000 0.00007
Xe4 -0.00016 -0.00027 -0.00015
Xe5 0.00325 0.00026 -0.00058
Xe6 0.00013 0.00010 -0.00008
Xe7 0.00316 0.00134 -0.00127
Xe8 -0.00011 -0.00035 0.00003
Xe9 0.00001 -0.00013 -0.00002
Xe10 -0.00025 -0.00002 0.00009

Xe1 moved by -0.01500 0.00001 -0.00001
Be1 0.00008 -0.00037 0.00010
Be2 -0.00004 -0.00026 0.00018
Cl1 0.00003 0.00037 0.00029
Cl2 0.00008 0.00022 -0.00021
Cl3 0.00016 -0.00006 0.00017
Cl4 -0.00007 0.00032 -0.00006
Cl5 0.00016 -0.00023 -0.00017
Cl6 0.00034 0.00046 0.00016
Cl7 -0.00086 0.00190 0.00257
Cl8 -0.00020 -0.00080 0.00035
Cl9 0.00007 -0.00005 0.00009
Cl10 -0.00060 -0.00014 -0.00169
Cl11 0.00098 0.00039 -0.00024
Cl12 -0.00052 -0.00077 0.00053
Cl13 0.00041 0.00121 -0.00048
Cl14 -0.00061 -0.00037 -0.00024
Cl15 -0.00002 0.00037 0.00041
Cl16 -0.00030 0.00031 0.00010
Cl17 -0.00089 0.00008 -0.00127
Cl18 0.00071 -0.00012 0.00062
Cl19 0.00040 0.00030 0.00013
Cl20 -0.00037 -0.00057 0.00008
Cl21 0.00004 0.00098 -0.00051
Cl22 -0.00049 -0.00098 0.00046
Cl23 -0.00248 0.00141 0.00056
Cl24 -0.00198 -0.00098 -0.00094
Xe1 0.01218 -0.00017 -0.00192
Xe2 -0.00002 -0.00012 -0.00018
Xe3 0.00007 0.00001 0.00006
Xe4 -0.00022 -0.00030 -0.00013
Xe5 -0.00283 -0.00075 0.00013
Xe6 0.00013 0.00010 -0.00008
Xe7 -0.00298 -0.00088 0.00104
Xe8 -0.00011 -0.00033 0.00004
Xe9 0.00001 -0.00013 -0.00002
Xe10 -0.00026 -0.00004 0.00010

Xe1 moved by 0.00017 0.01500 -0.00002
Be1 0.00011 -0.00024 -0.00003
Be2 -0.00008 -0.00013 0.00004
Cl1 0.00002 0.00029 0.00034
Cl2 0.00013 0.00019 -0.00007
Cl3 0.00016 -0.00009 0.00025
Cl4 -0.00008 0.00021 -0.00004
Cl5 0.00014 -0.00017 -0.00018
Cl6 0.00042 0.00038 0.00012
Cl7 -0.00207 0.00191 0.00314
Cl8 0.00067 0.00018 0.00067
Cl9 0.00001 0.00069 0.00022
Cl10 -0.00016 0.00000 0.00039
Cl11 0.00101 0.00060 -0.00022
Cl12 -0.00053 -0.00076 0.00053
Cl13 0.00042 0.00122 -0.00047
Cl14 -0.00056 -0.00029 -0.00027
Cl15 0.00011 0.00055 0.00013
Cl16 -0.00032 0.00039 0.00005
Cl17 -0.00090 0.00009 -0.00128
Cl18 0.00072 -0.00012 0.00063
Cl19 -0.00016 -0.00017 0.00051
Cl20 0.00000 -0.00030 -0.00013
Cl21 0.00003 0.00099 -0.00049
Cl22 -0.00048 -0.00098 0.00045
Cl23 -0.00067 -0.00023 0.00034
Cl24 0.00041 0.00125 0.00241
Xe1 0.00024 -0.01019 -0.00141
Xe2 0.00001 -0.00012 -0.00019
Xe3 0.00005 0.00001 0.00008
Xe4 -0.00019 -0.00025 -0.00014
Xe5 0.00066 0.00340 -0.00249
Xe6 0.00013 0.00010 -0.00008
Xe7 0.00111 0.00216 -0.00288
Xe8 -0.00011 -0.00036 0.00002
Xe9 0.00001 -0.00015 -0.00002
Xe10 -0.00026 -0.00005 0.00009

Xe1 moved by -0.00017 -0.01500 0.00002
Be1 0.00008 -0.00035 0.00004
Be2 -0.00005 -0.00024 0.00011
Cl1 0.00002 0.00036 0.00031
Cl2 0.00009 0.00020 -0.00017
Cl3 0.00016 -0.00007 0.00021
Cl4 -0.00007 0.00030 -0.00005
Cl5 0.00015 -0.00022 -0.00017
Cl6 0.00036 0.00045 0.00015
Cl7 0.00203 -0.00245 -0.00262
Cl8 -0.00086 -0.00016 0.00012
Cl9 0.00008 -0.00059 0.00006
Cl10 -0.00041 -0.00005 -0.00078
Cl11 0.00100 0.00015 -0.00019
Cl12 -0.00052 -0.00076 0.00053
Cl13 0.00041 0.00121 -0.00048
Cl14 -0.00067 -0.00044 -0.00023
Cl15 0.00011 0.00032 0.00040
Cl16 -0.00024 0.00020 0.00005
Cl17 -0.00088 0.00007 -0.00125
Cl18 0.00071 -0.00012 0.00058
Cl19 0.00039 0.00031 0.00011
Cl20 -0.00035 -0.00055 0.00004
Cl21 0.00004 0.00099 -0.00051
Cl22 -0.00048 -0.00098 0.00046
Cl23 0.00068 -0.00003 -0.00118
Cl24 -0.00034 -0.00140 -0.00183
Xe1 0.00006 0.01026 0.00174
Xe2 0.00000 -0.00012 -0.00018
Xe3 0.00006 0.00000 0.00005
Xe4 -0.00019 -0.00031 -0.00014
Xe5 -0.00026 -0.00387 0.00206
Xe6 0.00013 0.00010 -0.00008
Xe7 -0.00091 -0.00175 0.00270
Xe8 -0.00011 -0.00032 0.00005
Xe9 0.00001 -0.00011 -0.00002
Xe10 -0.00025 0.00000 0.00009

Xe1 moved by 0.00129 0.00433 0.01430
Be1 0.00004 -0.00025 0.00006
Be2 0.00000 -0.00015 0.00013
Cl1 0.00002 0.00027 0.00031
Cl2 0.00009 0.00019 -0.00030
Cl3 0.00016 -0.00008 0.00018
Cl4 -0.00007 0.00022 -0.00007
Cl5 0.00015 -0.00018 -0.00018
Cl6 0.00040 0.00040 0.00013
Cl7 -0.00297 0.00330 0.00431
Cl8 0.00051 0.00003 0.00069
Cl9 0.00001 0.00039 0.00024
Cl10 0.00060 0.00022 0.00301
Cl11 0.00108 0.00043 -0.00020
Cl12 -0.00054 -0.00077 0.00054
Cl13 0.00042 0.00122 -0.00048
Cl14 -0.00063 -0.00033 -0.00021
Cl15 0.00043 0.00065 0.00028
Cl16 -0.00032 0.00036 0.00006
Cl17 -0.00090 0.00008 -0.00128
Cl18 0.00071 -0.00012 0.00063
Cl19 0.00021 0.00017 0.00023
Cl20 -0.00025 -0.00047 -0.00001
Cl21 0.00003 0.00097 -0.00050
Cl22 -0.00047 -0.00096 0.00047
Cl23 0.00036 -0.00014 0.00135
Cl24 0.00008 0.00269 0.00409
Xe1 0.00128 -0.00450 -0.01515
Xe2 0.00001 -0.00011 -0.00018
Xe3 0.00007 0.00002 0.00003
Xe4 -0.00019 -0.00025 -0.00012
Xe5 0.00040 -0.00129 0.00002
Xe6 0.00013 0.00010 -0.00008
Xe7 -0.00050 -0.00157 0.00193
Xe8 -0.00011 -0.00036 0.00002
Xe9 0.00001 -0.00013 -0.00002
Xe10 -0.00025 -0.00003 0.00009

Xe1 moved by -0.00129 -0.00433 -0.01430
Be1 0.00015 -0.00034 -0.00005
Be2 -0.00013 -0.00022 0.00002
Cl1 0.00003 0.00038 0.00034
Cl2 0.00013 0.00020 0.00006
Cl3 0.00016 -0.00008 0.00028
Cl4 -0.00008 0.00028 -0.00001
Cl5 0.00015 -0.00021 -0.00017
Cl6 0.00037 0.00044 0.00015
Cl7 0.00286 -0.00374 -0.00372
Cl8 -0.00071 -0.00002 0.00010
Cl9 0.00008 -0.00025 0.00005
Cl10 -0.00112 -0.00026 -0.00322
Cl11 0.00092 0.00029 -0.00021
Cl12 -0.00051 -0.00076 0.00052
Cl13 0.00041 0.00121 -0.00047
Cl14 -0.00059 -0.00040 -0.00029
Cl15 -0.00019 0.00023 0.00027
Cl16 -0.00025 0.00023 0.00003
Cl17 -0.00088 0.00008 -0.00125
Cl18 0.00071 -0.00011 0.00059
Cl19 0.00003 -0.00003 0.00039
Cl20 -0.00010 -0.00038 -0.00008
Cl21 0.00005 0.00101 -0.00051
Cl22 -0.00050 -0.00100 0.00045
Cl23 -0.00040 -0.00014 -0.00224
Cl24 0.00003 -0.00296 -0.00365
Xe1 -0.00095 0.00446 0.01543
Xe2 0.00000 -0.00013 -0.00019
Xe3 0.00004 -0.00001 0.00010
Xe4 -0.00019 -0.00032 -0.00015
Xe5 0.00002 0.00093 -0.00055
Xe6 0.00013 0.00010 -0.00007
Xe7 0.00067 0.00199 -0.00206
Xe8 -0.00011 -0.00032 0.00004
Xe9 0.00001 -0.00012 -0.00003
Xe10 -0.00025 -0.00002 0.00009

Xe2 moved by 0.01500 -0.00001 0.00001
Be1 0.00009 -0.00030 0.00000
Be2 -0.00007 -0.00018 0.00007
Cl1 0.00003 0.00032 0.00033
Cl2 0.00011 0.00020 -0.00012
Cl3 0.00019 -0.00007 0.00023
Cl4 -0.00008 0.00025 -0.00003
Cl5 0.00014 -0.00019 -0.00016
Cl6 0.00039 0.00041 0.00013
Cl7 0.00001 -0.00029 0.00022
Cl8 -0.00011 -0.00001 0.00039
Cl9 0.00007 0.00011 0.00017
Cl10 -0.00028 0.00000 -0.00019
Cl11 0.00101 0.00035 -0.00021
Cl12 -0.00047 -0.00077 0.00058
Cl13 0.00043 0.00122 -0.00048
Cl14 -0.00060 -0.00035 -0.00023
Cl15 0.00017 0.00041 0.00026
Cl16 -0.00027 0.00027 0.00002
Cl17 -0.00089 0.00008 -0.00127
Cl18 0.00071 -0.00012 0.00060
Cl19 0.00012 0.00007 0.00031
Cl20 -0.00017 -0.00042 -0.00004
Cl21 0.00005 0.00098 -0.00051
Cl22 -0.00046 -0.00097 0.00046
Cl23 -0.00001 -0.00014 -0.00040
Cl24 0.00004 -0.00007 0.00030
Xe1 0.00017 0.00002 0.00018
Xe2 -0.01287 -0.00026 -0.00094
Xe3 0.00302 -0.00003 0.00004
Xe4 -0.00019 -0.00028 -0.00014
Xe5 0.00371 0.00000 -0.00049
Xe6 0.00362 -0.00035 0.00039
Xe7 0.00009 0.00019 -0.00006
Xe8 -0.00007 -0.00033 0.00004
Xe9 0.00262 0.00027 0.00046
Xe10 -0.00025 -0.00003 0.00009

Xe2 moved by -0.01500 0.00001 -0.00001
Be1 0.00009 -0.00029 0.00000
Be2 -0.00006 -0.00019 0.00008
Cl1 0.00002 0.00032 0.00033
Cl2 0.00011 0.00020 -0.00012
Cl3 0.00013 -0.00008 0.00024
Cl4 -0.00007 0.00025 -0.00005
Cl5 0.00016 -0.00020 -0.00019
Cl6 0.00038 0.00042 0.00014
Cl7 0.00000 -0.00030 0.00023
Cl8 -0.00011 0.00000 0.00039
Cl9 0.00002 0.00004 0.00012
Cl10 -0.00029 -0.00005 -0.00019
Cl11 0.00100 0.00037 -0.00021
Cl12 -0.00059 -0.00075 0.00047
Cl13 0.00040 0.00121 -0.00047
Cl14 -0.00062 -0.00039 -0.00026
Cl15 0.00005 0.00046 0.00026
Cl16 -0.00030 0.00032 0.00008
Cl17 -0.00088 0.00007 -0.00126
Cl18 0.00071 -0.00011 0.00061
Cl19 0.00012 0.00007 0.00031
Cl20 -0.00018 -0.00043 -0.00004
Cl21 0.00002 0.00100 -0.00050
Cl22 -0.00050 -0.00099 0.00046
Cl23 0.00000 -0.00012 -0.00043
Cl24 0.00004 -0.00007 0.00032
Xe1 0.00012 0.00001 0.00019
Xe2 0.01288 -0.00001 0.00058
Xe3 -0.00291 0.00014 0.00017
Xe4 -0.00019 -0.00028 -0.00014
Xe5 -0.00329 -0.00026 -0.00013
Xe6 -0.00336 0.00045 -0.00043
Xe7 0.00008 0.00019 -0.00006
Xe8 -0.00015 -0.00034 0.00003
Xe9 -0.00260 -0.00060 -0.00060
Xe10 -0.00025 -0.00002 0.00009

Xe2 moved by 0.00017 0.01500 -0.00002
Be1 0.00009 -0.00031 0.00003
Be2 -0.00006 -0.00020 0.00010
Cl1 0.00002 0.00033 0.00033
Cl2 0.00011 0.00020 -0.00013
Cl3 0.00017 -0.00008 0.00022
Cl4 -0.00008 0.00025 -0.00005
Cl5 0.00015 -0.00020 -0.00017
Cl6 0.00039 0.00041 0.00013
Cl7 -0.00001 -0.00030 0.00023
Cl8 -0.00010 -0.00003 0.00039
Cl9 0.00002 0.00017 0.00021
Cl10 -0.00022 0.00001 -0.00022
Cl11 0.00100 0.00036 -0.00021
Cl12 -0.00050 -0.00066 0.00061
Cl13 0.00042 0.00123 -0.00045
Cl14 -0.00061 -0.00036 -0.00025
Cl15 0.00006 0.00064 0.00033
Cl16 -0.00027 0.00028 0.00004
Cl17 -0.00088 0.00006 -0.00126
Cl18 0.00070 -0.00012 0.00060
Cl19 0.00012 0.00007 0.00031
Cl20 -0.00017 -0.00042 -0.00005
Cl21 0.00003 0.00100 -0.00052
Cl22 -0.00048 -0.00100 0.00046
Cl23 -0.00001 -0.00013 -0.00040
Cl24 0.00004 -0.00007 0.00030
Xe1 0.00015 0.00001 0.00019
Xe2 -0.00027 -0.01124 0.00068
Xe3 -0.00002 0.00277 0.00256
Xe4 -0.00019 -0.00028 -0.00014
Xe5 0.00042 0.00230 -0.00324
Xe6 -0.00020 0.00269 -0.00293
Xe7 0.00009 0.00019 -0.00006
Xe8 -0.00010 0.00087 0.00006
Xe9 0.00045 0.00158 0.00220
Xe10 -0.00025 -0.00003 0.00009

Xe2 moved by -0.00017 -0.01500 0.00002
Be1 0.00009 -0.00028 -0.00002
Be2 -0.00006 -0.00017 0.00005
Cl1 0.00002 0.00031 0.00033
Cl2 0.00011 0.00019 -0.00011
Cl3 0.00016 -0.00008 0.00025
Cl4 -0.00007 0.00025 -0.00003
Cl5 0.00015 -0.00020 -0.00017
Cl6 0.00038 0.00042 0.00014
Cl7 0.00003 -0.00028 0.00022
Cl8 -0.00011 0.00002 0.00039
Cl9 0.00008 -0.00003 0.00008
Cl10 -0.00035 -0.00006 -0.00016
Cl11 0.00100 0.00036 -0.00020
Cl12 -0.00055 -0.00087 0.00045
Cl13 0.00041 0.00120 -0.00050
Cl14 -0.00062 -0.00037 -0.00025
Cl15 0.00016 0.00027 0.00020
Cl16 -0.00030 0.00031 0.00005
Cl17 -0.00090 0.00010 -0.00127
Cl18 0.00072 -0.00011 0.00061
Cl19 0.00012 0.00008 0.00031
Cl20 -0.00018 -0.00043 -0.00004
Cl21 0.00004 0.00098 -0.00049
Cl22 -0.00048 -0.00097 0.00045
Cl23 0.00000 -0.00013 -0.00043
Cl24 0.00004 -0.00007 0.00032
Xe1 0.00014 0.00001 0.00017
Xe2 0.00028 0.01103 -0.00107
Xe3 0.00013 -0.00270 -0.00236
Xe4 -0.00019 -0.00028 -0.00014
Xe5 0.00001 -0.00264 0.00264
Xe6 0.00047 -0.00254 0.00285
Xe7 0.00009 0.00019 -0.00006
Xe8 -0.00012 -0.00164 0.00000
Xe9 -0.00044 -0.00185 -0.00230
Xe10 -0.00025 -0.00003 0.00010

Xe2 moved by 0.00129 0.00433 0.01430
Be1 0.00008 -0.00032 -0.00002
Be2 -0.00005 -0.00021 0.00005
Cl1 0.00002 0.00034 0.00033
Cl2 0.00011 0.00020 -0.00012
Cl3 0.00016 -0.00007 0.00025
Cl4 -0.00007 0.00028 -0.00004
Cl5 0.00013 -0.00020 -0.00015
Cl6 0.00039 0.00041 0.00012
Cl7 0.00000 -0.00029 0.00023
Cl8 -0.00010 -0.00001 0.00039
Cl9 0.00011 0.00004 -0.00001
Cl10 -0.00027 -0.00002 -0.00018
Cl11 0.00100 0.00035 -0.00021
Cl12 -0.00025 -0.00045 0.00128
Cl13 0.00038 0.00119 -0.00070
Cl14 -0.00060 -0.00036 -0.00025
Cl15 0.00010 0.00048 0.00035
Cl16 -0.00033 0.00035 0.00001
Cl17 -0.00088 0.00007 -0.00126
Cl18 0.00071 -0.00011 0.00061
Cl19 0.00012 0.00006 0.00030
Cl20 -0.00017 -0.00042 -0.00005
Cl21 0.00004 0.00101 -0.00053
Cl22 -0.00049 -0.00100 0.00047
Cl23 0.00000 -0.00013 -0.00044
Cl24 0.00004 -0.00006 0.00031
Xe1 0.00014 0.00001 0.00019
Xe2 -0.00185 -0.00252 -0.00977
Xe3 0.00014 0.00319 0.00259
Xe4 -0.00018 -0.00029 -0.00014
Xe5 0.00035 -0.00217 0.00152
Xe6 0.00063 -0.00208 0.00166
Xe7 0.00009 0.00019 -0.00007
Xe8 -0.00010 0.00007 0.00011
Xe9 0.00084 0.00249 0.00306
Xe10 -0.00025 -0.00004 0.00008

Xe2 moved by -0.00129 -0.00433 -0.01430
Be1 0.00010 -0.00027 0.00002
Be2 -0.00007 -0.00017 0.00010
Cl1 0.00002 0.00031 0.00032
Cl2 0.00011 0.00019 -0.00013
Cl3 0.00016 -0.00009 0.00021
Cl4 -0.00008 0.00022 -0.00005
Cl5 0.00017 -0.00020 -0.00019
Cl6 0.00039 0.00042 0.00015
Cl7 0.00001 -0.00029 0.00022
Cl8 -0.00011 0.00001 0.00039
Cl9 -0.00002 0.00011 0.00029
Cl10 -0.00030 -0.00003 -0.00020
Cl11 0.00101 0.00037 -0.00021
Cl12 -0.00079 -0.00106 -0.00017
Cl13 0.00045 0.00124 -0.00026
Cl14 -0.00063 -0.00038 -0.00024
Cl15 0.00012 0.00039 0.00017
Cl16 -0.00023 0.00024 0.00008
Cl17 -0.00090 0.00009 -0.00127
Cl18 0.00072 -0.00013 0.00061
Cl19 0.00013 0.00008 0.00031
Cl20 -0.00018 -0.00043 -0.00003
Cl21 0.00003 0.00097 -0.00048
Cl22 -0.00048 -0.00096 0.00045
Cl23 0.00000 -0.00013 -0.00040
Cl24 0.00004 -0.00008 0.00031
Xe1 0.00014 0.00001 0.00018
Xe2 0.00187 0.00227 0.00940
Xe3 -0.00001 -0.00308 -0.00240
Xe4 -0.00019 -0.00028 -0.00013
Xe5 0.00005 0.00183 -0.00204
Xe6 -0.00037 0.00224 -0.00181
Xe7 0.00009 0.00019 -0.00006
Xe8 -0.00012 -0.00075 -0.00004
Xe9 -0.00086 -0.00285 -0.00322
Xe10 -0.00025 -0.00001 0.00011

Xe3 moved by 0.01500 -0.00001 0.00001
Be1 -0.00004 -0.00059 -0.00003
Be2 0.00004 -0.00046 0.00007
Cl1 0.00002 0.00050 0.00035
Cl2 0.00012 0.00027 -0.00019
Cl3 0.00016 -0.00001 0.00025
Cl4 0.00005 0.00060 0.00000
Cl5 0.00020 -0.00025 0.00080
Cl6 0.00040 0.00043 0.00014
Cl7 0.00053 0.00008 -0.00002
Cl8 -0.00005 -0.00006 0.00044
Cl9 0.00001 0.00009 0.00018
Cl10 0.00118 0.00157 -0.00184
Cl11 0.00089 0.00032 -0.00015
Cl12 0.00010 -0.00082 0.00182
Cl13 0.00215 0.00334 -0.00296
Cl14 -0.00059 -0.00035 -0.00027
Cl15 0.00314 -0.00086 0.00197
Cl16 -0.00028 0.00030 0.00003
Cl17 -0.00092 0.00007 -0.00127
Cl18 0.00072 -0.00015 0.00064
Cl19 0.00002 -0.00004 0.00033
Cl20 -0.00012 -0.00034 -0.00007
Cl21 0.00323 0.00086 -0.00051
Cl22 0.00014 -0.00102 0.00032
Cl23 0.00002 -0.00011 -0.00040
Cl24 0.00004 -0.00009 0.00029
Xe1 0.00013 0.00001 0.00020
Xe2 0.00297 -0.00028 -0.00038
Xe3 -0.01433 -0.00229 0.00078
Xe4 -0.00016 -0.00031 -0.00014
Xe5 0.00022 -0.00020 -0.00030
Xe6 0.00017 0.00005 -0.00011
Xe7 0.00013 0.00021 -0.00007
Xe8 -0.00011 -0.00034 0.00003
Xe9 0.00003 -0.00013 -0.00002
Xe10 -0.00022 -0.00002 0.00009

Xe3 moved by -0.01500 0.00001 -0.00001
Be1 0.00023 0.00001 0.00004
Be2 -0.00017 0.00010 0.00008
Cl1 0.00002 0.00015 0.00030
Cl2 0.00010 0.00013 -0.00005
Cl3 0.00016 -0.00015 0.00021
Cl4 -0.00021 -0.00010 -0.00008
Cl5 0.00009 -0.00014 -0.00115
Cl6 0.00037 0.00040 0.00014
Cl7 -0.00051 -0.00066 0.00046
Cl8 -0.00017 0.00006 0.00034
Cl9 0.00009 0.00006 0.00011
Cl10 -0.00172 -0.00158 0.00142
Cl11 0.00111 0.00040 -0.00026
Cl12 -0.00116 -0.00075 -0.00073
Cl13 -0.00134 -0.00096 0.00206
Cl14 -0.00064 -0.00039 -0.00022
Cl15 -0.00293 0.00184 -0.00154
Cl16 -0.00029 0.00029 0.00006
Cl17 -0.00086 0.00009 -0.00126
Cl18 0.00071 -0.00009 0.00057
Cl19 0.00022 0.00018 0.00029
Cl20 -0.00023 -0.00051 -0.00002
Cl21 -0.00316 0.00123 -0.00039
Cl22 -0.00109 -0.00094 0.00060
Cl23 -0.00002 -0.00016 -0.00043
Cl24 0.00004 -0.00006 0.00033
Xe1 0.00016 0.00001 0.00017
Xe2 -0.00296 -0.00006 -0.00007
Xe3 0.01444 0.00222 -0.00064
Xe4 -0.00022 -0.00026 -0.00014
Xe5 0.00019 -0.00017 -0.00021
Xe6 0.00008 0.00015 -0.00004
Xe7 0.00005 0.00017 -0.00005
Xe8 -0.00011 -0.00033 0.00003
Xe9 -0.00001 -0.00013 -0.00002
Xe10 -0.00028 -0.00004 0.00009

Xe3 moved by 0.00017 0.01500 -0.00002
Be1 -0.00003 -0.00042 -0.00004
Be2 0.00004 -0.00029 0.00006
Cl1 0.00002 0.00036 0.00033
Cl2 0.00012 0.00022 -0.00016
Cl3 0.00016 -0.00007 0.00027
Cl4 0.00002 0.00043 -0.00001
Cl5 0.00013 -0.00030 -0.00024
Cl6 0.00039 0.00046 0.00004
Cl7 0.00045 -0.00012 0.00009
Cl8 -0.00013 0.00001 0.00040
Cl9 0.00001 0.00009 0.00017
Cl10 0.00018 0.00174 -0.00227
Cl11 0.00094 0.00034 -0.00018
Cl12 -0.00078 0.00064 0.00039
Cl13 0.00260 0.00265 -0.00251
Cl14 -0.00061 -0.00036 -0.00026
Cl15 -0.00009 0.00172 -0.00002
Cl16 -0.00029 0.00030 0.00003
Cl17 -0.00109 -0.00005 -0.00129
Cl18 0.00073 -0.00019 0.00062
Cl19 0.00007 0.00001 0.00032
Cl20 -0.00015 -0.00039 -0.00004
Cl21 0.00087 0.00306 0.00108
Cl22 -0.00142 0.00062 0.00152
Cl23 0.00001 -0.00012 -0.00041
Cl24 0.00004 -0.00007 0.00030
Xe1 0.00014 0.00001 0.00020
Xe2 -0.00005 0.00259 0.00224
Xe3 -0.00232 -0.01216 -0.00020
Xe4 -0.00017 -0.00030 -0.00014
Xe5 0.00022 -0.00017 -0.00026
Xe6 0.00017 0.00007 -0.00009
Xe7 0.00011 0.00020 -0.00006
Xe8 -0.00009 -0.00037 0.00004
Xe9 0.00001 -0.00013 -0.00003
Xe10 -0.00023 -0.00002 0.00009

Xe3 moved by -0.00017 -0.01500 0.00002
Be1 0.00021 -0.00017 0.00004
Be2 -0.00017 -0.00008 0.00009
Cl1 0.00003 0.00028 0.00032
Cl2 0.00010 0.00017 -0.00008
Cl3 0.00016 -0.00009 0.00019
Cl4 -0.00017 0.00007 -0.00008
Cl5 0.00016 -0.00009 -0.00012
Cl6 0.00039 0.00037 0.00024
Cl7 -0.00043 -0.00046 0.00036
Cl8 -0.00009 -0.00002 0.00038
Cl9 0.00008 0.00006 0.00012
Cl10 -0.00075 -0.00173 0.00182
Cl11 0.00107 0.00038 -0.00023
Cl12 -0.00031 -0.00223 0.00071
Cl13 -0.00182 -0.00023 0.00159
Cl14 -0.00062 -0.00037 -0.00023
Cl15 0.00033 -0.00081 0.00053
Cl16 -0.00028 0.00029 0.00006
Cl17 -0.00069 0.00020 -0.00124
Cl18 0.00069 -0.00005 0.00059
Cl19 0.00018 0.00014 0.00029
Cl20 -0.00020 -0.00046 -0.00005
Cl21 -0.00077 -0.00105 -0.00205
Cl22 0.00039 -0.00248 -0.00055
Cl23 -0.00002 -0.00014 -0.00043
Cl24 0.00004 -0.00007 0.00033
Xe1 0.00015 0.00001 0.00017
Xe2 0.00005 -0.00289 -0.00269
Xe3 0.00253 0.01211 0.00032
Xe4 -0.00020 -0.00027 -0.00014
Xe5 0.00019 -0.00020 -0.00025
Xe6 0.00008 0.00011 -0.00006
Xe7 0.00006 0.00018 -0.00006
Xe8 -0.00013 -0.00030 0.00002
Xe9 0.00001 -0.00012 -0.00002
Xe10 -0.00027 -0.00003 0.00009

Xe3 moved by 0.00129 0.00433 0.01430
Be1 0.00015 -0.00006 0.00003
Be2 -0.00011 0.00004 0.00008
Cl1 0.00003 0.00016 0.00030
Cl2 0.00010 0.00014 -0.00008
Cl3 0.00016 -0.00013 0.00023
Cl4 -0.00017 -0.00001 -0.00006
Cl5 0.00137 -0.00041 0.00268
Cl6 0.00037 0.00035 -0.00031
Cl7 -0.00031 -0.00039 0.00030
Cl8 -0.00009 -0.00002 0.00040
Cl9 0.00007 0.00006 0.00013
Cl10 -0.00052 -0.00108 0.00064
Cl11 0.00107 0.00038 -0.00024
Cl12 0.00070 -0.00044 0.00025
Cl13 -0.00133 -0.00028 0.00076
Cl14 -0.00064 -0.00038 -0.00023
Cl15 0.00106 0.00016 0.00045
Cl16 -0.00029 0.00030 0.00004
Cl17 -0.00101 0.00005 -0.00127
Cl18 0.00073 -0.00015 0.00061
Cl19 0.00016 0.00014 0.00029
Cl20 -0.00019 -0.00048 -0.00002
Cl21 0.00046 0.00395 0.00156
Cl22 -0.00082 -0.00014 0.00117
Cl23 -0.00001 -0.00015 -0.00042
Cl24 0.00004 -0.00006 0.00031
Xe1 0.00015 0.00003 0.00015
Xe2 0.00016 0.00296 0.00228
Xe3 -0.00116 -0.00396 -0.01102
Xe4 -0.00019 -0.00029 -0.00014
Xe5 0.00021 -0.00004 0.00109
Xe6 0.00012 0.00010 0.00001
Xe7 0.00007 0.00018 -0.00007
Xe8 -0.00010 -0.00035 0.00004
Xe9 0.00001 -0.00013 -0.00002
Xe10 -0.00026 -0.00004 0.00009

Xe3 moved by -0.00129 -0.00433 -0.01430
Be1 0.00003 -0.00053 -0.00002
Be2 -0.00002 -0.00041 0.00007
Cl1 0.00002 0.00049 0.00035
Cl2 0.00012 0.00025 -0.00016
Cl3 0.00016 -0.00002 0.00023
Cl4 0.00002 0.00051 -0.00002
Cl5 -0.00102 0.00001 -0.00287
Cl6 0.00041 0.00048 0.00057
Cl7 0.00032 -0.00019 0.00014
Cl8 -0.00012 0.00002 0.00037
Cl9 0.00002 0.00008 0.00016
Cl10 -0.00005 0.00104 -0.00101
Cl11 0.00094 0.00034 -0.00017
Cl12 -0.00173 -0.00107 0.00081
Cl13 0.00214 0.00269 -0.00171
Cl14 -0.00059 -0.00035 -0.00026
Cl15 -0.00086 0.00071 0.00007
Cl16 -0.00028 0.00029 0.00005
Cl17 -0.00077 0.00011 -0.00126
Cl18 0.00069 -0.00008 0.00061
Cl19 0.00008 0.00000 0.00033
Cl20 -0.00015 -0.00037 -0.00007
Cl21 -0.00037 -0.00187 -0.00251
Cl22 -0.00015 -0.00180 -0.00024
Cl23 0.00000 -0.00011 -0.00041
Cl24 0.00004 -0.00009 0.00031
Xe1 0.00014 0.00000 0.00022
Xe2 -0.00017 -0.00330 -0.00271
Xe3 0.00125 0.00396 0.01109
Xe4 -0.00019 -0.00028 -0.00013
Xe5 0.00021 -0.00034 -0.00170
Xe6 0.00013 0.00010 -0.00016
Xe7 0.00010 0.00020 -0.00006
Xe8 -0.00012 -0.00033 0.00002
Xe9 0.00001 -0.00012 -0.00003
Xe10 -0.00025 -0.00002 0.00009

Xe4 moved by 0.01500 -0.00001 0.00001
Be1 0.00017 0.00005 -0.00013
Be2 -0.00015 0.00013 -0.00014
Cl1 0.00087 -0.00005 0.00038
Cl2 -0.00012 0.00013 0.00002
Cl3 0.00022 -0.00017 0.00038
Cl4 -0.00014 0.00001 -0.00004
Cl5 0.00368 -0.00513 -0.00238
Cl6 0.00329 0.00398 0.00125
Cl7 0.00003 -0.00029 0.00022
Cl8 -0.00010 0.00000 0.00038
Cl9 0.00011 0.00013 0.00002
Cl10 -0.00030 -0.00003 -0.00020
Cl11 0.00102 0.00038 -0.00021
Cl12 -0.00023 -0.00121 0.00030
Cl13 0.00051 0.00144 -0.00056
Cl14 -0.00066 -0.00039 -0.00023
Cl15 0.00009 0.00043 0.00029
Cl16 0.00034 -0.00004 0.00072
Cl17 -0.00084 0.00005 -0.00125
Cl18 0.00069 -0.00007 0.00058
Cl19 0.00014 0.00009 0.00033
Cl20 -0.00008 -0.00030 -0.00016
Cl21 -0.00054 0.00074 0.00041
Cl22 -0.00027 -0.00074 0.00031
Cl23 0.00138 -0.00020 -0.00045
Cl24 0.00227 -0.00009 0.00041
Xe1 0.00017 0.00001 0.00019
Xe2 0.00000 -0.00012 -0.00018
Xe3 0.00009 0.00002 0.00006
Xe4 -0.01158 0.00091 0.00042
Xe5 0.00023 -0.00019 -0.00027
Xe6 0.00013 0.00010 -0.00008
Xe7 0.00004 0.00017 -0.00003
Xe8 -0.00011 -0.00034 0.00003
Xe9 0.00001 -0.00013 -0.00002
Xe10 -0.00034 0.00072 -0.00035

Xe4 moved by -0.01500 0.00001 -0.00001
Be1 0.00002 -0.00063 0.00013
Be2 0.00003 -0.00049 0.00029
Cl1 -0.00082 0.00073 0.00025
Cl2 0.00034 0.00023 -0.00025
Cl3 0.00011 0.00001 0.00008
Cl4 -0.00001 0.00049 -0.00004
Cl5 -0.00333 0.00463 0.00199
Cl6 -0.00251 -0.00330 -0.00105
Cl7 -0.00002 -0.00029 0.00023
Cl8 -0.00011 -0.00001 0.00039
Cl9 -0.00002 0.00001 0.00028
Cl10 -0.00027 -0.00002 -0.00018
Cl11 0.00099 0.00034 -0.00020
Cl12 -0.00082 -0.00032 0.00076
Cl13 0.00032 0.00099 -0.00040
Cl14 -0.00057 -0.00034 -0.00027
Cl15 0.00013 0.00045 0.00024
Cl16 -0.00090 0.00062 -0.00059
Cl17 -0.00094 0.00010 -0.00128
Cl18 0.00073 -0.00016 0.00063
Cl19 0.00010 0.00006 0.00029
Cl20 -0.00026 -0.00055 0.00007
Cl21 0.00061 0.00124 -0.00138
Cl22 -0.00069 -0.00122 0.00059
Cl23 -0.00137 -0.00005 -0.00038
Cl24 -0.00217 0.00005 0.00031
Xe1 0.00012 0.00001 0.00018
Xe2 0.00000 -0.00012 -0.00019
Xe3 0.00003 -0.00001 0.00007
Xe4 0.01110 -0.00137 -0.00069
Xe5 0.00019 -0.00018 -0.00025
Xe6 0.00012 0.00010 -0.00008
Xe7 0.00014 0.00021 -0.00009
Xe8 -0.00011 -0.00034 0.00003
Xe9 0.00001 -0.00012 -0.00003
Xe10 -0.00016 -0.00076 0.00053

Xe4 moved by 0.00017 0.01500 -0.00002
Be1 0.00001 -0.00031 0.00007
Be2 0.00003 -0.00013 0.00015
Cl1 -0.00013 0.00113 -0.00003
Cl2 0.00002 0.00500 -0.00084
Cl3 0.00016 -0.00011 0.00017
Cl4 -0.00007 0.00033 -0.00002
Cl5 -0.00415 0.00333 0.00176
Cl6 0.00358 0.00098 0.00030
Cl7 -0.00001 -0.00029 0.00022
Cl8 -0.00009 -0.00001 0.00039
Cl9 0.00005 0.00014 0.00016
Cl10 -0.00028 -0.00003 -0.00017
Cl11 0.00107 0.00039 -0.00025
Cl12 -0.00083 -0.00035 0.00077
Cl13 0.00035 0.00100 -0.00042
Cl14 -0.00073 -0.00042 -0.00017
Cl15 0.00014 0.00045 0.00024
Cl16 -0.00051 0.00058 -0.00034
Cl17 -0.00089 0.00008 -0.00124
Cl18 0.00070 -0.00013 0.00062
Cl19 0.00010 0.00005 0.00030
Cl20 -0.00023 -0.00056 0.00003
Cl21 0.00042 0.00208 0.00110
Cl22 -0.00066 -0.00120 0.00056
Cl23 -0.00068 0.00246 0.00206
Cl24 0.00081 0.00056 0.00187
Xe1 0.00016 0.00004 0.00021
Xe2 0.00000 -0.00012 -0.00019
Xe3 0.00003 -0.00001 0.00007
Xe4 0.00080 -0.01805 -0.00497
Xe5 0.00019 -0.00017 -0.00026
Xe6 0.00012 0.00010 -0.00007
Xe7 0.00013 0.00017 -0.00009
Xe8 -0.00011 -0.00034 0.00004
Xe9 0.00001 -0.00012 -0.00002
Xe10 0.00048 0.00348 -0.00201

Xe4 moved by -0.00017 -0.01500 0.00002
Be1 0.00018 -0.00026 -0.00006
Be2 -0.00015 -0.00022 0.00000
Cl1 0.00017 -0.00046 0.00067
Cl2 0.00020 -0.00436 0.00057
Cl3 0.00017 -0.00005 0.00029
Cl4 -0.00008 0.00017 -0.00006
Cl5 0.00455 -0.00380 -0.00217
Cl6 -0.00284 -0.00024 -0.00005
Cl7 0.00003 -0.00029 0.00023
Cl8 -0.00013 0.00000 0.00039
Cl9 0.00004 0.00001 0.00013
Cl10 -0.00028 -0.00002 -0.00020
Cl11 0.00094 0.00033 -0.00016
Cl12 -0.00022 -0.00119 0.00028
Cl13 0.00048 0.00143 -0.00054
Cl14 -0.00050 -0.00032 -0.00032
Cl15 0.00009 0.00042 0.00029
Cl16 -0.00006 0.00001 0.00044
Cl17 -0.00089 0.00008 -0.00129
Cl18 0.00072 -0.00010 0.00059
Cl19 0.00014 0.00009 0.00032
Cl20 -0.00012 -0.00029 -0.00012
Cl21 -0.00035 -0.00010 -0.00211
Cl22 -0.00030 -0.00076 0.00034
Cl23 0.00065 -0.00266 -0.00282
Cl24 -0.00073 -0.00070 -0.00121
Xe1 0.00013 -0.00002 0.00016
Xe2 0.00000 -0.00012 -0.00018
Xe3 0.00008 0.00001 0.00006
Xe4 -0.00121 0.01745 0.00463
Xe5 0.00023 -0.00020 -0.00026
Xe6 0.00013 0.00010 -0.00008
Xe7 0.00004 0.00021 -0.00003
Xe8 -0.00011 -0.00034 0.00003
Xe9 0.00001 -0.00013 -0.00003
Xe10 -0.00101 -0.00369 0.00230

Xe4 moved by 0.00129 0.00433 0.01430
Be1 0.00020 -0.00056 -0.00004
Be2 -0.00016 -0.00044 0.00005
Cl1 0.00017 0.00016 0.00069
Cl2 0.00004 0.00130 -0.00040
Cl3 0.00016 0.00000 0.00022
Cl4 -0.00007 0.00044 -0.00001
Cl5 -0.00262 0.00215 0.00034
Cl6 0.00234 0.00115 0.00164
Cl7 0.00001 -0.00028 0.00024
Cl8 -0.00011 -0.00001 0.00038
Cl9 0.00016 0.00007 0.00021
Cl10 -0.00029 -0.00004 -0.00020
Cl11 0.00096 0.00034 -0.00018
Cl12 -0.00068 -0.00055 0.00067
Cl13 0.00037 0.00109 -0.00045
Cl14 -0.00056 -0.00034 -0.00028
Cl15 0.00013 0.00044 0.00026
Cl16 0.00014 0.00018 0.00088
Cl17 -0.00079 0.00003 -0.00128
Cl18 0.00067 -0.00009 0.00058
Cl19 0.00012 0.00007 0.00030
Cl20 -0.00020 -0.00046 -0.00001
Cl21 0.00037 0.00341 0.00440
Cl22 -0.00046 -0.00098 0.00002
Cl23 -0.00114 0.00342 0.00289
Cl24 0.00147 0.00089 0.00186
Xe1 0.00014 0.00002 0.00021
Xe2 0.00000 -0.00012 -0.00019
Xe3 0.00005 0.00000 0.00006
Xe4 -0.00031 -0.00991 -0.01289
Xe5 0.00022 -0.00019 -0.00030
Xe6 0.00013 0.00010 -0.00008
Xe7 0.00010 0.00019 -0.00007
Xe8 -0.00012 -0.00033 0.00002
Xe9 0.00002 -0.00012 -0.00003
Xe10 -0.00047 -0.00106 0.00048

Xe4 moved by -0.00129 -0.00433 -0.01430
Be1 -0.00002 -0.00003 0.00005
Be2 0.00004 0.00007 0.00011
Cl1 -0.00013 0.00049 -0.00003
Cl2 0.00018 -0.00091 0.00014
Cl3 0.00016 -0.00016 0.00024
Cl4 -0.00008 0.00006 -0.00007
Cl5 0.00295 -0.00257 -0.00068
Cl6 -0.00158 -0.00037 -0.00141
Cl7 0.00001 -0.00030 0.00021
Cl8 -0.00011 0.00000 0.00040
Cl9 -0.00006 0.00007 0.00010
Cl10 -0.00028 -0.00001 -0.00018
Cl11 0.00104 0.00038 -0.00023
Cl12 -0.00037 -0.00098 0.00039
Cl13 0.00046 0.00135 -0.00051
Cl14 -0.00067 -0.00039 -0.00021
Cl15 0.00009 0.00043 0.00027
Cl16 -0.00070 0.00040 -0.00075
Cl17 -0.00099 0.00013 -0.00125
Cl18 0.00075 -0.00015 0.00064
Cl19 0.00012 0.00008 0.00032
Cl20 -0.00014 -0.00039 -0.00008
Cl21 -0.00030 -0.00154 -0.00567
Cl22 -0.00051 -0.00100 0.00089
Cl23 0.00107 -0.00353 -0.00359
Cl24 -0.00133 -0.00100 -0.00120
Xe1 0.00015 0.00000 0.00016
Xe2 0.00000 -0.00012 -0.00018
Xe3 0.00006 0.00001 0.00007
Xe4 -0.00009 0.00936 0.01268
Xe5 0.00019 -0.00018 -0.00022
Xe6 0.00013 0.00010 -0.00008
Xe7 0.00007 0.00020 -0.00005
Xe8 -0.00010 -0.00035 0.00004
Xe9 0.00001 -0.00013 -0.00001
Xe10 -0.00003 0.00101 -0.00031

Xe5 moved by 0.01500 -0.00001 0.00001
Be1 0.00009 -0.00033 0.00008
Be2 -0.00007 -0.00021 0.00015
Cl1 0.00002 0.00034 0.00031
Cl2 0.00010 0.00021 -0.00018
Cl3 0.00016 -0.00007 0.00017
Cl4 -0.00007 0.00027 -0.00006
Cl5 0.00014 -0.00016 -0.00019
Cl6 0.00038 0.00043 0.00015
Cl7 -0.00003 -0.00030 0.00023
Cl8 -0.00014 -0.00001 0.00039
Cl9 0.00207 0.00118 0.00263
Cl10 0.00020 -0.00033 -0.00046
Cl11 0.00104 0.00036 -0.00021
Cl12 -0.00055 -0.00081 0.00055
Cl13 0.00043 0.00124 -0.00049
Cl14 -0.00058 -0.00034 -0.00026
Cl15 0.00048 0.00080 0.00083
Cl16 0.00141 -0.00118 -0.00255
Cl17 -0.00087 0.00007 -0.00126
Cl18 0.00071 -0.00011 0.00060
Cl19 0.00014 0.00006 0.00028
Cl20 -0.00019 -0.00044 -0.00003
Cl21 0.00001 0.00094 -0.00047
Cl22 -0.00047 -0.00096 0.00044
Cl23 -0.00022 -0.00030 -0.00036
Cl24 0.00004 0.00002 0.00027
Xe1 0.00319 0.00049 -0.00005
Xe2 0.00350 -0.00001 -0.00033
Xe3 0.00007 0.00002 0.00006
Xe4 -0.00017 -0.00030 -0.00012
Xe5 -0.01083 -0.00021 -0.00003
Xe6 0.00016 0.00010 -0.00008
Xe7 0.00010 0.00020 -0.00007
Xe8 -0.00011 -0.00034 0.00003
Xe9 -0.00001 -0.00012 -0.00005
Xe10 -0.00014 -0.00018 0.00007

Xe5 moved by -0.01500 0.00001 -0.00001
Be1 0.00009 -0.00026 -0.00007
Be2 -0.00006 -0.00016 0.00000
Cl1 0.00002 0.00031 0.00034
Cl2 0.00012 0.00018 -0.00006
Cl3 0.00016 -0.00009 0.00029
Cl4 -0.00008 0.00023 -0.00003
Cl5 0.00016 -0.00023 -0.00016
Cl6 0.00040 0.00040 0.00013
Cl7 0.00004 -0.00028 0.00022
Cl8 -0.00007 0.00001 0.00039
Cl9 -0.00197 -0.00109 -0.00243
Cl10 -0.00076 0.00029 0.00008
Cl11 0.00097 0.00036 -0.00020
Cl12 -0.00051 -0.00072 0.00051
Cl13 0.00040 0.00119 -0.00046
Cl14 -0.00065 -0.00039 -0.00023
Cl15 -0.00025 0.00009 -0.00027
Cl16 -0.00196 0.00174 0.00260
Cl17 -0.00090 0.00009 -0.00127
Cl18 0.00072 -0.00012 0.00062
Cl19 0.00011 0.00008 0.00033
Cl20 -0.00016 -0.00041 -0.00006
Cl21 0.00006 0.00104 -0.00054
Cl22 -0.00049 -0.00101 0.00048
Cl23 0.00021 0.00004 -0.00047
Cl24 0.00005 -0.00016 0.00035
Xe1 -0.00290 -0.00035 0.00035
Xe2 -0.00350 -0.00034 0.00007
Xe3 0.00004 -0.00001 0.00006
Xe4 -0.00021 -0.00027 -0.00016
Xe5 0.01121 -0.00011 -0.00044
Xe6 0.00009 0.00010 -0.00008
Xe7 0.00007 0.00018 -0.00006
Xe8 -0.00011 -0.00034 0.00003
Xe9 0.00003 -0.00012 0.00000
Xe10 -0.00036 0.00012 0.00012

Xe5 moved by 0.00017 0.01500 -0.00002
Be1 0.00009 -0.00027 -0.00003
Be2 -0.00007 -0.00016 0.00004
Cl1 0.00002 0.00031 0.00033
Cl2 0.00011 0.00019 -0.00009
Cl3 0.00016 -0.00009 0.00026
Cl4 -0.00008 0.00023 -0.00003
Cl5 0.00016 -0.00021 -0.00017
Cl6 0.00040 0.00041 0.00013
Cl7 0.00000 -0.00050 0.00019
Cl8 -0.00013 -0.00003 0.00037
Cl9 0.00102 0.00097 0.00014
Cl10 -0.00099 0.00169 0.00101
Cl11 0.00103 0.00036 -0.00023
Cl12 -0.00052 -0.00074 0.00053
Cl13 0.00041 0.00121 -0.00047
Cl14 -0.00065 -0.00040 -0.00023
Cl15 0.00081 0.00085 0.00043
Cl16 -0.00153 0.00066 0.00131
Cl17 -0.00088 0.00006 -0.00127
Cl18 0.00070 -0.00011 0.00060
Cl19 0.00011 0.00007 0.00032
Cl20 -0.00016 -0.00042 -0.00005
Cl21 0.00004 0.00100 -0.00051
Cl22 -0.00048 -0.00098 0.00046
Cl23 -0.00010 0.00001 -0.00124
Cl24 0.00006 -0.00003 0.00016
Xe1 0.00069 0.00370 -0.00217
Xe2 0.00018 0.00233 -0.00301
Xe3 0.00004 0.00002 0.00021
Xe4 -0.00020 -0.00027 -0.00015
Xe5 0.00001 -0.01175 0.00310
Xe6 0.00013 0.00010 -0.00008
Xe7 0.00009 0.00019 -0.00006
Xe8 -0.00011 -0.00037 0.00004
Xe9 -0.00008 0.00194 0.00005
Xe10 -0.00031 0.00004 0.00009

Xe5 moved by -0.00017 -0.01500 0.00002
Be1 0.00009 -0.00032 0.00004
Be2 -0.00006 -0.00021 0.00011
Cl1 0.00002 0.00034 0.00032
Cl2 0.00011 0.00021 -0.00016
Cl3 0.00016 -0.00007 0.00020
Cl4 -0.00007 0.00027 -0.00005
Cl5 0.00014 -0.00019 -0.00017
Cl6 0.00038 0.00043 0.00014
Cl7 0.00001 -0.00008 0.00026
Cl8 -0.00008 0.00002 0.00041
Cl9 -0.00093 -0.00085 0.00013
Cl10 0.00039 -0.00166 -0.00133
Cl11 0.00098 0.00036 -0.00018
Cl12 -0.00054 -0.00079 0.00053
Cl13 0.00042 0.00123 -0.00049
Cl14 -0.00058 -0.00033 -0.00027
Cl15 -0.00057 0.00004 0.00010
Cl16 0.00097 -0.00007 -0.00123
Cl17 -0.00089 0.00009 -0.00126
Cl18 0.00072 -0.00012 0.00062
Cl19 0.00013 0.00008 0.00029
Cl20 -0.00018 -0.00043 -0.00003
Cl21 0.00004 0.00098 -0.00049
Cl22 -0.00049 -0.00098 0.00046
Cl23 0.00009 -0.00027 0.00040
Cl24 0.00002 -0.00011 0.00047
Xe1 -0.00039 -0.00357 0.00246
Xe2 -0.00017 -0.00261 0.00271
Xe3 0.00007 -0.00002 -0.00009
Xe4 -0.00018 -0.00030 -0.00013
Xe5 0.00039 0.01139 -0.00362
Xe6 0.00013 0.00010 -0.00008
Xe7 0.00008 0.00019 -0.00006
Xe8 -0.00011 -0.00031 0.00002
Xe9 0.00010 -0.00232 -0.00011
Xe10 -0.00020 -0.00009 0.00009

Xe5 moved by 0.00129 0.00433 0.01430
Be1 0.00009 -0.00026 -0.00005
Be2 -0.00006 -0.00015 0.00002
Cl1 0.00002 0.00030 0.00034
Cl2 0.00012 0.00018 -0.00008
Cl3 0.00016 -0.00009 0.00027
Cl4 -0.00008 0.00023 -0.00003
Cl5 0.00016 -0.00022 -0.00016
Cl6 0.00039 0.00041 0.00012
Cl7 0.00001 -0.00038 0.00022
Cl8 -0.00009 -0.00002 0.00039
Cl9 0.00236 0.00054 0.00038
Cl10 -0.00087 0.00144 0.00091
Cl11 0.00099 0.00036 -0.00021
Cl12 -0.00049 -0.00070 0.00051
Cl13 0.00039 0.00119 -0.00047
Cl14 -0.00065 -0.00040 -0.00023
Cl15 0.00104 0.00100 0.00061
Cl16 -0.00242 0.00130 0.00190
Cl17 -0.00090 0.00008 -0.00128
Cl18 0.00072 -0.00012 0.00061
Cl19 0.00009 0.00007 0.00034
Cl20 -0.00016 -0.00041 -0.00006
Cl21 0.00004 0.00101 -0.00053
Cl22 -0.00047 -0.00100 0.00045
Cl23 0.00014 -0.00087 0.00233
Cl24 0.00010 -0.00028 0.00082
Xe1 0.00021 -0.00107 0.00048
Xe2 0.00017 -0.00221 0.00162
Xe3 0.00001 0.00001 0.00155
Xe4 -0.00020 -0.00028 -0.00018
Xe5 -0.00056 -0.00035 -0.01064
Xe6 0.00013 0.00010 -0.00007
Xe7 0.00010 0.00020 -0.00007
Xe8 -0.00011 -0.00034 0.00004
Xe9 -0.00003 0.00063 0.00003
Xe10 -0.00036 0.00011 0.00012

Xe5 moved by -0.00129 -0.00433 -0.01430
Be1 0.00010 -0.00033 0.00006
Be2 -0.00007 -0.00022 0.00013
Cl1 0.00002 0.00035 0.00032
Cl2 0.00010 0.00021 -0.00016
Cl3 0.00016 -0.00007 0.00019
Cl4 -0.00007 0.00027 -0.00005
Cl5 0.00013 -0.00017 -0.00018
Cl6 0.00038 0.00042 0.00015
Cl7 0.00001 -0.00020 0.00023
Cl8 -0.00013 0.00002 0.00038
Cl9 -0.00232 -0.00044 -0.00015
Cl10 0.00028 -0.00143 -0.00125
Cl11 0.00101 0.00036 -0.00020
Cl12 -0.00056 -0.00082 0.00055
Cl13 0.00043 0.00124 -0.00048
Cl14 -0.00057 -0.00034 -0.00026
Cl15 -0.00079 -0.00009 -0.00006
Cl16 0.00190 -0.00074 -0.00186
Cl17 -0.00087 0.00008 -0.00125
Cl18 0.00071 -0.00011 0.00060
Cl19 0.00015 0.00008 0.00028
Cl20 -0.00019 -0.00044 -0.00002
Cl21 0.00003 0.00097 -0.00048
Cl22 -0.00049 -0.00096 0.00046
Cl23 -0.00015 0.00065 -0.00329
Cl24 -0.00002 0.00014 -0.00021
Xe1 0.00007 0.00109 -0.00009
Xe2 -0.00015 0.00194 -0.00198
Xe3 0.00010 0.00000 -0.00133
Xe4 -0.00018 -0.00029 -0.00010
Xe5 0.00095 -0.00004 0.01020
Xe6 0.00013 0.00010 -0.00009
Xe7 0.00008 0.00018 -0.00006
Xe8 -0.00011 -0.00034 0.00003
Xe9 0.00006 -0.00089 -0.00007
Xe10 -0.00014 -0.00017 0.00007

Xe6 moved by 0.01500 -0.00001 0.00001
Be1 0.00008 -0.00033 -0.00008
Be2 -0.00012 -0.00008 0.00017
Cl1 0.00014 0.00034 0.00032
Cl2 0.00007 0.00019 -0.00015
Cl3 0.00226 0.00069 -0.00053
Cl4 -0.00011 0.00026 0.00011
Cl5 0.00009 -0.00013 -0.00013
Cl6 0.00043 0.00037 0.00010
Cl7 0.00002 -0.00028 0.00023
Cl8 -0.00010 -0.00001 0.00037
Cl9 0.00004 0.00008 0.00015
Cl10 -0.00029 -0.00002 -0.00019
Cl11 0.00100 0.00036 -0.00021
Cl12 -0.00002 -0.00177 -0.00033
Cl13 0.00218 0.00225 0.00224
Cl14 -0.00062 -0.00037 -0.00024
Cl15 0.00011 0.00044 0.00027
Cl16 -0.00028 0.00029 0.00005
Cl17 -0.00089 0.00012 -0.00126
Cl18 0.00069 -0.00004 0.00060
Cl19 0.00013 0.00008 0.00031
Cl20 -0.00018 -0.00043 -0.00003
Cl21 0.00004 0.00100 -0.00051
Cl22 -0.00048 -0.00099 0.00046
Cl23 0.00000 -0.00013 -0.00042
Cl24 0.00004 -0.00007 0.00031
Xe1 0.00014 0.00001 0.00018
Xe2 0.00349 -0.00044 0.00009
Xe3 0.00010 0.00005 0.00004
Xe4 -0.00018 -0.00029 -0.00014
Xe5 0.00024 -0.00019 -0.00026
Xe6 -0.01066 -0.00066 -0.00162
Xe7 0.00009 0.00019 -0.00006
Xe8 0.00274 -0.00033 0.00006
Xe9 0.00005 -0.00013 -0.00002
Xe10 -0.00025 -0.00003 0.00009

Xe6 moved by -0.01500 0.00001 -0.00001
Be1 0.00010 -0.00027 0.00008
Be2 0.00000 -0.00030 -0.00002
Cl1 -0.00009 0.00031 0.00034
Cl2 0.00015 0.00021 -0.00009
Cl3 -0.00195 -0.00091 0.00106
Cl4 -0.00004 0.00025 -0.00021
Cl5 0.00021 -0.00026 -0.00022
Cl6 0.00035 0.00046 0.00017
Cl7 0.00000 -0.00030 0.00022
Cl8 -0.00011 0.00000 0.00040
Cl9 0.00005 0.00007 0.00015
Cl10 -0.00028 -0.00002 -0.00019
Cl11 0.00101 0.00036 -0.00021
Cl12 -0.00105 0.00025 0.00141
Cl13 -0.00133 0.00023 -0.00311
Cl14 -0.00061 -0.00037 -0.00025
Cl15 0.00011 0.00044 0.00026
Cl16 -0.00029 0.00030 0.00005
Cl17 -0.00088 0.00003 -0.00127
Cl18 0.00073 -0.00018 0.00061
Cl19 0.00011 0.00006 0.00031
Cl20 -0.00017 -0.00041 -0.00006
Cl21 0.00003 0.00098 -0.00050
Cl22 -0.00049 -0.00098 0.00045
Cl23 -0.00001 -0.00013 -0.00042
Cl24 0.00004 -0.00007 0.00031
Xe1 0.00014 0.00001 0.00018
Xe2 -0.00348 0.00031 -0.00057
Xe3 0.00001 -0.00004 0.00009
Xe4 -0.00019 -0.00028 -0.00014
Xe5 0.00017 -0.00018 -0.00026
Xe6 0.01092 0.00084 0.00152
Xe7 0.00009 0.00019 -0.00006
Xe8 -0.00296 -0.00043 -0.00009
Xe9 -0.00003 -0.00013 -0.00003
Xe10 -0.00025 -0.00003 0.00009

Xe6 moved by 0.00017 0.01500 -0.00002
Be1 0.00004 -0.00024 -0.00010
Be2 -0.00003 -0.00011 0.00006
Cl1 0.00006 0.00031 0.00041
Cl2 0.00010 0.00017 -0.00009
Cl3 0.00096 0.00128 -0.00136
Cl4 -0.00007 0.00044 -0.00093
Cl5 0.00023 -0.00031 -0.00026
Cl6 0.00032 0.00047 0.00018
Cl7 0.00001 -0.00030 0.00022
Cl8 -0.00012 -0.00001 0.00038
Cl9 0.00004 0.00007 0.00016
Cl10 -0.00029 -0.00004 -0.00018
Cl11 0.00101 0.00036 -0.00021
Cl12 -0.00203 0.00061 0.00156
Cl13 0.00204 0.00192 0.00107
Cl14 -0.00061 -0.00037 -0.00025
Cl15 0.00013 0.00043 0.00025
Cl16 -0.00029 0.00030 0.00005
Cl17 -0.00094 0.00011 -0.00129
Cl18 0.00092 0.00166 0.00092
Cl19 0.00012 0.00007 0.00030
Cl20 -0.00016 -0.00042 -0.00006
Cl21 0.00004 0.00098 -0.00051
Cl22 -0.00047 -0.00102 0.00049
Cl23 -0.00001 -0.00013 -0.00041
Cl24 0.00004 -0.00007 0.00031
Xe1 0.00015 0.00001 0.00018
Xe2 -0.00036 0.00252 -0.00324
Xe3 0.00001 0.00000 0.00007
Xe4 -0.00019 -0.00029 -0.00013
Xe5 0.00021 -0.00019 -0.00026
Xe6 -0.00071 -0.00996 0.00026
Xe7 0.00009 0.00019 -0.00007
Xe8 0.00001 0.00162 0.00242
Xe9 0.00001 -0.00005 -0.00001
Xe10 -0.00025 -0.00003 0.00009

Xe6 moved by -0.00017 -0.01500 0.00002
Be1 0.00015 -0.00035 0.00011
Be2 -0.00010 -0.00027 0.00009
Cl1 -0.00001 0.00033 0.00024
Cl2 0.00012 0.00023 -0.00015
Cl3 -0.00066 -0.00147 0.00187
Cl4 -0.00008 0.00006 0.00084
Cl5 0.00007 -0.00009 -0.00009
Cl6 0.00045 0.00036 0.00010
Cl7 0.00000 -0.00028 0.00023
Cl8 -0.00010 0.00000 0.00040
Cl9 0.00005 0.00007 0.00014
Cl10 -0.00028 -0.00001 -0.00020
Cl11 0.00100 0.00036 -0.00020
Cl12 0.00092 -0.00208 -0.00045
Cl13 -0.00119 0.00050 -0.00201
Cl14 -0.00061 -0.00037 -0.00025
Cl15 0.00009 0.00044 0.00028
Cl16 -0.00028 0.00029 0.00005
Cl17 -0.00083 0.00004 -0.00124
Cl18 0.00049 -0.00201 0.00028
Cl19 0.00012 0.00008 0.00031
Cl20 -0.00018 -0.00043 -0.00002
Cl21 0.00003 0.00100 -0.00049
Cl22 -0.00049 -0.00094 0.00043
Cl23 0.00000 -0.00013 -0.00042
Cl24 0.00004 -0.00007 0.00031
Xe1 0.00014 0.00001 0.00018
Xe2 0.00036 -0.00271 0.00280
Xe3 0.00010 0.00003 0.00005
Xe4 -0.00019 -0.00028 -0.00014
Xe5 0.00021 -0.00019 -0.00025
Xe6 0.00104 0.01022 -0.00038
Xe7 0.00008 0.00019 -0.00006
Xe8 -0.00023 -0.00232 -0.00241
Xe9 0.00001 -0.00020 -0.00004
Xe10 -0.00025 -0.00002 0.00009

Xe6 moved by 0.00129 0.00433 0.01430
Be1 0.00004 -0.00046 0.00010
Be2 -0.00003 -0.00035 0.00016
Cl1 0.00001 0.00042 0.00031
Cl2 0.00013 0.00026 -0.00018
Cl3 -0.00010 -0.00075 0.00096
Cl4 0.00013 -0.00054 0.00293
Cl5 0.00019 -0.00030 -0.00022
Cl6 0.00034 0.00046 0.00017
Cl7 0.00001 -0.00029 0.00023
Cl8 -0.00012 -0.00001 0.00038
Cl9 0.00006 0.00007 0.00013
Cl10 -0.00029 -0.00003 -0.00018
Cl11 0.00101 0.00036 -0.00022
Cl12 -0.00175 0.00027 0.00139
Cl13 0.00344 0.00308 0.00293
Cl14 -0.00062 -0.00038 -0.00025
Cl15 0.00012 0.00044 0.00025
Cl16 -0.00030 0.00031 0.00005
Cl17 -0.00094 0.00012 -0.00126
Cl18 0.00078 0.00053 0.00072
Cl19 0.00011 0.00005 0.00030
Cl20 -0.00015 -0.00043 -0.00010
Cl21 0.00004 0.00099 -0.00051
Cl22 -0.00046 -0.00100 0.00047
Cl23 0.00000 -0.00013 -0.00042
Cl24 0.00004 -0.00007 0.00031
Xe1 0.00015 0.00001 0.00018
Xe2 0.00057 -0.00213 0.00150
Xe3 0.00002 -0.00001 0.00016
Xe4 -0.00019 -0.00028 -0.00014
Xe5 0.00021 -0.00018 -0.00025
Xe6 -0.00253 -0.00256 -0.01283
Xe7 0.00010 0.00020 -0.00007
Xe8 0.00023 0.00247 0.00307
Xe9 0.00002 -0.00010 -0.00012
Xe10 -0.00025 -0.00003 0.00009

Xe6 moved by -0.00129 -0.00433 -0.01430
Be1 0.00015 -0.00013 -0.00008
Be2 -0.00010 -0.00002 0.00000
Cl1 0.00004 0.00023 0.00035
Cl2 0.00009 0.00014 -0.00006
Cl3 0.00043 0.00059 -0.00050
Cl4 -0.00027 0.00099 -0.00288
Cl5 0.00011 -0.00010 -0.00013
Cl6 0.00044 0.00037 0.00011
Cl7 0.00000 -0.00029 0.00022
Cl8 -0.00010 0.00000 0.00040
Cl9 0.00004 0.00007 0.00016
Cl10 -0.00028 -0.00001 -0.00020
Cl11 0.00100 0.00036 -0.00019
Cl12 0.00066 -0.00176 -0.00030
Cl13 -0.00249 -0.00057 -0.00375
Cl14 -0.00061 -0.00036 -0.00024
Cl15 0.00010 0.00043 0.00027
Cl16 -0.00027 0.00028 0.00005
Cl17 -0.00083 0.00003 -0.00127
Cl18 0.00065 -0.00077 0.00050
Cl19 0.00013 0.00010 0.00032
Cl20 -0.00019 -0.00042 0.00001
Cl21 0.00003 0.00099 -0.00049
Cl22 -0.00051 -0.00097 0.00044
Cl23 -0.00001 -0.00013 -0.00042
Cl24 0.00004 -0.00007 0.00031
Xe1 0.00014 0.00001 0.00019
Xe2 -0.00058 0.00193 -0.00188
Xe3 0.00010 0.00002 -0.00003
Xe4 -0.00019 -0.00029 -0.00014
Xe5 0.00020 -0.00019 -0.00026
Xe6 0.00273 0.00278 0.01249
Xe7 0.00008 0.00018 -0.00005
Xe8 -0.00047 -0.00325 -0.00310
Xe9 0.00000 -0.00015 0.00006
Xe10 -0.00025 -0.00003 0.00010

Xe7 moved by 0.01500 -0.00001 0.00001
Be1 0.00026 -0.00024 -0.00023
Be2 -0.00025 -0.00010 -0.00021
Cl1 0.00005 0.00027 0.00036
Cl2 0.00071 -0.00104 -0.00147
Cl3 0.00017 -0.00010 0.00034
Cl4 0.00001 0.00016 0.00057
Cl5 0.00028 0.00030 -0.00038
Cl6 0.00058 0.00018 0.00004
Cl7 0.00007 -0.00033 0.00022
Cl8 -0.00021 0.00011 0.00049
Cl9 0.00002 0.00010 0.00017
Cl10 -0.00033 -0.00004 -0.00018
Cl11 0.00139 0.00084 0.00050
Cl12 -0.00059 -0.00088 0.00058
Cl13 0.00050 0.00136 -0.00050
Cl14 0.00011 -0.00181 -0.00104
Cl15 0.00010 0.00043 0.00027
Cl16 -0.00023 0.00025 0.00001
Cl17 -0.00081 0.00003 -0.00124
Cl18 0.00068 -0.00007 0.00058
Cl19 0.00481 -0.00295 0.00298
Cl20 0.00453 0.00418 -0.00406
Cl21 -0.00009 0.00079 -0.00032
Cl22 -0.00045 -0.00086 0.00037
Cl23 0.00008 -0.00086 -0.00012
Cl24 0.00006 0.00084 0.00027
Xe1 0.00321 0.00093 -0.00094
Xe2 0.00001 -0.00012 -0.00018
Xe3 0.00010 0.00003 0.00004
Xe4 -0.00024 -0.00024 -0.00013
Xe5 0.00022 -0.00018 -0.00025
Xe6 0.00013 0.00010 -0.00007
Xe7 -0.01448 -0.00055 0.00351
Xe8 -0.00011 -0.00033 0.00003
Xe9 0.00001 -0.00013 -0.00002
Xe10 -0.00030 -0.00009 0.00007

Xe7 moved by -0.01500 0.00001 -0.00001
Be1 -0.00007 -0.00034 0.00023
Be2 0.00012 -0.00027 0.00035
Cl1 0.00000 0.00038 0.00029
Cl2 -0.00049 0.00142 0.00121
Cl3 0.00015 -0.00006 0.00013
Cl4 -0.00016 0.00033 -0.00065
Cl5 0.00003 -0.00068 0.00003
Cl6 0.00019 0.00065 0.00023
Cl7 -0.00005 -0.00025 0.00023
Cl8 0.00000 -0.00012 0.00027
Cl9 0.00008 0.00004 0.00012
Cl10 -0.00024 0.00000 -0.00019
Cl11 0.00062 -0.00008 -0.00088
Cl12 -0.00046 -0.00065 0.00048
Cl13 0.00033 0.00107 -0.00045
Cl14 -0.00133 0.00108 0.00055
Cl15 0.00012 0.00044 0.00026
Cl16 -0.00034 0.00034 0.00008
Cl17 -0.00097 0.00013 -0.00129
Cl18 0.00074 -0.00016 0.00064
Cl19 -0.00456 0.00328 -0.00253
Cl20 -0.00482 -0.00493 0.00389
Cl21 0.00016 0.00118 -0.00068
Cl22 -0.00052 -0.00110 0.00055
Cl23 -0.00009 0.00062 -0.00071
Cl24 0.00002 -0.00100 0.00035
Xe1 -0.00293 -0.00100 0.00143
Xe2 0.00000 -0.00012 -0.00019
Xe3 0.00002 -0.00002 0.00009
Xe4 -0.00014 -0.00033 -0.00014
Xe5 0.00019 -0.00019 -0.00027
Xe6 0.00013 0.00010 -0.00009
Xe7 0.01458 0.00071 -0.00348
Xe8 -0.00011 -0.00034 0.00003
Xe9 0.00001 -0.00013 -0.00002
Xe10 -0.00021 0.00004 0.00011

Xe7 moved by 0.00017 0.01500 -0.00002
Be1 0.00012 -0.00017 0.00009
Be2 -0.00005 -0.00018 0.00021
Cl1 -0.00004 0.00032 0.00029
Cl2 -0.00114 0.00142 0.00161
Cl3 0.00018 -0.00011 0.00019
Cl4 -0.00005 0.00031 0.00017
Cl5 0.00027 0.00007 -0.00032
Cl6 0.00044 0.00032 0.00011
Cl7 0.00007 -0.00026 0.00031
Cl8 -0.00004 0.00008 0.00081
Cl9 0.00006 0.00003 0.00015
Cl10 -0.00037 -0.00007 -0.00015
Cl11 0.00188 0.00082 0.00009
Cl12 -0.00055 -0.00083 0.00058
Cl13 0.00045 0.00126 -0.00050
Cl14 -0.00253 0.00446 0.00186
Cl15 0.00014 0.00047 0.00025
Cl16 -0.00030 0.00033 0.00006
Cl17 -0.00084 0.00004 -0.00126
Cl18 0.00070 -0.00009 0.00060
Cl19 -0.00195 0.00233 -0.00054
Cl20 0.00380 0.00213 -0.00323
Cl21 -0.00003 0.00088 -0.00041
Cl22 -0.00048 -0.00092 0.00041
Cl23 0.00021 0.00446 -0.00060
Cl24 -0.00028 0.00117 0.00000
Xe1 0.00128 0.00195 -0.00236
Xe2 0.00000 -0.00012 -0.00018
Xe3 0.00008 0.00002 0.00005
Xe4 -0.00021 -0.00030 -0.00014
Xe5 0.00021 -0.00019 -0.00024
Xe6 0.00013 0.00010 -0.00007
Xe7 -0.00074 -0.01897 0.00211
Xe8 -0.00012 -0.00033 0.00003
Xe9 0.00001 -0.00014 -0.00003
Xe10 -0.00032 -0.00033 0.00009

Xe7 moved by -0.00017 -0.01500 0.00002
Be1 0.00006 -0.00042 -0.00009
Be2 -0.00007 -0.00019 -0.00006
Cl1 0.00009 0.00032 0.00036
Cl2 0.00139 -0.00105 -0.00190
Cl3 0.00014 -0.00005 0.00027
Cl4 -0.00009 0.00019 -0.00025
Cl5 0.00003 -0.00046 -0.00002
Cl6 0.00033 0.00051 0.00016
Cl7 -0.00005 -0.00033 0.00014
Cl8 -0.00018 -0.00009 -0.00004
Cl9 0.00004 0.00012 0.00015
Cl10 -0.00020 0.00002 -0.00022
Cl11 0.00016 -0.00008 -0.00048
Cl12 -0.00051 -0.00070 0.00048
Cl13 0.00038 0.00117 -0.00046
Cl14 0.00121 -0.00499 -0.00225
Cl15 0.00009 0.00040 0.00027
Cl16 -0.00027 0.00026 0.00004
Cl17 -0.00094 0.00011 -0.00127
Cl18 0.00072 -0.00014 0.00062
Cl19 0.00222 -0.00211 0.00111
Cl20 -0.00409 -0.00295 0.00306
Cl21 0.00010 0.00110 -0.00060
Cl22 -0.00049 -0.00104 0.00051
Cl23 -0.00023 -0.00498 -0.00022
Cl24 0.00037 -0.00140 0.00063
Xe1 -0.00102 -0.00195 0.00279
Xe2 0.00000 -0.00012 -0.00019
Xe3 0.00003 -0.00001 0.00008
Xe4 -0.00017 -0.00027 -0.00014
Xe5 0.00020 -0.00019 -0.00027
Xe6 0.00013 0.00010 -0.00008
Xe7 0.00089 0.01943 -0.00225
Xe8 -0.00010 -0.00035 0.00004
Xe9 0.00001 -0.00012 -0.00002
Xe10 -0.00019 0.00027 0.00010

Xe7 moved by 0.00129 0.00433 0.01430
Be1 0.00007 -0.00005 0.00037
Be2 0.00000 -0.00007 0.00049
Cl1 -0.00007 0.00022 0.00024
Cl2 -0.00157 0.00198 0.00197
Cl3 0.00021 -0.00012 0.00004
Cl4 0.00033 0.00044 0.00155
Cl5 0.00013 -0.00037 -0.00011
Cl6 0.00030 0.00052 0.00018
Cl7 0.00010 -0.00026 0.00055
Cl8 -0.00003 0.00046 0.00209
Cl9 0.00007 0.00005 0.00013
Cl10 -0.00033 -0.00004 -0.00018
Cl11 0.00207 0.00109 0.00024
Cl12 -0.00052 -0.00072 0.00050
Cl13 0.00039 0.00119 -0.00049
Cl14 -0.00198 0.00278 0.00098
Cl15 0.00014 0.00046 0.00024
Cl16 -0.00032 0.00033 0.00007
Cl17 -0.00091 0.00009 -0.00129
Cl18 0.00073 -0.00014 0.00061
Cl19 0.00190 -0.00031 0.00220
Cl20 -0.00199 -0.00231 0.00036
Cl21 0.00008 0.00105 -0.00056
Cl22 -0.00050 -0.00102 0.00049
Cl23 0.00018 0.00034 -0.00045
Cl24 0.00010 0.00091 0.00035
Xe1 -0.00037 -0.00201 0.00225
Xe2 0.00000 -0.00012 -0.00019
Xe3 0.00006 0.00001 0.00006
Xe4 -0.00017 -0.00032 -0.00014
Xe5 0.00020 -0.00019 -0.00026
Xe6 0.00013 0.00010 -0.00008
Xe7 0.00197 -0.00339 -0.01234
Xe8 -0.00011 -0.00034 0.00002
Xe9 0.00001 -0.00014 -0.00003
Xe10 -0.00027 -0.00011 0.00013

Xe7 moved by -0.00129 -0.00433 -0.01430
Be1 0.00011 -0.00055 -0.00037
Be2 -0.00013 -0.00031 -0.00035
Cl1 0.00012 0.00043 0.00041
Cl2 0.00187 -0.00167 -0.00231
Cl3 0.00012 -0.00004 0.00042
Cl4 -0.00050 0.00004 -0.00174
Cl5 0.00017 -0.00002 -0.00023
Cl6 0.00047 0.00031 0.00009
Cl7 -0.00009 -0.00032 -0.00008
Cl8 -0.00018 -0.00044 -0.00121
Cl9 0.00003 0.00010 0.00016
Cl10 -0.00024 0.00000 -0.00020
Cl11 -0.00002 -0.00033 -0.00063
Cl12 -0.00053 -0.00081 0.00055
Cl13 0.00044 0.00124 -0.00046
Cl14 0.00072 -0.00343 -0.00146
Cl15 0.00009 0.00041 0.00029
Cl16 -0.00025 0.00026 0.00003
Cl17 -0.00087 0.00007 -0.00124
Cl18 0.00070 -0.00010 0.00060
Cl19 -0.00164 0.00048 -0.00162
Cl20 0.00163 0.00146 -0.00042
Cl21 -0.00001 0.00093 -0.00044
Cl22 -0.00046 -0.00095 0.00043
Cl23 -0.00019 -0.00059 -0.00038
Cl24 -0.00002 -0.00109 0.00028
Xe1 0.00066 0.00199 -0.00186
Xe2 0.00000 -0.00012 -0.00018
Xe3 0.00005 0.00000 0.00007
Xe4 -0.00021 -0.00025 -0.00014
Xe5 0.00021 -0.00019 -0.00026
Xe6 0.00013 0.00010 -0.00007
Xe7 -0.00184 0.00375 0.01225
Xe8 -0.00011 -0.00034 0.00004
Xe9 0.00001 -0.00012 -0.00002
Xe10 -0.00024 0.00006 0.00005

Xe8 moved by 0.01500 -0.00001 0.00001
Be1 0.00011 -0.00038 -0.00007
Be2 -0.00009 -0.00027 0.00000
Cl1 0.00002 0.00040 0.00035
Cl2 0.00011 0.00020 -0.00007
Cl3 0.00020 -0.00006 0.00030
Cl4 -0.00007 0.00032 -0.00003
Cl5 0.00011 -0.00023 -0.00012
Cl6 0.00040 0.00041 0.00013
Cl7 0.00094 0.00172 0.00120
Cl8 0.00057 -0.00081 -0.00109
Cl9 0.00004 0.00008 0.00015
Cl10 -0.00040 -0.00007 -0.00010
Cl11 0.00096 0.00033 -0.00001
Cl12 -0.00051 -0.00075 0.00051
Cl13 0.00042 0.00120 -0.00045
Cl14 -0.00056 -0.00032 -0.00021
Cl15 0.00019 0.00049 0.00021
Cl16 -0.00027 0.00028 0.00006
Cl17 0.00051 -0.00121 0.00022
Cl18 0.00366 0.00029 -0.00029
Cl19 0.00012 0.00007 0.00031
Cl20 -0.00017 -0.00041 -0.00005
Cl21 0.00008 0.00115 -0.00061
Cl22 -0.00002 -0.00140 0.00073
Cl23 -0.00001 -0.00013 -0.00041
Cl24 0.00004 -0.00007 0.00031
Xe1 0.00014 0.00001 0.00019
Xe2 0.00004 -0.00011 -0.00018
Xe3 0.00006 0.00002 0.00007
Xe4 -0.00019 -0.00028 -0.00015
Xe5 0.00021 -0.00018 -0.00026
Xe6 0.00297 0.00023 0.00005
Xe7 0.00008 0.00018 -0.00006
Xe8 -0.01178 0.00004 -0.00128
Xe9 0.00234 -0.00070 0.00057
Xe10 -0.00026 -0.00003 0.00008

Xe8 moved by -0.01500 0.00001 -0.00001
Be1 0.00007 -0.00021 0.00007
Be2 -0.00004 -0.00010 0.00015
Cl1 0.00003 0.00025 0.00031
Cl2 0.00011 0.00019 -0.00017
Cl3 0.00013 -0.00010 0.00016
Cl4 -0.00008 0.00018 -0.00006
Cl5 0.00019 -0.00016 -0.00023
Cl6 0.00038 0.00042 0.00014
Cl7 -0.00093 -0.00233 -0.00077
Cl8 -0.00077 0.00077 0.00182
Cl9 0.00006 0.00006 0.00014
Cl10 -0.00017 0.00002 -0.00028
Cl11 0.00105 0.00039 -0.00040
Cl12 -0.00055 -0.00077 0.00055
Cl13 0.00041 0.00123 -0.00050
Cl14 -0.00067 -0.00041 -0.00028
Cl15 0.00003 0.00038 0.00032
Cl16 -0.00030 0.00031 0.00003
Cl17 -0.00226 0.00133 -0.00271
Cl18 -0.00221 -0.00064 0.00162
Cl19 0.00012 0.00007 0.00031
Cl20 -0.00018 -0.00044 -0.00004
Cl21 -0.00001 0.00083 -0.00039
Cl22 -0.00094 -0.00057 0.00019
Cl23 0.00000 -0.00014 -0.00042
Cl24 0.00004 -0.00007 0.00031
Xe1 0.00015 0.00001 0.00018
Xe2 -0.00003 -0.00013 -0.00019
Xe3 0.00005 -0.00001 0.00006
Xe4 -0.00019 -0.00028 -0.00013
Xe5 0.00021 -0.00019 -0.00026
Xe6 -0.00272 0.00006 -0.00011
Xe7 0.00009 0.00020 -0.00006
Xe8 0.01151 -0.00066 0.00124
Xe9 -0.00232 0.00053 -0.00070
Xe10 -0.00024 -0.00002 0.00010

Xe8 moved by 0.00017 0.01500 -0.00002
Be1 0.00009 -0.00024 0.00006
Be2 -0.00007 -0.00014 0.00014
Cl1 0.00003 0.00029 0.00032
Cl2 0.00011 0.00019 -0.00017
Cl3 0.00017 -0.00004 0.00015
Cl4 -0.00008 0.00021 -0.00007
Cl5 0.00018 -0.00017 -0.00021
Cl6 0.00038 0.00042 0.00014
Cl7 0.00241 0.00317 0.00141
Cl8 -0.00125 0.00071 0.00111
Cl9 0.00005 0.00007 0.00015
Cl10 -0.00025 -0.00023 -0.00013
Cl11 0.00098 0.00045 0.00006
Cl12 -0.00054 -0.00078 0.00053
Cl13 0.00043 0.00123 -0.00048
Cl14 -0.00065 -0.00035 -0.00021
Cl15 0.00018 0.00043 0.00023
Cl16 -0.00029 0.00029 0.00004
Cl17 -0.00102 0.00198 -0.00355
Cl18 0.00015 0.00116 0.00038
Cl19 0.00011 0.00007 0.00031
Cl20 -0.00017 -0.00043 -0.00004
Cl21 0.00006 0.00092 -0.00045
Cl22 -0.00090 -0.00074 0.00031
Cl23 0.00000 -0.00013 -0.00042
Cl24 0.00004 -0.00008 0.00031
Xe1 0.00014 -0.00001 0.00017
Xe2 0.00001 0.00118 -0.00013
Xe3 0.00005 -0.00003 0.00006
Xe4 -0.00019 -0.00028 -0.00013
Xe5 0.00021 -0.00022 -0.00025
Xe6 0.00021 0.00208 0.00235
Xe7 0.00009 0.00020 -0.00007
Xe8 0.00013 -0.01300 0.00011
Xe9 -0.00058 0.00183 -0.00213
Xe10 -0.00024 -0.00001 0.00010

Xe8 moved by -0.00017 -0.01500 0.00002
Be1 0.00009 -0.00035 -0.00006
Be2 -0.00006 -0.00023 0.00001
Cl1 0.00002 0.00036 0.00033
Cl2 0.00011 0.00020 -0.00007
Cl3 0.00015 -0.00012 0.00031
Cl4 -0.00007 0.00029 -0.00002
Cl5 0.00012 -0.00023 -0.00013
Cl6 0.00039 0.00041 0.00013
Cl7 -0.00250 -0.00390 -0.00102
Cl8 0.00106 -0.00073 -0.00036
Cl9 0.00004 0.00008 0.00014
Cl10 -0.00031 0.00019 -0.00026
Cl11 0.00103 0.00027 -0.00047
Cl12 -0.00052 -0.00075 0.00053
Cl13 0.00040 0.00120 -0.00048
Cl14 -0.00058 -0.00038 -0.00029
Cl15 0.00004 0.00044 0.00030
Cl16 -0.00028 0.00030 0.00005
Cl17 -0.00077 -0.00187 0.00109
Cl18 0.00131 -0.00144 0.00086
Cl19 0.00013 0.00008 0.00031
Cl20 -0.00017 -0.00042 -0.00004
Cl21 0.00001 0.00106 -0.00055
Cl22 -0.00006 -0.00123 0.00060
Cl23 -0.00001 -0.00013 -0.00042
Cl24 0.00004 -0.00007 0.00031
Xe1 0.00015 0.00003 0.00020
Xe2 0.00000 -0.00133 -0.00023
Xe3 0.00006 0.00004 0.00007
Xe4 -0.00019 -0.00028 -0.00015
Xe5 0.00021 -0.00016 -0.00027
Xe6 0.00005 -0.00185 -0.00244
Xe7 0.00008 0.00018 -0.00006
Xe8 -0.00028 0.01242 -0.00006
Xe9 0.00059 -0.00204 0.00202
Xe10 -0.00026 -0.00004 0.00009

Xe8 moved by 0.00129 0.00433 0.01430
Be1 0.00016 -0.00036 0.00010
Be2 -0.00013 -0.00024 0.00016
Cl1 0.00002 0.00040 0.00030
Cl2 0.00011 0.00020 -0.00014
Cl3 0.00017 -0.00003 0.00021
Cl4 -0.00008 0.00028 -0.00009
Cl5 0.00012 -0.00022 -0.00013
Cl6 0.00040 0.00041 0.00013
Cl7 0.00162 0.00195 0.00104
Cl8 -0.00148 0.00098 0.00119
Cl9 0.00003 0.00009 0.00015
Cl10 -0.00035 -0.00014 -0.00007
Cl11 0.00126 0.00076 0.00113
Cl12 -0.00052 -0.00077 0.00051
Cl13 0.00043 0.00120 -0.00047
Cl14 -0.00063 -0.00040 -0.00047
Cl15 0.00020 0.00048 0.00022
Cl16 -0.00026 0.00028 0.00005
Cl17 -0.00054 -0.00156 -0.00007
Cl18 0.00068 -0.00001 0.00052
Cl19 0.00012 0.00007 0.00030
Cl20 -0.00017 -0.00042 -0.00005
Cl21 0.00003 0.00106 -0.00055
Cl22 -0.00011 -0.00121 0.00062
Cl23 0.00000 -0.00012 -0.00042
Cl24 0.00004 -0.00008 0.00031
Xe1 0.00014 -0.00001 0.00017
Xe2 0.00001 0.00028 -0.00010
Xe3 0.00006 0.00000 0.00007
Xe4 -0.00019 -0.00028 -0.00015
Xe5 0.00021 -0.00018 -0.00025
Xe6 0.00047 0.00303 0.00305
Xe7 0.00009 0.00019 -0.00007
Xe8 -0.00221 -0.00389 -0.00863
Xe9 0.00058 -0.00173 0.00138
Xe10 -0.00025 -0.00001 0.00007

Xe8 moved by -0.00129 -0.00433 -0.01430
Be1 0.00003 -0.00023 -0.00009
Be2 0.00000 -0.00013 -0.00001
Cl1 0.00003 0.00025 0.00036
Cl2 0.00011 0.00019 -0.00010
Cl3 0.00016 -0.00013 0.00026
Cl4 -0.00007 0.00022 0.00000
Cl5 0.00018 -0.00017 -0.00021
Cl6 0.00038 0.00043 0.00015
Cl7 -0.00165 -0.00259 -0.00060
Cl8 0.00131 -0.00104 -0.00045
Cl9 0.00006 0.00006 0.00014
Cl10 -0.00022 0.00010 -0.00031
Cl11 0.00073 -0.00007 -0.00163
Cl12 -0.00053 -0.00076 0.00054
Cl13 0.00040 0.00123 -0.00048
Cl14 -0.00060 -0.00033 -0.00002
Cl15 0.00002 0.00040 0.00031
Cl16 -0.00031 0.00031 0.00005
Cl17 -0.00123 0.00169 -0.00246
Cl18 0.00074 -0.00022 0.00070
Cl19 0.00012 0.00008 0.00031
Cl20 -0.00018 -0.00043 -0.00003
Cl21 0.00005 0.00092 -0.00045
Cl22 -0.00085 -0.00076 0.00029
Cl23 -0.00001 -0.00014 -0.00042
Cl24 0.00004 -0.00006 0.00031
Xe1 0.00015 0.00003 0.00019
Xe2 -0.00001 -0.00051 -0.00027
Xe3 0.00006 0.00000 0.00006
Xe4 -0.00019 -0.00029 -0.00013
Xe5 0.00021 -0.00019 -0.00026
Xe6 -0.00019 -0.00273 -0.00311
Xe7 0.00009 0.00019 -0.00005
Xe8 0.00198 0.00322 0.00872
Xe9 -0.00058 0.00151 -0.00143
Xe10 -0.00025 -0.00004 0.00011

Xe9 moved by 0.01500 -0.00001 0.00001
Be1 0.00009 -0.00030 0.00001
Be2 -0.00006 -0.00019 0.00008
Cl1 0.00002 0.00033 0.00033
Cl2 0.00011 0.00020 -0.00013
Cl3 0.00016 -0.00008 0.00022
Cl4 -0.00008 0.00026 -0.00004
Cl5 0.00014 -0.00019 -0.00017
Cl6 0.00039 0.00041 0.00013
Cl7 0.00001 -0.00029 0.00023
Cl8 -0.00007 0.00002 0.00038
Cl9 0.00024 0.00101 -0.00043
Cl10 -0.00028 -0.00002 -0.00019
Cl11 0.00122 -0.00045 -0.00059
Cl12 -0.00053 -0.00077 0.00053
Cl13 0.00041 0.00121 -0.00047
Cl14 0.00005 0.00134 0.00166
Cl15 0.00011 0.00044 0.00026
Cl16 0.00008 -0.00051 0.00126
Cl17 -0.00083 0.00003 -0.00123
Cl18 0.00064 -0.00004 0.00053
Cl19 0.00012 0.00007 0.00031
Cl20 -0.00017 -0.00042 -0.00004
Cl21 0.00003 0.00099 -0.00050
Cl22 -0.00047 -0.00099 0.00046
Cl23 0.00000 -0.00014 -0.00042
Cl24 0.00004 -0.00007 0.00031
Xe1 0.00014 0.00001 0.00018
Xe2 0.00261 0.00034 0.00039
Xe3 0.00008 0.00001 0.00006
Xe4 -0.00019 -0.00029 -0.00013
Xe5 0.00019 -0.00028 -0.00028
Xe6 0.00017 0.00010 -0.00007
Xe7 0.00009 0.00019 -0.00006
Xe8 0.00222 -0.00099 0.00066
Xe9 -0.00648 -0.00086 -0.00290
Xe10 -0.00025 -0.00008 -0.00034

Xe9 moved by -0.01500 0.00001 -0.00001
Be1 0.00009 -0.00029 -0.00001
Be2 -0.00006 -0.00018 0.00007
Cl1 0.00002 0.00032 0.00033
Cl2 0.00011 0.00019 -0.00011
Cl3 0.00016 -0.00008 0.00024
Cl4 -0.00007 0.00024 -0.00004
Cl5 0.00016 -0.00021 -0.00017
Cl6 0.00038 0.00042 0.00014
Cl7 0.00000 -0.00029 0.00022
Cl8 -0.00015 -0.00003 0.00040
Cl9 -0.00014 -0.00085 0.00070
Cl10 -0.00028 -0.00002 -0.00019
Cl11 0.00080 0.00116 0.00017
Cl12 -0.00053 -0.00076 0.00053
Cl13 0.00041 0.00122 -0.00048
Cl14 -0.00128 -0.00210 -0.00218
Cl15 0.00011 0.00044 0.00026
Cl16 -0.00066 0.00111 -0.00117
Cl17 -0.00094 0.00012 -0.00130
Cl18 0.00078 -0.00019 0.00069
Cl19 0.00012 0.00007 0.00030
Cl20 -0.00018 -0.00043 -0.00004
Cl21 0.00004 0.00099 -0.00050
Cl22 -0.00050 -0.00097 0.00045
Cl23 -0.00001 -0.00012 -0.00042
Cl24 0.00005 -0.00007 0.00031
Xe1 0.00014 0.00001 0.00018
Xe2 -0.00260 -0.00050 -0.00066
Xe3 0.00003 0.00000 0.00006
Xe4 -0.00019 -0.00028 -0.00014
Xe5 0.00023 -0.00010 -0.00024
Xe6 0.00009 0.00010 -0.00008
Xe7 0.00009 0.00019 -0.00006
Xe8 -0.00244 0.00024 -0.00051
Xe9 0.00649 0.00062 0.00273
Xe10 -0.00025 0.00003 0.00053

Xe9 moved by 0.00017 0.01500 -0.00002
Be1 0.00010 -0.00028 0.00001
Be2 -0.00007 -0.00018 0.00008
Cl1 0.00002 0.00032 0.00033
Cl2 0.00011 0.00019 -0.00013
Cl3 0.00016 -0.00008 0.00023
Cl4 -0.00008 0.00024 -0.00005
Cl5 0.00015 -0.00019 -0.00018
Cl6 0.00039 0.00041 0.00013
Cl7 -0.00003 -0.00030 0.00020
Cl8 -0.00010 -0.00002 0.00040
Cl9 0.00080 0.00074 -0.00023
Cl10 -0.00026 -0.00001 -0.00020
Cl11 0.00038 0.00128 0.00017
Cl12 -0.00053 -0.00076 0.00052
Cl13 0.00041 0.00122 -0.00047
Cl14 0.00092 0.00131 0.00192
Cl15 0.00010 0.00041 0.00027
Cl16 -0.00099 0.00096 -0.00126
Cl17 -0.00092 0.00011 -0.00129
Cl18 0.00079 -0.00019 0.00070
Cl19 0.00012 0.00007 0.00031
Cl20 -0.00017 -0.00042 -0.00005
Cl21 0.00004 0.00099 -0.00050
Cl22 -0.00051 -0.00098 0.00045
Cl23 0.00000 -0.00013 -0.00040
Cl24 0.00004 -0.00008 0.00031
Xe1 0.00014 -0.00001 0.00018
Xe2 0.00048 0.00161 0.00209
Xe3 0.00006 0.00000 0.00006
Xe4 -0.00019 -0.00028 -0.00014
Xe5 0.00021 0.00201 -0.00011
Xe6 0.00013 0.00018 -0.00007
Xe7 0.00009 0.00018 -0.00007
Xe8 -0.00069 0.00158 -0.00216
Xe9 -0.00081 -0.00992 -0.00143
Xe10 -0.00029 0.00004 0.00034

Xe9 moved by -0.00017 -0.01500 0.00002
Be1 0.00009 -0.00030 -0.00001
Be2 -0.00006 -0.00020 0.00006
Cl1 0.00002 0.00033 0.00033
Cl2 0.00011 0.00020 -0.00012
Cl3 0.00016 -0.00008 0.00023
Cl4 -0.00007 0.00026 -0.00004
Cl5 0.00015 -0.00020 -0.00017
Cl6 0.00038 0.00042 0.00014
Cl7 0.00004 -0.00028 0.00025
Cl8 -0.00012 0.00000 0.00037
Cl9 -0.00068 -0.00057 0.00049
Cl10 -0.00031 -0.00004 -0.00018
Cl11 0.00166 -0.00060 -0.00061
Cl12 -0.00053 -0.00077 0.00054
Cl13 0.00041 0.00121 -0.00048
Cl14 -0.00220 -0.00209 -0.00248
Cl15 0.00013 0.00047 0.00026
Cl16 0.00040 -0.00036 0.00133
Cl17 -0.00085 0.00005 -0.00124
Cl18 0.00064 -0.00004 0.00052
Cl19 0.00012 0.00007 0.00030
Cl20 -0.00018 -0.00043 -0.00003
Cl21 0.00003 0.00099 -0.00050
Cl22 -0.00046 -0.00098 0.00046
Cl23 -0.00001 -0.00013 -0.00044
Cl24 0.00004 -0.00006 0.00031
Xe1 0.00015 0.00003 0.00018
Xe2 -0.00046 -0.00182 -0.00240
Xe3 0.00006 0.00001 0.00007
Xe4 -0.00018 -0.00029 -0.00014
Xe5 0.00021 -0.00225 -0.00040
Xe6 0.00013 0.00002 -0.00008
Xe7 0.00009 0.00020 -0.00005
Xe8 0.00048 -0.00229 0.00229
Xe9 0.00082 0.00962 0.00140
Xe10 -0.00021 -0.00009 -0.00015

Xe9 moved by 0.00129 0.00433 0.01430
Be1 0.00010 -0.00031 0.00002
Be2 -0.00007 -0.00020 0.00009
Cl1 0.00002 0.00034 0.00032
Cl2 0.00011 0.00020 -0.00014
Cl3 0.00016 -0.00007 0.00020
Cl4 -0.00008 0.00026 -0.00005
Cl5 0.00015 -0.00020 -0.00017
Cl6 0.00038 0.00042 0.00013
Cl7 0.00000 -0.00031 0.00024
Cl8 -0.00011 0.00001 0.00044
Cl9 -0.00029 -0.00002 0.00028
Cl10 -0.00027 -0.00002 -0.00019
Cl11 0.00062 0.00108 0.00019
Cl12 -0.00052 -0.00076 0.00050
Cl13 0.00041 0.00120 -0.00048
Cl14 0.00138 0.00207 0.00232
Cl15 0.00011 0.00042 0.00027
Cl16 0.00058 -0.00069 0.00170
Cl17 -0.00086 0.00006 -0.00124
Cl18 0.00067 -0.00007 0.00055
Cl19 0.00013 0.00006 0.00030
Cl20 -0.00018 -0.00043 -0.00006
Cl21 0.00004 0.00099 -0.00051
Cl22 -0.00048 -0.00099 0.00046
Cl23 -0.00001 -0.00012 -0.00042
Cl24 0.00004 -0.00007 0.00031
Xe1 0.00014 0.00001 0.00019
Xe2 0.00088 0.00261 0.00300
Xe3 0.00006 0.00000 0.00006
Xe4 -0.00018 -0.00028 -0.00015
Xe5 0.00018 0.00050 -0.00019
Xe6 0.00014 0.00013 -0.00016
Xe7 0.00009 0.00018 -0.00007
Xe8 0.00053 -0.00183 0.00139
Xe9 -0.00342 -0.00433 -0.01120
Xe10 -0.00044 0.00015 0.00202

Xe9 moved by -0.00129 -0.00433 -0.01430
Be1 0.00009 -0.00028 -0.00002
Be2 -0.00006 -0.00017 0.00005
Cl1 0.00002 0.00031 0.00033
Cl2 0.00011 0.00019 -0.00010
Cl3 0.00016 -0.00009 0.00026
Cl4 -0.00007 0.00024 -0.00003
Cl5 0.00015 -0.00020 -0.00018
Cl6 0.00039 0.00041 0.00015
Cl7 0.00001 -0.00028 0.00021
Cl8 -0.00010 -0.00002 0.00034
Cl9 0.00039 0.00017 0.00001
Cl10 -0.00030 -0.00003 -0.00019
Cl11 0.00140 -0.00039 -0.00062
Cl12 -0.00054 -0.00077 0.00055
Cl13 0.00042 0.00123 -0.00047
Cl14 -0.00270 -0.00292 -0.00291
Cl15 0.00012 0.00045 0.00026
Cl16 -0.00117 0.00132 -0.00165
Cl17 -0.00092 0.00010 -0.00129
Cl18 0.00076 -0.00017 0.00066
Cl19 0.00012 0.00009 0.00031
Cl20 -0.00017 -0.00042 -0.00003
Cl21 0.00003 0.00098 -0.00050
Cl22 -0.00049 -0.00097 0.00045
Cl23 0.00000 -0.00014 -0.00041
Cl24 0.00004 -0.00007 0.00031
Xe1 0.00015 0.00002 0.00018
Xe2 -0.00083 -0.00274 -0.00327
Xe3 0.00005 0.00001 0.00006
Xe4 -0.00019 -0.00029 -0.00013
Xe5 0.00023 -0.00087 -0.00033
Xe6 0.00012 0.00007 0.00002
Xe7 0.00009 0.00020 -0.00006
Xe8 -0.00073 0.00112 -0.00132
Xe9 0.00348 0.00410 0.01131
Xe10 -0.00005 -0.00021 -0.00196

Xe10 moved by 0.01500 -0.00001 0.00001
Be1 0.00015 -0.00030 0.00002
Be2 -0.00012 -0.00019 0.00009
Cl1 0.00002 0.00035 0.00033
Cl2 0.00011 0.00022 -0.00012
Cl3 0.00016 -0.00008 0.00020
Cl4 -0.00007 0.00022 -0.00005
Cl5 0.00034 -0.00017 0.00006
Cl6 0.00118 0.00015 0.00091
Cl7 0.00004 -0.00034 0.00033
Cl8 0.00033 0.00025 0.00003
Cl9 0.00218 -0.00298 -0.00137
Cl10 -0.00037 -0.00008 -0.00017
Cl11 0.00331 0.00293 -0.00249
Cl12 -0.00052 -0.00083 0.00054
Cl13 0.00044 0.00125 -0.00050
Cl14 0.00292 -0.00313 0.00220
Cl15 0.00013 0.00046 0.00026
Cl16 0.00230 0.00212 0.00032
Cl17 -0.00081 0.00003 -0.00125
Cl18 0.00069 -0.00008 0.00059
Cl19 0.00086 -0.00080 -0.00040
Cl20 0.00041 -0.00060 0.00027
Cl21 -0.00004 0.00084 -0.00038
Cl22 -0.00049 -0.00090 0.00040
Cl23 -0.00004 -0.00005 -0.00044
Cl24 0.00006 -0.00014 0.00034
Xe1 0.00015 0.00001 0.00019
Xe2 0.00001 -0.00012 -0.00018
Xe3 0.00008 0.00003 0.00005
Xe4 -0.00028 0.00045 -0.00058
Xe5 0.00032 -0.00024 -0.00037
Xe6 0.00013 0.00010 -0.00008
Xe7 0.00004 0.00013 -0.00005
Xe8 -0.00012 -0.00033 0.00003
Xe9 0.00001 -0.00017 -0.00022
Xe10 -0.01353 0.00198 0.00149

Xe10 moved by -0.01500 0.00001 -0.00001
Be1 0.00003 -0.00029 -0.00002
Be2 0.00000 -0.00018 0.00006
Cl1 0.00002 0.00030 0.00032
Cl2 0.00011 0.00017 -0.00013
Cl3 0.00016 -0.00008 0.00027
Cl4 -0.00008 0.00028 -0.00003
Cl5 -0.00004 -0.00022 -0.00040
Cl6 -0.00042 0.00070 -0.00069
Cl7 -0.00003 -0.00025 0.00012
Cl8 -0.00056 -0.00026 0.00075
Cl9 -0.00211 0.00318 0.00169
Cl10 -0.00019 0.00003 -0.00020
Cl11 -0.00133 -0.00226 0.00213
Cl12 -0.00053 -0.00070 0.00051
Cl13 0.00039 0.00118 -0.00045
Cl14 -0.00413 0.00226 -0.00257
Cl15 0.00009 0.00041 0.00026
Cl16 -0.00289 -0.00141 -0.00016
Cl17 -0.00097 0.00013 -0.00128
Cl18 0.00073 -0.00015 0.00063
Cl19 -0.00062 0.00095 0.00101
Cl20 -0.00075 -0.00029 -0.00039
Cl21 0.00011 0.00114 -0.00062
Cl22 -0.00048 -0.00106 0.00052
Cl23 0.00003 -0.00022 -0.00039
Cl24 0.00003 -0.00001 0.00028
Xe1 0.00014 0.00002 0.00018
Xe2 0.00000 -0.00012 -0.00019
Xe3 0.00003 -0.00002 0.00008
Xe4 -0.00010 -0.00103 0.00031
Xe5 0.00009 -0.00013 -0.00015
Xe6 0.00013 0.00010 -0.00008
Xe7 0.00013 0.00025 -0.00007
Xe8 -0.00010 -0.00035 0.00004
Xe9 0.00001 -0.00008 0.00017
Xe10 0.01311 -0.00199 -0.00150

Xe10 moved by 0.00017 0.01500 -0.00002
Be1 0.00009 -0.00031 0.00008
Be2 -0.00006 -0.00020 0.00015
Cl1 0.00003 0.00032 0.00031
Cl2 0.00010 0.00022 -0.00018
Cl3 0.00016 -0.00007 0.00018
Cl4 -0.00009 0.00025 -0.00005
Cl5 0.00018 -0.00023 0.00007
Cl6 0.00016 0.00074 -0.00052
Cl7 0.00000 -0.00025 0.00022
Cl8 0.00042 0.00011 0.00022
Cl9 -0.00269 0.00285 0.00157
Cl10 -0.00043 -0.00010 -0.00013
Cl11 0.00264 0.00225 -0.00239
Cl12 -0.00055 -0.00077 0.00054
Cl13 0.00043 0.00122 -0.00051
Cl14 -0.00263 0.00055 -0.00043
Cl15 0.00017 0.00050 0.00022
Cl16 0.00131 0.00047 0.00065
Cl17 -0.00086 0.00006 -0.00127
Cl18 0.00071 -0.00011 0.00061
Cl19 -0.00155 0.00396 0.00205
Cl20 0.00050 0.00029 0.00015
Cl21 0.00005 0.00101 -0.00050
Cl22 -0.00051 -0.00099 0.00047
Cl23 0.00002 -0.00028 -0.00042
Cl24 0.00001 -0.00005 0.00028
Xe1 0.00015 -0.00001 0.00019
Xe2 0.00000 -0.00012 -0.00020
Xe3 0.00007 0.00001 0.00005
Xe4 0.00057 0.00338 -0.00243
Xe5 0.00006 -0.00012 -0.00012
Xe6 0.00013 0.00010 -0.00008
Xe7 0.00002 -0.00011 -0.00005
Xe8 -0.00012 -0.00033 0.00004
Xe9 -0.00005 -0.00006 0.00014
Xe10 0.00155 -0.01417 0.00108

Xe10 moved by -0.00017 -0.01500 0.00002
Be1 0.00009 -0.00028 -0.00007
Be2 -0.00006 -0.00018 0.00000
Cl1 0.00002 0.00033 0.00034
Cl2 0.00012 0.00017 -0.00007
Cl3 0.00016 -0.00008 0.00029
Cl4 -0.00006 0.00025 -0.00003
Cl5 0.00013 -0.00016 -0.00040
Cl6 0.00061 0.00009 0.00079
Cl7 0.00001 -0.00033 0.00023
Cl8 -0.00064 -0.00012 0.00056
Cl9 0.00271 -0.00263 -0.00123
Cl10 -0.00014 0.00006 -0.00025
Cl11 -0.00066 -0.00157 0.00205
Cl12 -0.00050 -0.00076 0.00052
Cl13 0.00040 0.00121 -0.00044
Cl14 0.00142 -0.00132 -0.00004
Cl15 0.00005 0.00037 0.00030
Cl16 -0.00185 0.00016 -0.00052
Cl17 -0.00091 0.00010 -0.00126
Cl18 0.00071 -0.00012 0.00060
Cl19 0.00187 -0.00400 -0.00152
Cl20 -0.00087 -0.00116 -0.00025
Cl21 0.00003 0.00098 -0.00051
Cl22 -0.00046 -0.00098 0.00045
Cl23 -0.00002 0.00001 -0.00042
Cl24 0.00007 -0.00009 0.00034
Xe1 0.00013 0.00004 0.00018
Xe2 0.00001 -0.00012 -0.00017
Xe3 0.00005 0.00000 0.00008
Xe4 -0.00092 -0.00379 0.00205
Xe5 0.00035 -0.00025 -0.00040
Xe6 0.00013 0.00010 -0.00008
Xe7 0.00015 0.00049 -0.00007
Xe8 -0.00010 -0.00035 0.00002
Xe9 0.00007 -0.00019 -0.00020
Xe10 -0.00209 0.01414 -0.00086

Xe10 moved by 0.00129 0.00433 0.01430
Be1 0.00011 -0.00025 0.00000
Be2 -0.00008 -0.00014 0.00007
Cl1 0.00002 0.00030 0.00032
Cl2 0.00011 0.00017 -0.00011
Cl3 0.00016 -0.00009 0.00023
Cl4 -0.00009 0.00021 -0.00004
Cl5 0.00122 -0.00058 0.00217
Cl6 0.00039 0.00043 0.00120
Cl7 0.00004 -0.00029 0.00023
Cl8 -0.00024 -0.00004 0.00045
Cl9 -0.00175 0.00202 0.00072
Cl10 -0.00029 -0.00003 -0.00019
Cl11 0.00028 -0.00089 0.00037
Cl12 -0.00055 -0.00082 0.00051
Cl13 0.00044 0.00122 -0.00054
Cl14 0.00064 -0.00067 0.00080
Cl15 0.00011 0.00044 0.00026
Cl16 0.00034 0.00098 0.00146
Cl17 -0.00087 0.00007 -0.00126
Cl18 0.00072 -0.00011 0.00061
Cl19 -0.00090 0.00239 0.00127
Cl20 0.00038 0.00047 0.00042
Cl21 0.00004 0.00096 -0.00045
Cl22 -0.00049 -0.00095 0.00042
Cl23 0.00001 -0.00018 -0.00040
Cl24 0.00003 -0.00006 0.00031
Xe1 0.00014 0.00001 0.00019
Xe2 0.00000 -0.00013 -0.00020
Xe3 0.00006 0.00001 0.00006
Xe4 -0.00040 -0.00124 0.00024
Xe5 0.00015 -0.00017 -0.00020
Xe6 0.00013 0.00010 -0.00008
Xe7 0.00005 0.00009 -0.00002
Xe8 -0.00012 -0.00033 0.00001
Xe9 -0.00044 0.00014 0.00202
Xe10 0.00065 -0.00305 -0.01083

Xe10 moved by -0.00129 -0.00433 -0.01430
Be1 0.00007 -0.00034 0.00000
Be2 -0.00005 -0.00023 0.00007
Cl1 0.00002 0.00035 0.00033
Cl2 0.00011 0.00022 -0.00013
Cl3 0.00016 -0.00007 0.00023
Cl4 -0.00006 0.00029 -0.00004
Cl5 -0.00098 0.00021 -0.00266
Cl6 0.00039 0.00040 -0.00097
Cl7 -0.00002 -0.00030 0.00022
Cl8 0.00002 0.00003 0.00033
Cl9 0.00183 -0.00183 -0.00042
Cl10 -0.00028 -0.00002 -0.00019
Cl11 0.00173 0.00160 -0.00079
Cl12 -0.00051 -0.00070 0.00055
Cl13 0.00039 0.00121 -0.00041
Cl14 -0.00187 -0.00008 -0.00127
Cl15 0.00011 0.00043 0.00027
Cl16 -0.00092 -0.00035 -0.00133
Cl17 -0.00090 0.00008 -0.00126
Cl18 0.00071 -0.00012 0.00061
Cl19 0.00117 -0.00230 -0.00067
Cl20 -0.00074 -0.00136 -0.00053
Cl21 0.00003 0.00102 -0.00055
Cl22 -0.00047 -0.00101 0.00049
Cl23 -0.00002 -0.00008 -0.00043
Cl24 0.00005 -0.00009 0.00031
Xe1 0.00015 0.00002 0.00018
Xe2 0.00001 -0.00011 -0.00017
Xe3 0.00005 0.00000 0.00007
Xe4 0.00003 0.00067 -0.00051
Xe5 0.00026 -0.00020 -0.00032
Xe6 0.00013 0.00010 -0.00007
Xe7 0.00013 0.00029 -0.00011
Xe8 -0.00010 -0.00035 0.00005
Xe9 0.00043 -0.00038 -0.00196
Xe10 -0.00107 0.00301 0.01107
```

### The stretched cell

Its vectors, as rows in Å, are:

```
 5.2038  -0.0086   0.0099
 0.1544  14.9264  -0.0192
 1.5039   5.0385  16.6521
```

It returned this stress in GPa, positive in tension:

```
 0.0732   0.0006  -0.0001
 0.0006   0.0728  -0.0005
-0.0001  -0.0005   0.0726
```

So its pressure is -0.0728 GPa from the relaxed cell's -0.0000, at a volume +1.20% from it. The largest force left on an atom is 1.5 meV/Å. Its displaced cells returned these forces in eV/Å, with the shifts in Å:

```
at rest
Be1 0.00010 -0.00027 0.00003
Be2 -0.00008 -0.00021 0.00004
Cl1 0.00005 0.00030 0.00030
Cl2 0.00014 0.00021 -0.00008
Cl3 0.00013 -0.00009 0.00017
Cl4 -0.00010 0.00027 -0.00002
Cl5 0.00008 -0.00020 -0.00015
Cl6 0.00044 0.00045 0.00011
Cl7 0.00001 -0.00030 0.00020
Cl8 -0.00013 0.00001 0.00039
Cl9 0.00011 0.00006 0.00018
Cl10 -0.00035 -0.00001 -0.00021
Cl11 0.00105 0.00040 -0.00023
Cl12 -0.00047 -0.00083 0.00051
Cl13 0.00035 0.00126 -0.00049
Cl14 -0.00067 -0.00039 -0.00020
Cl15 0.00018 0.00040 0.00027
Cl16 -0.00036 0.00030 0.00004
Cl17 -0.00093 0.00006 -0.00122
Cl18 0.00076 -0.00010 0.00056
Cl19 0.00019 0.00007 0.00030
Cl20 -0.00023 -0.00045 -0.00002
Cl21 0.00000 0.00105 -0.00052
Cl22 -0.00045 -0.00103 0.00050
Cl23 -0.00002 -0.00014 -0.00038
Cl24 0.00006 -0.00009 0.00028
Xe1 0.00014 0.00002 0.00017
Xe2 0.00001 -0.00011 -0.00019
Xe3 0.00006 0.00000 0.00007
Xe4 -0.00019 -0.00028 -0.00013
Xe5 0.00021 -0.00017 -0.00025
Xe6 0.00013 0.00011 -0.00009
Xe7 0.00010 0.00022 -0.00007
Xe8 -0.00010 -0.00034 0.00003
Xe9 0.00000 -0.00014 0.00000
Xe10 -0.00025 -0.00004 0.00010

Be1 moved by 0.01500 -0.00002 0.00003
Be1 -0.16817 0.00281 -0.00132
Be2 0.06331 -0.00035 -0.00024
Cl1 0.02756 -0.03280 -0.00528
Cl2 0.02622 0.00430 -0.03041
Cl3 0.02671 -0.00496 0.03194
Cl4 0.02412 0.03054 0.00611
Cl5 0.00014 -0.00021 -0.00016
Cl6 0.00026 0.00051 0.00017
Cl7 -0.00009 -0.00028 0.00016
Cl8 -0.00005 -0.00003 0.00044
Cl9 0.00015 0.00001 0.00011
Cl10 -0.00027 0.00004 -0.00020
Cl11 0.00104 0.00039 -0.00026
Cl12 -0.00131 -0.00122 0.00076
Cl13 0.00260 0.00250 -0.00133
Cl14 -0.00073 -0.00038 -0.00015
Cl15 0.00019 0.00039 0.00024
Cl16 -0.00043 0.00034 0.00010
Cl17 -0.00138 0.00006 -0.00153
Cl18 0.00082 -0.00013 0.00112
Cl19 -0.00039 -0.00045 0.00076
Cl20 0.00026 -0.00033 -0.00048
Cl21 -0.00003 0.00095 -0.00037
Cl22 -0.00010 -0.00098 0.00030
Cl23 0.00001 -0.00057 -0.00050
Cl24 -0.00076 0.00077 0.00023
Xe1 0.00016 0.00003 0.00011
Xe2 0.00001 -0.00011 -0.00020
Xe3 -0.00006 -0.00011 0.00017
Xe4 -0.00012 -0.00037 -0.00001
Xe5 0.00021 -0.00017 -0.00025
Xe6 0.00012 0.00006 -0.00012
Xe7 0.00026 0.00024 -0.00012
Xe8 -0.00009 -0.00034 0.00010
Xe9 0.00000 -0.00014 0.00000
Xe10 -0.00019 -0.00004 0.00011

Be1 moved by -0.01500 0.00002 -0.00003
Be1 0.16842 -0.00331 0.00144
Be2 -0.06344 -0.00009 0.00034
Cl1 -0.02599 0.03135 0.00556
Cl2 -0.02739 -0.00418 0.03227
Cl3 -0.02801 0.00512 -0.03373
Cl4 -0.02282 -0.02802 -0.00579
Cl5 0.00004 -0.00019 -0.00014
Cl6 0.00063 0.00038 0.00005
Cl7 0.00012 -0.00032 0.00023
Cl8 -0.00021 0.00005 0.00035
Cl9 0.00006 0.00011 0.00024
Cl10 -0.00042 -0.00005 -0.00023
Cl11 0.00106 0.00040 -0.00020
Cl12 0.00039 -0.00041 0.00025
Cl13 -0.00192 -0.00001 0.00037
Cl14 -0.00061 -0.00040 -0.00025
Cl15 0.00017 0.00042 0.00030
Cl16 -0.00028 0.00025 -0.00001
Cl17 -0.00049 0.00007 -0.00090
Cl18 0.00070 -0.00006 0.00001
Cl19 0.00076 0.00059 -0.00017
Cl20 -0.00071 -0.00056 0.00043
Cl21 0.00004 0.00115 -0.00066
Cl22 -0.00080 -0.00109 0.00070
Cl23 -0.00007 0.00029 -0.00026
Cl24 0.00088 -0.00095 0.00033
Xe1 0.00013 0.00001 0.00022
Xe2 0.00001 -0.00011 -0.00018
Xe3 0.00018 0.00011 -0.00003
Xe4 -0.00026 -0.00019 -0.00026
Xe5 0.00021 -0.00017 -0.00024
Xe6 0.00013 0.00016 -0.00006
Xe7 -0.00006 0.00019 -0.00002
Xe8 -0.00012 -0.00034 -0.00003
Xe9 0.00000 -0.00015 0.00000
Xe10 -0.00030 -0.00004 0.00009

Be1 moved by 0.00016 0.01500 -0.00002
Be1 -0.00208 -0.11799 -0.00017
Be2 0.00003 -0.04115 -0.00037
Cl1 -0.02268 0.06282 0.00793
Cl2 0.00371 0.01675 -0.00773
Cl3 -0.00347 0.01650 -0.00736
Cl4 0.02360 0.06167 0.00904
Cl5 -0.00039 -0.00050 0.00050
Cl6 -0.00002 0.00094 0.00027
Cl7 0.00005 -0.00025 0.00031
Cl8 -0.00006 0.00002 0.00033
Cl9 0.00026 -0.00013 0.00007
Cl10 -0.00051 -0.00016 -0.00011
Cl11 0.00083 0.00025 -0.00011
Cl12 -0.00025 -0.00167 0.00023
Cl13 0.00155 0.00305 -0.00110
Cl14 -0.00048 -0.00023 -0.00033
Cl15 0.00037 0.00053 0.00009
Cl16 -0.00052 0.00051 0.00019
Cl17 -0.00077 0.00035 -0.00120
Cl18 0.00091 -0.00029 0.00035
Cl19 -0.00043 -0.00079 0.00069
Cl20 0.00036 0.00022 -0.00058
Cl21 0.00048 0.00176 -0.00123
Cl22 -0.00091 -0.00149 0.00096
Cl23 -0.00012 -0.00006 -0.00009
Cl24 0.00041 -0.00007 -0.00027
Xe1 0.00022 0.00007 0.00018
Xe2 0.00000 -0.00012 -0.00021
Xe3 -0.00021 -0.00011 0.00035
Xe4 0.00011 -0.00033 -0.00041
Xe5 0.00018 -0.00014 -0.00022
Xe6 0.00011 0.00016 -0.00025
Xe7 0.00016 0.00034 0.00012
Xe8 -0.00018 -0.00029 -0.00003
Xe9 -0.00001 -0.00014 -0.00002
Xe10 -0.00025 -0.00005 0.00014

Be1 moved by -0.00016 -0.01500 0.00002
Be1 -0.00434 0.11754 0.00013
Be2 -0.00018 0.04073 0.00045
Cl1 0.02580 -0.06535 -0.00793
Cl2 -0.00311 -0.01616 0.00711
Cl3 0.00406 -0.01686 0.00817
Cl4 -0.02081 -0.05809 -0.00841
Cl5 0.00056 0.00010 -0.00080
Cl6 0.00091 -0.00005 -0.00004
Cl7 -0.00002 -0.00035 0.00008
Cl8 -0.00019 0.00001 0.00046
Cl9 -0.00005 0.00024 0.00028
Cl10 -0.00018 0.00015 -0.00032
Cl11 0.00127 0.00054 -0.00035
Cl12 -0.00066 0.00004 0.00078
Cl13 -0.00089 -0.00057 0.00014
Cl14 -0.00085 -0.00055 -0.00007
Cl15 -0.00001 0.00027 0.00044
Cl16 -0.00020 0.00008 -0.00010
Cl17 -0.00110 -0.00021 -0.00124
Cl18 0.00061 0.00010 0.00078
Cl19 0.00080 0.00093 -0.00010
Cl20 -0.00081 -0.00111 0.00053
Cl21 -0.00047 0.00033 0.00020
Cl22 0.00002 -0.00058 0.00004
Cl23 0.00007 -0.00023 -0.00068
Cl24 -0.00029 -0.00010 0.00083
Xe1 0.00007 -0.00003 0.00014
Xe2 0.00001 -0.00009 -0.00018
Xe3 0.00033 0.00010 -0.00021
Xe4 -0.00050 -0.00024 0.00014
Xe5 0.00024 -0.00020 -0.00028
Xe6 0.00015 0.00007 0.00007
Xe7 0.00004 0.00010 -0.00027
Xe8 -0.00002 -0.00039 0.00010
Xe9 0.00001 -0.00015 0.00001
Xe10 -0.00024 -0.00003 0.00005

Be1 moved by 0.00129 0.00433 0.01430
Be1 -0.01247 -0.03465 -0.11589
Be2 0.00518 -0.01239 -0.03960
Cl1 -0.00847 0.02323 0.01812
Cl2 -0.02166 -0.00164 0.05718
Cl3 0.02413 -0.00263 0.06129
Cl4 0.01233 0.02781 0.01891
Cl5 -0.00032 -0.00062 0.00031
Cl6 0.00066 0.00030 0.00007
Cl7 0.00010 -0.00025 0.00034
Cl8 0.00005 0.00006 0.00035
Cl9 0.00000 0.00013 0.00033
Cl10 -0.00050 -0.00011 -0.00017
Cl11 0.00070 0.00023 -0.00007
Cl12 -0.00112 -0.00128 0.00088
Cl13 0.00196 0.00270 -0.00125
Cl14 -0.00052 -0.00038 -0.00037
Cl15 0.00027 0.00040 0.00015
Cl16 -0.00034 0.00037 -0.00009
Cl17 -0.00200 0.00076 -0.00179
Cl18 0.00138 -0.00091 0.00106
Cl19 0.00039 0.00007 0.00024
Cl20 -0.00018 -0.00043 -0.00021
Cl21 0.00039 0.00154 -0.00105
Cl22 -0.00017 -0.00117 0.00084
Cl23 0.00011 0.00039 -0.00013
Cl24 0.00046 -0.00097 0.00042
Xe1 0.00007 0.00001 0.00023
Xe2 0.00001 -0.00009 -0.00022
Xe3 -0.00005 -0.00007 0.00019
Xe4 -0.00022 -0.00022 -0.00025
Xe5 0.00027 -0.00020 -0.00029
Xe6 0.00005 0.00004 -0.00003
Xe7 -0.00008 0.00033 0.00032
Xe8 -0.00018 -0.00027 0.00009
Xe9 0.00001 -0.00013 0.00001
Xe10 -0.00023 0.00002 0.00009

Be1 moved by -0.00129 -0.00433 -0.01430
Be1 0.01706 0.03331 0.11685
Be2 -0.00533 0.01194 0.03970
Cl1 0.00865 -0.02258 -0.01728
Cl2 0.01985 0.00150 -0.05531
Cl3 -0.02678 0.00323 -0.06392
Cl4 -0.01197 -0.02674 -0.01917
Cl5 0.00049 0.00022 -0.00061
Cl6 0.00023 0.00059 0.00016
Cl7 -0.00008 -0.00036 0.00005
Cl8 -0.00030 -0.00003 0.00044
Cl9 0.00021 -0.00002 0.00003
Cl10 -0.00019 0.00010 -0.00025
Cl11 0.00140 0.00057 -0.00039
Cl12 0.00019 -0.00036 0.00013
Cl13 -0.00128 -0.00021 0.00029
Cl14 -0.00081 -0.00039 -0.00003
Cl15 0.00009 0.00040 0.00039
Cl16 -0.00038 0.00023 0.00018
Cl17 0.00014 -0.00064 -0.00064
Cl18 0.00014 0.00073 0.00007
Cl19 -0.00001 0.00007 0.00035
Cl20 -0.00027 -0.00046 0.00016
Cl21 -0.00038 0.00055 0.00002
Cl22 -0.00074 -0.00090 0.00016
Cl23 -0.00016 -0.00067 -0.00063
Cl24 -0.00034 0.00080 0.00013
Xe1 0.00021 0.00003 0.00010
Xe2 0.00001 -0.00012 -0.00016
Xe3 0.00017 0.00007 -0.00005
Xe4 -0.00017 -0.00034 -0.00002
Xe5 0.00015 -0.00014 -0.00021
Xe6 0.00020 0.00019 -0.00016
Xe7 0.00028 0.00010 -0.00046
Xe8 -0.00002 -0.00041 -0.00002
Xe9 -0.00001 -0.00016 -0.00001
Xe10 -0.00027 -0.00010 0.00011

Be2 moved by 0.01500 -0.00002 0.00003
Be1 0.06347 -0.00075 -0.00010
Be2 -0.16958 -0.00225 0.00139
Cl1 0.02654 0.03170 0.00587
Cl2 0.02601 -0.00389 0.03184
Cl3 0.02836 0.00515 -0.03343
Cl4 0.02596 -0.02914 -0.00548
Cl5 0.00000 -0.00018 -0.00010
Cl6 0.00064 0.00038 0.00004
Cl7 0.00011 -0.00032 0.00023
Cl8 -0.00021 0.00005 0.00035
Cl9 0.00005 0.00011 0.00025
Cl10 -0.00042 -0.00006 -0.00023
Cl11 0.00107 0.00040 -0.00020
Cl12 0.00016 -0.00075 0.00043
Cl13 -0.00143 0.00065 -0.00006
Cl14 -0.00061 -0.00040 -0.00024
Cl15 0.00018 0.00042 0.00029
Cl16 -0.00028 0.00025 -0.00002
Cl17 -0.00054 0.00007 -0.00081
Cl18 0.00069 -0.00006 -0.00003
Cl19 0.00080 0.00066 -0.00018
Cl20 -0.00075 -0.00061 0.00048
Cl21 0.00005 0.00116 -0.00070
Cl22 -0.00085 -0.00114 0.00068
Cl23 -0.00039 0.00046 -0.00046
Cl24 0.00123 -0.00139 0.00066
Xe1 0.00012 0.00000 0.00023
Xe2 0.00000 -0.00011 -0.00018
Xe3 0.00015 0.00009 -0.00001
Xe4 -0.00028 -0.00019 -0.00025
Xe5 0.00021 -0.00017 -0.00024
Xe6 0.00007 0.00014 -0.00006
Xe7 -0.00008 0.00023 0.00000
Xe8 -0.00012 -0.00034 -0.00003
Xe9 0.00000 -0.00015 0.00000
Xe10 -0.00030 -0.00004 0.00009

Be2 moved by -0.01500 0.00002 -0.00003
Be1 -0.06327 0.00021 0.00015
Be2 0.16940 0.00188 -0.00127
Cl1 -0.02798 -0.03319 -0.00562
Cl2 -0.02420 0.00400 -0.02994
Cl3 -0.02660 -0.00499 0.03170
Cl4 -0.02761 0.03165 0.00578
Cl5 0.00017 -0.00022 -0.00020
Cl6 0.00025 0.00051 0.00019
Cl7 -0.00009 -0.00028 0.00016
Cl8 -0.00004 -0.00002 0.00044
Cl9 0.00016 0.00001 0.00011
Cl10 -0.00027 0.00005 -0.00020
Cl11 0.00103 0.00039 -0.00025
Cl12 -0.00110 -0.00090 0.00059
Cl13 0.00213 0.00187 -0.00092
Cl14 -0.00072 -0.00038 -0.00016
Cl15 0.00018 0.00038 0.00025
Cl16 -0.00043 0.00034 0.00011
Cl17 -0.00132 0.00006 -0.00162
Cl18 0.00083 -0.00013 0.00116
Cl19 -0.00042 -0.00051 0.00078
Cl20 0.00030 -0.00029 -0.00053
Cl21 -0.00004 0.00094 -0.00034
Cl22 -0.00005 -0.00093 0.00032
Cl23 0.00036 -0.00075 -0.00030
Cl24 -0.00112 0.00123 -0.00012
Xe1 0.00016 0.00003 0.00010
Xe2 0.00001 -0.00011 -0.00020
Xe3 -0.00003 -0.00009 0.00014
Xe4 -0.00011 -0.00037 -0.00002
Xe5 0.00021 -0.00017 -0.00025
Xe6 0.00019 0.00008 -0.00012
Xe7 0.00028 0.00021 -0.00015
Xe8 -0.00008 -0.00034 0.00010
Xe9 0.00000 -0.00014 0.00000
Xe10 -0.00019 -0.00004 0.00011

Be2 moved by 0.00016 0.01500 -0.00002
Be1 0.00057 -0.04122 -0.00027
Be2 -0.00073 -0.12141 -0.00099
Cl1 0.02393 0.06383 0.00835
Cl2 -0.00324 0.01682 -0.00683
Cl3 0.00423 0.01656 -0.00814
Cl4 -0.02537 0.06428 0.00874
Cl5 -0.00036 -0.00052 0.00047
Cl6 -0.00004 0.00096 0.00028
Cl7 0.00006 -0.00025 0.00032
Cl8 -0.00007 0.00003 0.00032
Cl9 0.00025 -0.00013 0.00008
Cl10 -0.00052 -0.00016 -0.00011
Cl11 0.00082 0.00025 -0.00010
Cl12 0.00000 -0.00141 -0.00003
Cl13 0.00098 0.00284 -0.00057
Cl14 -0.00047 -0.00023 -0.00034
Cl15 0.00037 0.00053 0.00010
Cl16 -0.00051 0.00052 0.00018
Cl17 -0.00088 0.00024 -0.00114
Cl18 0.00088 -0.00020 0.00041
Cl19 -0.00036 -0.00077 0.00066
Cl20 0.00034 0.00022 -0.00058
Cl21 0.00047 0.00176 -0.00123
Cl22 -0.00093 -0.00155 0.00092
Cl23 -0.00023 0.00003 -0.00035
Cl24 0.00050 -0.00039 0.00035
Xe1 0.00021 0.00007 0.00018
Xe2 0.00001 -0.00012 -0.00021
Xe3 -0.00019 -0.00009 0.00033
Xe4 0.00009 -0.00027 -0.00042
Xe5 0.00018 -0.00014 -0.00022
Xe6 0.00024 0.00019 -0.00028
Xe7 0.00019 0.00023 0.00002
Xe8 -0.00018 -0.00029 -0.00003
Xe9 -0.00001 -0.00014 -0.00001
Xe10 -0.00025 -0.00005 0.00014

Be2 moved by -0.00016 -0.01500 0.00002
Be1 -0.00035 0.04067 0.00033
Be2 0.00730 0.12110 0.00110
Cl1 -0.02698 -0.06642 -0.00840
Cl2 0.00321 -0.01625 0.00620
Cl3 -0.00428 -0.01693 0.00894
Cl4 0.02221 -0.06065 -0.00813
Cl5 0.00053 0.00012 -0.00076
Cl6 0.00092 -0.00007 -0.00006
Cl7 -0.00003 -0.00036 0.00007
Cl8 -0.00018 0.00000 0.00046
Cl9 -0.00004 0.00024 0.00027
Cl10 -0.00017 0.00015 -0.00032
Cl11 0.00128 0.00054 -0.00036
Cl12 -0.00092 -0.00024 0.00105
Cl13 -0.00030 -0.00030 -0.00041
Cl14 -0.00087 -0.00055 -0.00006
Cl15 -0.00001 0.00027 0.00044
Cl16 -0.00020 0.00008 -0.00009
Cl17 -0.00099 -0.00011 -0.00129
Cl18 0.00064 0.00001 0.00072
Cl19 0.00074 0.00091 -0.00006
Cl20 -0.00080 -0.00111 0.00054
Cl21 -0.00046 0.00034 0.00020
Cl22 0.00004 -0.00052 0.00008
Cl23 0.00019 -0.00032 -0.00041
Cl24 -0.00039 0.00023 0.00020
Xe1 0.00007 -0.00003 0.00015
Xe2 0.00000 -0.00009 -0.00018
Xe3 0.00030 0.00009 -0.00019
Xe4 -0.00048 -0.00030 0.00015
Xe5 0.00024 -0.00020 -0.00027
Xe6 0.00001 0.00004 0.00009
Xe7 0.00001 0.00021 -0.00017
Xe8 -0.00002 -0.00039 0.00010
Xe9 0.00001 -0.00015 0.00001
Xe10 -0.00024 -0.00003 0.00005

Be2 moved by 0.00129 0.00433 0.01430
Be1 0.00530 -0.01257 -0.03958
Be2 -0.01600 -0.03621 -0.11557
Cl1 0.01344 0.02906 0.01943
Cl2 0.02516 -0.00158 0.06127
Cl3 -0.01952 -0.00205 0.05641
Cl4 -0.00922 0.02359 0.01806
Cl5 -0.00030 -0.00061 0.00028
Cl6 0.00070 0.00028 0.00005
Cl7 0.00013 -0.00024 0.00037
Cl8 0.00003 0.00007 0.00032
Cl9 -0.00001 0.00015 0.00035
Cl10 -0.00052 -0.00012 -0.00018
Cl11 0.00070 0.00023 -0.00006
Cl12 -0.00072 -0.00077 0.00078
Cl13 0.00106 0.00174 -0.00107
Cl14 -0.00050 -0.00039 -0.00038
Cl15 0.00027 0.00040 0.00016
Cl16 -0.00032 0.00036 -0.00011
Cl17 -0.00193 0.00069 -0.00196
Cl18 0.00142 -0.00090 0.00116
Cl19 0.00051 0.00037 0.00024
Cl20 -0.00034 -0.00056 -0.00011
Cl21 0.00039 0.00160 -0.00103
Cl22 -0.00019 -0.00120 0.00082
Cl23 -0.00032 0.00062 -0.00029
Cl24 0.00108 -0.00152 0.00062
Xe1 0.00006 0.00000 0.00024
Xe2 0.00001 -0.00009 -0.00022
Xe3 -0.00001 -0.00003 0.00014
Xe4 -0.00031 -0.00018 -0.00026
Xe5 0.00027 -0.00020 -0.00029
Xe6 0.00023 0.00014 -0.00009
Xe7 -0.00014 0.00034 0.00034
Xe8 -0.00019 -0.00027 0.00007
Xe9 0.00001 -0.00013 0.00001
Xe10 -0.00024 0.00002 0.00009

Be2 moved by -0.00129 -0.00433 -0.01430
Be1 -0.00509 0.01203 0.03963
Be2 0.01154 0.03637 0.11470
Cl1 -0.01386 -0.02895 -0.01859
Cl2 -0.02202 0.00129 -0.05848
Cl3 0.02188 0.00246 -0.05805
Cl4 0.00889 -0.02305 -0.01833
Cl5 0.00047 0.00022 -0.00058
Cl6 0.00019 0.00061 0.00018
Cl7 -0.00010 -0.00036 0.00002
Cl8 -0.00028 -0.00004 0.00046
Cl9 0.00023 -0.00003 0.00001
Cl10 -0.00017 0.00011 -0.00025
Cl11 0.00141 0.00057 -0.00040
Cl12 -0.00022 -0.00088 0.00025
Cl13 -0.00037 0.00077 0.00009
Cl14 -0.00083 -0.00039 -0.00002
Cl15 0.00009 0.00040 0.00038
Cl16 -0.00039 0.00024 0.00020
Cl17 0.00007 -0.00056 -0.00047
Cl18 0.00010 0.00072 -0.00003
Cl19 -0.00013 -0.00022 0.00035
Cl20 -0.00012 -0.00033 0.00007
Cl21 -0.00039 0.00050 -0.00001
Cl22 -0.00071 -0.00087 0.00018
Cl23 0.00029 -0.00091 -0.00045
Cl24 -0.00097 0.00137 -0.00008
Xe1 0.00022 0.00004 0.00009
Xe2 0.00001 -0.00012 -0.00016
Xe3 0.00013 0.00003 -0.00001
Xe4 -0.00008 -0.00038 -0.00001
Xe5 0.00015 -0.00014 -0.00021
Xe6 0.00002 0.00009 -0.00010
Xe7 0.00034 0.00010 -0.00047
Xe8 -0.00001 -0.00041 0.00000
Xe9 -0.00001 -0.00016 -0.00001
Xe10 -0.00025 -0.00010 0.00011

Cl1 moved by 0.01500 -0.00002 0.00003
Be1 0.02612 -0.02368 -0.00375
Be2 0.02797 0.02607 0.00451
Cl1 -0.10105 -0.00275 0.00011
Cl2 0.02435 -0.00010 -0.00022
Cl3 0.02538 0.00019 0.00009
Cl4 -0.00399 0.00027 -0.00006
Cl5 0.00011 -0.00020 -0.00018
Cl6 0.00042 0.00047 0.00016
Cl7 0.00001 -0.00029 0.00023
Cl8 -0.00013 0.00002 0.00037
Cl9 0.00011 0.00005 0.00017
Cl10 -0.00034 0.00000 -0.00021
Cl11 0.00104 0.00039 -0.00023
Cl12 -0.00048 -0.00089 0.00052
Cl13 0.00037 0.00135 -0.00051
Cl14 -0.00066 -0.00039 -0.00021
Cl15 0.00018 0.00039 0.00027
Cl16 -0.00036 0.00030 0.00006
Cl17 -0.00068 -0.00023 -0.00258
Cl18 0.00094 -0.00018 0.00103
Cl19 0.00022 0.00011 0.00029
Cl20 -0.00025 -0.00047 -0.00001
Cl21 -0.00002 0.00115 -0.00039
Cl22 -0.00016 -0.00050 0.00090
Cl23 0.00003 -0.00018 -0.00048
Cl24 -0.00007 -0.00004 0.00051
Xe1 0.00014 0.00002 0.00016
Xe2 0.00001 -0.00011 -0.00019
Xe3 0.00006 -0.00001 0.00007
Xe4 0.00050 -0.00041 -0.00004
Xe5 0.00021 -0.00017 -0.00025
Xe6 0.00023 0.00015 -0.00013
Xe7 0.00012 0.00016 -0.00014
Xe8 -0.00011 -0.00034 0.00003
Xe9 0.00000 -0.00014 0.00000
Xe10 -0.00025 -0.00003 0.00010

Cl1 moved by -0.01500 0.00002 -0.00003
Be1 -0.02745 0.02552 0.00419
Be2 -0.02653 -0.02407 -0.00402
Cl1 0.10111 -0.00175 -0.00031
Cl2 -0.02406 0.00081 0.00039
Cl3 -0.02512 0.00003 0.00002
Cl4 0.00378 -0.00011 -0.00004
Cl5 0.00006 -0.00020 -0.00011
Cl6 0.00046 0.00043 0.00007
Cl7 0.00002 -0.00031 0.00016
Cl8 -0.00012 0.00001 0.00041
Cl9 0.00010 0.00006 0.00018
Cl10 -0.00035 -0.00001 -0.00022
Cl11 0.00105 0.00040 -0.00023
Cl12 -0.00045 -0.00077 0.00051
Cl13 0.00033 0.00118 -0.00048
Cl14 -0.00067 -0.00039 -0.00020
Cl15 0.00018 0.00041 0.00027
Cl16 -0.00036 0.00030 0.00004
Cl17 -0.00119 0.00035 0.00013
Cl18 0.00058 -0.00001 0.00010
Cl19 0.00016 0.00003 0.00031
Cl20 -0.00020 -0.00043 -0.00004
Cl21 0.00003 0.00095 -0.00064
Cl22 -0.00075 -0.00158 0.00009
Cl23 -0.00008 -0.00010 -0.00029
Cl24 0.00019 -0.00013 0.00004
Xe1 0.00014 0.00002 0.00017
Xe2 0.00000 -0.00011 -0.00019
Xe3 0.00006 0.00000 0.00007
Xe4 -0.00088 -0.00019 -0.00020
Xe5 0.00021 -0.00017 -0.00025
Xe6 0.00002 0.00008 -0.00005
Xe7 0.00008 0.00028 0.00000
Xe8 -0.00010 -0.00034 0.00004
Xe9 0.00000 -0.00014 0.00000
Xe10 -0.00025 -0.00004 0.00010

Cl1 moved by 0.00016 0.01500 -0.00002
Be1 -0.03314 0.06540 0.00771
Be2 0.03433 0.06638 0.00829
Cl1 -0.00179 -0.17159 -0.02451
Cl2 0.00021 -0.00133 0.00388
Cl3 0.00053 0.00238 -0.00347
Cl4 0.00111 0.03824 0.00751
Cl5 0.00040 0.00008 -0.00059
Cl6 0.00078 -0.00010 0.00000
Cl7 -0.00005 -0.00035 0.00006
Cl8 -0.00016 -0.00001 0.00047
Cl9 0.00002 0.00017 0.00022
Cl10 -0.00019 0.00013 -0.00029
Cl11 0.00125 0.00052 -0.00034
Cl12 -0.00050 -0.00051 0.00076
Cl13 -0.00059 0.00056 -0.00019
Cl14 -0.00084 -0.00050 -0.00007
Cl15 0.00004 0.00030 0.00039
Cl16 -0.00027 0.00013 -0.00002
Cl17 -0.00129 0.00017 -0.00001
Cl18 0.00040 0.00013 0.00041
Cl19 0.00056 0.00046 -0.00001
Cl20 -0.00064 -0.00057 0.00047
Cl21 -0.00021 0.00048 0.00006
Cl22 0.00035 -0.00031 0.00040
Cl23 0.00010 -0.00042 -0.00066
Cl24 -0.00037 0.00031 0.00031
Xe1 0.00010 -0.00001 0.00013
Xe2 0.00001 -0.00010 -0.00018
Xe3 0.00021 0.00003 -0.00011
Xe4 -0.00049 0.00035 -0.00038
Xe5 0.00023 -0.00019 -0.00027
Xe6 0.00014 0.00010 0.00001
Xe7 0.00005 0.00021 -0.00016
Xe8 -0.00003 -0.00038 0.00011
Xe9 0.00001 -0.00015 0.00001
Xe10 -0.00023 -0.00004 0.00007

Cl1 moved by -0.00016 -0.01500 0.00002
Be1 0.03029 -0.06292 -0.00702
Be2 -0.03132 -0.06371 -0.00752
Cl1 0.00177 0.16528 0.02364
Cl2 0.00008 0.00161 -0.00416
Cl3 -0.00026 -0.00268 0.00385
Cl4 -0.00128 -0.03662 -0.00730
Cl5 -0.00023 -0.00049 0.00030
Cl6 0.00010 0.00101 0.00023
Cl7 0.00008 -0.00026 0.00034
Cl8 -0.00009 0.00004 0.00031
Cl9 0.00019 -0.00005 0.00013
Cl10 -0.00050 -0.00014 -0.00013
Cl11 0.00085 0.00027 -0.00011
Cl12 -0.00042 -0.00114 0.00026
Cl13 0.00127 0.00196 -0.00078
Cl14 -0.00049 -0.00027 -0.00033
Cl15 0.00032 0.00050 0.00014
Cl16 -0.00045 0.00046 0.00011
Cl17 -0.00055 -0.00005 -0.00243
Cl18 0.00112 -0.00031 0.00072
Cl19 -0.00017 -0.00032 0.00060
Cl20 0.00019 -0.00033 -0.00052
Cl21 0.00022 0.00162 -0.00110
Cl22 -0.00128 -0.00179 0.00059
Cl23 -0.00015 0.00015 -0.00010
Cl24 0.00049 -0.00049 0.00023
Xe1 0.00018 0.00005 0.00020
Xe2 0.00001 -0.00012 -0.00020
Xe3 -0.00010 -0.00003 0.00025
Xe4 0.00011 -0.00095 0.00014
Xe5 0.00020 -0.00015 -0.00023
Xe6 0.00011 0.00012 -0.00019
Xe7 0.00015 0.00022 0.00002
Xe8 -0.00018 -0.00030 -0.00005
Xe9 0.00000 -0.00014 -0.00001
Xe10 -0.00027 -0.00003 0.00013

Cl1 moved by 0.00129 0.00433 0.01430
Be1 -0.01209 0.02383 0.01752
Be2 0.01740 0.02885 0.01862
Cl1 -0.00886 -0.07165 -0.03921
Cl2 0.00182 0.00709 0.00345
Cl3 0.00220 -0.00691 -0.00214
Cl4 0.00014 0.01823 -0.00418
Cl5 0.00025 -0.00003 -0.00037
Cl6 0.00052 0.00031 0.00010
Cl7 -0.00003 -0.00033 0.00013
Cl8 -0.00017 0.00000 0.00044
Cl9 0.00011 0.00007 0.00014
Cl10 -0.00027 0.00005 -0.00024
Cl11 0.00119 0.00047 -0.00030
Cl12 -0.00036 -0.00068 0.00054
Cl13 -0.00024 0.00091 -0.00029
Cl14 -0.00076 -0.00043 -0.00012
Cl15 0.00012 0.00038 0.00033
Cl16 -0.00035 0.00024 0.00007
Cl17 -0.00084 0.00002 0.00133
Cl18 0.00006 0.00063 0.00122
Cl19 0.00023 0.00012 0.00022
Cl20 -0.00033 -0.00043 0.00016
Cl21 -0.00007 0.00085 -0.00025
Cl22 -0.00003 -0.00053 0.00072
Cl23 -0.00006 -0.00040 -0.00001
Cl24 0.00015 0.00015 0.00243
Xe1 0.00016 0.00002 0.00014
Xe2 0.00001 -0.00011 -0.00019
Xe3 0.00012 0.00001 -0.00001
Xe4 -0.00019 -0.00036 0.00018
Xe5 0.00020 -0.00017 -0.00024
Xe6 0.00013 0.00019 -0.00011
Xe7 0.00012 0.00018 -0.00018
Xe8 -0.00006 -0.00035 0.00003
Xe9 0.00000 -0.00015 0.00000
Xe10 -0.00023 -0.00005 0.00009

Cl1 moved by -0.00129 -0.00433 -0.01430
Be1 0.01211 -0.02437 -0.01779
Be2 -0.01698 -0.02875 -0.01889
Cl1 0.00853 0.07164 0.04065
Cl2 -0.00146 -0.00657 -0.00358
Cl3 -0.00198 0.00672 0.00256
Cl4 -0.00034 -0.01762 0.00399
Cl5 -0.00009 -0.00037 0.00008
Cl6 0.00037 0.00058 0.00013
Cl7 0.00006 -0.00028 0.00026
Cl8 -0.00008 0.00003 0.00034
Cl9 0.00010 0.00005 0.00022
Cl10 -0.00042 -0.00006 -0.00018
Cl11 0.00091 0.00032 -0.00015
Cl12 -0.00057 -0.00097 0.00049
Cl13 0.00093 0.00162 -0.00070
Cl14 -0.00057 -0.00035 -0.00028
Cl15 0.00024 0.00042 0.00021
Cl16 -0.00037 0.00035 0.00002
Cl17 -0.00101 0.00010 -0.00388
Cl18 0.00148 -0.00084 -0.00017
Cl19 0.00015 0.00003 0.00037
Cl20 -0.00012 -0.00046 -0.00021
Cl21 0.00008 0.00126 -0.00079
Cl22 -0.00089 -0.00156 0.00026
Cl23 0.00001 0.00012 -0.00074
Cl24 -0.00003 -0.00033 -0.00177
Xe1 0.00012 0.00002 0.00019
Xe2 0.00001 -0.00011 -0.00020
Xe3 -0.00001 -0.00001 0.00015
Xe4 -0.00019 -0.00021 -0.00045
Xe5 0.00022 -0.00017 -0.00025
Xe6 0.00012 0.00003 -0.00008
Xe7 0.00008 0.00025 0.00004
Xe8 -0.00014 -0.00032 0.00004
Xe9 0.00000 -0.00014 0.00000
Xe10 -0.00026 -0.00003 0.00011

Cl2 moved by 0.01500 -0.00002 0.00003
Be1 0.02766 0.00296 -0.02615
Be2 0.02426 -0.00354 0.02250
Cl1 0.02425 0.00002 -0.00030
Cl2 -0.10149 0.00134 0.00421
Cl3 -0.00376 -0.00021 0.00117
Cl4 0.02589 0.00071 0.00002
Cl5 0.00009 -0.00019 -0.00015
Cl6 0.00044 0.00044 0.00010
Cl7 0.00001 -0.00030 0.00019
Cl8 -0.00012 0.00002 0.00040
Cl9 0.00013 0.00004 0.00015
Cl10 -0.00036 -0.00001 -0.00020
Cl11 0.00103 0.00038 -0.00021
Cl12 -0.00033 -0.00062 0.00045
Cl13 0.00012 0.00090 -0.00043
Cl14 -0.00064 -0.00039 -0.00022
Cl15 0.00019 0.00041 0.00027
Cl16 -0.00036 0.00029 0.00006
Cl17 -0.00090 0.00003 -0.00131
Cl18 0.00075 -0.00008 0.00060
Cl19 0.00027 0.00012 0.00028
Cl20 -0.00024 -0.00045 -0.00003
Cl21 0.00000 0.00106 -0.00049
Cl22 -0.00044 -0.00102 0.00050
Cl23 0.00146 -0.00102 0.00047
Cl24 0.00166 0.00101 -0.00020
Xe1 0.00017 0.00003 0.00014
Xe2 0.00001 -0.00011 -0.00019
Xe3 0.00007 0.00000 0.00006
Xe4 -0.00039 -0.00037 -0.00016
Xe5 0.00021 -0.00017 -0.00024
Xe6 0.00009 0.00010 -0.00007
Xe7 0.00061 -0.00088 -0.00133
Xe8 -0.00010 -0.00034 0.00003
Xe9 0.00000 -0.00014 0.00000
Xe10 -0.00024 -0.00005 0.00010

Cl2 moved by -0.01500 0.00002 -0.00003
Be1 -0.02592 -0.00317 0.02384
Be2 -0.02598 0.00346 -0.02479
Cl1 -0.02416 0.00037 0.00053
Cl2 0.10178 -0.00167 0.00056
Cl3 0.00403 -0.00003 -0.00044
Cl4 -0.02609 0.00018 -0.00038
Cl5 0.00008 -0.00021 -0.00014
Cl6 0.00045 0.00045 0.00012
Cl7 0.00001 -0.00030 0.00020
Cl8 -0.00013 0.00001 0.00039
Cl9 0.00008 0.00007 0.00020
Cl10 -0.00033 0.00000 -0.00022
Cl11 0.00107 0.00041 -0.00025
Cl12 -0.00060 -0.00103 0.00057
Cl13 0.00057 0.00162 -0.00055
Cl14 -0.00070 -0.00038 -0.00018
Cl15 0.00017 0.00039 0.00027
Cl16 -0.00036 0.00030 0.00003
Cl17 -0.00097 0.00010 -0.00112
Cl18 0.00077 -0.00011 0.00053
Cl19 0.00011 0.00002 0.00031
Cl20 -0.00021 -0.00044 -0.00002
Cl21 0.00000 0.00104 -0.00054
Cl22 -0.00046 -0.00105 0.00050
Cl23 -0.00148 0.00071 -0.00121
Cl24 -0.00153 -0.00121 0.00083
Xe1 0.00012 0.00000 0.00019
Xe2 0.00001 -0.00011 -0.00019
Xe3 0.00005 -0.00001 0.00008
Xe4 0.00000 -0.00018 -0.00011
Xe5 0.00022 -0.00017 -0.00026
Xe6 0.00016 0.00012 -0.00012
Xe7 -0.00041 0.00133 0.00121
Xe8 -0.00010 -0.00034 0.00003
Xe9 0.00000 -0.00015 0.00000
Xe10 -0.00025 -0.00003 0.00010

Cl2 moved by 0.00016 0.01500 -0.00002
Be1 0.00459 0.01607 -0.00710
Be2 -0.00365 0.01624 -0.00574
Cl1 -0.00017 -0.00113 0.00791
Cl2 0.00051 -0.03297 0.02077
Cl3 0.00003 -0.00695 -0.00721
Cl4 0.00019 0.00345 -0.00821
Cl5 0.00007 -0.00013 -0.00022
Cl6 0.00081 0.00017 -0.00004
Cl7 0.00001 -0.00031 0.00019
Cl8 -0.00012 0.00001 0.00039
Cl9 0.00006 0.00011 0.00022
Cl10 -0.00032 0.00002 -0.00024
Cl11 0.00108 0.00042 -0.00026
Cl12 -0.00055 -0.00057 0.00062
Cl13 0.00011 0.00069 -0.00030
Cl14 -0.00073 -0.00045 -0.00017
Cl15 0.00014 0.00037 0.00030
Cl16 -0.00032 0.00023 0.00001
Cl17 -0.00108 0.00008 -0.00133
Cl18 0.00082 -0.00015 0.00068
Cl19 0.00044 0.00050 0.00020
Cl20 -0.00038 -0.00064 0.00015
Cl21 -0.00006 0.00095 -0.00044
Cl22 -0.00031 -0.00096 0.00043
Cl23 0.00018 0.00046 -0.00122
Cl24 -0.00040 0.00010 -0.00024
Xe1 0.00012 0.00001 0.00016
Xe2 0.00001 -0.00010 -0.00019
Xe3 0.00012 0.00002 0.00000
Xe4 -0.00025 0.00371 -0.00036
Xe5 0.00023 -0.00018 -0.00026
Xe6 0.00011 0.00008 -0.00003
Xe7 -0.00099 0.00133 0.00138
Xe8 -0.00009 -0.00034 0.00004
Xe9 0.00000 -0.00015 0.00000
Xe10 -0.00022 -0.00002 0.00006

Cl2 moved by -0.00016 -0.01500 0.00002
Be1 -0.00459 -0.01682 0.00756
Be2 0.00371 -0.01684 0.00623
Cl1 0.00027 0.00179 -0.00736
Cl2 -0.00020 0.03395 -0.02185
Cl3 0.00023 0.00668 0.00773
Cl4 -0.00038 -0.00292 0.00806
Cl5 0.00011 -0.00027 -0.00008
Cl6 0.00007 0.00072 0.00027
Cl7 0.00001 -0.00030 0.00020
Cl8 -0.00013 0.00002 0.00039
Cl9 0.00016 0.00000 0.00013
Cl10 -0.00037 -0.00003 -0.00019
Cl11 0.00102 0.00037 -0.00020
Cl12 -0.00038 -0.00108 0.00040
Cl13 0.00058 0.00184 -0.00068
Cl14 -0.00060 -0.00033 -0.00023
Cl15 0.00022 0.00043 0.00024
Cl16 -0.00039 0.00036 0.00008
Cl17 -0.00078 0.00005 -0.00110
Cl18 0.00071 -0.00004 0.00044
Cl19 -0.00006 -0.00034 0.00040
Cl20 -0.00007 -0.00026 -0.00020
Cl21 0.00006 0.00115 -0.00059
Cl22 -0.00059 -0.00111 0.00057
Cl23 -0.00023 -0.00076 0.00047
Cl24 0.00052 -0.00025 0.00082
Xe1 0.00017 0.00002 0.00017
Xe2 0.00001 -0.00011 -0.00020
Xe3 0.00000 -0.00003 0.00013
Xe4 -0.00014 -0.00448 0.00011
Xe5 0.00020 -0.00016 -0.00024
Xe6 0.00014 0.00014 -0.00016
Xe7 0.00116 -0.00087 -0.00148
Xe8 -0.00011 -0.00034 0.00002
Xe9 0.00000 -0.00014 -0.00001
Xe10 -0.00027 -0.00006 0.00013

Cl2 moved by 0.00129 0.00433 0.01430
Be1 -0.02528 -0.00164 0.05585
Be2 0.02888 -0.00177 0.05805
Cl1 0.00167 0.00371 0.00487
Cl2 -0.00572 0.00995 -0.15295
Cl3 0.00007 -0.00883 0.03418
Cl4 0.00222 -0.00301 -0.00343
Cl5 0.00025 0.00005 -0.00030
Cl6 0.00015 0.00068 0.00018
Cl7 -0.00008 -0.00033 0.00010
Cl8 -0.00021 -0.00004 0.00042
Cl9 0.00024 -0.00006 0.00000
Cl10 -0.00024 0.00006 -0.00021
Cl11 0.00126 0.00048 -0.00034
Cl12 -0.00027 -0.00100 0.00024
Cl13 0.00034 0.00139 -0.00027
Cl14 -0.00077 -0.00034 -0.00008
Cl15 0.00016 0.00042 0.00030
Cl16 -0.00043 0.00031 0.00020
Cl17 -0.00042 -0.00019 -0.00074
Cl18 0.00044 0.00025 0.00012
Cl19 -0.00030 -0.00038 0.00058
Cl20 0.00003 -0.00017 -0.00014
Cl21 -0.00018 0.00079 -0.00024
Cl22 -0.00060 -0.00099 0.00030
Cl23 -0.00008 -0.00203 0.00120
Cl24 0.00007 0.00116 0.00091
Xe1 0.00021 0.00007 -0.00002
Xe2 0.00001 -0.00011 -0.00018
Xe3 0.00002 -0.00003 0.00010
Xe4 -0.00010 0.00029 -0.00026
Xe5 0.00016 -0.00014 -0.00022
Xe6 0.00009 0.00013 -0.00013
Xe7 -0.00129 0.00196 0.00179
Xe8 -0.00006 -0.00038 0.00002
Xe9 0.00000 -0.00015 -0.00001
Xe10 -0.00023 -0.00008 0.00011

Cl2 moved by -0.00129 -0.00433 -0.01430
Be1 0.02766 0.00174 -0.05775
Be2 -0.03187 0.00216 -0.06081
Cl1 -0.00165 -0.00310 -0.00423
Cl2 0.00683 -0.01123 0.15815
Cl3 0.00020 0.00895 -0.03473
Cl4 -0.00245 0.00339 0.00351
Cl5 -0.00008 -0.00044 0.00000
Cl6 0.00074 0.00021 0.00005
Cl7 0.00010 -0.00027 0.00029
Cl8 -0.00004 0.00007 0.00037
Cl9 -0.00002 0.00017 0.00034
Cl10 -0.00045 -0.00006 -0.00022
Cl11 0.00084 0.00031 -0.00012
Cl12 -0.00066 -0.00066 0.00078
Cl13 0.00036 0.00115 -0.00072
Cl14 -0.00057 -0.00043 -0.00031
Cl15 0.00020 0.00038 0.00024
Cl16 -0.00029 0.00028 -0.00011
Cl17 -0.00144 0.00032 -0.00169
Cl18 0.00108 -0.00044 0.00101
Cl19 0.00066 0.00052 0.00002
Cl20 -0.00048 -0.00072 0.00009
Cl21 0.00018 0.00130 -0.00079
Cl22 -0.00030 -0.00108 0.00070
Cl23 0.00005 0.00168 -0.00189
Cl24 0.00003 -0.00129 -0.00034
Xe1 0.00007 -0.00003 0.00035
Xe2 0.00001 -0.00010 -0.00020
Xe3 0.00010 0.00002 0.00004
Xe4 -0.00028 -0.00084 0.00000
Xe5 0.00026 -0.00020 -0.00028
Xe6 0.00016 0.00010 -0.00006
Xe7 0.00143 -0.00145 -0.00185
Xe8 -0.00015 -0.00029 0.00004
Xe9 0.00001 -0.00014 0.00001
Xe10 -0.00026 0.00000 0.00009

Cl3 moved by 0.01500 -0.00002 0.00003
Be1 0.02829 -0.00454 0.02683
Be2 0.02662 0.00349 -0.02400
Cl1 0.02530 0.00026 0.00033
Cl2 -0.00375 0.00018 0.00012
Cl3 -0.10326 -0.00012 -0.00126
Cl4 0.02398 0.00018 -0.00047
Cl5 0.00008 -0.00021 -0.00014
Cl6 0.00044 0.00045 0.00012
Cl7 0.00002 -0.00031 0.00018
Cl8 -0.00012 0.00001 0.00040
Cl9 0.00011 0.00006 0.00018
Cl10 -0.00034 0.00000 -0.00021
Cl11 0.00105 0.00039 -0.00023
Cl12 -0.00045 -0.00090 0.00043
Cl13 0.00030 0.00127 -0.00031
Cl14 -0.00067 -0.00039 -0.00020
Cl15 0.00018 0.00040 0.00027
Cl16 -0.00036 0.00030 0.00005
Cl17 -0.00039 0.00075 -0.00087
Cl18 0.00128 -0.00082 -0.00027
Cl19 0.00018 -0.00001 0.00027
Cl20 -0.00019 -0.00040 -0.00005
Cl21 0.00001 0.00104 -0.00052
Cl22 -0.00041 -0.00100 0.00054
Cl23 -0.00006 -0.00011 -0.00044
Cl24 0.00005 -0.00013 0.00036
Xe1 0.00014 0.00002 0.00016
Xe2 0.00003 -0.00010 -0.00020
Xe3 0.00006 0.00000 0.00007
Xe4 -0.00014 -0.00029 -0.00014
Xe5 0.00021 -0.00017 -0.00025
Xe6 0.00204 0.00097 -0.00086
Xe7 0.00011 0.00024 -0.00003
Xe8 -0.00007 -0.00033 0.00003
Xe9 0.00000 -0.00014 0.00000
Xe10 -0.00024 -0.00004 0.00010

Cl3 moved by -0.01500 0.00002 -0.00003
Be1 -0.02647 0.00359 -0.02430
Be2 -0.02831 -0.00431 0.02650
Cl1 -0.02521 0.00000 0.00057
Cl2 0.00403 0.00030 -0.00065
Cl3 0.10343 0.00078 -0.00349
Cl4 -0.02419 0.00056 0.00081
Cl5 0.00009 -0.00019 -0.00015
Cl6 0.00045 0.00044 0.00010
Cl7 0.00001 -0.00030 0.00022
Cl8 -0.00013 0.00002 0.00038
Cl9 0.00011 0.00006 0.00018
Cl10 -0.00035 -0.00001 -0.00021
Cl11 0.00105 0.00040 -0.00023
Cl12 -0.00048 -0.00075 0.00059
Cl13 0.00039 0.00124 -0.00067
Cl14 -0.00067 -0.00039 -0.00020
Cl15 0.00018 0.00040 0.00027
Cl16 -0.00035 0.00029 0.00004
Cl17 -0.00148 -0.00063 -0.00158
Cl18 0.00027 0.00060 0.00137
Cl19 0.00021 0.00016 0.00032
Cl20 -0.00027 -0.00050 0.00000
Cl21 0.00000 0.00106 -0.00051
Cl22 -0.00049 -0.00107 0.00047
Cl23 0.00002 -0.00016 -0.00032
Cl24 0.00008 -0.00005 0.00019
Xe1 0.00014 0.00002 0.00017
Xe2 -0.00002 -0.00011 -0.00019
Xe3 0.00006 0.00000 0.00007
Xe4 -0.00024 -0.00028 -0.00013
Xe5 0.00021 -0.00017 -0.00025
Xe6 -0.00177 -0.00068 0.00062
Xe7 0.00009 0.00020 -0.00011
Xe8 -0.00014 -0.00035 0.00004
Xe9 0.00000 -0.00014 0.00000
Xe10 -0.00025 -0.00004 0.00010

Cl3 moved by 0.00016 0.01500 -0.00002
Be1 -0.00476 0.01652 -0.00766
Be2 0.00547 0.01663 -0.00837
Cl1 0.00040 0.00282 -0.00757
Cl2 0.00002 -0.00656 -0.00746
Cl3 -0.00147 -0.03225 0.02343
Cl4 -0.00040 -0.00111 0.00757
Cl5 0.00019 -0.00018 -0.00029
Cl6 0.00056 0.00031 0.00008
Cl7 0.00001 -0.00031 0.00016
Cl8 -0.00012 0.00001 0.00041
Cl9 0.00006 0.00010 0.00021
Cl10 -0.00032 0.00002 -0.00024
Cl11 0.00107 0.00041 -0.00024
Cl12 -0.00084 -0.00022 0.00079
Cl13 0.00057 0.00233 -0.00054
Cl14 -0.00069 -0.00043 -0.00019
Cl15 0.00014 0.00036 0.00030
Cl16 -0.00032 0.00025 0.00000
Cl17 -0.00044 0.00136 -0.00042
Cl18 0.00024 0.00017 0.00122
Cl19 0.00034 0.00026 0.00020
Cl20 -0.00034 -0.00063 0.00006
Cl21 -0.00010 0.00085 -0.00037
Cl22 -0.00022 -0.00105 0.00040
Cl23 0.00001 -0.00012 -0.00040
Cl24 0.00001 -0.00012 0.00033
Xe1 0.00012 0.00001 0.00017
Xe2 0.00001 -0.00011 -0.00018
Xe3 0.00012 0.00001 0.00001
Xe4 -0.00028 -0.00031 -0.00003
Xe5 0.00022 -0.00018 -0.00026
Xe6 0.00098 0.00140 -0.00122
Xe7 0.00008 0.00019 -0.00009
Xe8 -0.00009 -0.00030 0.00007
Xe9 0.00000 -0.00014 0.00001
Xe10 -0.00024 -0.00003 0.00009

Cl3 moved by -0.00016 -0.01500 0.00002
Be1 0.00474 -0.01685 0.00731
Be2 -0.00541 -0.01683 0.00806
Cl1 -0.00032 -0.00223 0.00827
Cl2 0.00027 0.00707 0.00713
Cl3 0.00176 0.03151 -0.02219
Cl4 0.00020 0.00158 -0.00756
Cl5 -0.00002 -0.00022 -0.00001
Cl6 0.00032 0.00058 0.00014
Cl7 0.00001 -0.00030 0.00023
Cl8 -0.00013 0.00001 0.00038
Cl9 0.00015 0.00001 0.00014
Cl10 -0.00037 -0.00003 -0.00018
Cl11 0.00103 0.00038 -0.00022
Cl12 -0.00010 -0.00141 0.00024
Cl13 0.00013 0.00027 -0.00044
Cl14 -0.00064 -0.00035 -0.00021
Cl15 0.00022 0.00043 0.00023
Cl16 -0.00039 0.00034 0.00009
Cl17 -0.00146 -0.00127 -0.00206
Cl18 0.00129 -0.00036 -0.00010
Cl19 0.00005 -0.00012 0.00039
Cl20 -0.00011 -0.00027 -0.00011
Cl21 0.00010 0.00125 -0.00066
Cl22 -0.00067 -0.00102 0.00060
Cl23 -0.00006 -0.00016 -0.00036
Cl24 0.00011 -0.00006 0.00023
Xe1 0.00016 0.00003 0.00016
Xe2 0.00000 -0.00011 -0.00020
Xe3 0.00000 -0.00001 0.00013
Xe4 -0.00011 -0.00026 -0.00023
Xe5 0.00020 -0.00016 -0.00024
Xe6 -0.00071 -0.00115 0.00099
Xe7 0.00012 0.00025 -0.00005
Xe8 -0.00012 -0.00038 -0.00001
Xe9 0.00000 -0.00014 -0.00001
Xe10 -0.00025 -0.00004 0.00011

Cl3 moved by 0.00129 0.00433 0.01430
Be1 0.03366 -0.00389 0.06355
Be2 -0.02851 -0.00315 0.05894
Cl1 0.00229 -0.00239 -0.00336
Cl2 0.00047 -0.00900 0.03483
Cl3 -0.00793 0.01314 -0.16050
Cl4 0.00169 0.00374 0.00442
Cl5 0.00025 0.00003 -0.00032
Cl6 0.00020 0.00067 0.00018
Cl7 -0.00004 -0.00034 0.00008
Cl8 -0.00025 -0.00002 0.00042
Cl9 0.00020 -0.00002 0.00006
Cl10 -0.00028 0.00002 -0.00023
Cl11 0.00126 0.00048 -0.00032
Cl12 -0.00026 -0.00063 0.00021
Cl13 -0.00007 0.00132 0.00004
Cl14 -0.00072 -0.00036 -0.00012
Cl15 0.00015 0.00043 0.00032
Cl16 -0.00039 0.00029 0.00016
Cl17 0.00063 0.00126 0.00073
Cl18 -0.00084 0.00099 0.00047
Cl19 0.00003 -0.00006 0.00030
Cl20 -0.00023 -0.00035 0.00006
Cl21 -0.00013 0.00085 -0.00032
Cl22 -0.00082 -0.00119 0.00038
Cl23 -0.00005 -0.00055 -0.00031
Cl24 -0.00030 0.00059 0.00019
Xe1 0.00019 0.00003 0.00011
Xe2 0.00000 -0.00012 -0.00017
Xe3 0.00009 0.00004 0.00004
Xe4 -0.00008 -0.00035 -0.00011
Xe5 0.00016 -0.00014 -0.00021
Xe6 -0.00026 -0.00085 0.00069
Xe7 0.00019 0.00017 -0.00025
Xe8 -0.00004 -0.00039 -0.00005
Xe9 -0.00001 -0.00015 -0.00002
Xe10 -0.00027 -0.00009 0.00011

Cl3 moved by -0.00129 -0.00433 -0.01430
Be1 -0.03055 0.00247 -0.06061
Be2 0.02618 0.00205 -0.05692
Cl1 -0.00218 0.00313 0.00383
Cl2 -0.00018 0.00912 -0.03410
Cl3 0.00738 -0.01150 0.15543
Cl4 -0.00183 -0.00324 -0.00451
Cl5 -0.00009 -0.00043 0.00003
Cl6 0.00069 0.00022 0.00004
Cl7 0.00006 -0.00026 0.00031
Cl8 0.00000 0.00005 0.00036
Cl9 0.00001 0.00014 0.00030
Cl10 -0.00041 -0.00003 -0.00019
Cl11 0.00084 0.00030 -0.00014
Cl12 -0.00067 -0.00102 0.00081
Cl13 0.00077 0.00123 -0.00103
Cl14 -0.00062 -0.00042 -0.00028
Cl15 0.00021 0.00037 0.00021
Cl16 -0.00032 0.00030 -0.00007
Cl17 -0.00255 -0.00120 -0.00323
Cl18 0.00242 -0.00122 0.00066
Cl19 0.00035 0.00020 0.00029
Cl20 -0.00022 -0.00054 -0.00011
Cl21 0.00014 0.00125 -0.00071
Cl22 -0.00007 -0.00087 0.00062
Cl23 0.00001 0.00027 -0.00045
Cl24 0.00041 -0.00076 0.00036
Xe1 0.00009 0.00001 0.00022
Xe2 0.00001 -0.00010 -0.00021
Xe3 0.00002 -0.00004 0.00010
Xe4 -0.00031 -0.00022 -0.00015
Xe5 0.00026 -0.00020 -0.00028
Xe6 0.00051 0.00109 -0.00089
Xe7 0.00001 0.00026 0.00011
Xe8 -0.00016 -0.00028 0.00010
Xe9 0.00001 -0.00014 0.00002
Xe10 -0.00022 0.00001 0.00008

Cl4 moved by 0.01500 -0.00002 0.00003
Be1 0.02279 0.02045 0.00383
Be2 0.02748 -0.02553 -0.00479
Cl1 -0.00383 0.00169 0.00054
Cl2 0.02613 0.00000 0.00014
Cl3 0.02421 -0.00077 -0.00015
Cl4 -0.09775 0.00448 0.00153
Cl5 0.00020 -0.00026 -0.00026
Cl6 0.00045 0.00043 0.00013
Cl7 0.00003 -0.00031 0.00018
Cl8 -0.00013 0.00002 0.00040
Cl9 0.00010 0.00006 0.00019
Cl10 -0.00035 0.00000 -0.00023
Cl11 0.00105 0.00039 -0.00023
Cl12 0.00043 0.00081 0.00009
Cl13 -0.00001 0.00003 -0.00043
Cl14 -0.00067 -0.00039 -0.00021
Cl15 0.00016 0.00039 0.00030
Cl16 -0.00035 0.00029 0.00004
Cl17 -0.00083 0.00007 -0.00115
Cl18 0.00075 -0.00009 0.00051
Cl19 0.00031 -0.00068 -0.00003
Cl20 -0.00002 -0.00035 -0.00030
Cl21 -0.00001 0.00101 -0.00049
Cl22 -0.00046 -0.00101 0.00048
Cl23 0.00014 -0.00022 -0.00023
Cl24 -0.00003 0.00012 0.00004
Xe1 0.00014 0.00002 0.00017
Xe2 0.00001 -0.00011 -0.00019
Xe3 0.00017 0.00008 -0.00005
Xe4 -0.00025 -0.00028 -0.00012
Xe5 0.00022 -0.00017 -0.00025
Xe6 0.00011 0.00011 0.00011
Xe7 0.00018 0.00024 0.00031
Xe8 -0.00010 -0.00034 0.00003
Xe9 0.00000 -0.00015 0.00000
Xe10 -0.00024 -0.00005 0.00009

Cl4 moved by -0.01500 0.00002 -0.00003
Be1 -0.02414 -0.02329 -0.00418
Be2 -0.02611 0.02276 0.00446
Cl1 0.00393 -0.00069 0.00013
Cl2 -0.02585 0.00000 -0.00006
Cl3 -0.02395 0.00030 0.00018
Cl4 0.09758 0.00096 -0.00073
Cl5 -0.00002 -0.00014 -0.00004
Cl6 0.00044 0.00046 0.00010
Cl7 -0.00001 -0.00030 0.00021
Cl8 -0.00013 0.00001 0.00039
Cl9 0.00011 0.00005 0.00017
Cl10 -0.00034 -0.00001 -0.00020
Cl11 0.00105 0.00040 -0.00023
Cl12 -0.00135 -0.00240 0.00091
Cl13 0.00070 0.00247 -0.00055
Cl14 -0.00067 -0.00039 -0.00020
Cl15 0.00020 0.00041 0.00024
Cl16 -0.00036 0.00030 0.00005
Cl17 -0.00104 0.00005 -0.00129
Cl18 0.00078 -0.00010 0.00062
Cl19 0.00006 0.00085 0.00065
Cl20 -0.00043 -0.00057 0.00025
Cl21 0.00001 0.00109 -0.00054
Cl22 -0.00043 -0.00106 0.00052
Cl23 -0.00018 -0.00007 -0.00053
Cl24 0.00015 -0.00028 0.00052
Xe1 0.00014 0.00002 0.00016
Xe2 0.00001 -0.00011 -0.00020
Xe3 -0.00004 -0.00008 0.00018
Xe4 -0.00014 -0.00029 -0.00014
Xe5 0.00021 -0.00017 -0.00025
Xe6 0.00015 0.00011 -0.00029
Xe7 0.00001 0.00020 -0.00044
Xe8 -0.00010 -0.00034 0.00003
Xe9 0.00000 -0.00014 0.00000
Xe10 -0.00025 -0.00003 0.00011

Cl4 moved by 0.00016 0.01500 -0.00002
Be1 0.02822 0.05804 0.00763
Be2 -0.02862 0.06081 0.00783
Cl1 0.00024 0.03720 0.00764
Cl2 0.00069 0.00346 -0.00444
Cl3 0.00017 -0.00137 0.00431
Cl4 0.00045 -0.16071 -0.02266
Cl5 0.00054 -0.00003 -0.00073
Cl6 0.00076 0.00010 0.00003
Cl7 0.00002 -0.00035 0.00010
Cl8 -0.00021 0.00002 0.00043
Cl9 -0.00002 0.00021 0.00027
Cl10 -0.00024 0.00011 -0.00031
Cl11 0.00124 0.00051 -0.00033
Cl12 0.00084 0.00098 0.00052
Cl13 -0.00173 -0.00014 -0.00063
Cl14 -0.00079 -0.00051 -0.00011
Cl15 0.00002 0.00030 0.00043
Cl16 -0.00021 0.00012 -0.00008
Cl17 -0.00076 -0.00012 -0.00093
Cl18 0.00049 0.00019 0.00038
Cl19 0.00068 0.00127 -0.00003
Cl20 -0.00141 0.00087 0.00153
Cl21 -0.00034 0.00052 0.00002
Cl22 -0.00023 -0.00071 0.00018
Cl23 0.00000 -0.00005 -0.00052
Cl24 0.00009 -0.00034 0.00054
Xe1 0.00008 -0.00002 0.00015
Xe2 0.00001 -0.00010 -0.00016
Xe3 0.00037 0.00015 -0.00025
Xe4 -0.00041 -0.00020 0.00005
Xe5 0.00023 -0.00019 -0.00026
Xe6 0.00012 0.00029 -0.00085
Xe7 0.00001 0.00027 0.00011
Xe8 -0.00004 -0.00037 0.00007
Xe9 0.00001 -0.00016 0.00001
Xe10 -0.00027 -0.00004 0.00006

Cl4 moved by -0.00016 -0.01500 0.00002
Be1 -0.03100 -0.06156 -0.00828
Be2 0.03146 -0.06425 -0.00844
Cl1 -0.00015 -0.03769 -0.00729
Cl2 -0.00041 -0.00291 0.00424
Cl3 0.00008 0.00133 -0.00384
Cl4 -0.00060 0.16789 0.02416
Cl5 -0.00036 -0.00037 0.00042
Cl6 0.00013 0.00079 0.00020
Cl7 0.00001 -0.00025 0.00029
Cl8 -0.00004 0.00001 0.00036
Cl9 0.00023 -0.00009 0.00009
Cl10 -0.00045 -0.00012 -0.00012
Cl11 0.00086 0.00028 -0.00013
Cl12 -0.00169 -0.00253 0.00047
Cl13 0.00232 0.00260 -0.00033
Cl14 -0.00054 -0.00027 -0.00029
Cl15 0.00034 0.00050 0.00011
Cl16 -0.00050 0.00047 0.00016
Cl17 -0.00109 0.00024 -0.00149
Cl18 0.00102 -0.00037 0.00074
Cl19 -0.00028 -0.00109 0.00062
Cl20 0.00091 -0.00167 -0.00151
Cl21 0.00033 0.00157 -0.00104
Cl22 -0.00067 -0.00135 0.00081
Cl23 -0.00005 -0.00022 -0.00024
Cl24 0.00003 0.00016 0.00001
Xe1 0.00020 0.00006 0.00018
Xe2 0.00001 -0.00011 -0.00022
Xe3 -0.00024 -0.00015 0.00037
Xe4 0.00002 -0.00036 -0.00032
Xe5 0.00019 -0.00015 -0.00023
Xe6 0.00013 -0.00007 0.00067
Xe7 0.00018 0.00016 -0.00025
Xe8 -0.00017 -0.00030 0.00000
Xe9 0.00000 -0.00013 -0.00001
Xe10 -0.00022 -0.00004 0.00013

Cl4 moved by 0.00129 0.00433 0.01430
Be1 0.01595 0.02679 0.01886
Be2 -0.01178 0.02390 0.01841
Cl1 -0.00020 0.01822 -0.00368
Cl2 0.00266 -0.00662 -0.00251
Cl3 0.00151 0.00666 0.00365
Cl4 -0.00675 -0.06902 -0.03953
Cl5 0.00032 -0.00008 -0.00043
Cl6 0.00050 0.00036 0.00010
Cl7 0.00000 -0.00033 0.00014
Cl8 -0.00019 0.00000 0.00041
Cl9 0.00009 0.00009 0.00017
Cl10 -0.00027 0.00005 -0.00025
Cl11 0.00119 0.00046 -0.00031
Cl12 -0.00018 -0.00028 0.00034
Cl13 -0.00114 -0.00023 0.00039
Cl14 -0.00074 -0.00043 -0.00014
Cl15 0.00011 0.00037 0.00035
Cl16 -0.00031 0.00022 0.00004
Cl17 -0.00065 -0.00011 -0.00098
Cl18 0.00054 0.00013 0.00035
Cl19 -0.00002 0.00072 0.00051
Cl20 -0.00079 0.00047 0.00076
Cl21 -0.00018 0.00078 -0.00025
Cl22 -0.00046 -0.00091 0.00034
Cl23 0.00002 -0.00022 -0.00045
Cl24 -0.00005 0.00015 0.00024
Xe1 0.00014 0.00001 0.00013
Xe2 0.00001 -0.00011 -0.00018
Xe3 0.00019 0.00008 -0.00006
Xe4 -0.00026 -0.00024 -0.00005
Xe5 0.00020 -0.00017 -0.00025
Xe6 0.00028 -0.00057 0.00241
Xe7 0.00061 0.00042 0.00139
Xe8 -0.00007 -0.00037 0.00001
Xe9 0.00000 -0.00015 -0.00001
Xe10 -0.00026 -0.00005 0.00009

Cl4 moved by -0.00129 -0.00433 -0.01430
Be1 -0.01634 -0.02792 -0.01845
Be2 0.01186 -0.02440 -0.01798
Cl1 0.00030 -0.01771 0.00442
Cl2 -0.00233 0.00706 0.00226
Cl3 -0.00132 -0.00692 -0.00334
Cl4 0.00698 0.07026 0.03871
Cl5 -0.00015 -0.00032 0.00013
Cl6 0.00039 0.00052 0.00012
Cl7 0.00003 -0.00028 0.00025
Cl8 -0.00006 0.00003 0.00038
Cl9 0.00012 0.00002 0.00018
Cl10 -0.00041 -0.00006 -0.00017
Cl11 0.00092 0.00033 -0.00015
Cl12 -0.00075 -0.00137 0.00066
Cl13 0.00180 0.00273 -0.00130
Cl14 -0.00059 -0.00035 -0.00026
Cl15 0.00025 0.00043 0.00019
Cl16 -0.00040 0.00037 0.00005
Cl17 -0.00121 0.00023 -0.00145
Cl18 0.00099 -0.00032 0.00078
Cl19 0.00039 -0.00054 0.00010
Cl20 0.00031 -0.00133 -0.00078
Cl21 0.00018 0.00131 -0.00077
Cl22 -0.00044 -0.00115 0.00065
Cl23 -0.00007 -0.00006 -0.00031
Cl24 0.00018 -0.00032 0.00032
Xe1 0.00014 0.00003 0.00020
Xe2 0.00000 -0.00010 -0.00021
Xe3 -0.00007 -0.00008 0.00020
Xe4 -0.00013 -0.00032 -0.00021
Xe5 0.00022 -0.00017 -0.00025
Xe6 -0.00003 0.00083 -0.00270
Xe7 -0.00038 0.00003 -0.00144
Xe8 -0.00014 -0.00031 0.00005
Xe9 0.00000 -0.00014 0.00000
Xe10 -0.00023 -0.00003 0.00011

Cl5 moved by 0.01500 -0.00002 0.00003
Be1 0.00015 -0.00076 -0.00024
Be2 -0.00016 -0.00066 -0.00021
Cl1 0.00008 0.00062 0.00038
Cl2 0.00015 0.00019 0.00009
Cl3 0.00013 0.00002 0.00031
Cl4 0.00001 0.00072 0.00008
Cl5 -0.12337 0.09422 0.06529
Cl6 0.11658 -0.09315 -0.06525
Cl7 0.00004 -0.00030 0.00026
Cl8 -0.00016 0.00003 0.00037
Cl9 0.00007 0.00014 0.00024
Cl10 -0.00043 -0.00010 -0.00019
Cl11 0.00099 0.00034 -0.00018
Cl12 -0.00158 -0.00060 0.00410
Cl13 0.00159 0.00014 -0.00208
Cl14 -0.00053 -0.00031 -0.00028
Cl15 0.00028 0.00049 0.00018
Cl16 -0.00030 0.00017 -0.00006
Cl17 -0.00023 -0.00033 -0.00093
Cl18 0.00058 0.00048 0.00024
Cl19 0.00087 0.00078 -0.00082
Cl20 -0.00030 -0.00089 0.00073
Cl21 0.00173 0.00188 0.00078
Cl22 0.00024 0.00170 -0.00250
Cl23 0.00009 -0.00022 -0.00037
Cl24 0.00006 -0.00006 0.00018
Xe1 0.00013 0.00002 0.00016
Xe2 0.00000 -0.00011 -0.00021
Xe3 0.00011 -0.00002 0.00123
Xe4 0.00295 -0.00429 -0.00190
Xe5 0.00020 -0.00016 -0.00023
Xe6 0.00008 0.00018 -0.00008
Xe7 0.00020 0.00032 -0.00012
Xe8 -0.00014 -0.00031 -0.00001
Xe9 -0.00001 -0.00014 0.00000
Xe10 -0.00008 -0.00002 0.00103

Cl5 moved by -0.01500 0.00002 -0.00003
Be1 0.00005 0.00019 0.00032
Be2 0.00001 0.00022 0.00031
Cl1 0.00002 -0.00001 0.00022
Cl2 0.00014 0.00023 -0.00026
Cl3 0.00013 -0.00019 0.00002
Cl4 -0.00021 -0.00017 -0.00012
Cl5 0.12816 -0.10083 -0.06998
Cl6 -0.12032 0.10018 0.06982
Cl7 -0.00002 -0.00030 0.00014
Cl8 -0.00010 0.00000 0.00042
Cl9 0.00014 -0.00003 0.00011
Cl10 -0.00026 0.00009 -0.00023
Cl11 0.00111 0.00045 -0.00028
Cl12 0.00058 -0.00110 -0.00289
Cl13 -0.00085 0.00246 0.00101
Cl14 -0.00080 -0.00047 -0.00012
Cl15 0.00008 0.00031 0.00035
Cl16 -0.00041 0.00042 0.00015
Cl17 -0.00162 0.00045 -0.00150
Cl18 0.00094 -0.00066 0.00088
Cl19 -0.00052 -0.00069 0.00145
Cl20 -0.00015 0.00006 -0.00081
Cl21 -0.00167 0.00015 -0.00178
Cl22 -0.00114 -0.00367 0.00344
Cl23 -0.00014 -0.00006 -0.00040
Cl24 0.00006 -0.00011 0.00038
Xe1 0.00015 0.00002 0.00017
Xe2 0.00001 -0.00010 -0.00018
Xe3 0.00001 0.00001 -0.00109
Xe4 -0.00332 0.00372 0.00163
Xe5 0.00022 -0.00018 -0.00026
Xe6 0.00017 0.00005 -0.00011
Xe7 0.00000 0.00012 -0.00001
Xe8 -0.00006 -0.00037 0.00007
Xe9 0.00001 -0.00015 0.00000
Xe10 -0.00042 -0.00006 -0.00084

Cl5 moved by 0.00016 0.01500 -0.00002
Be1 0.00010 -0.00058 -0.00032
Be2 -0.00006 -0.00054 -0.00030
Cl1 0.00005 0.00059 0.00039
Cl2 0.00015 0.00028 0.00016
Cl3 0.00012 -0.00006 0.00041
Cl4 -0.00016 0.00044 0.00006
Cl5 0.09835 -0.10321 -0.05667
Cl6 -0.09690 0.08864 0.05765
Cl7 0.00007 -0.00026 0.00023
Cl8 0.00004 0.00002 0.00037
Cl9 0.00018 -0.00010 0.00013
Cl10 -0.00050 -0.00012 -0.00019
Cl11 0.00092 0.00038 -0.00020
Cl12 -0.00006 0.00010 -0.00031
Cl13 -0.00056 0.00623 0.00051
Cl14 -0.00079 -0.00046 -0.00013
Cl15 0.00028 0.00048 0.00022
Cl16 -0.00054 0.00059 0.00015
Cl17 -0.00059 -0.00018 -0.00108
Cl18 0.00084 0.00038 0.00031
Cl19 0.00083 0.00177 -0.00062
Cl20 0.00031 -0.00185 0.00060
Cl21 -0.00257 0.00052 0.00326
Cl22 0.00435 0.00450 -0.00500
Cl23 -0.00013 -0.00005 -0.00038
Cl24 0.00006 -0.00008 0.00034
Xe1 0.00016 0.00004 0.00017
Xe2 0.00001 -0.00011 -0.00019
Xe3 0.00001 -0.00009 -0.00008
Xe4 -0.00458 0.00297 0.00152
Xe5 0.00025 -0.00018 -0.00027
Xe6 0.00018 0.00001 -0.00016
Xe7 0.00052 0.00044 -0.00033
Xe8 -0.00013 -0.00031 0.00000
Xe9 0.00001 -0.00014 0.00000
Xe10 -0.00020 -0.00005 -0.00027

Cl5 moved by -0.00016 -0.01500 0.00002
Be1 0.00011 0.00003 0.00038
Be2 -0.00009 0.00012 0.00038
Cl1 0.00005 0.00001 0.00021
Cl2 0.00013 0.00014 -0.00031
Cl3 0.00014 -0.00011 -0.00007
Cl4 -0.00004 0.00009 -0.00010
Cl5 -0.09375 0.10106 0.05388
Cl6 0.09321 -0.08596 -0.05477
Cl7 -0.00004 -0.00035 0.00016
Cl8 -0.00029 0.00001 0.00041
Cl9 0.00004 0.00022 0.00023
Cl10 -0.00019 0.00011 -0.00024
Cl11 0.00118 0.00042 -0.00026
Cl12 -0.00079 -0.00181 0.00125
Cl13 0.00128 -0.00389 -0.00151
Cl14 -0.00055 -0.00032 -0.00027
Cl15 0.00008 0.00032 0.00032
Cl16 -0.00017 0.00000 -0.00006
Cl17 -0.00127 0.00030 -0.00135
Cl18 0.00069 -0.00056 0.00082
Cl19 -0.00049 -0.00168 0.00125
Cl20 -0.00078 0.00096 -0.00066
Cl21 0.00244 0.00175 -0.00421
Cl22 -0.00504 -0.00646 0.00581
Cl23 0.00008 -0.00023 -0.00038
Cl24 0.00006 -0.00009 0.00021
Xe1 0.00012 0.00000 0.00016
Xe2 0.00000 -0.00011 -0.00019
Xe3 0.00011 0.00008 0.00023
Xe4 0.00421 -0.00354 -0.00179
Xe5 0.00018 -0.00016 -0.00022
Xe6 0.00007 0.00022 -0.00002
Xe7 -0.00033 -0.00001 0.00020
Xe8 -0.00007 -0.00037 0.00006
Xe9 -0.00001 -0.00015 0.00000
Xe10 -0.00029 -0.00003 0.00045

Cl5 moved by 0.00129 0.00433 0.01430
Be1 0.00010 0.00021 0.00018
Be2 -0.00003 0.00024 0.00017
Cl1 0.00002 -0.00002 0.00024
Cl2 0.00014 0.00016 -0.00013
Cl3 0.00013 -0.00021 0.00011
Cl4 -0.00021 -0.00019 -0.00010
Cl5 0.08359 -0.07607 -0.05844
Cl6 -0.08232 0.07248 0.05297
Cl7 -0.00003 -0.00030 0.00015
Cl8 -0.00011 0.00000 0.00042
Cl9 0.00017 -0.00002 0.00015
Cl10 -0.00027 0.00008 -0.00026
Cl11 0.00108 0.00042 -0.00027
Cl12 0.00263 -0.00149 -0.00075
Cl13 -0.00075 0.00373 0.00019
Cl14 -0.00073 -0.00040 -0.00015
Cl15 0.00013 0.00035 0.00033
Cl16 -0.00048 0.00044 0.00011
Cl17 -0.00149 0.00041 -0.00147
Cl18 0.00090 -0.00054 0.00082
Cl19 -0.00062 -0.00033 0.00068
Cl20 0.00061 0.00048 -0.00018
Cl21 0.00129 0.00238 -0.00059
Cl22 -0.00193 -0.00319 0.00145
Cl23 -0.00010 -0.00014 -0.00043
Cl24 0.00007 -0.00005 0.00035
Xe1 0.00015 0.00002 0.00016
Xe2 0.00002 -0.00011 -0.00018
Xe3 0.00087 -0.00009 0.00245
Xe4 -0.00312 0.00207 0.00033
Xe5 0.00021 -0.00017 -0.00025
Xe6 0.00017 0.00002 -0.00013
Xe7 0.00006 0.00017 -0.00005
Xe8 -0.00007 -0.00037 0.00006
Xe9 0.00000 -0.00015 0.00000
Xe10 -0.00008 0.00014 0.00201

Cl5 moved by -0.00129 -0.00433 -0.01430
Be1 0.00011 -0.00077 -0.00011
Be2 -0.00012 -0.00068 -0.00008
Cl1 0.00008 0.00062 0.00036
Cl2 0.00015 0.00026 -0.00003
Cl3 0.00013 0.00004 0.00022
Cl4 0.00001 0.00074 0.00006
Cl5 -0.07993 0.07357 0.05805
Cl6 0.07983 -0.06945 -0.05265
Cl7 0.00005 -0.00030 0.00025
Cl8 -0.00014 0.00003 0.00037
Cl9 0.00005 0.00013 0.00020
Cl10 -0.00042 -0.00009 -0.00017
Cl11 0.00101 0.00037 -0.00019
Cl12 -0.00374 -0.00019 0.00178
Cl13 0.00152 -0.00123 -0.00120
Cl14 -0.00060 -0.00037 -0.00025
Cl15 0.00023 0.00045 0.00020
Cl16 -0.00023 0.00015 -0.00002
Cl17 -0.00037 -0.00028 -0.00096
Cl18 0.00062 0.00035 0.00030
Cl19 0.00099 0.00045 -0.00009
Cl20 -0.00104 -0.00134 0.00013
Cl21 -0.00130 -0.00034 -0.00047
Cl22 0.00104 0.00115 -0.00042
Cl23 0.00005 -0.00014 -0.00033
Cl24 0.00005 -0.00012 0.00021
Xe1 0.00013 0.00002 0.00017
Xe2 -0.00001 -0.00011 -0.00021
Xe3 -0.00079 0.00009 -0.00244
Xe4 0.00274 -0.00263 -0.00059
Xe5 0.00022 -0.00017 -0.00025
Xe6 0.00008 0.00021 -0.00006
Xe7 0.00014 0.00026 -0.00009
Xe8 -0.00014 -0.00031 0.00000
Xe9 0.00000 -0.00014 -0.00001
Xe10 -0.00040 -0.00022 -0.00169

Cl6 moved by 0.01500 -0.00002 0.00003
Be1 -0.00008 -0.00073 0.00041
Be2 0.00011 -0.00068 0.00043
Cl1 0.00003 0.00063 0.00028
Cl2 0.00014 0.00057 -0.00049
Cl3 0.00012 0.00003 -0.00012
Cl4 -0.00010 0.00057 -0.00006
Cl5 0.12085 -0.09968 -0.06889
Cl6 -0.12908 0.10020 0.06963
Cl7 -0.00003 -0.00029 0.00018
Cl8 -0.00007 -0.00001 0.00041
Cl9 0.00022 -0.00014 0.00000
Cl10 -0.00033 0.00001 -0.00019
Cl11 0.00104 0.00041 -0.00025
Cl12 0.00229 -0.00306 -0.00285
Cl13 -0.00019 0.00175 0.00023
Cl14 -0.00072 -0.00043 -0.00015
Cl15 0.00021 0.00041 0.00024
Cl16 -0.00039 0.00053 0.00023
Cl17 -0.00115 0.00021 -0.00132
Cl18 0.00085 -0.00025 0.00064
Cl19 -0.00021 0.00044 0.00053
Cl20 0.00035 -0.00049 -0.00048
Cl21 0.00341 -0.00191 0.00055
Cl22 -0.00079 0.00008 0.00069
Cl23 -0.00016 0.00011 -0.00037
Cl24 0.00003 -0.00030 0.00042
Xe1 0.00018 0.00004 0.00017
Xe2 0.00001 -0.00010 -0.00019
Xe3 0.00008 0.00000 0.00003
Xe4 0.00237 0.00268 0.00067
Xe5 0.00021 -0.00016 -0.00025
Xe6 0.00016 0.00006 -0.00012
Xe7 0.00027 0.00026 -0.00018
Xe8 -0.00009 -0.00034 0.00004
Xe9 0.00001 -0.00014 0.00000
Xe10 0.00045 -0.00026 0.00012

Cl6 moved by -0.01500 0.00002 -0.00003
Be1 0.00029 0.00020 -0.00036
Be2 -0.00028 0.00028 -0.00036
Cl1 0.00007 -0.00005 0.00032
Cl2 0.00015 -0.00017 0.00036
Cl3 0.00014 -0.00021 0.00047
Cl4 -0.00010 -0.00006 0.00002
Cl5 -0.11604 0.09318 0.06430
Cl6 0.12530 -0.09310 -0.06505
Cl7 0.00006 -0.00032 0.00021
Cl8 -0.00019 0.00003 0.00038
Cl9 -0.00002 0.00026 0.00035
Cl10 -0.00036 -0.00002 -0.00024
Cl11 0.00106 0.00038 -0.00021
Cl12 -0.00326 0.00135 0.00391
Cl13 0.00092 0.00080 -0.00125
Cl14 -0.00061 -0.00035 -0.00025
Cl15 0.00015 0.00039 0.00029
Cl16 -0.00032 0.00006 -0.00015
Cl17 -0.00071 -0.00008 -0.00111
Cl18 0.00067 0.00007 0.00049
Cl19 0.00058 -0.00030 0.00008
Cl20 -0.00077 -0.00038 0.00040
Cl21 -0.00350 0.00391 -0.00163
Cl22 -0.00009 -0.00209 0.00030
Cl23 0.00012 -0.00040 -0.00040
Cl24 0.00010 0.00014 0.00013
Xe1 0.00010 -0.00001 0.00016
Xe2 0.00000 -0.00011 -0.00019
Xe3 0.00004 0.00000 0.00010
Xe4 -0.00269 -0.00328 -0.00094
Xe5 0.00022 -0.00018 -0.00025
Xe6 0.00009 0.00017 -0.00006
Xe7 -0.00007 0.00017 0.00004
Xe8 -0.00011 -0.00033 0.00002
Xe9 0.00000 -0.00015 0.00000
Xe10 -0.00094 0.00017 0.00010

Cl6 moved by 0.00016 0.01500 -0.00002
Be1 0.00017 0.00022 -0.00028
Be2 -0.00014 0.00031 -0.00029
Cl1 0.00007 -0.00026 0.00032
Cl2 0.00014 -0.00007 0.00026
Cl3 0.00014 -0.00022 0.00045
Cl4 -0.00012 -0.00008 0.00000
Cl5 -0.09277 0.08617 0.05409
Cl6 0.09309 -0.08932 -0.05477
Cl7 0.00006 -0.00032 0.00021
Cl8 -0.00020 0.00003 0.00038
Cl9 -0.00004 0.00030 0.00033
Cl10 -0.00035 -0.00001 -0.00024
Cl11 0.00106 0.00038 -0.00021
Cl12 -0.00249 0.00064 0.00219
Cl13 0.00024 0.00015 -0.00054
Cl14 -0.00058 -0.00034 -0.00024
Cl15 0.00014 0.00038 0.00030
Cl16 -0.00020 0.00001 -0.00022
Cl17 -0.00067 -0.00010 -0.00107
Cl18 0.00063 0.00007 0.00048
Cl19 0.00038 -0.00067 0.00038
Cl20 -0.00090 0.00314 -0.00043
Cl21 0.00000 0.00186 -0.00160
Cl22 -0.00098 -0.00177 0.00094
Cl23 0.00020 -0.00033 -0.00031
Cl24 0.00004 -0.00006 0.00002
Xe1 0.00010 -0.00001 0.00016
Xe2 0.00001 -0.00011 -0.00020
Xe3 0.00007 0.00004 -0.00001
Xe4 0.00332 0.00006 0.00005
Xe5 0.00022 -0.00018 -0.00025
Xe6 0.00009 0.00016 -0.00007
Xe7 -0.00010 0.00014 0.00007
Xe8 -0.00011 -0.00033 0.00002
Xe9 0.00000 -0.00015 0.00000
Xe10 -0.00050 0.00026 0.00006

Cl6 moved by -0.00016 -0.01500 0.00002
Be1 0.00004 -0.00075 0.00033
Be2 -0.00001 -0.00071 0.00036
Cl1 0.00003 0.00084 0.00028
Cl2 0.00015 0.00048 -0.00040
Cl3 0.00012 0.00004 -0.00010
Cl4 -0.00008 0.00060 -0.00004
Cl5 0.09780 -0.08844 -0.05724
Cl6 -0.09726 0.09230 0.05785
Cl7 -0.00003 -0.00028 0.00018
Cl8 -0.00005 0.00000 0.00041
Cl9 0.00025 -0.00018 0.00003
Cl10 -0.00034 0.00000 -0.00019
Cl11 0.00104 0.00042 -0.00025
Cl12 0.00155 -0.00233 -0.00116
Cl13 0.00048 0.00239 -0.00046
Cl14 -0.00076 -0.00044 -0.00016
Cl15 0.00022 0.00042 0.00023
Cl16 -0.00052 0.00058 0.00030
Cl17 -0.00118 0.00022 -0.00136
Cl18 0.00089 -0.00025 0.00065
Cl19 0.00002 0.00082 0.00020
Cl20 0.00044 -0.00419 0.00043
Cl21 -0.00007 0.00014 0.00065
Cl22 0.00013 -0.00023 0.00001
Cl23 -0.00024 0.00004 -0.00044
Cl24 0.00008 -0.00011 0.00053
Xe1 0.00018 0.00005 0.00017
Xe2 0.00001 -0.00010 -0.00019
Xe3 0.00005 -0.00005 0.00014
Xe4 -0.00351 -0.00064 -0.00036
Xe5 0.00020 -0.00016 -0.00024
Xe6 0.00016 0.00007 -0.00012
Xe7 0.00030 0.00030 -0.00020
Xe8 -0.00009 -0.00034 0.00004
Xe9 0.00001 -0.00014 -0.00001
Xe10 0.00001 -0.00033 0.00013

Cl6 moved by 0.00129 0.00433 0.01430
Be1 0.00017 -0.00002 -0.00012
Be2 -0.00015 0.00006 -0.00012
Cl1 0.00009 0.00006 0.00032
Cl2 0.00013 0.00001 0.00009
Cl3 0.00014 -0.00015 0.00030
Cl4 -0.00009 0.00011 -0.00001
Cl5 -0.08027 0.07026 0.05256
Cl6 0.07984 -0.07111 -0.05847
Cl7 0.00003 -0.00032 0.00021
Cl8 -0.00019 0.00003 0.00038
Cl9 -0.00002 0.00022 0.00026
Cl10 -0.00034 -0.00001 -0.00023
Cl11 0.00108 0.00040 -0.00023
Cl12 -0.00399 0.00145 0.00255
Cl13 0.00065 0.00050 -0.00075
Cl14 -0.00060 -0.00036 -0.00024
Cl15 0.00016 0.00039 0.00027
Cl16 -0.00020 -0.00001 -0.00029
Cl17 -0.00073 -0.00006 -0.00113
Cl18 0.00068 0.00002 0.00051
Cl19 0.00056 -0.00019 0.00019
Cl20 -0.00091 -0.00015 0.00009
Cl21 0.00105 0.00143 0.00226
Cl22 -0.00013 -0.00134 0.00000
Cl23 0.00008 -0.00020 -0.00030
Cl24 0.00007 -0.00014 0.00014
Xe1 0.00012 0.00000 0.00016
Xe2 0.00000 -0.00011 -0.00021
Xe3 0.00007 -0.00008 -0.00034
Xe4 0.00207 0.00015 0.00131
Xe5 0.00022 -0.00018 -0.00026
Xe6 0.00009 0.00015 -0.00007
Xe7 -0.00003 0.00018 0.00001
Xe8 -0.00011 -0.00033 0.00002
Xe9 0.00000 -0.00015 -0.00001
Xe10 0.00043 -0.00053 0.00117

Cl6 moved by -0.00129 -0.00433 -0.01430
Be1 0.00004 -0.00052 0.00018
Be2 0.00000 -0.00048 0.00021
Cl1 0.00000 0.00053 0.00028
Cl2 0.00016 0.00040 -0.00025
Cl3 0.00012 -0.00003 0.00004
Cl4 -0.00011 0.00042 -0.00004
Cl5 0.08380 -0.07277 -0.05290
Cl6 -0.08237 0.07411 0.05863
Cl7 -0.00001 -0.00029 0.00018
Cl8 -0.00007 0.00000 0.00041
Cl9 0.00023 -0.00010 0.00009
Cl10 -0.00035 0.00000 -0.00019
Cl11 0.00102 0.00039 -0.00023
Cl12 0.00303 -0.00313 -0.00150
Cl13 0.00007 0.00204 -0.00026
Cl14 -0.00073 -0.00042 -0.00016
Cl15 0.00019 0.00041 0.00027
Cl16 -0.00051 0.00060 0.00038
Cl17 -0.00114 0.00019 -0.00131
Cl18 0.00085 -0.00022 0.00062
Cl19 -0.00019 0.00033 0.00040
Cl20 0.00047 -0.00072 -0.00014
Cl21 -0.00110 0.00066 -0.00328
Cl22 -0.00077 -0.00072 0.00099
Cl23 -0.00013 -0.00008 -0.00046
Cl24 0.00005 -0.00004 0.00042
Xe1 0.00016 0.00004 0.00017
Xe2 0.00001 -0.00010 -0.00018
Xe3 0.00006 0.00008 0.00049
Xe4 -0.00240 -0.00069 -0.00151
Xe5 0.00020 -0.00016 -0.00024
Xe6 0.00016 0.00007 -0.00011
Xe7 0.00023 0.00026 -0.00015
Xe8 -0.00010 -0.00034 0.00004
Xe9 0.00001 -0.00014 0.00001
Xe10 -0.00089 0.00042 -0.00092

Cl7 moved by 0.01500 -0.00002 0.00003
Be1 0.00000 -0.00024 0.00013
Be2 0.00002 -0.00017 0.00015
Cl1 0.00004 0.00023 0.00027
Cl2 0.00015 0.00021 -0.00017
Cl3 0.00014 -0.00009 0.00011
Cl4 -0.00008 0.00027 -0.00004
Cl5 0.00012 -0.00015 -0.00021
Cl6 0.00039 0.00050 0.00012
Cl7 -0.09476 0.07517 -0.09345
Cl8 0.08183 -0.07610 0.09618
Cl9 0.00020 0.00002 0.00008
Cl10 0.00081 -0.00324 0.00310
Cl11 0.00236 0.00014 0.00037
Cl12 -0.00067 -0.00102 0.00075
Cl13 0.00046 0.00141 -0.00062
Cl14 -0.00074 -0.00005 -0.00067
Cl15 0.00760 0.00443 -0.00222
Cl16 -0.00040 0.00030 0.00010
Cl17 -0.00114 0.00045 -0.00061
Cl18 0.00167 -0.00136 -0.00147
Cl19 0.00007 0.00000 0.00036
Cl20 -0.00019 -0.00043 -0.00004
Cl21 -0.00013 0.00079 -0.00038
Cl22 -0.00015 -0.00086 0.00044
Cl23 0.00006 -0.00006 -0.00037
Cl24 0.00006 -0.00013 0.00027
Xe1 0.00091 -0.00184 -0.00208
Xe2 0.00001 -0.00012 -0.00019
Xe3 0.00052 0.00039 -0.00039
Xe4 -0.00017 -0.00030 -0.00013
Xe5 0.00018 -0.00018 -0.00025
Xe6 0.00013 0.00012 -0.00009
Xe7 0.00015 0.00028 0.00000
Xe8 0.00073 0.00185 0.00084
Xe9 0.00001 -0.00018 0.00000
Xe10 -0.00022 -0.00004 0.00012

Cl7 moved by -0.01500 0.00002 -0.00003
Be1 0.00021 -0.00031 -0.00006
Be2 -0.00018 -0.00025 -0.00006
Cl1 0.00005 0.00037 0.00032
Cl2 0.00014 0.00021 0.00002
Cl3 0.00013 -0.00009 0.00022
Cl4 -0.00012 0.00026 0.00000
Cl5 0.00005 -0.00025 -0.00009
Cl6 0.00049 0.00040 0.00010
Cl7 0.09630 -0.07843 0.09744
Cl8 -0.08313 0.07907 -0.09913
Cl9 0.00001 0.00009 0.00028
Cl10 -0.00187 0.00336 -0.00367
Cl11 -0.00023 0.00063 -0.00080
Cl12 -0.00026 -0.00063 0.00027
Cl13 0.00023 0.00112 -0.00036
Cl14 -0.00060 -0.00070 0.00025
Cl15 -0.00738 -0.00406 0.00302
Cl16 -0.00032 0.00029 -0.00001
Cl17 -0.00072 -0.00032 -0.00181
Cl18 -0.00014 0.00117 0.00261
Cl19 0.00031 0.00014 0.00024
Cl20 -0.00026 -0.00046 -0.00001
Cl21 0.00013 0.00131 -0.00065
Cl22 -0.00075 -0.00121 0.00056
Cl23 -0.00011 -0.00022 -0.00039
Cl24 0.00007 -0.00004 0.00029
Xe1 -0.00063 0.00185 0.00239
Xe2 0.00001 -0.00009 -0.00020
Xe3 -0.00041 -0.00040 0.00053
Xe4 -0.00021 -0.00026 -0.00014
Xe5 0.00025 -0.00016 -0.00025
Xe6 0.00012 0.00011 -0.00009
Xe7 0.00005 0.00016 -0.00014
Xe8 -0.00092 -0.00250 -0.00076
Xe9 -0.00001 -0.00011 0.00000
Xe10 -0.00027 -0.00004 0.00008

Cl7 moved by 0.00016 0.01500 -0.00002
Be1 0.00012 -0.00022 0.00008
Be2 -0.00009 -0.00016 0.00009
Cl1 0.00006 0.00025 0.00029
Cl2 0.00015 0.00021 -0.00011
Cl3 0.00012 -0.00009 0.00013
Cl4 -0.00010 0.00022 -0.00003
Cl5 0.00008 -0.00015 -0.00016
Cl6 0.00046 0.00042 0.00010
Cl7 0.07705 -0.08564 0.09357
Cl8 -0.07865 0.07621 -0.09585
Cl9 0.00009 0.00007 0.00019
Cl10 -0.00357 0.00105 0.00153
Cl11 -0.00041 0.00102 -0.00132
Cl12 -0.00048 -0.00085 0.00053
Cl13 0.00036 0.00129 -0.00051
Cl14 -0.00046 -0.00035 -0.00022
Cl15 0.00692 0.00179 -0.00225
Cl16 -0.00033 0.00027 0.00003
Cl17 -0.00085 0.00002 -0.00221
Cl18 -0.00021 0.00077 0.00268
Cl19 0.00026 0.00012 0.00024
Cl20 -0.00027 -0.00050 0.00001
Cl21 0.00000 0.00104 -0.00050
Cl22 -0.00055 -0.00103 0.00050
Cl23 -0.00005 -0.00017 -0.00037
Cl24 0.00005 -0.00007 0.00028
Xe1 -0.00177 0.00197 0.00296
Xe2 0.00001 -0.00011 -0.00019
Xe3 0.00039 0.00015 -0.00011
Xe4 -0.00019 -0.00028 -0.00013
Xe5 0.00020 -0.00036 -0.00028
Xe6 0.00014 0.00011 -0.00009
Xe7 0.00007 0.00025 -0.00005
Xe8 0.00175 0.00289 0.00108
Xe9 0.00000 -0.00015 -0.00001
Xe10 -0.00028 0.00000 0.00010

Cl7 moved by -0.00016 -0.01500 0.00002
Be1 0.00009 -0.00032 -0.00001
Be2 -0.00006 -0.00026 0.00000
Cl1 0.00004 0.00034 0.00031
Cl2 0.00014 0.00021 -0.00005
Cl3 0.00014 -0.00008 0.00021
Cl4 -0.00009 0.00032 -0.00001
Cl5 0.00009 -0.00024 -0.00013
Cl6 0.00042 0.00047 0.00012
Cl7 -0.07418 0.08407 -0.08955
Cl8 0.07551 -0.07542 0.09302
Cl9 0.00013 0.00004 0.00016
Cl10 0.00305 -0.00116 -0.00192
Cl11 0.00246 -0.00025 0.00085
Cl12 -0.00046 -0.00081 0.00050
Cl13 0.00033 0.00124 -0.00048
Cl14 -0.00086 -0.00042 -0.00019
Cl15 -0.00679 -0.00082 0.00273
Cl16 -0.00038 0.00032 0.00007
Cl17 -0.00101 0.00012 -0.00023
Cl18 0.00172 -0.00097 -0.00152
Cl19 0.00012 0.00002 0.00035
Cl20 -0.00018 -0.00040 -0.00006
Cl21 0.00000 0.00105 -0.00053
Cl22 -0.00035 -0.00103 0.00050
Cl23 0.00000 -0.00011 -0.00039
Cl24 0.00008 -0.00010 0.00028
Xe1 0.00210 -0.00197 -0.00271
Xe2 0.00000 -0.00010 -0.00020
Xe3 -0.00028 -0.00016 0.00024
Xe4 -0.00019 -0.00029 -0.00014
Xe5 0.00023 0.00003 -0.00022
Xe6 0.00012 0.00012 -0.00009
Xe7 0.00013 0.00019 -0.00008
Xe8 -0.00185 -0.00342 -0.00096
Xe9 0.00000 -0.00014 0.00001
Xe10 -0.00021 -0.00007 0.00010

Cl7 moved by 0.00129 0.00433 0.01430
Be1 0.00007 -0.00014 0.00017
Be2 -0.00004 -0.00007 0.00021
Cl1 0.00008 0.00014 0.00026
Cl2 0.00014 0.00020 -0.00019
Cl3 0.00011 -0.00012 0.00004
Cl4 -0.00011 0.00016 -0.00005
Cl5 0.00015 -0.00015 -0.00022
Cl6 0.00043 0.00046 0.00012
Cl7 -0.07546 0.06798 -0.10471
Cl8 0.07618 -0.07298 0.09462
Cl9 0.00009 0.00006 0.00019
Cl10 0.00028 0.00017 0.00233
Cl11 0.00242 -0.00070 0.00098
Cl12 -0.00046 -0.00083 0.00050
Cl13 0.00035 0.00128 -0.00048
Cl14 -0.00088 -0.00016 -0.00053
Cl15 0.00036 -0.00083 -0.00021
Cl16 -0.00037 0.00030 0.00004
Cl17 -0.00180 0.00019 -0.00222
Cl18 -0.00007 0.00140 0.00471
Cl19 0.00019 0.00008 0.00030
Cl20 -0.00023 -0.00047 -0.00002
Cl21 -0.00003 0.00096 -0.00047
Cl22 -0.00056 -0.00094 0.00046
Cl23 0.00000 -0.00008 -0.00034
Cl24 0.00003 -0.00011 0.00025
Xe1 -0.00228 0.00284 0.00374
Xe2 0.00001 -0.00011 -0.00019
Xe3 -0.00001 -0.00004 0.00010
Xe4 -0.00019 -0.00029 -0.00012
Xe5 0.00021 -0.00026 -0.00026
Xe6 0.00013 0.00011 -0.00009
Xe7 0.00009 0.00030 0.00020
Xe8 0.00135 0.00182 0.00076
Xe9 0.00001 -0.00017 0.00002
Xe10 -0.00017 -0.00004 0.00010

Cl7 moved by -0.00129 -0.00433 -0.01430
Be1 0.00014 -0.00040 -0.00010
Be2 -0.00012 -0.00035 -0.00011
Cl1 0.00001 0.00045 0.00033
Cl2 0.00015 0.00021 0.00003
Cl3 0.00015 -0.00006 0.00029
Cl4 -0.00009 0.00037 0.00001
Cl5 0.00003 -0.00025 -0.00008
Cl6 0.00046 0.00043 0.00010
Cl7 0.07806 -0.07202 0.10660
Cl8 -0.07912 0.07646 -0.09536
Cl9 0.00012 0.00005 0.00016
Cl10 -0.00092 -0.00021 -0.00271
Cl11 -0.00036 0.00150 -0.00142
Cl12 -0.00048 -0.00082 0.00053
Cl13 0.00035 0.00125 -0.00050
Cl14 -0.00045 -0.00062 0.00011
Cl15 0.00004 0.00162 0.00072
Cl16 -0.00035 0.00029 0.00005
Cl17 -0.00010 -0.00006 -0.00030
Cl18 0.00154 -0.00151 -0.00338
Cl19 0.00020 0.00006 0.00030
Cl20 -0.00022 -0.00043 -0.00002
Cl21 0.00004 0.00113 -0.00056
Cl22 -0.00035 -0.00113 0.00054
Cl23 -0.00005 -0.00020 -0.00043
Cl24 0.00009 -0.00006 0.00031
Xe1 0.00268 -0.00293 -0.00354
Xe2 0.00001 -0.00011 -0.00020
Xe3 0.00013 0.00003 0.00003
Xe4 -0.00019 -0.00028 -0.00015
Xe5 0.00021 -0.00008 -0.00024
Xe6 0.00012 0.00012 -0.00009
Xe7 0.00011 0.00014 -0.00033
Xe8 -0.00152 -0.00245 -0.00069
Xe9 0.00000 -0.00012 -0.00002
Xe10 -0.00032 -0.00004 0.00010

Cl8 moved by 0.01500 -0.00002 0.00003
Be1 0.00019 -0.00021 0.00019
Be2 -0.00016 -0.00015 0.00020
Cl1 0.00004 0.00027 0.00027
Cl2 0.00015 0.00021 -0.00017
Cl3 0.00013 -0.00008 0.00004
Cl4 -0.00010 0.00018 -0.00006
Cl5 0.00006 -0.00004 -0.00017
Cl6 0.00050 0.00037 0.00007
Cl7 0.08303 -0.07993 0.10003
Cl8 -0.08878 0.07935 -0.09866
Cl9 0.00009 0.00012 0.00016
Cl10 0.00046 0.00044 -0.00089
Cl11 0.00027 -0.00082 0.00209
Cl12 -0.00046 -0.00088 0.00050
Cl13 0.00036 0.00130 -0.00050
Cl14 0.00381 0.00086 -0.00230
Cl15 0.00011 0.00018 0.00053
Cl16 -0.00023 0.00017 0.00002
Cl17 -0.00057 -0.00019 -0.00065
Cl18 0.00059 0.00014 0.00041
Cl19 0.00036 0.00020 0.00016
Cl20 -0.00036 -0.00058 0.00005
Cl21 -0.00006 0.00096 -0.00044
Cl22 -0.00055 -0.00101 0.00047
Cl23 -0.00011 -0.00026 -0.00045
Cl24 0.00009 -0.00004 0.00034
Xe1 0.00021 0.00070 0.00053
Xe2 0.00001 -0.00010 -0.00019
Xe3 0.00011 -0.00002 0.00008
Xe4 -0.00019 -0.00027 -0.00014
Xe5 0.00018 -0.00019 -0.00022
Xe6 0.00013 0.00011 -0.00010
Xe7 0.00002 0.00028 -0.00002
Xe8 0.00045 -0.00135 -0.00097
Xe9 0.00004 -0.00014 -0.00001
Xe10 0.00016 0.00043 -0.00021

Cl8 moved by -0.01500 0.00002 -0.00003
Be1 0.00002 -0.00034 -0.00013
Be2 0.00000 -0.00027 -0.00011
Cl1 0.00005 0.00033 0.00033
Cl2 0.00014 0.00020 0.00001
Cl3 0.00013 -0.00009 0.00030
Cl4 -0.00010 0.00035 0.00002
Cl5 0.00011 -0.00036 -0.00012
Cl6 0.00038 0.00052 0.00016
Cl7 -0.08193 0.07630 -0.09584
Cl8 0.08708 -0.07641 0.09573
Cl9 0.00013 0.00000 0.00019
Cl10 -0.00115 -0.00043 0.00043
Cl11 0.00218 0.00147 -0.00237
Cl12 -0.00047 -0.00077 0.00052
Cl13 0.00033 0.00122 -0.00048
Cl14 -0.00508 -0.00139 0.00161
Cl15 0.00023 0.00060 0.00003
Cl16 -0.00048 0.00042 0.00007
Cl17 -0.00131 0.00032 -0.00180
Cl18 0.00094 -0.00033 0.00073
Cl19 0.00002 -0.00005 0.00043
Cl20 -0.00010 -0.00031 -0.00010
Cl21 0.00006 0.00114 -0.00059
Cl22 -0.00035 -0.00106 0.00053
Cl23 0.00006 -0.00002 -0.00031
Cl24 0.00003 -0.00013 0.00022
Xe1 0.00007 -0.00067 -0.00020
Xe2 0.00001 -0.00011 -0.00019
Xe3 0.00001 0.00002 0.00005
Xe4 -0.00020 -0.00030 -0.00013
Xe5 0.00024 -0.00015 -0.00028
Xe6 0.00012 0.00012 -0.00009
Xe7 0.00018 0.00016 -0.00011
Xe8 -0.00067 0.00069 0.00106
Xe9 -0.00004 -0.00015 0.00001
Xe10 -0.00065 -0.00051 0.00040

Cl8 moved by 0.00016 0.01500 -0.00002
Be1 0.00007 -0.00027 0.00008
Be2 -0.00004 -0.00020 0.00010
Cl1 0.00005 0.00027 0.00029
Cl2 0.00015 0.00021 -0.00013
Cl3 0.00013 -0.00009 0.00013
Cl4 -0.00009 0.00027 -0.00004
Cl5 0.00010 -0.00019 -0.00017
Cl6 0.00042 0.00046 0.00012
Cl7 -0.07514 0.07518 -0.09171
Cl8 0.07525 -0.08106 0.09459
Cl9 0.00012 0.00004 0.00016
Cl10 -0.00169 0.00148 -0.00239
Cl11 -0.00080 0.00241 0.00045
Cl12 -0.00051 -0.00087 0.00056
Cl13 0.00037 0.00129 -0.00052
Cl14 0.00263 -0.00036 -0.00166
Cl15 -0.00043 0.00168 0.00005
Cl16 -0.00036 0.00028 0.00006
Cl17 -0.00125 0.00019 -0.00131
Cl18 0.00099 -0.00017 0.00059
Cl19 0.00007 -0.00001 0.00040
Cl20 -0.00016 -0.00039 -0.00007
Cl21 -0.00003 0.00097 -0.00048
Cl22 -0.00035 -0.00097 0.00049
Cl23 -0.00002 -0.00014 -0.00041
Cl24 0.00009 -0.00010 0.00030
Xe1 0.00086 0.00012 0.00006
Xe2 0.00000 -0.00013 -0.00020
Xe3 0.00001 0.00001 0.00005
Xe4 -0.00019 -0.00029 -0.00013
Xe5 0.00020 -0.00020 -0.00026
Xe6 0.00012 0.00011 -0.00010
Xe7 0.00020 0.00030 0.00027
Xe8 -0.00077 0.00029 0.00081
Xe9 0.00002 -0.00020 0.00001
Xe10 -0.00002 0.00007 0.00001

Cl8 moved by -0.00016 -0.01500 0.00002
Be1 0.00014 -0.00028 -0.00002
Be2 -0.00011 -0.00023 -0.00001
Cl1 0.00004 0.00032 0.00031
Cl2 0.00014 0.00021 -0.00002
Cl3 0.00013 -0.00009 0.00021
Cl4 -0.00010 0.00026 0.00000
Cl5 0.00007 -0.00021 -0.00013
Cl6 0.00046 0.00043 0.00011
Cl7 0.07796 -0.07644 0.09561
Cl8 -0.07829 0.08172 -0.09737
Cl9 0.00009 0.00007 0.00020
Cl10 0.00104 -0.00151 0.00204
Cl11 0.00282 -0.00156 -0.00096
Cl12 -0.00042 -0.00078 0.00046
Cl13 0.00033 0.00124 -0.00047
Cl14 -0.00390 -0.00046 0.00130
Cl15 0.00079 -0.00085 0.00045
Cl16 -0.00036 0.00031 0.00003
Cl17 -0.00063 -0.00005 -0.00114
Cl18 0.00054 -0.00003 0.00054
Cl19 0.00031 0.00015 0.00020
Cl20 -0.00029 -0.00051 0.00002
Cl21 0.00004 0.00113 -0.00056
Cl22 -0.00055 -0.00110 0.00051
Cl23 -0.00003 -0.00014 -0.00035
Cl24 0.00004 -0.00007 0.00026
Xe1 -0.00060 -0.00010 0.00028
Xe2 0.00001 -0.00009 -0.00019
Xe3 0.00011 -0.00002 0.00009
Xe4 -0.00020 -0.00028 -0.00013
Xe5 0.00022 -0.00014 -0.00024
Xe6 0.00013 0.00012 -0.00009
Xe7 0.00000 0.00014 -0.00040
Xe8 0.00056 -0.00095 -0.00072
Xe9 -0.00002 -0.00008 -0.00002
Xe10 -0.00046 -0.00015 0.00018

Cl8 moved by 0.00129 0.00433 0.01430
Be1 0.00014 -0.00033 0.00003
Be2 -0.00012 -0.00027 0.00002
Cl1 0.00003 0.00037 0.00032
Cl2 0.00015 0.00021 -0.00008
Cl3 0.00014 -0.00007 0.00017
Cl4 -0.00009 0.00029 -0.00002
Cl5 0.00006 -0.00020 -0.00012
Cl6 0.00046 0.00043 0.00010
Cl7 0.07886 -0.07752 0.09617
Cl8 -0.07889 0.07706 -0.10049
Cl9 0.00009 0.00006 0.00019
Cl10 0.00163 -0.00034 0.00048
Cl11 0.00285 0.00160 0.00058
Cl12 -0.00045 -0.00081 0.00049
Cl13 0.00034 0.00125 -0.00049
Cl14 -0.00302 -0.00175 0.00056
Cl15 -0.00066 0.00012 0.00002
Cl16 -0.00034 0.00028 0.00004
Cl17 -0.00077 0.00026 0.00038
Cl18 0.00116 -0.00048 -0.00045
Cl19 0.00016 0.00004 0.00032
Cl20 -0.00021 -0.00042 -0.00005
Cl21 0.00002 0.00112 -0.00055
Cl22 -0.00047 -0.00110 0.00051
Cl23 -0.00008 -0.00021 -0.00042
Cl24 0.00009 -0.00007 0.00031
Xe1 0.00040 0.00032 0.00035
Xe2 0.00001 -0.00011 -0.00019
Xe3 0.00009 0.00000 0.00008
Xe4 -0.00020 -0.00028 -0.00014
Xe5 0.00021 -0.00020 -0.00024
Xe6 0.00012 0.00010 -0.00010
Xe7 0.00020 0.00056 0.00122
Xe8 -0.00148 0.00035 0.00079
Xe9 0.00000 -0.00016 0.00005
Xe10 -0.00044 -0.00011 0.00017

Cl8 moved by -0.00129 -0.00433 -0.01430
Be1 0.00007 -0.00022 0.00004
Be2 -0.00004 -0.00016 0.00006
Cl1 0.00007 0.00023 0.00028
Cl2 0.00014 0.00021 -0.00007
Cl3 0.00012 -0.00010 0.00017
Cl4 -0.00010 0.00024 -0.00002
Cl5 0.00011 -0.00019 -0.00018
Cl6 0.00043 0.00046 0.00013
Cl7 -0.07621 0.07347 -0.09430
Cl8 0.07605 -0.07360 0.09993
Cl9 0.00012 0.00005 0.00017
Cl10 -0.00223 0.00034 -0.00093
Cl11 -0.00083 -0.00080 -0.00109
Cl12 -0.00048 -0.00084 0.00053
Cl13 0.00036 0.00128 -0.00050
Cl14 0.00171 0.00098 -0.00094
Cl15 0.00099 0.00068 0.00052
Cl16 -0.00037 0.00031 0.00005
Cl17 -0.00109 -0.00013 -0.00283
Cl18 0.00036 0.00029 0.00156
Cl19 0.00023 0.00010 0.00027
Cl20 -0.00025 -0.00048 0.00001
Cl21 -0.00002 0.00098 -0.00048
Cl22 -0.00043 -0.00097 0.00050
Cl23 0.00003 -0.00007 -0.00034
Cl24 0.00004 -0.00010 0.00025
Xe1 -0.00012 -0.00030 -0.00003
Xe2 0.00001 -0.00010 -0.00019
Xe3 0.00003 -0.00001 0.00006
Xe4 -0.00019 -0.00029 -0.00012
Xe5 0.00021 -0.00014 -0.00026
Xe6 0.00014 0.00012 -0.00009
Xe7 -0.00001 -0.00013 -0.00142
Xe8 0.00124 -0.00100 -0.00070
Xe9 0.00000 -0.00014 -0.00005
Xe10 -0.00005 0.00003 0.00003

Cl9 moved by 0.01500 -0.00002 0.00003
Be1 0.00015 -0.00013 -0.00012
Be2 -0.00013 -0.00007 -0.00012
Cl1 0.00005 0.00022 0.00033
Cl2 0.00017 0.00016 0.00007
Cl3 0.00013 -0.00013 0.00028
Cl4 -0.00011 0.00014 0.00000
Cl5 0.00005 -0.00013 -0.00010
Cl6 0.00056 0.00030 0.00002
Cl7 0.00011 -0.00033 0.00018
Cl8 -0.00015 0.00003 0.00038
Cl9 -0.14477 0.09254 0.09561
Cl10 -0.00052 -0.00003 -0.00008
Cl11 0.00095 0.00034 -0.00017
Cl12 -0.00045 -0.00078 0.00048
Cl13 0.00034 0.00126 -0.00047
Cl14 -0.00046 -0.00031 -0.00027
Cl15 0.00028 0.00049 0.00015
Cl16 0.13946 -0.08970 -0.09645
Cl17 -0.00094 0.00007 -0.00122
Cl18 0.00078 -0.00010 0.00059
Cl19 0.00033 0.00003 0.00017
Cl20 -0.00031 -0.00053 0.00006
Cl21 0.00000 0.00108 -0.00051
Cl22 -0.00045 -0.00104 0.00050
Cl23 0.00072 -0.00094 0.00066
Cl24 0.00027 -0.00065 -0.00001
Xe1 0.00013 -0.00002 0.00014
Xe2 0.00003 -0.00013 -0.00013
Xe3 0.00003 -0.00003 0.00010
Xe4 -0.00012 -0.00028 -0.00002
Xe5 0.00199 0.00071 0.00163
Xe6 0.00012 0.00011 -0.00008
Xe7 0.00007 0.00023 -0.00005
Xe8 -0.00011 -0.00033 0.00002
Xe9 0.00014 0.00048 -0.00051
Xe10 0.00166 -0.00256 -0.00104

Cl9 moved by -0.01500 0.00002 -0.00003
Be1 0.00006 -0.00043 0.00019
Be2 -0.00003 -0.00036 0.00021
Cl1 0.00004 0.00038 0.00027
Cl2 0.00012 0.00026 -0.00023
Cl3 0.00013 -0.00004 0.00005
Cl4 -0.00009 0.00039 -0.00004
Cl5 0.00012 -0.00027 -0.00019
Cl6 0.00032 0.00059 0.00021
Cl7 -0.00009 -0.00028 0.00021
Cl8 -0.00011 0.00000 0.00041
Cl9 0.13940 -0.08682 -0.08935
Cl10 -0.00017 0.00002 -0.00035
Cl11 0.00115 0.00045 -0.00029
Cl12 -0.00048 -0.00088 0.00054
Cl13 0.00036 0.00127 -0.00052
Cl14 -0.00087 -0.00047 -0.00013
Cl15 0.00008 0.00031 0.00039
Cl16 -0.13458 0.08468 0.09065
Cl17 -0.00093 0.00005 -0.00121
Cl18 0.00075 -0.00009 0.00054
Cl19 0.00006 0.00012 0.00042
Cl20 -0.00014 -0.00037 -0.00011
Cl21 0.00000 0.00101 -0.00052
Cl22 -0.00045 -0.00103 0.00050
Cl23 -0.00079 0.00065 -0.00143
Cl24 -0.00015 0.00049 0.00056
Xe1 0.00015 0.00006 0.00019
Xe2 -0.00002 -0.00008 -0.00025
Xe3 0.00009 0.00003 0.00004
Xe4 -0.00026 -0.00029 -0.00024
Xe5 -0.00152 -0.00105 -0.00213
Xe6 0.00013 0.00012 -0.00010
Xe7 0.00013 0.00021 -0.00009
Xe8 -0.00009 -0.00034 0.00004
Xe9 -0.00015 -0.00078 0.00051
Xe10 -0.00218 0.00250 0.00125

Cl9 moved by 0.00016 0.01500 -0.00002
Be1 0.00005 -0.00046 0.00017
Be2 -0.00003 -0.00039 0.00019
Cl1 0.00004 0.00041 0.00028
Cl2 0.00013 0.00026 -0.00021
Cl3 0.00013 -0.00004 0.00007
Cl4 -0.00009 0.00042 -0.00003
Cl5 0.00017 -0.00036 -0.00018
Cl6 0.00024 0.00069 0.00022
Cl7 -0.00002 -0.00029 0.00020
Cl8 -0.00007 0.00000 0.00040
Cl9 0.08678 -0.06469 -0.05869
Cl10 -0.00030 0.00001 -0.00024
Cl11 0.00109 0.00045 -0.00026
Cl12 -0.00046 -0.00083 0.00052
Cl13 0.00034 0.00124 -0.00050
Cl14 -0.00086 -0.00062 -0.00014
Cl15 0.00016 0.00037 0.00028
Cl16 -0.08515 0.05914 0.05931
Cl17 -0.00093 0.00006 -0.00122
Cl18 0.00076 -0.00010 0.00055
Cl19 0.00005 0.00007 0.00043
Cl20 -0.00013 -0.00034 -0.00012
Cl21 0.00004 0.00108 -0.00057
Cl22 -0.00047 -0.00106 0.00052
Cl23 -0.00100 0.00022 -0.00140
Cl24 0.00013 0.00095 -0.00029
Xe1 0.00024 0.00053 0.00027
Xe2 0.00004 -0.00002 -0.00024
Xe3 0.00007 0.00001 0.00005
Xe4 -0.00014 -0.00022 -0.00016
Xe5 0.00128 0.00067 -0.00018
Xe6 0.00013 0.00011 -0.00010
Xe7 0.00013 0.00018 -0.00008
Xe8 -0.00009 -0.00034 0.00004
Xe9 0.00081 0.00040 -0.00032
Xe10 -0.00307 0.00250 0.00140

Cl9 moved by -0.00016 -0.01500 0.00002
Be1 0.00015 -0.00009 -0.00010
Be2 -0.00013 -0.00003 -0.00010
Cl1 0.00005 0.00019 0.00032
Cl2 0.00016 0.00016 0.00005
Cl3 0.00013 -0.00013 0.00026
Cl4 -0.00011 0.00012 -0.00001
Cl5 0.00000 -0.00004 -0.00011
Cl6 0.00064 0.00020 0.00001
Cl7 0.00005 -0.00032 0.00019
Cl8 -0.00018 0.00003 0.00039
Cl9 -0.08932 0.06466 0.06100
Cl10 -0.00039 -0.00002 -0.00018
Cl11 0.00101 0.00034 -0.00019
Cl12 -0.00047 -0.00082 0.00051
Cl13 0.00036 0.00129 -0.00049
Cl14 -0.00047 -0.00016 -0.00026
Cl15 0.00020 0.00044 0.00026
Cl16 0.08724 -0.05851 -0.06115
Cl17 -0.00094 0.00007 -0.00122
Cl18 0.00077 -0.00010 0.00057
Cl19 0.00034 0.00007 0.00016
Cl20 -0.00032 -0.00055 0.00007
Cl21 -0.00003 0.00102 -0.00047
Cl22 -0.00043 -0.00101 0.00048
Cl23 0.00092 -0.00049 0.00060
Cl24 0.00001 -0.00108 0.00082
Xe1 0.00004 -0.00046 0.00006
Xe2 -0.00003 -0.00019 -0.00015
Xe3 0.00005 -0.00001 0.00008
Xe4 -0.00025 -0.00035 -0.00010
Xe5 -0.00085 -0.00098 -0.00031
Xe6 0.00012 0.00011 -0.00009
Xe7 0.00007 0.00026 -0.00006
Xe8 -0.00011 -0.00033 0.00002
Xe9 -0.00083 -0.00071 0.00033
Xe10 0.00255 -0.00258 -0.00121

Cl9 moved by 0.00129 0.00433 0.01430
Be1 0.00003 -0.00041 0.00025
Be2 0.00000 -0.00035 0.00027
Cl1 0.00004 0.00037 0.00024
Cl2 0.00012 0.00027 -0.00029
Cl3 0.00013 -0.00004 0.00002
Cl4 -0.00009 0.00039 -0.00005
Cl5 0.00017 -0.00029 -0.00017
Cl6 0.00023 0.00065 0.00019
Cl7 -0.00009 -0.00029 0.00021
Cl8 -0.00012 -0.00001 0.00041
Cl9 0.09952 -0.06809 -0.07405
Cl10 -0.00014 0.00005 -0.00034
Cl11 0.00113 0.00043 -0.00028
Cl12 -0.00050 -0.00086 0.00054
Cl13 0.00035 0.00126 -0.00051
Cl14 -0.00082 -0.00045 -0.00015
Cl15 0.00007 0.00027 0.00035
Cl16 -0.10035 0.06669 0.07323
Cl17 -0.00094 0.00006 -0.00122
Cl18 0.00076 -0.00010 0.00054
Cl19 0.00008 0.00009 0.00039
Cl20 -0.00017 -0.00040 -0.00008
Cl21 0.00001 0.00103 -0.00053
Cl22 -0.00044 -0.00103 0.00050
Cl23 0.00000 -0.00098 -0.00050
Cl24 0.00026 0.00021 0.00074
Xe1 0.00022 0.00022 0.00026
Xe2 0.00004 -0.00002 -0.00040
Xe3 0.00009 0.00002 0.00004
Xe4 -0.00030 -0.00025 -0.00008
Xe5 0.00301 0.00005 -0.00015
Xe6 0.00013 0.00012 -0.00011
Xe7 0.00013 0.00021 -0.00008
Xe8 -0.00009 -0.00034 0.00004
Xe9 -0.00023 -0.00020 0.00011
Xe10 -0.00224 0.00172 0.00064

Cl9 moved by -0.00129 -0.00433 -0.01430
Be1 0.00018 -0.00014 -0.00018
Be2 -0.00015 -0.00008 -0.00018
Cl1 0.00005 0.00023 0.00036
Cl2 0.00017 0.00015 0.00013
Cl3 0.00013 -0.00013 0.00032
Cl4 -0.00011 0.00015 0.00001
Cl5 0.00000 -0.00011 -0.00012
Cl6 0.00066 0.00025 0.00003
Cl7 0.00011 -0.00032 0.00018
Cl8 -0.00013 0.00004 0.00037
Cl9 -0.10412 0.07052 0.07540
Cl10 -0.00054 -0.00006 -0.00009
Cl11 0.00097 0.00036 -0.00018
Cl12 -0.00044 -0.00080 0.00048
Cl13 0.00034 0.00127 -0.00048
Cl14 -0.00052 -0.00033 -0.00025
Cl15 0.00028 0.00052 0.00019
Cl16 0.10427 -0.06840 -0.07412
Cl17 -0.00092 0.00006 -0.00121
Cl18 0.00077 -0.00009 0.00058
Cl19 0.00030 0.00006 0.00021
Cl20 -0.00028 -0.00050 0.00003
Cl21 -0.00001 0.00107 -0.00050
Cl22 -0.00046 -0.00104 0.00050
Cl23 -0.00003 0.00070 -0.00024
Cl24 -0.00013 -0.00039 -0.00019
Xe1 0.00007 -0.00018 0.00007
Xe2 -0.00002 -0.00019 0.00001
Xe3 0.00003 -0.00002 0.00009
Xe4 -0.00008 -0.00032 -0.00022
Xe5 -0.00243 -0.00039 -0.00035
Xe6 0.00013 0.00010 -0.00008
Xe7 0.00007 0.00023 -0.00005
Xe8 -0.00011 -0.00034 0.00003
Xe9 0.00023 -0.00009 -0.00011
Xe10 0.00173 -0.00180 -0.00044

Cl10 moved by 0.01500 -0.00002 0.00003
Be1 0.00019 -0.00044 -0.00009
Be2 -0.00016 -0.00038 -0.00009
Cl1 0.00005 0.00046 0.00033
Cl2 0.00013 0.00023 0.00003
Cl3 0.00013 -0.00006 0.00024
Cl4 -0.00011 0.00037 0.00002
Cl5 0.00000 -0.00036 -0.00001
Cl6 0.00046 0.00044 0.00012
Cl7 0.00140 -0.00360 0.00168
Cl8 0.00066 -0.00146 0.00287
Cl9 -0.00007 0.00011 0.00039
Cl10 -0.15552 -0.09323 0.04360
Cl11 0.00232 0.00072 -0.00082
Cl12 -0.00031 -0.00059 0.00038
Cl13 0.00028 0.00112 -0.00045
Cl14 -0.00108 -0.00055 0.00009
Cl15 0.15034 0.09730 -0.04761
Cl16 -0.00033 0.00033 -0.00005
Cl17 -0.00064 -0.00018 -0.00130
Cl18 0.00075 0.00062 0.00092
Cl19 0.00026 0.00010 0.00027
Cl20 -0.00022 -0.00041 -0.00003
Cl21 0.00036 0.00166 -0.00114
Cl22 -0.00080 -0.00118 0.00127
Cl23 -0.00007 -0.00017 -0.00035
Cl24 0.00007 -0.00006 0.00025
Xe1 0.00042 0.00012 0.00090
Xe2 0.00001 -0.00005 -0.00019
Xe3 0.00142 0.00046 -0.00044
Xe4 -0.00021 -0.00028 -0.00014
Xe5 0.00062 -0.00072 -0.00060
Xe6 0.00013 0.00011 -0.00009
Xe7 0.00006 0.00014 -0.00009
Xe8 -0.00021 -0.00030 -0.00003
Xe9 0.00000 -0.00012 0.00000
Xe10 -0.00033 -0.00017 0.00014

Cl10 moved by -0.01500 0.00002 -0.00003
Be1 0.00003 -0.00011 0.00015
Be2 0.00000 -0.00004 0.00017
Cl1 0.00004 0.00015 0.00027
Cl2 0.00016 0.00018 -0.00018
Cl3 0.00013 -0.00011 0.00011
Cl4 -0.00009 0.00016 -0.00006
Cl5 0.00017 -0.00005 -0.00028
Cl6 0.00043 0.00045 0.00011
Cl7 -0.00130 0.00304 -0.00135
Cl8 -0.00093 0.00130 -0.00188
Cl9 0.00028 0.00001 -0.00003
Cl10 0.16329 0.10113 -0.04805
Cl11 -0.00017 0.00008 0.00033
Cl12 -0.00060 -0.00105 0.00062
Cl13 0.00040 0.00140 -0.00053
Cl14 -0.00027 -0.00023 -0.00048
Cl15 -0.15850 -0.10424 0.05205
Cl16 -0.00039 0.00027 0.00013
Cl17 -0.00121 0.00029 -0.00113
Cl18 0.00077 -0.00080 0.00021
Cl19 0.00013 0.00005 0.00032
Cl20 -0.00023 -0.00049 -0.00001
Cl21 -0.00035 0.00045 0.00010
Cl22 -0.00011 -0.00091 -0.00030
Cl23 0.00002 -0.00011 -0.00041
Cl24 0.00006 -0.00011 0.00030
Xe1 -0.00013 -0.00009 -0.00057
Xe2 0.00000 -0.00016 -0.00019
Xe3 -0.00132 -0.00049 0.00061
Xe4 -0.00018 -0.00028 -0.00012
Xe5 -0.00019 0.00037 0.00010
Xe6 0.00013 0.00012 -0.00009
Xe7 0.00014 0.00030 -0.00005
Xe8 0.00000 -0.00038 0.00009
Xe9 0.00000 -0.00017 0.00000
Xe10 -0.00016 0.00009 0.00005

Cl10 moved by 0.00016 0.01500 -0.00002
Be1 0.00015 -0.00043 -0.00004
Be2 -0.00013 -0.00037 -0.00003
Cl1 0.00005 0.00044 0.00031
Cl2 0.00014 0.00024 -0.00002
Cl3 0.00013 -0.00006 0.00019
Cl4 -0.00010 0.00038 0.00001
Cl5 -0.00001 -0.00032 -0.00001
Cl6 0.00046 0.00044 0.00011
Cl7 -0.00335 0.00085 0.00038
Cl8 0.00035 0.00153 -0.00048
Cl9 0.00008 0.00008 0.00024
Cl10 -0.09710 -0.07829 0.03254
Cl11 0.00169 0.00056 -0.00049
Cl12 -0.00046 -0.00080 0.00055
Cl13 0.00037 0.00125 -0.00053
Cl14 -0.00084 -0.00047 -0.00006
Cl15 0.09759 0.07202 -0.03234
Cl16 -0.00038 0.00032 0.00003
Cl17 -0.00076 -0.00007 -0.00121
Cl18 0.00117 0.00116 0.00132
Cl19 0.00021 0.00007 0.00029
Cl20 -0.00021 -0.00040 -0.00004
Cl21 0.00031 0.00150 -0.00079
Cl22 -0.00084 -0.00128 0.00123
Cl23 -0.00003 -0.00012 -0.00036
Cl24 0.00006 -0.00009 0.00025
Xe1 0.00026 0.00006 0.00039
Xe2 0.00003 -0.00009 -0.00020
Xe3 0.00161 0.00157 -0.00157
Xe4 -0.00020 -0.00029 -0.00015
Xe5 0.00000 0.00116 0.00054
Xe6 0.00013 0.00010 -0.00010
Xe7 0.00008 0.00017 -0.00007
Xe8 -0.00014 -0.00054 -0.00002
Xe9 0.00000 -0.00013 0.00000
Xe10 -0.00030 -0.00011 0.00012

Cl10 moved by -0.00016 -0.01500 0.00002
Be1 0.00006 -0.00012 0.00010
Be2 -0.00003 -0.00005 0.00012
Cl1 0.00004 0.00016 0.00028
Cl2 0.00015 0.00018 -0.00013
Cl3 0.00013 -0.00011 0.00015
Cl4 -0.00010 0.00015 -0.00005
Cl5 0.00018 -0.00008 -0.00028
Cl6 0.00043 0.00045 0.00012
Cl7 0.00323 -0.00136 0.00005
Cl8 -0.00054 -0.00142 0.00117
Cl9 0.00013 0.00004 0.00012
Cl10 0.10093 0.07907 -0.03442
Cl11 0.00042 0.00024 0.00003
Cl12 -0.00046 -0.00085 0.00047
Cl13 0.00032 0.00128 -0.00045
Cl14 -0.00050 -0.00031 -0.00034
Cl15 -0.10173 -0.07213 0.03435
Cl16 -0.00033 0.00028 0.00006
Cl17 -0.00111 0.00021 -0.00122
Cl18 0.00038 -0.00130 -0.00015
Cl19 0.00017 0.00007 0.00030
Cl20 -0.00024 -0.00049 -0.00001
Cl21 -0.00030 0.00061 -0.00025
Cl22 -0.00006 -0.00080 -0.00024
Cl23 -0.00002 -0.00016 -0.00040
Cl24 0.00007 -0.00008 0.00031
Xe1 0.00003 -0.00001 -0.00005
Xe2 -0.00001 -0.00012 -0.00019
Xe3 -0.00149 -0.00163 0.00176
Xe4 -0.00019 -0.00028 -0.00012
Xe5 0.00046 -0.00156 -0.00108
Xe6 0.00013 0.00013 -0.00009
Xe7 0.00012 0.00026 -0.00006
Xe8 -0.00007 -0.00014 0.00009
Xe9 0.00000 -0.00015 0.00000
Xe10 -0.00019 0.00004 0.00007

Cl10 moved by 0.00129 0.00433 0.01430
Be1 0.00014 -0.00023 0.00001
Be2 -0.00011 -0.00017 0.00002
Cl1 0.00005 0.00027 0.00030
Cl2 0.00015 0.00020 -0.00004
Cl3 0.00013 -0.00010 0.00017
Cl4 -0.00011 0.00021 -0.00002
Cl5 0.00007 -0.00022 -0.00015
Cl6 0.00047 0.00042 0.00010
Cl7 0.00247 0.00138 0.00205
Cl8 -0.00057 -0.00176 0.00176
Cl9 0.00021 0.00004 0.00009
Cl10 0.00083 0.00012 -0.01831
Cl11 0.00105 0.00042 -0.00020
Cl12 -0.00035 -0.00072 0.00034
Cl13 0.00027 0.00117 -0.00039
Cl14 -0.00070 -0.00041 -0.00020
Cl15 -0.00278 -0.00065 0.00732
Cl16 -0.00039 0.00029 0.00008
Cl17 -0.00078 -0.00011 -0.00104
Cl18 0.00107 0.00094 0.00108
Cl19 0.00021 0.00009 0.00029
Cl20 -0.00023 -0.00045 -0.00003
Cl21 -0.00013 0.00098 0.00024
Cl22 -0.00128 -0.00115 0.00269
Cl23 -0.00008 -0.00021 -0.00043
Cl24 0.00011 -0.00006 0.00033
Xe1 0.00143 0.00051 0.00271
Xe2 0.00001 -0.00012 -0.00018
Xe3 -0.00086 -0.00129 0.00098
Xe4 -0.00020 -0.00027 -0.00015
Xe5 -0.00002 0.00105 0.00058
Xe6 0.00013 0.00012 -0.00009
Xe7 0.00010 0.00023 -0.00007
Xe8 -0.00005 -0.00034 0.00009
Xe9 0.00000 -0.00015 0.00000
Xe10 -0.00025 -0.00002 0.00009

Cl10 moved by -0.00129 -0.00433 -0.01430
Be1 0.00007 -0.00032 0.00006
Be2 -0.00004 -0.00025 0.00007
Cl1 0.00004 0.00032 0.00030
Cl2 0.00014 0.00022 -0.00011
Cl3 0.00013 -0.00007 0.00017
Cl4 -0.00009 0.00031 -0.00002
Cl5 0.00010 -0.00018 -0.00014
Cl6 0.00041 0.00047 0.00013
Cl7 -0.00231 -0.00193 -0.00178
Cl8 0.00032 0.00183 -0.00097
Cl9 0.00000 0.00008 0.00027
Cl10 -0.00309 -0.00117 0.01860
Cl11 0.00105 0.00037 -0.00025
Cl12 -0.00058 -0.00093 0.00068
Cl13 0.00043 0.00135 -0.00059
Cl14 -0.00063 -0.00037 -0.00020
Cl15 0.00463 0.00242 -0.00744
Cl16 -0.00032 0.00030 0.00001
Cl17 -0.00108 0.00024 -0.00137
Cl18 0.00045 -0.00110 0.00005
Cl19 0.00017 0.00005 0.00030
Cl20 -0.00022 -0.00044 -0.00002
Cl21 0.00013 0.00111 -0.00125
Cl22 0.00035 -0.00091 -0.00151
Cl23 0.00004 -0.00007 -0.00033
Cl24 0.00001 -0.00011 0.00023
Xe1 -0.00122 -0.00049 -0.00254
Xe2 0.00000 -0.00009 -0.00021
Xe3 0.00099 0.00127 -0.00083
Xe4 -0.00018 -0.00030 -0.00012
Xe5 0.00047 -0.00143 -0.00109
Xe6 0.00013 0.00011 -0.00010
Xe7 0.00010 0.00021 -0.00006
Xe8 -0.00016 -0.00033 -0.00003
Xe9 0.00000 -0.00014 0.00000
Xe10 -0.00024 -0.00006 0.00011

Cl11 moved by 0.01500 -0.00002 0.00003
Be1 0.00009 -0.00050 -0.00026
Be2 -0.00006 -0.00044 -0.00025
Cl1 0.00004 0.00050 0.00038
Cl2 0.00013 0.00024 0.00013
Cl3 0.00013 -0.00007 0.00038
Cl4 -0.00010 0.00045 0.00006
Cl5 0.00002 -0.00033 -0.00007
Cl6 0.00044 0.00045 0.00014
Cl7 0.00135 -0.00170 0.00192
Cl8 -0.00114 -0.00179 0.00296
Cl9 0.00001 0.00010 0.00026
Cl10 0.00087 0.00060 -0.00051
Cl11 -0.14730 -0.08850 0.08179
Cl12 -0.00038 -0.00074 0.00044
Cl13 0.00030 0.00118 -0.00046
Cl14 0.14374 0.08935 -0.08620
Cl15 -0.00033 -0.00003 0.00044
Cl16 -0.00025 0.00027 0.00002
Cl17 -0.00110 0.00023 -0.00119
Cl18 0.00090 -0.00024 0.00066
Cl19 0.00029 0.00011 0.00083
Cl20 -0.00005 -0.00027 -0.00024
Cl21 0.00009 0.00121 -0.00061
Cl22 -0.00043 -0.00113 0.00053
Cl23 0.00004 -0.00004 -0.00031
Cl24 0.00002 -0.00012 0.00021
Xe1 0.00016 0.00003 0.00024
Xe2 0.00001 -0.00011 -0.00020
Xe3 -0.00004 -0.00006 0.00015
Xe4 -0.00018 -0.00022 -0.00019
Xe5 0.00024 -0.00015 -0.00027
Xe6 0.00012 0.00012 -0.00009
Xe7 0.00042 0.00100 0.00065
Xe8 -0.00013 -0.00036 0.00027
Xe9 0.00016 -0.00071 -0.00020
Xe10 0.00194 0.00167 -0.00143

Cl11 moved by -0.01500 0.00002 -0.00003
Be1 0.00012 -0.00005 0.00034
Be2 -0.00010 0.00002 0.00035
Cl1 0.00005 0.00010 0.00021
Cl2 0.00016 0.00017 -0.00029
Cl3 0.00013 -0.00010 -0.00005
Cl4 -0.00009 0.00007 -0.00011
Cl5 0.00015 -0.00006 -0.00023
Cl6 0.00045 0.00043 0.00009
Cl7 -0.00124 0.00120 -0.00164
Cl8 0.00077 0.00179 -0.00216
Cl9 0.00021 0.00002 0.00009
Cl10 -0.00162 -0.00064 0.00009
Cl11 0.14279 0.08315 -0.07629
Cl12 -0.00056 -0.00092 0.00058
Cl13 0.00040 0.00135 -0.00053
Cl14 -0.13837 -0.08408 0.07998
Cl15 0.00072 0.00085 0.00009
Cl16 -0.00046 0.00032 0.00007
Cl17 -0.00076 -0.00010 -0.00124
Cl18 0.00062 0.00006 0.00046
Cl19 0.00010 0.00004 -0.00023
Cl20 -0.00041 -0.00064 0.00019
Cl21 -0.00009 0.00088 -0.00041
Cl22 -0.00047 -0.00094 0.00047
Cl23 -0.00009 -0.00024 -0.00045
Cl24 0.00011 -0.00005 0.00035
Xe1 0.00012 0.00001 0.00009
Xe2 0.00001 -0.00011 -0.00019
Xe3 0.00016 0.00006 -0.00002
Xe4 -0.00020 -0.00034 -0.00007
Xe5 0.00018 -0.00019 -0.00023
Xe6 0.00013 0.00011 -0.00010
Xe7 -0.00024 -0.00056 -0.00080
Xe8 -0.00007 -0.00031 -0.00021
Xe9 -0.00017 0.00042 0.00020
Xe10 -0.00243 -0.00173 0.00162

Cl11 moved by 0.00016 0.01500 -0.00002
Be1 0.00010 -0.00042 -0.00010
Be2 -0.00007 -0.00036 -0.00009
Cl1 0.00004 0.00042 0.00034
Cl2 0.00013 0.00024 0.00001
Cl3 0.00013 -0.00007 0.00026
Cl4 -0.00010 0.00038 0.00002
Cl5 0.00003 -0.00022 -0.00011
Cl6 0.00046 0.00043 0.00013
Cl7 -0.00023 0.00032 -0.00109
Cl8 -0.00127 0.00194 0.00118
Cl9 0.00005 0.00011 0.00020
Cl10 -0.00001 0.00016 -0.00027
Cl11 -0.08802 -0.06447 0.05371
Cl12 -0.00041 -0.00081 0.00048
Cl13 0.00033 0.00123 -0.00048
Cl14 0.08723 0.05868 -0.05326
Cl15 0.00003 0.00029 0.00031
Cl16 -0.00026 0.00017 0.00006
Cl17 -0.00097 0.00011 -0.00121
Cl18 0.00080 -0.00013 0.00060
Cl19 0.00026 0.00017 0.00056
Cl20 -0.00014 -0.00039 -0.00006
Cl21 0.00002 0.00109 -0.00054
Cl22 -0.00045 -0.00106 0.00051
Cl23 0.00001 -0.00011 -0.00036
Cl24 0.00004 -0.00011 0.00025
Xe1 0.00012 0.00015 0.00018
Xe2 0.00000 -0.00011 -0.00020
Xe3 0.00002 -0.00002 0.00010
Xe4 -0.00018 -0.00026 -0.00016
Xe5 0.00021 -0.00017 -0.00025
Xe6 0.00013 0.00011 -0.00010
Xe7 0.00052 0.00061 0.00042
Xe8 -0.00013 -0.00026 0.00037
Xe9 -0.00073 0.00066 0.00047
Xe10 0.00232 0.00171 -0.00187

Cl11 moved by -0.00016 -0.01500 0.00002
Be1 0.00011 -0.00013 0.00017
Be2 -0.00008 -0.00006 0.00018
Cl1 0.00005 0.00017 0.00026
Cl2 0.00016 0.00018 -0.00017
Cl3 0.00013 -0.00010 0.00008
Cl4 -0.00010 0.00015 -0.00006
Cl5 0.00014 -0.00018 -0.00018
Cl6 0.00043 0.00046 0.00010
Cl7 0.00022 -0.00092 0.00152
Cl8 0.00105 -0.00202 -0.00039
Cl9 0.00016 0.00000 0.00015
Cl10 -0.00068 -0.00017 -0.00015
Cl11 0.08715 0.06534 -0.05242
Cl12 -0.00052 -0.00085 0.00054
Cl13 0.00037 0.00130 -0.00050
Cl14 -0.08553 -0.05943 0.05109
Cl15 0.00032 0.00051 0.00022
Cl16 -0.00046 0.00042 0.00003
Cl17 -0.00090 0.00002 -0.00123
Cl18 0.00073 -0.00006 0.00053
Cl19 0.00012 -0.00003 0.00003
Cl20 -0.00031 -0.00050 0.00002
Cl21 -0.00002 0.00101 -0.00049
Cl22 -0.00045 -0.00101 0.00049
Cl23 -0.00006 -0.00017 -0.00040
Cl24 0.00008 -0.00006 0.00031
Xe1 0.00016 -0.00013 0.00016
Xe2 0.00001 -0.00010 -0.00019
Xe3 0.00010 0.00002 0.00004
Xe4 -0.00021 -0.00031 -0.00011
Xe5 0.00021 -0.00017 -0.00025
Xe6 0.00013 0.00011 -0.00009
Xe7 -0.00032 -0.00019 -0.00058
Xe8 -0.00007 -0.00042 -0.00031
Xe9 0.00069 -0.00092 -0.00045
Xe10 -0.00282 -0.00176 0.00204

Cl11 moved by 0.00129 0.00433 0.01430
Be1 0.00008 -0.00022 0.00010
Be2 -0.00005 -0.00015 0.00011
Cl1 0.00005 0.00024 0.00028
Cl2 0.00016 0.00019 -0.00014
Cl3 0.00013 -0.00009 0.00013
Cl4 -0.00010 0.00022 -0.00005
Cl5 0.00011 -0.00019 -0.00018
Cl6 0.00043 0.00046 0.00011
Cl7 0.00060 -0.00131 0.00144
Cl8 0.00159 0.00110 0.00134
Cl9 0.00014 0.00004 0.00015
Cl10 -0.00069 -0.00015 -0.00011
Cl11 0.03942 0.02430 -0.03372
Cl12 -0.00049 -0.00084 0.00054
Cl13 0.00035 0.00127 -0.00051
Cl14 -0.03984 -0.02392 0.02787
Cl15 0.00033 0.00053 0.00019
Cl16 -0.00042 0.00031 0.00007
Cl17 -0.00090 0.00002 -0.00123
Cl18 0.00070 -0.00003 0.00051
Cl19 -0.00016 -0.00016 0.00038
Cl20 -0.00032 -0.00049 0.00057
Cl21 -0.00001 0.00103 -0.00051
Cl22 -0.00044 -0.00102 0.00050
Cl23 -0.00005 -0.00019 -0.00040
Cl24 0.00008 -0.00007 0.00030
Xe1 0.00016 0.00005 0.00019
Xe2 0.00001 -0.00011 -0.00019
Xe3 0.00009 0.00001 0.00004
Xe4 -0.00019 -0.00031 -0.00011
Xe5 0.00021 -0.00019 -0.00024
Xe6 0.00013 0.00011 -0.00011
Xe7 0.00087 0.00062 0.00039
Xe8 0.00003 -0.00011 0.00123
Xe9 -0.00052 0.00034 0.00039
Xe10 -0.00148 -0.00131 0.00068

Cl11 moved by -0.00129 -0.00433 -0.01430
Be1 0.00013 -0.00033 -0.00003
Be2 -0.00010 -0.00027 -0.00002
Cl1 0.00004 0.00036 0.00032
Cl2 0.00013 0.00022 -0.00001
Cl3 0.00013 -0.00008 0.00021
Cl4 -0.00010 0.00031 0.00001
Cl5 0.00006 -0.00021 -0.00011
Cl6 0.00046 0.00043 0.00011
Cl7 -0.00059 0.00065 -0.00103
Cl8 -0.00184 -0.00104 -0.00044
Cl9 0.00007 0.00007 0.00020
Cl10 0.00001 0.00014 -0.00032
Cl11 -0.03694 -0.02347 0.03202
Cl12 -0.00044 -0.00082 0.00049
Cl13 0.00034 0.00125 -0.00047
Cl14 0.03815 0.02310 -0.02715
Cl15 0.00002 0.00027 0.00034
Cl16 -0.00029 0.00028 0.00002
Cl17 -0.00097 0.00011 -0.00121
Cl18 0.00082 -0.00016 0.00062
Cl19 0.00054 0.00029 0.00014
Cl20 -0.00013 -0.00041 -0.00062
Cl21 0.00001 0.00107 -0.00052
Cl22 -0.00046 -0.00105 0.00050
Cl23 0.00000 -0.00009 -0.00036
Cl24 0.00004 -0.00010 0.00026
Xe1 0.00012 -0.00001 0.00014
Xe2 0.00001 -0.00010 -0.00019
Xe3 0.00003 -0.00002 0.00009
Xe4 -0.00019 -0.00026 -0.00015
Xe5 0.00022 -0.00015 -0.00025
Xe6 0.00013 0.00012 -0.00008
Xe7 -0.00068 -0.00020 -0.00054
Xe8 -0.00023 -0.00056 -0.00109
Xe9 0.00050 -0.00062 -0.00039
Xe10 0.00099 0.00125 -0.00050

Cl12 moved by 0.01500 -0.00002 0.00003
Be1 -0.00074 -0.00006 -0.00064
Be2 0.00055 0.00025 -0.00041
Cl1 0.00003 0.00026 0.00043
Cl2 0.00028 0.00013 0.00014
Cl3 0.00015 -0.00046 0.00049
Cl4 0.00079 0.00151 -0.00019
Cl5 -0.00099 0.00014 0.00314
Cl6 0.00318 -0.00155 -0.00314
Cl7 -0.00019 -0.00031 0.00023
Cl8 -0.00012 -0.00003 0.00042
Cl9 0.00012 0.00006 0.00014
Cl10 -0.00020 -0.00001 -0.00010
Cl11 0.00114 0.00045 -0.00028
Cl12 -0.06852 -0.09499 0.05213
Cl13 0.06358 0.09766 -0.05331
Cl14 -0.00074 -0.00045 -0.00015
Cl15 0.00031 0.00048 0.00004
Cl16 -0.00034 0.00027 0.00006
Cl17 -0.00106 0.00012 -0.00128
Cl18 0.00081 -0.00016 0.00058
Cl19 0.00065 0.00039 0.00032
Cl20 0.00015 -0.00111 0.00130
Cl21 0.00032 0.00104 -0.00067
Cl22 -0.00045 -0.00077 0.00055
Cl23 -0.00002 -0.00018 -0.00038
Cl24 0.00006 -0.00004 0.00027
Xe1 0.00014 0.00002 0.00015
Xe2 0.00006 -0.00009 0.00003
Xe3 0.00047 -0.00028 0.00132
Xe4 0.00010 -0.00058 -0.00023
Xe5 0.00020 -0.00016 -0.00022
Xe6 0.00056 -0.00117 -0.00081
Xe7 0.00004 0.00020 -0.00005
Xe8 -0.00008 -0.00035 0.00004
Xe9 0.00000 -0.00014 0.00001
Xe10 -0.00024 -0.00006 0.00009

Cl12 moved by -0.01500 0.00002 -0.00003
Be1 0.00095 -0.00048 0.00071
Be2 -0.00071 -0.00066 0.00050
Cl1 0.00006 0.00034 0.00017
Cl2 0.00001 0.00029 -0.00029
Cl3 0.00011 0.00028 -0.00015
Cl4 -0.00099 -0.00099 0.00014
Cl5 0.00116 -0.00061 -0.00350
Cl6 -0.00237 0.00256 0.00348
Cl7 0.00021 -0.00030 0.00017
Cl8 -0.00013 0.00006 0.00037
Cl9 0.00009 0.00005 0.00021
Cl10 -0.00049 0.00000 -0.00032
Cl11 0.00096 0.00034 -0.00018
Cl12 0.06780 0.09654 -0.05306
Cl13 -0.06301 -0.09835 0.05417
Cl14 -0.00059 -0.00033 -0.00025
Cl15 0.00005 0.00032 0.00049
Cl16 -0.00038 0.00033 0.00003
Cl17 -0.00081 0.00001 -0.00116
Cl18 0.00072 -0.00004 0.00055
Cl19 -0.00026 -0.00025 0.00026
Cl20 -0.00059 0.00021 -0.00131
Cl21 -0.00033 0.00105 -0.00035
Cl22 -0.00044 -0.00130 0.00045
Cl23 -0.00003 -0.00010 -0.00038
Cl24 0.00006 -0.00013 0.00029
Xe1 0.00014 0.00002 0.00018
Xe2 -0.00005 -0.00012 -0.00041
Xe3 -0.00037 0.00027 -0.00115
Xe4 -0.00049 0.00003 -0.00003
Xe5 0.00023 -0.00018 -0.00027
Xe6 -0.00029 0.00138 0.00061
Xe7 0.00016 0.00024 -0.00008
Xe8 -0.00012 -0.00033 0.00002
Xe9 0.00000 -0.00014 -0.00001
Xe10 -0.00026 -0.00001 0.00011

Cl12 moved by 0.00016 0.01500 -0.00002
Be1 -0.00031 -0.00112 -0.00016
Be2 0.00000 -0.00078 0.00027
Cl1 -0.00001 0.00061 0.00036
Cl2 0.00035 0.00046 -0.00035
Cl3 0.00005 0.00050 0.00020
Cl4 0.00152 0.00201 -0.00012
Cl5 0.00033 0.00080 -0.00111
Cl6 -0.00177 0.00194 0.00225
Cl7 -0.00019 -0.00032 0.00022
Cl8 -0.00018 -0.00003 0.00043
Cl9 0.00015 0.00005 0.00014
Cl10 -0.00011 0.00002 -0.00013
Cl11 0.00114 0.00042 -0.00026
Cl12 -0.09413 -0.16149 0.08308
Cl13 0.09585 0.15547 -0.08508
Cl14 -0.00064 -0.00037 -0.00021
Cl15 0.00013 0.00043 0.00013
Cl16 -0.00034 0.00026 0.00004
Cl17 -0.00101 0.00009 -0.00122
Cl18 0.00078 -0.00011 0.00055
Cl19 0.00064 0.00052 -0.00058
Cl20 -0.00024 -0.00069 0.00059
Cl21 -0.00052 0.00038 0.00014
Cl22 -0.00012 -0.00079 0.00021
Cl23 -0.00005 -0.00012 -0.00041
Cl24 0.00008 -0.00015 0.00033
Xe1 0.00015 0.00002 0.00016
Xe2 0.00000 -0.00001 0.00005
Xe3 -0.00006 0.00121 0.00016
Xe4 -0.00060 0.00012 0.00000
Xe5 0.00017 -0.00014 -0.00020
Xe6 -0.00066 0.00118 0.00045
Xe7 -0.00001 0.00016 0.00000
Xe8 -0.00009 -0.00035 0.00003
Xe9 0.00000 -0.00014 0.00000
Xe10 -0.00031 -0.00004 0.00005

Cl12 moved by -0.00016 -0.01500 0.00002
Be1 0.00052 0.00059 0.00023
Be2 -0.00016 0.00039 -0.00017
Cl1 0.00011 -0.00002 0.00024
Cl2 -0.00006 -0.00004 0.00019
Cl3 0.00021 -0.00068 0.00013
Cl4 -0.00172 -0.00149 0.00008
Cl5 -0.00015 -0.00111 0.00081
Cl6 0.00259 -0.00104 -0.00197
Cl7 0.00021 -0.00029 0.00017
Cl8 -0.00007 0.00006 0.00036
Cl9 0.00006 0.00006 0.00021
Cl10 -0.00057 -0.00003 -0.00029
Cl11 0.00096 0.00038 -0.00020
Cl12 0.09991 0.16704 -0.08796
Cl13 -0.10180 -0.16022 0.08994
Cl14 -0.00070 -0.00041 -0.00019
Cl15 0.00022 0.00037 0.00041
Cl16 -0.00037 0.00033 0.00005
Cl17 -0.00087 0.00005 -0.00121
Cl18 0.00075 -0.00009 0.00058
Cl19 -0.00026 -0.00037 0.00118
Cl20 -0.00022 -0.00022 -0.00065
Cl21 0.00051 0.00171 -0.00116
Cl22 -0.00078 -0.00128 0.00079
Cl23 0.00000 -0.00016 -0.00035
Cl24 0.00005 -0.00003 0.00022
Xe1 0.00014 0.00002 0.00017
Xe2 0.00001 -0.00020 -0.00043
Xe3 0.00015 -0.00121 0.00001
Xe4 0.00021 -0.00068 -0.00026
Xe5 0.00025 -0.00019 -0.00030
Xe6 0.00096 -0.00100 -0.00066
Xe7 0.00021 0.00027 -0.00014
Xe8 -0.00011 -0.00032 0.00003
Xe9 0.00000 -0.00015 0.00000
Xe10 -0.00019 -0.00003 0.00015

Cl12 moved by 0.00129 0.00433 0.01430
Be1 0.00016 -0.00077 0.00035
Be2 -0.00008 -0.00085 0.00050
Cl1 0.00003 0.00062 0.00028
Cl2 0.00016 0.00038 -0.00043
Cl3 0.00003 0.00032 -0.00017
Cl4 0.00005 0.00090 -0.00020
Cl5 0.00342 -0.00070 -0.00145
Cl6 -0.00323 0.00238 0.00228
Cl7 0.00016 -0.00030 0.00017
Cl8 -0.00015 0.00005 0.00037
Cl9 0.00009 0.00006 0.00020
Cl10 -0.00038 0.00004 -0.00035
Cl11 0.00102 0.00038 -0.00020
Cl12 0.01592 0.02427 -0.01949
Cl13 -0.01633 -0.02654 0.01490
Cl14 -0.00063 -0.00036 -0.00024
Cl15 0.00006 0.00031 0.00053
Cl16 -0.00035 0.00030 0.00003
Cl17 -0.00085 0.00002 -0.00116
Cl18 0.00073 -0.00004 0.00055
Cl19 0.00001 -0.00009 0.00134
Cl20 0.00059 -0.00091 0.00158
Cl21 -0.00015 0.00104 -0.00033
Cl22 -0.00042 -0.00120 0.00050
Cl23 -0.00003 -0.00010 -0.00039
Cl24 0.00007 -0.00014 0.00030
Xe1 0.00014 0.00002 0.00017
Xe2 0.00004 -0.00003 0.00039
Xe3 0.00121 0.00028 -0.00025
Xe4 -0.00051 0.00004 -0.00001
Xe5 0.00022 -0.00016 -0.00025
Xe6 -0.00075 0.00109 0.00052
Xe7 0.00011 0.00024 -0.00009
Xe8 -0.00011 -0.00035 0.00002
Xe9 0.00000 -0.00015 -0.00002
Xe10 -0.00025 -0.00004 0.00005

Cl12 moved by -0.00129 -0.00433 -0.01430
Be1 0.00005 0.00022 -0.00028
Be2 -0.00008 0.00043 -0.00041
Cl1 0.00006 -0.00003 0.00032
Cl2 0.00013 0.00004 0.00028
Cl3 0.00023 -0.00049 0.00050
Cl4 -0.00025 -0.00037 0.00016
Cl5 -0.00321 0.00024 0.00121
Cl6 0.00402 -0.00140 -0.00203
Cl7 -0.00014 -0.00031 0.00022
Cl8 -0.00010 -0.00002 0.00041
Cl9 0.00012 0.00005 0.00016
Cl10 -0.00031 -0.00005 -0.00008
Cl11 0.00108 0.00041 -0.00026
Cl12 -0.01753 -0.02684 0.02162
Cl13 0.01770 0.03006 -0.01707
Cl14 -0.00071 -0.00042 -0.00016
Cl15 0.00030 0.00049 0.00001
Cl16 -0.00036 0.00030 0.00006
Cl17 -0.00102 0.00011 -0.00128
Cl18 0.00080 -0.00015 0.00058
Cl19 0.00037 0.00024 -0.00077
Cl20 -0.00097 -0.00001 -0.00151
Cl21 0.00015 0.00106 -0.00070
Cl22 -0.00048 -0.00087 0.00050
Cl23 -0.00002 -0.00018 -0.00037
Cl24 0.00006 -0.00003 0.00026
Xe1 0.00014 0.00002 0.00016
Xe2 -0.00003 -0.00019 -0.00083
Xe3 -0.00112 -0.00030 0.00036
Xe4 0.00011 -0.00060 -0.00025
Xe5 0.00021 -0.00018 -0.00024
Xe6 0.00104 -0.00091 -0.00073
Xe7 0.00009 0.00020 -0.00005
Xe8 -0.00009 -0.00033 0.00004
Xe9 0.00000 -0.00014 0.00002
Xe10 -0.00024 -0.00004 0.00014

Cl13 moved by 0.01500 -0.00002 0.00003
Be1 0.00234 0.00090 0.00116
Be2 -0.00184 0.00044 0.00075
Cl1 0.00007 -0.00062 -0.00003
Cl2 -0.00008 -0.00002 0.00000
Cl3 0.00009 0.00014 -0.00033
Cl4 -0.00045 -0.00174 -0.00091
Cl5 0.00132 -0.00116 -0.00119
Cl6 -0.00013 0.00035 0.00052
Cl7 0.00013 -0.00029 0.00018
Cl8 -0.00011 0.00003 0.00037
Cl9 0.00010 0.00005 0.00019
Cl10 -0.00040 0.00002 -0.00030
Cl11 0.00100 0.00038 -0.00021
Cl12 0.06289 0.09845 -0.05343
Cl13 -0.06811 -0.09978 0.05394
Cl14 -0.00065 -0.00037 -0.00019
Cl15 0.00009 0.00033 0.00043
Cl16 -0.00037 0.00032 0.00005
Cl17 -0.00094 0.00009 -0.00124
Cl18 0.00078 -0.00013 0.00059
Cl19 0.00071 -0.00014 0.00038
Cl20 0.00058 0.00026 0.00013
Cl21 0.00008 0.00128 -0.00067
Cl22 -0.00052 -0.00123 0.00058
Cl23 -0.00002 -0.00015 -0.00037
Cl24 0.00005 -0.00006 0.00026
Xe1 0.00015 0.00002 0.00017
Xe2 0.00002 -0.00011 -0.00023
Xe3 0.00158 0.00193 -0.00228
Xe4 -0.00013 -0.00033 -0.00016
Xe5 0.00022 -0.00017 -0.00026
Xe6 0.00171 0.00153 0.00204
Xe7 0.00018 0.00025 -0.00010
Xe8 -0.00010 -0.00033 0.00004
Xe9 0.00000 -0.00014 -0.00001
Xe10 -0.00023 -0.00003 0.00012

Cl13 moved by -0.01500 0.00002 -0.00003
Be1 -0.00217 -0.00148 -0.00111
Be2 0.00172 -0.00087 -0.00067
Cl1 0.00003 0.00124 0.00064
Cl2 0.00037 0.00044 -0.00016
Cl3 0.00017 -0.00030 0.00068
Cl4 0.00026 0.00230 0.00089
Cl5 -0.00111 0.00073 0.00085
Cl6 0.00099 0.00057 -0.00026
Cl7 -0.00010 -0.00032 0.00021
Cl8 -0.00014 -0.00001 0.00041
Cl9 0.00011 0.00007 0.00017
Cl10 -0.00029 -0.00003 -0.00012
Cl11 0.00110 0.00042 -0.00024
Cl12 -0.06369 -0.09681 0.05263
Cl13 0.06866 0.09899 -0.05309
Cl14 -0.00068 -0.00041 -0.00021
Cl15 0.00027 0.00047 0.00010
Cl16 -0.00034 0.00027 0.00004
Cl17 -0.00092 0.00004 -0.00120
Cl18 0.00074 -0.00006 0.00053
Cl19 -0.00033 0.00030 0.00017
Cl20 -0.00100 -0.00113 -0.00009
Cl21 -0.00008 0.00081 -0.00036
Cl22 -0.00038 -0.00084 0.00042
Cl23 -0.00003 -0.00013 -0.00039
Cl24 0.00007 -0.00012 0.00030
Xe1 0.00014 0.00002 0.00016
Xe2 -0.00001 -0.00011 -0.00016
Xe3 -0.00147 -0.00195 0.00243
Xe4 -0.00026 -0.00024 -0.00011
Xe5 0.00020 -0.00017 -0.00023
Xe6 -0.00148 -0.00134 -0.00229
Xe7 0.00002 0.00019 -0.00003
Xe8 -0.00011 -0.00035 0.00003
Xe9 0.00000 -0.00014 0.00001
Xe10 -0.00026 -0.00005 0.00008

Cl13 moved by 0.00016 0.01500 -0.00002
Be1 0.00137 0.00151 0.00090
Be2 -0.00070 0.00135 0.00014
Cl1 0.00013 -0.00041 0.00013
Cl2 -0.00021 -0.00036 0.00025
Cl3 0.00015 0.00091 -0.00010
Cl4 -0.00130 -0.00110 -0.00104
Cl5 -0.00110 0.00496 0.00105
Cl6 0.00093 -0.00069 -0.00041
Cl7 0.00016 -0.00028 0.00019
Cl8 -0.00009 0.00004 0.00036
Cl9 0.00010 0.00003 0.00018
Cl10 -0.00049 -0.00002 -0.00029
Cl11 0.00096 0.00036 -0.00020
Cl12 0.10207 0.16065 -0.08904
Cl13 -0.10362 -0.16823 0.09028
Cl14 -0.00066 -0.00036 -0.00021
Cl15 0.00020 0.00036 0.00041
Cl16 -0.00039 0.00034 0.00006
Cl17 -0.00086 0.00003 -0.00124
Cl18 0.00077 -0.00011 0.00059
Cl19 -0.00034 -0.00055 0.00010
Cl20 0.00002 0.00013 -0.00069
Cl21 0.00022 0.00166 -0.00084
Cl22 -0.00065 -0.00117 0.00065
Cl23 -0.00002 -0.00017 -0.00035
Cl24 0.00004 -0.00003 0.00024
Xe1 0.00015 0.00002 0.00017
Xe2 0.00001 -0.00009 -0.00023
Xe3 0.00200 0.00130 -0.00194
Xe4 0.00001 -0.00048 -0.00022
Xe5 0.00023 -0.00018 -0.00027
Xe6 0.00102 0.00080 0.00137
Xe7 0.00023 0.00026 -0.00012
Xe8 -0.00012 -0.00032 0.00001
Xe9 0.00000 -0.00014 -0.00001
Xe10 -0.00021 -0.00004 0.00010

Cl13 moved by -0.00016 -0.01500 0.00002
Be1 -0.00120 -0.00211 -0.00086
Be2 0.00055 -0.00181 -0.00005
Cl1 -0.00004 0.00102 0.00047
Cl2 0.00052 0.00079 -0.00041
Cl3 0.00011 -0.00115 0.00044
Cl4 0.00115 0.00166 0.00103
Cl5 0.00119 -0.00517 -0.00128
Cl6 0.00000 0.00156 0.00060
Cl7 -0.00013 -0.00033 0.00020
Cl8 -0.00017 -0.00001 0.00042
Cl9 0.00011 0.00008 0.00017
Cl10 -0.00020 0.00001 -0.00013
Cl11 0.00114 0.00043 -0.00026
Cl12 -0.09633 -0.15503 0.08424
Cl13 0.09768 0.16344 -0.08547
Cl14 -0.00068 -0.00042 -0.00019
Cl15 0.00015 0.00044 0.00012
Cl16 -0.00032 0.00025 0.00003
Cl17 -0.00101 0.00010 -0.00120
Cl18 0.00075 -0.00008 0.00054
Cl19 0.00072 0.00070 0.00048
Cl20 -0.00047 -0.00102 0.00062
Cl21 -0.00022 0.00044 -0.00019
Cl22 -0.00025 -0.00090 0.00035
Cl23 -0.00003 -0.00011 -0.00041
Cl24 0.00009 -0.00014 0.00032
Xe1 0.00013 0.00002 0.00016
Xe2 0.00000 -0.00012 -0.00016
Xe3 -0.00190 -0.00134 0.00211
Xe4 -0.00039 -0.00009 -0.00005
Xe5 0.00019 -0.00016 -0.00023
Xe6 -0.00077 -0.00057 -0.00158
Xe7 -0.00003 0.00018 -0.00002
Xe8 -0.00008 -0.00035 0.00005
Xe9 0.00000 -0.00015 0.00001
Xe10 -0.00028 -0.00004 0.00010

Cl13 moved by 0.00129 0.00433 0.01430
Be1 -0.00013 -0.00022 -0.00013
Be2 -0.00001 0.00023 -0.00045
Cl1 0.00006 0.00029 0.00034
Cl2 0.00007 0.00020 0.00019
Cl3 0.00030 0.00018 0.00058
Cl4 -0.00045 -0.00047 0.00047
Cl5 -0.00163 0.00215 0.00064
Cl6 0.00123 0.00008 -0.00030
Cl7 -0.00006 -0.00031 0.00022
Cl8 -0.00012 0.00000 0.00040
Cl9 0.00013 0.00004 0.00016
Cl10 -0.00035 -0.00005 -0.00013
Cl11 0.00106 0.00039 -0.00025
Cl12 -0.01838 -0.03043 0.01737
Cl13 0.01726 0.02882 -0.02638
Cl14 -0.00065 -0.00037 -0.00018
Cl15 0.00027 0.00048 0.00010
Cl16 -0.00037 0.00031 0.00005
Cl17 -0.00092 0.00006 -0.00124
Cl18 0.00077 -0.00012 0.00056
Cl19 0.00193 0.00031 0.00338
Cl20 -0.00077 -0.00102 0.00133
Cl21 -0.00009 0.00096 -0.00038
Cl22 -0.00042 -0.00091 0.00042
Cl23 -0.00003 -0.00015 -0.00038
Cl24 0.00006 -0.00007 0.00027
Xe1 0.00015 0.00003 0.00016
Xe2 0.00001 -0.00008 -0.00041
Xe3 -0.00140 -0.00121 0.00116
Xe4 -0.00019 -0.00030 -0.00014
Xe5 0.00021 -0.00016 -0.00025
Xe6 0.00271 0.00168 0.00284
Xe7 0.00012 0.00022 -0.00010
Xe8 -0.00009 -0.00034 0.00003
Xe9 0.00000 -0.00014 -0.00001
Xe10 -0.00026 -0.00007 0.00005

Cl13 moved by -0.00129 -0.00433 -0.01430
Be1 0.00037 -0.00029 0.00022
Be2 -0.00017 -0.00062 0.00056
Cl1 0.00004 0.00029 0.00025
Cl2 0.00021 0.00021 -0.00034
Cl3 -0.00004 -0.00036 -0.00026
Cl4 0.00020 0.00093 -0.00054
Cl5 0.00177 -0.00256 -0.00093
Cl6 -0.00035 0.00084 0.00052
Cl7 0.00009 -0.00030 0.00017
Cl8 -0.00013 0.00003 0.00039
Cl9 0.00009 0.00007 0.00019
Cl10 -0.00034 0.00004 -0.00029
Cl11 0.00104 0.00040 -0.00021
Cl12 0.01681 0.02787 -0.01521
Cl13 -0.01583 -0.02526 0.02416
Cl14 -0.00068 -0.00040 -0.00022
Cl15 0.00008 0.00032 0.00043
Cl16 -0.00034 0.00029 0.00004
Cl17 -0.00094 0.00007 -0.00120
Cl18 0.00076 -0.00008 0.00057
Cl19 -0.00147 -0.00017 -0.00268
Cl20 0.00033 0.00011 -0.00129
Cl21 0.00009 0.00113 -0.00065
Cl22 -0.00048 -0.00115 0.00058
Cl23 -0.00002 -0.00014 -0.00038
Cl24 0.00007 -0.00010 0.00028
Xe1 0.00013 0.00001 0.00017
Xe2 0.00001 -0.00014 0.00003
Xe3 0.00151 0.00120 -0.00102
Xe4 -0.00020 -0.00027 -0.00012
Xe5 0.00022 -0.00018 -0.00024
Xe6 -0.00255 -0.00153 -0.00314
Xe7 0.00008 0.00022 -0.00004
Xe8 -0.00012 -0.00034 0.00004
Xe9 0.00000 -0.00015 0.00000
Xe10 -0.00024 -0.00001 0.00015

Cl14 moved by 0.01500 -0.00002 0.00003
Be1 0.00004 -0.00009 0.00014
Be2 -0.00002 -0.00001 0.00015
Cl1 0.00005 0.00012 0.00025
Cl2 0.00017 0.00014 -0.00017
Cl3 0.00013 -0.00011 0.00012
Cl4 -0.00010 0.00014 -0.00006
Cl5 0.00022 -0.00032 -0.00019
Cl6 0.00038 0.00054 0.00016
Cl7 -0.00007 -0.00010 -0.00009
Cl8 0.00435 0.00322 -0.00345
Cl9 0.00031 -0.00014 0.00006
Cl10 -0.00075 -0.00017 -0.00016
Cl11 0.13876 0.08208 -0.07659
Cl12 -0.00054 -0.00079 0.00055
Cl13 0.00036 0.00127 -0.00048
Cl14 -0.14708 -0.08351 0.07796
Cl15 0.00039 0.00052 0.00023
Cl16 -0.00073 0.00066 0.00019
Cl17 -0.00098 0.00007 -0.00124
Cl18 0.00073 -0.00008 0.00054
Cl19 0.00030 0.00031 0.00082
Cl20 -0.00009 -0.00038 -0.00043
Cl21 0.00003 0.00110 -0.00056
Cl22 -0.00041 -0.00105 0.00053
Cl23 -0.00005 -0.00017 -0.00040
Cl24 0.00010 -0.00006 0.00031
Xe1 0.00014 0.00007 0.00013
Xe2 0.00002 -0.00010 -0.00018
Xe3 0.00008 0.00000 0.00004
Xe4 -0.00024 -0.00039 -0.00005
Xe5 0.00024 -0.00020 -0.00028
Xe6 0.00013 0.00011 -0.00010
Xe7 0.00077 -0.00149 -0.00090
Xe8 -0.00005 -0.00037 0.00002
Xe9 0.00059 0.00125 0.00143
Xe10 0.00281 -0.00204 0.00167

Cl14 moved by -0.01500 0.00002 -0.00003
Be1 0.00016 -0.00046 -0.00007
Be2 -0.00013 -0.00041 -0.00006
Cl1 0.00004 0.00047 0.00034
Cl2 0.00012 0.00027 0.00001
Cl3 0.00013 -0.00006 0.00022
Cl4 -0.00010 0.00039 0.00002
Cl5 -0.00005 -0.00008 -0.00010
Cl6 0.00050 0.00036 0.00007
Cl7 0.00007 -0.00050 0.00047
Cl8 -0.00455 -0.00320 0.00424
Cl9 -0.00010 0.00025 0.00029
Cl10 0.00006 0.00016 -0.00026
Cl11 -0.14333 -0.08726 0.08180
Cl12 -0.00039 -0.00086 0.00047
Cl13 0.00034 0.00125 -0.00050
Cl14 0.15248 0.08872 -0.08405
Cl15 -0.00003 0.00028 0.00031
Cl16 0.00001 -0.00006 -0.00010
Cl17 -0.00089 0.00006 -0.00120
Cl18 0.00079 -0.00011 0.00059
Cl19 0.00006 -0.00018 -0.00023
Cl20 -0.00036 -0.00051 0.00039
Cl21 -0.00003 0.00100 -0.00047
Cl22 -0.00049 -0.00102 0.00047
Cl23 0.00000 -0.00011 -0.00036
Cl24 0.00003 -0.00011 0.00025
Xe1 0.00014 -0.00003 0.00020
Xe2 0.00000 -0.00011 -0.00020
Xe3 0.00004 -0.00001 0.00009
Xe4 -0.00015 -0.00018 -0.00021
Xe5 0.00018 -0.00014 -0.00022
Xe6 0.00013 0.00011 -0.00009
Xe7 -0.00057 0.00192 0.00075
Xe8 -0.00015 -0.00031 0.00005
Xe9 -0.00058 -0.00152 -0.00141
Xe10 -0.00338 0.00196 -0.00148

Cl14 moved by 0.00016 0.01500 -0.00002
Be1 0.00012 -0.00011 -0.00001
Be2 -0.00009 -0.00005 0.00000
Cl1 0.00004 0.00018 0.00030
Cl2 0.00014 0.00015 -0.00001
Cl3 0.00013 -0.00012 0.00021
Cl4 -0.00010 0.00015 -0.00002
Cl5 0.00017 -0.00027 -0.00015
Cl6 0.00040 0.00050 0.00014
Cl7 0.00033 -0.00027 0.00040
Cl8 0.00107 0.00009 -0.00121
Cl9 0.00019 -0.00018 0.00017
Cl10 -0.00051 -0.00008 -0.00019
Cl11 0.08794 0.05939 -0.05030
Cl12 -0.00053 -0.00081 0.00054
Cl13 0.00037 0.00129 -0.00049
Cl14 -0.08708 -0.06653 0.04807
Cl15 0.00026 0.00046 0.00025
Cl16 -0.00054 0.00051 -0.00003
Cl17 -0.00097 0.00007 -0.00123
Cl18 0.00073 -0.00008 0.00054
Cl19 0.00057 0.00053 0.00062
Cl20 -0.00025 -0.00040 -0.00031
Cl21 0.00002 0.00108 -0.00054
Cl22 -0.00041 -0.00104 0.00052
Cl23 -0.00003 -0.00014 -0.00038
Cl24 0.00006 -0.00007 0.00027
Xe1 0.00014 0.00009 0.00017
Xe2 0.00002 -0.00010 -0.00019
Xe3 0.00007 0.00000 0.00005
Xe4 -0.00022 -0.00033 -0.00009
Xe5 0.00024 -0.00020 -0.00027
Xe6 0.00013 0.00011 -0.00010
Xe7 -0.00115 0.00438 0.00162
Xe8 -0.00006 -0.00032 -0.00001
Xe9 0.00156 0.00139 0.00175
Xe10 -0.00278 0.00076 -0.00008

Cl14 moved by -0.00016 -0.01500 0.00002
Be1 0.00009 -0.00044 0.00008
Be2 -0.00006 -0.00037 0.00009
Cl1 0.00005 0.00042 0.00030
Cl2 0.00015 0.00027 -0.00014
Cl3 0.00013 -0.00005 0.00013
Cl4 -0.00010 0.00039 -0.00002
Cl5 0.00000 -0.00013 -0.00014
Cl6 0.00049 0.00040 0.00009
Cl7 -0.00032 -0.00034 0.00000
Cl8 -0.00129 -0.00005 0.00197
Cl9 0.00002 0.00029 0.00018
Cl10 -0.00018 0.00007 -0.00023
Cl11 -0.08891 -0.05867 0.05164
Cl12 -0.00040 -0.00084 0.00048
Cl13 0.00032 0.00123 -0.00050
Cl14 0.08877 0.06592 -0.05022
Cl15 0.00010 0.00033 0.00029
Cl16 -0.00018 0.00010 0.00012
Cl17 -0.00090 0.00006 -0.00121
Cl18 0.00079 -0.00011 0.00059
Cl19 -0.00021 -0.00039 -0.00004
Cl20 -0.00020 -0.00049 0.00027
Cl21 -0.00001 0.00102 -0.00049
Cl22 -0.00049 -0.00103 0.00048
Cl23 -0.00002 -0.00014 -0.00038
Cl24 0.00006 -0.00010 0.00029
Xe1 0.00014 -0.00004 0.00016
Xe2 -0.00001 -0.00011 -0.00020
Xe3 0.00004 -0.00001 0.00008
Xe4 -0.00017 -0.00023 -0.00017
Xe5 0.00019 -0.00014 -0.00023
Xe6 0.00013 0.00011 -0.00008
Xe7 0.00144 -0.00412 -0.00185
Xe8 -0.00014 -0.00035 0.00008
Xe9 -0.00152 -0.00164 -0.00170
Xe10 0.00220 -0.00081 0.00029

Cl14 moved by 0.00129 0.00433 0.01430
Be1 0.00015 -0.00034 -0.00010
Be2 -0.00012 -0.00028 -0.00010
Cl1 0.00004 0.00037 0.00034
Cl2 0.00012 0.00022 0.00004
Cl3 0.00013 -0.00009 0.00025
Cl4 -0.00010 0.00031 0.00001
Cl5 0.00004 -0.00016 -0.00012
Cl6 0.00048 0.00042 0.00009
Cl7 -0.00034 -0.00030 -0.00004
Cl8 -0.00129 -0.00108 0.00096
Cl9 0.00008 0.00003 0.00020
Cl10 -0.00015 0.00009 -0.00027
Cl11 -0.04091 -0.02440 0.02739
Cl12 -0.00044 -0.00083 0.00048
Cl13 0.00037 0.00127 -0.00047
Cl14 0.03869 0.01934 -0.03319
Cl15 0.00009 0.00030 0.00032
Cl16 -0.00022 0.00032 0.00009
Cl17 -0.00094 0.00008 -0.00121
Cl18 0.00078 -0.00011 0.00057
Cl19 0.00086 0.00058 0.00149
Cl20 0.00014 -0.00017 -0.00021
Cl21 0.00000 0.00105 -0.00051
Cl22 -0.00045 -0.00104 0.00049
Cl23 0.00000 -0.00010 -0.00036
Cl24 0.00003 -0.00010 0.00025
Xe1 0.00014 0.00002 0.00021
Xe2 0.00002 -0.00011 -0.00019
Xe3 0.00004 -0.00001 0.00008
Xe4 -0.00019 -0.00024 -0.00017
Xe5 0.00021 -0.00016 -0.00024
Xe6 0.00013 0.00011 -0.00010
Xe7 -0.00090 0.00303 0.00099
Xe8 -0.00006 -0.00031 -0.00020
Xe9 0.00216 0.00230 0.00227
Xe10 0.00140 -0.00003 0.00096

Cl14 moved by -0.00129 -0.00433 -0.01430
Be1 0.00006 -0.00021 0.00017
Be2 -0.00004 -0.00014 0.00019
Cl1 0.00005 0.00022 0.00026
Cl2 0.00017 0.00020 -0.00020
Cl3 0.00013 -0.00009 0.00008
Cl4 -0.00009 0.00023 -0.00005
Cl5 0.00012 -0.00023 -0.00018
Cl6 0.00041 0.00047 0.00014
Cl7 0.00036 -0.00033 0.00044
Cl8 0.00104 0.00114 -0.00017
Cl9 0.00013 0.00009 0.00015
Cl10 -0.00054 -0.00010 -0.00015
Cl11 0.04334 0.02519 -0.02897
Cl12 -0.00049 -0.00082 0.00054
Cl13 0.00033 0.00126 -0.00051
Cl14 -0.04043 -0.02011 0.03403
Cl15 0.00027 0.00050 0.00022
Cl16 -0.00049 0.00027 0.00000
Cl17 -0.00093 0.00005 -0.00123
Cl18 0.00075 -0.00009 0.00056
Cl19 -0.00052 -0.00048 -0.00100
Cl20 -0.00061 -0.00075 0.00016
Cl21 0.00001 0.00105 -0.00052
Cl22 -0.00045 -0.00103 0.00051
Cl23 -0.00005 -0.00018 -0.00041
Cl24 0.00009 -0.00007 0.00031
Xe1 0.00015 0.00002 0.00012
Xe2 -0.00001 -0.00011 -0.00019
Xe3 0.00007 0.00001 0.00005
Xe4 -0.00020 -0.00033 -0.00010
Xe5 0.00021 -0.00018 -0.00025
Xe6 0.00012 0.00011 -0.00009
Xe7 0.00114 -0.00266 -0.00114
Xe8 -0.00015 -0.00037 0.00025
Xe9 -0.00208 -0.00250 -0.00221
Xe10 -0.00189 -0.00002 -0.00082

Cl15 moved by 0.01500 -0.00002 0.00003
Be1 0.00011 -0.00009 0.00007
Be2 -0.00008 -0.00003 0.00008
Cl1 0.00005 0.00016 0.00028
Cl2 0.00015 0.00017 -0.00008
Cl3 0.00013 -0.00013 0.00015
Cl4 -0.00012 0.00011 -0.00004
Cl5 0.00019 -0.00010 -0.00024
Cl6 0.00047 0.00041 0.00011
Cl7 0.00744 0.00647 -0.00238
Cl8 -0.00016 -0.00060 -0.00027
Cl9 0.00021 0.00004 0.00007
Cl10 0.15825 0.10164 -0.04955
Cl11 0.00053 0.00026 0.00002
Cl12 -0.00034 -0.00087 0.00039
Cl13 0.00026 0.00129 -0.00040
Cl14 -0.00046 -0.00031 -0.00034
Cl15 -0.16935 -0.10709 0.05188
Cl16 -0.00037 0.00028 0.00009
Cl17 -0.00097 -0.00053 -0.00163
Cl18 0.00090 -0.00018 0.00043
Cl19 0.00022 0.00011 0.00029
Cl20 -0.00025 -0.00049 -0.00001
Cl21 -0.00015 0.00085 -0.00036
Cl22 -0.00003 -0.00077 0.00016
Cl23 -0.00004 -0.00017 -0.00041
Cl24 0.00007 -0.00007 0.00031
Xe1 0.00027 0.00002 0.00045
Xe2 0.00007 -0.00015 -0.00020
Xe3 0.00279 -0.00030 0.00087
Xe4 -0.00021 -0.00026 -0.00012
Xe5 0.00047 0.00040 0.00035
Xe6 0.00012 0.00013 -0.00009
Xe7 0.00009 0.00024 -0.00005
Xe8 -0.00003 -0.00028 0.00009
Xe9 0.00000 -0.00016 0.00000
Xe10 -0.00022 0.00002 0.00008

Cl15 moved by -0.01500 0.00002 -0.00003
Be1 0.00009 -0.00046 0.00000
Be2 -0.00007 -0.00040 0.00001
Cl1 0.00005 0.00044 0.00032
Cl2 0.00014 0.00025 -0.00007
Cl3 0.00013 -0.00004 0.00019
Cl4 -0.00008 0.00043 0.00000
Cl5 -0.00002 -0.00029 -0.00005
Cl6 0.00042 0.00048 0.00012
Cl7 -0.00755 -0.00707 0.00273
Cl8 -0.00004 0.00063 0.00108
Cl9 0.00001 0.00008 0.00029
Cl10 -0.15057 -0.09412 0.04534
Cl11 0.00158 0.00054 -0.00048
Cl12 -0.00059 -0.00077 0.00063
Cl13 0.00044 0.00124 -0.00059
Cl14 -0.00088 -0.00047 -0.00006
Cl15 0.16136 0.10038 -0.04755
Cl16 -0.00034 0.00031 0.00000
Cl17 -0.00090 0.00067 -0.00081
Cl18 0.00064 -0.00002 0.00070
Cl19 0.00016 0.00003 0.00031
Cl20 -0.00020 -0.00040 -0.00004
Cl21 0.00016 0.00124 -0.00068
Cl22 -0.00087 -0.00130 0.00083
Cl23 -0.00001 -0.00011 -0.00035
Cl24 0.00006 -0.00010 0.00025
Xe1 0.00002 0.00002 -0.00011
Xe2 -0.00005 -0.00006 -0.00019
Xe3 -0.00263 0.00027 -0.00071
Xe4 -0.00017 -0.00031 -0.00015
Xe5 -0.00005 -0.00075 -0.00086
Xe6 0.00013 0.00010 -0.00010
Xe7 0.00011 0.00020 -0.00009
Xe8 -0.00017 -0.00040 -0.00002
Xe9 0.00000 -0.00013 0.00000
Xe10 -0.00027 -0.00010 0.00012

Cl15 moved by 0.00016 0.01500 -0.00002
Be1 0.00009 -0.00014 0.00000
Be2 -0.00006 -0.00008 0.00001
Cl1 0.00004 0.00020 0.00031
Cl2 0.00015 0.00018 -0.00005
Cl3 0.00013 -0.00012 0.00021
Cl4 -0.00011 0.00016 -0.00002
Cl5 0.00017 -0.00012 -0.00023
Cl6 0.00045 0.00043 0.00011
Cl7 0.00432 0.00097 -0.00186
Cl8 -0.00034 0.00132 -0.00030
Cl9 0.00020 0.00002 0.00005
Cl10 0.10440 0.07249 -0.03368
Cl11 0.00060 0.00028 -0.00001
Cl12 -0.00039 -0.00079 0.00040
Cl13 0.00028 0.00123 -0.00039
Cl14 -0.00055 -0.00032 -0.00034
Cl15 -0.10765 -0.07838 0.03531
Cl16 -0.00037 0.00028 0.00009
Cl17 -0.00165 0.00175 -0.00022
Cl18 0.00095 -0.00002 0.00069
Cl19 0.00021 0.00010 0.00029
Cl20 -0.00025 -0.00049 0.00000
Cl21 -0.00022 0.00094 -0.00054
Cl22 0.00029 -0.00054 0.00056
Cl23 -0.00004 -0.00017 -0.00042
Cl24 0.00007 -0.00007 0.00031
Xe1 0.00020 0.00013 0.00034
Xe2 -0.00001 -0.00006 -0.00020
Xe3 -0.00121 0.00109 -0.00032
Xe4 -0.00020 -0.00027 -0.00013
Xe5 0.00052 0.00014 0.00005
Xe6 0.00013 0.00011 -0.00009
Xe7 0.00010 0.00025 -0.00005
Xe8 -0.00005 -0.00035 0.00007
Xe9 0.00000 -0.00017 -0.00001
Xe10 -0.00022 0.00002 0.00008

Cl15 moved by -0.00016 -0.01500 0.00002
Be1 0.00012 -0.00041 0.00007
Be2 -0.00010 -0.00034 0.00008
Cl1 0.00005 0.00040 0.00029
Cl2 0.00014 0.00024 -0.00011
Cl3 0.00013 -0.00005 0.00013
Cl4 -0.00009 0.00037 -0.00002
Cl5 -0.00001 -0.00028 -0.00006
Cl6 0.00044 0.00046 0.00012
Cl7 -0.00434 -0.00169 0.00229
Cl8 0.00008 -0.00120 0.00103
Cl9 0.00001 0.00009 0.00031
Cl10 -0.10070 -0.07160 0.03179
Cl11 0.00150 0.00051 -0.00045
Cl12 -0.00055 -0.00086 0.00062
Cl13 0.00041 0.00130 -0.00059
Cl14 -0.00079 -0.00045 -0.00007
Cl15 0.10364 0.07829 -0.03334
Cl16 -0.00035 0.00031 0.00000
Cl17 -0.00025 -0.00155 -0.00216
Cl18 0.00057 -0.00017 0.00044
Cl19 0.00017 0.00004 0.00031
Cl20 -0.00020 -0.00040 -0.00004
Cl21 0.00022 0.00115 -0.00050
Cl22 -0.00117 -0.00152 0.00045
Cl23 -0.00001 -0.00011 -0.00034
Cl24 0.00005 -0.00010 0.00025
Xe1 0.00009 -0.00009 0.00000
Xe2 0.00003 -0.00018 -0.00018
Xe3 0.00137 -0.00112 0.00045
Xe4 -0.00018 -0.00030 -0.00014
Xe5 -0.00010 -0.00049 -0.00057
Xe6 0.00013 0.00012 -0.00010
Xe7 0.00010 0.00019 -0.00009
Xe8 -0.00015 -0.00033 0.00000
Xe9 0.00000 -0.00012 0.00001
Xe10 -0.00027 -0.00010 0.00012

Cl15 moved by 0.00129 0.00433 0.01430
Be1 0.00007 -0.00039 -0.00004
Be2 -0.00005 -0.00032 -0.00003
Cl1 0.00004 0.00038 0.00032
Cl2 0.00014 0.00022 -0.00005
Cl3 0.00013 -0.00007 0.00023
Cl4 -0.00008 0.00038 0.00000
Cl5 0.00004 -0.00022 -0.00009
Cl6 0.00042 0.00047 0.00010
Cl7 -0.00061 -0.00170 -0.00016
Cl8 0.00005 0.00013 -0.00006
Cl9 0.00003 0.00006 0.00022
Cl10 -0.00623 -0.00281 0.00787
Cl11 0.00105 0.00039 -0.00025
Cl12 -0.00064 -0.00095 0.00079
Cl13 0.00048 0.00139 -0.00067
Cl14 -0.00065 -0.00038 -0.00020
Cl15 0.00412 0.00177 -0.00974
Cl16 -0.00034 0.00030 0.00002
Cl17 -0.00162 0.00143 -0.00064
Cl18 0.00096 0.00006 0.00086
Cl19 0.00018 0.00006 0.00029
Cl20 -0.00023 -0.00044 -0.00002
Cl21 0.00037 0.00160 -0.00059
Cl22 0.00031 -0.00069 0.00190
Cl23 -0.00003 -0.00015 -0.00040
Cl24 0.00006 -0.00008 0.00026
Xe1 0.00005 -0.00005 0.00019
Xe2 0.00001 -0.00004 -0.00013
Xe3 0.00148 0.00011 0.00013
Xe4 -0.00018 -0.00030 -0.00013
Xe5 0.00078 0.00005 0.00006
Xe6 0.00013 0.00010 -0.00009
Xe7 0.00010 0.00022 -0.00008
Xe8 -0.00013 -0.00036 0.00002
Xe9 0.00000 -0.00015 0.00000
Xe10 -0.00024 -0.00005 0.00010

Cl15 moved by -0.00129 -0.00433 -0.01430
Be1 0.00014 -0.00016 0.00011
Be2 -0.00010 -0.00010 0.00012
Cl1 0.00005 0.00022 0.00028
Cl2 0.00014 0.00019 -0.00011
Cl3 0.00013 -0.00011 0.00011
Cl4 -0.00012 0.00015 -0.00005
Cl5 0.00013 -0.00018 -0.00020
Cl6 0.00046 0.00042 0.00012
Cl7 0.00065 0.00111 0.00052
Cl8 -0.00030 -0.00010 0.00086
Cl9 0.00019 0.00006 0.00013
Cl10 0.00407 0.00188 -0.00764
Cl11 0.00106 0.00040 -0.00021
Cl12 -0.00028 -0.00070 0.00023
Cl13 0.00021 0.00113 -0.00031
Cl14 -0.00068 -0.00040 -0.00021
Cl15 -0.00237 -0.00018 0.00947
Cl16 -0.00038 0.00029 0.00007
Cl17 -0.00027 -0.00126 -0.00177
Cl18 0.00055 -0.00025 0.00027
Cl19 0.00020 0.00009 0.00030
Cl20 -0.00023 -0.00046 -0.00002
Cl21 -0.00034 0.00053 -0.00043
Cl22 -0.00116 -0.00134 -0.00076
Cl23 -0.00002 -0.00013 -0.00036
Cl24 0.00006 -0.00010 0.00029
Xe1 0.00024 0.00010 0.00009
Xe2 0.00001 -0.00017 -0.00026
Xe3 -0.00135 -0.00013 0.00004
Xe4 -0.00021 -0.00027 -0.00013
Xe5 -0.00036 -0.00040 -0.00057
Xe6 0.00012 0.00012 -0.00009
Xe7 0.00010 0.00022 -0.00006
Xe8 -0.00007 -0.00031 0.00004
Xe9 0.00000 -0.00014 0.00000
Xe10 -0.00025 -0.00003 0.00010

Cl16 moved by 0.01500 -0.00002 0.00003
Be1 0.00003 -0.00044 0.00011
Be2 0.00000 -0.00037 0.00012
Cl1 0.00005 0.00039 0.00028
Cl2 0.00014 0.00024 -0.00017
Cl3 0.00013 -0.00005 0.00012
Cl4 -0.00009 0.00041 -0.00002
Cl5 0.00014 -0.00039 -0.00023
Cl6 0.00040 0.00061 0.00024
Cl7 -0.00003 -0.00028 0.00018
Cl8 0.00000 0.00001 0.00040
Cl9 0.13432 -0.08488 -0.09000
Cl10 -0.00032 -0.00003 -0.00024
Cl11 0.00116 0.00050 -0.00034
Cl12 -0.00044 -0.00081 0.00051
Cl13 0.00033 0.00123 -0.00049
Cl14 -0.00104 -0.00057 0.00002
Cl15 0.00017 0.00039 0.00029
Cl16 -0.13991 0.08491 0.09071
Cl17 -0.00094 0.00006 -0.00122
Cl18 0.00075 -0.00010 0.00055
Cl19 -0.00007 0.00014 0.00056
Cl20 -0.00005 -0.00029 -0.00020
Cl21 0.00005 0.00110 -0.00058
Cl22 -0.00046 -0.00107 0.00053
Cl23 0.00000 0.00072 -0.00079
Cl24 0.00084 -0.00016 0.00070
Xe1 0.00016 -0.00002 0.00014
Xe2 0.00002 -0.00009 -0.00024
Xe3 0.00006 0.00000 0.00006
Xe4 0.00037 -0.00049 0.00025
Xe5 0.00178 -0.00135 -0.00216
Xe6 0.00013 0.00011 -0.00010
Xe7 0.00015 0.00020 -0.00010
Xe8 -0.00009 -0.00034 0.00005
Xe9 0.00032 -0.00075 0.00094
Xe10 0.00196 0.00145 0.00010

Cl16 moved by -0.01500 0.00002 -0.00003
Be1 0.00018 -0.00012 -0.00004
Be2 -0.00015 -0.00006 -0.00003
Cl1 0.00004 0.00021 0.00031
Cl2 0.00014 0.00017 0.00001
Cl3 0.00013 -0.00012 0.00021
Cl4 -0.00010 0.00012 -0.00002
Cl5 0.00003 -0.00001 -0.00007
Cl6 0.00048 0.00029 -0.00001
Cl7 0.00005 -0.00033 0.00021
Cl8 -0.00025 0.00002 0.00039
Cl9 -0.13971 0.09064 0.09623
Cl10 -0.00038 0.00002 -0.00018
Cl11 0.00094 0.00029 -0.00012
Cl12 -0.00049 -0.00084 0.00051
Cl13 0.00036 0.00130 -0.00049
Cl14 -0.00030 -0.00021 -0.00042
Cl15 0.00019 0.00041 0.00024
Cl16 0.14483 -0.08998 -0.09649
Cl17 -0.00092 0.00007 -0.00122
Cl18 0.00077 -0.00010 0.00058
Cl19 0.00044 0.00001 0.00005
Cl20 -0.00040 -0.00060 0.00015
Cl21 -0.00004 0.00100 -0.00045
Cl22 -0.00044 -0.00100 0.00047
Cl23 -0.00003 -0.00101 0.00004
Cl24 -0.00073 -0.00001 -0.00015
Xe1 0.00013 0.00006 0.00019
Xe2 -0.00001 -0.00012 -0.00014
Xe3 0.00006 0.00000 0.00008
Xe4 -0.00076 -0.00006 -0.00054
Xe5 -0.00134 0.00101 0.00166
Xe6 0.00013 0.00011 -0.00008
Xe7 0.00005 0.00023 -0.00004
Xe8 -0.00012 -0.00034 0.00002
Xe9 -0.00031 0.00045 -0.00093
Xe10 -0.00249 -0.00150 0.00009

Cl16 moved by 0.00016 0.01500 -0.00002
Be1 0.00015 -0.00006 0.00004
Be2 -0.00012 0.00001 0.00005
Cl1 0.00005 0.00014 0.00029
Cl2 0.00014 0.00014 -0.00005
Cl3 0.00013 -0.00013 0.00017
Cl4 -0.00010 0.00009 -0.00004
Cl5 -0.00004 0.00009 -0.00008
Cl6 0.00068 0.00016 -0.00014
Cl7 0.00001 -0.00032 0.00021
Cl8 -0.00025 0.00000 0.00039
Cl9 -0.08695 0.05889 0.06070
Cl10 -0.00032 0.00001 -0.00023
Cl11 0.00103 0.00028 -0.00018
Cl12 -0.00050 -0.00086 0.00052
Cl13 0.00037 0.00131 -0.00050
Cl14 -0.00032 -0.00020 -0.00027
Cl15 0.00017 0.00039 0.00028
Cl16 0.08693 -0.06164 -0.06030
Cl17 -0.00094 0.00007 -0.00122
Cl18 0.00078 -0.00010 0.00058
Cl19 0.00042 0.00004 0.00006
Cl20 -0.00038 -0.00064 0.00013
Cl21 -0.00007 0.00096 -0.00042
Cl22 -0.00041 -0.00097 0.00045
Cl23 0.00035 0.00081 -0.00054
Cl24 -0.00012 0.00101 0.00009
Xe1 0.00013 0.00010 0.00020
Xe2 -0.00001 -0.00012 -0.00014
Xe3 0.00006 0.00000 0.00007
Xe4 -0.00050 -0.00002 -0.00025
Xe5 -0.00113 0.00017 0.00074
Xe6 0.00012 0.00012 -0.00008
Xe7 0.00006 0.00025 -0.00004
Xe8 -0.00012 -0.00034 0.00002
Xe9 -0.00069 0.00043 -0.00099
Xe10 0.00137 -0.00009 0.00046

Cl16 moved by -0.00016 -0.01500 0.00002
Be1 0.00006 -0.00049 0.00003
Be2 -0.00003 -0.00043 0.00004
Cl1 0.00005 0.00046 0.00031
Cl2 0.00015 0.00027 -0.00011
Cl3 0.00013 -0.00004 0.00016
Cl4 -0.00009 0.00044 0.00000
Cl5 0.00021 -0.00049 -0.00022
Cl6 0.00021 0.00073 0.00037
Cl7 0.00001 -0.00028 0.00018
Cl8 0.00000 0.00003 0.00039
Cl9 0.08430 -0.05874 -0.05841
Cl10 -0.00038 -0.00003 -0.00020
Cl11 0.00107 0.00052 -0.00028
Cl12 -0.00043 -0.00079 0.00050
Cl13 0.00033 0.00122 -0.00049
Cl14 -0.00103 -0.00060 -0.00013
Cl15 0.00019 0.00041 0.00026
Cl16 -0.08470 0.06206 0.05842
Cl17 -0.00093 0.00006 -0.00122
Cl18 0.00075 -0.00009 0.00055
Cl19 -0.00005 0.00010 0.00054
Cl20 -0.00007 -0.00025 -0.00018
Cl21 0.00007 0.00114 -0.00062
Cl22 -0.00049 -0.00110 0.00055
Cl23 -0.00037 -0.00104 -0.00024
Cl24 0.00026 -0.00110 0.00045
Xe1 0.00015 -0.00007 0.00013
Xe2 0.00002 -0.00010 -0.00025
Xe3 0.00005 -0.00001 0.00007
Xe4 0.00011 -0.00055 0.00000
Xe5 0.00155 -0.00051 -0.00123
Xe6 0.00013 0.00011 -0.00010
Xe7 0.00014 0.00019 -0.00010
Xe8 -0.00009 -0.00034 0.00005
Xe9 0.00071 -0.00073 0.00101
Xe10 -0.00199 0.00003 -0.00024

Cl16 moved by 0.00129 0.00433 0.01430
Be1 0.00016 -0.00009 -0.00014
Be2 -0.00014 -0.00003 -0.00014
Cl1 0.00006 0.00020 0.00033
Cl2 0.00016 0.00016 0.00009
Cl3 0.00013 -0.00013 0.00029
Cl4 -0.00011 0.00011 0.00000
Cl5 -0.00004 -0.00003 -0.00009
Cl6 0.00069 0.00013 -0.00023
Cl7 0.00006 -0.00033 0.00019
Cl8 -0.00017 0.00003 0.00038
Cl9 -0.10476 0.06935 0.07416
Cl10 -0.00042 -0.00002 -0.00017
Cl11 0.00103 0.00038 -0.00021
Cl12 -0.00046 -0.00084 0.00050
Cl13 0.00036 0.00129 -0.00049
Cl14 -0.00046 -0.00041 -0.00015
Cl15 0.00022 0.00044 0.00023
Cl16 0.10419 -0.06906 -0.07931
Cl17 -0.00093 0.00007 -0.00121
Cl18 0.00076 -0.00009 0.00057
Cl19 0.00034 0.00005 0.00015
Cl20 -0.00032 -0.00055 0.00006
Cl21 -0.00004 0.00102 -0.00046
Cl22 -0.00043 -0.00100 0.00047
Cl23 0.00063 0.00049 0.00006
Cl24 -0.00023 -0.00081 0.00030
Xe1 0.00010 0.00004 0.00019
Xe2 -0.00002 -0.00011 -0.00021
Xe3 0.00005 -0.00001 0.00007
Xe4 0.00035 -0.00056 0.00064
Xe5 -0.00233 0.00097 0.00150
Xe6 0.00013 0.00011 -0.00009
Xe7 0.00006 0.00023 -0.00004
Xe8 -0.00010 -0.00034 0.00003
Xe9 0.00084 -0.00111 0.00147
Xe10 0.00064 0.00045 0.00128

Cl16 moved by -0.00129 -0.00433 -0.01430
Be1 0.00004 -0.00046 0.00021
Be2 -0.00001 -0.00040 0.00023
Cl1 0.00004 0.00040 0.00027
Cl2 0.00013 0.00026 -0.00025
Cl3 0.00013 -0.00004 0.00004
Cl4 -0.00009 0.00042 -0.00004
Cl5 0.00022 -0.00037 -0.00021
Cl6 0.00019 0.00077 0.00045
Cl7 -0.00003 -0.00028 0.00020
Cl8 -0.00008 0.00000 0.00040
Cl9 0.10036 -0.06695 -0.07288
Cl10 -0.00027 0.00001 -0.00026
Cl11 0.00107 0.00041 -0.00025
Cl12 -0.00047 -0.00082 0.00053
Cl13 0.00034 0.00124 -0.00049
Cl14 -0.00088 -0.00036 -0.00025
Cl15 0.00014 0.00036 0.00031
Cl16 -0.10026 0.06740 0.07851
Cl17 -0.00094 0.00006 -0.00122
Cl18 0.00076 -0.00011 0.00056
Cl19 0.00003 0.00010 0.00045
Cl20 -0.00013 -0.00034 -0.00010
Cl21 0.00005 0.00108 -0.00057
Cl22 -0.00047 -0.00107 0.00053
Cl23 -0.00067 -0.00078 -0.00081
Cl24 0.00035 0.00064 0.00026
Xe1 0.00019 0.00000 0.00014
Xe2 0.00003 -0.00010 -0.00017
Xe3 0.00007 0.00001 0.00007
Xe4 -0.00076 0.00001 -0.00095
Xe5 0.00276 -0.00131 -0.00199
Xe6 0.00013 0.00011 -0.00009
Xe7 0.00014 0.00020 -0.00010
Xe8 -0.00011 -0.00034 0.00003
Xe9 -0.00081 0.00078 -0.00143
Xe10 -0.00118 -0.00054 -0.00111

Cl17 moved by 0.01500 -0.00002 0.00003
Be1 -0.00036 -0.00010 -0.00113
Be2 0.00034 -0.00015 -0.00108
Cl1 0.00030 -0.00008 0.00049
Cl2 0.00018 0.00005 0.00051
Cl3 0.00067 0.00042 0.00166
Cl4 0.00000 0.00043 0.00022
Cl5 0.00080 0.00014 -0.00092
Cl6 0.00021 0.00071 0.00027
Cl7 -0.00020 -0.00022 -0.00068
Cl8 0.00025 -0.00030 0.00062
Cl9 0.00010 0.00006 0.00016
Cl10 -0.00005 0.00017 -0.00013
Cl11 0.00088 0.00036 -0.00016
Cl12 -0.00059 -0.00089 0.00063
Cl13 0.00034 0.00134 -0.00050
Cl14 -0.00072 -0.00043 -0.00019
Cl15 0.00014 -0.00031 -0.00023
Cl16 -0.00037 0.00029 0.00005
Cl17 -0.16133 0.08725 -0.03691
Cl18 0.15424 -0.09246 0.04201
Cl19 0.00012 0.00009 0.00031
Cl20 -0.00029 -0.00061 0.00009
Cl21 0.00052 0.00245 -0.00115
Cl22 0.00318 0.00303 -0.00368
Cl23 0.00001 -0.00018 -0.00035
Cl24 0.00006 0.00000 0.00024
Xe1 0.00014 0.00001 0.00016
Xe2 0.00000 -0.00010 -0.00019
Xe3 0.00003 -0.00020 0.00001
Xe4 -0.00014 -0.00029 -0.00004
Xe5 0.00023 -0.00017 -0.00027
Xe6 0.00012 0.00006 -0.00013
Xe7 0.00017 0.00027 -0.00011
Xe8 0.00115 -0.00047 0.00028
Xe9 0.00005 -0.00017 0.00003
Xe10 -0.00017 -0.00001 0.00010

Cl17 moved by -0.01500 0.00002 -0.00003
Be1 0.00053 -0.00043 0.00114
Be2 -0.00045 -0.00025 0.00112
Cl1 -0.00021 0.00066 0.00011
Cl2 0.00011 0.00036 -0.00064
Cl3 -0.00041 -0.00059 -0.00126
Cl4 -0.00020 0.00010 -0.00025
Cl5 -0.00059 -0.00052 0.00058
Cl6 0.00066 0.00019 -0.00004
Cl7 0.00022 -0.00038 0.00112
Cl8 -0.00049 0.00033 0.00016
Cl9 0.00011 0.00005 0.00019
Cl10 -0.00062 -0.00017 -0.00029
Cl11 0.00122 0.00043 -0.00029
Cl12 -0.00035 -0.00076 0.00040
Cl13 0.00036 0.00119 -0.00048
Cl14 -0.00062 -0.00035 -0.00021
Cl15 0.00021 0.00110 0.00076
Cl16 -0.00035 0.00030 0.00004
Cl17 0.16901 -0.09515 0.03823
Cl18 -0.16231 0.10007 -0.04451
Cl19 0.00026 0.00005 0.00029
Cl20 -0.00017 -0.00029 -0.00013
Cl21 -0.00052 -0.00013 -0.00001
Cl22 -0.00403 -0.00516 0.00469
Cl23 -0.00006 -0.00010 -0.00041
Cl24 0.00006 -0.00017 0.00032
Xe1 0.00014 0.00003 0.00017
Xe2 0.00001 -0.00011 -0.00020
Xe3 0.00009 0.00019 0.00013
Xe4 -0.00024 -0.00028 -0.00022
Xe5 0.00020 -0.00017 -0.00023
Xe6 0.00013 0.00017 -0.00006
Xe7 0.00003 0.00017 -0.00003
Xe8 -0.00138 -0.00018 -0.00025
Xe9 -0.00005 -0.00012 -0.00003
Xe10 -0.00032 -0.00006 0.00010

Cl17 moved by 0.00016 0.01500 -0.00002
Be1 0.00008 0.00002 0.00067
Be2 -0.00006 -0.00003 0.00063
Cl1 -0.00024 0.00040 0.00025
Cl2 0.00011 0.00022 -0.00034
Cl3 0.00085 0.00124 0.00104
Cl4 -0.00009 0.00008 -0.00014
Cl5 -0.00030 -0.00043 0.00031
Cl6 0.00059 0.00029 0.00002
Cl7 0.00040 -0.00036 0.00030
Cl8 -0.00038 0.00013 0.00059
Cl9 0.00012 0.00005 0.00018
Cl10 -0.00058 -0.00015 -0.00034
Cl11 0.00121 0.00044 -0.00030
Cl12 -0.00041 -0.00081 0.00045
Cl13 0.00037 0.00123 -0.00049
Cl14 -0.00067 -0.00039 -0.00019
Cl15 -0.00040 0.00202 0.00121
Cl16 -0.00036 0.00030 0.00004
Cl17 0.09020 -0.07274 0.02406
Cl18 -0.09244 0.06353 -0.02551
Cl19 0.00024 0.00007 0.00028
Cl20 -0.00020 -0.00037 -0.00008
Cl21 -0.00107 0.00346 -0.00253
Cl22 0.00418 0.00113 0.00238
Cl23 -0.00005 -0.00012 -0.00040
Cl24 0.00006 -0.00013 0.00030
Xe1 0.00014 0.00003 0.00016
Xe2 0.00001 -0.00013 -0.00020
Xe3 0.00005 -0.00012 0.00007
Xe4 -0.00021 -0.00028 -0.00018
Xe5 0.00020 -0.00018 -0.00025
Xe6 0.00017 0.00011 -0.00006
Xe7 0.00005 0.00019 -0.00005
Xe8 -0.00127 0.00146 -0.00199
Xe9 -0.00004 -0.00012 -0.00002
Xe10 -0.00029 -0.00006 0.00010

Cl17 moved by -0.00016 -0.01500 0.00002
Be1 0.00011 -0.00055 -0.00061
Be2 -0.00008 -0.00039 -0.00055
Cl1 0.00033 0.00019 0.00035
Cl2 0.00018 0.00020 0.00019
Cl3 -0.00055 -0.00138 -0.00064
Cl4 -0.00011 0.00045 0.00010
Cl5 0.00047 0.00004 -0.00061
Cl6 0.00030 0.00061 0.00021
Cl7 -0.00037 -0.00025 0.00008
Cl8 0.00013 -0.00010 0.00021
Cl9 0.00010 0.00007 0.00017
Cl10 -0.00012 0.00013 -0.00009
Cl11 0.00089 0.00035 -0.00016
Cl12 -0.00052 -0.00085 0.00057
Cl13 0.00032 0.00130 -0.00049
Cl14 -0.00067 -0.00039 -0.00021
Cl15 0.00079 -0.00127 -0.00071
Cl16 -0.00036 0.00029 0.00005
Cl17 -0.08839 0.07274 -0.02549
Cl18 0.09023 -0.06334 0.02561
Cl19 0.00014 0.00008 0.00031
Cl20 -0.00026 -0.00053 0.00003
Cl21 0.00113 -0.00152 0.00165
Cl22 -0.00517 -0.00333 -0.00146
Cl23 0.00000 -0.00016 -0.00036
Cl24 0.00007 -0.00005 0.00025
Xe1 0.00014 0.00001 0.00017
Xe2 0.00000 -0.00009 -0.00019
Xe3 0.00007 0.00012 0.00006
Xe4 -0.00017 -0.00029 -0.00009
Xe5 0.00022 -0.00016 -0.00025
Xe6 0.00008 0.00010 -0.00012
Xe7 0.00015 0.00025 -0.00009
Xe8 0.00108 -0.00208 0.00199
Xe9 0.00004 -0.00017 0.00002
Xe10 -0.00020 -0.00002 0.00009

Cl17 moved by 0.00129 0.00433 0.01430
Be1 -0.00023 -0.00016 -0.00042
Be2 0.00034 -0.00009 -0.00067
Cl1 -0.00135 0.00151 0.00275
Cl2 0.00004 0.00009 0.00041
Cl3 0.00074 0.00114 0.00226
Cl4 -0.00002 0.00049 0.00011
Cl5 0.00030 -0.00011 -0.00040
Cl6 0.00037 0.00056 0.00015
Cl7 0.00065 -0.00125 -0.00060
Cl8 0.00036 -0.00006 0.00200
Cl9 0.00010 0.00005 0.00017
Cl10 -0.00046 -0.00002 -0.00008
Cl11 0.00111 0.00041 -0.00026
Cl12 -0.00052 -0.00083 0.00057
Cl13 0.00034 0.00124 -0.00051
Cl14 -0.00069 -0.00040 -0.00018
Cl15 -0.00039 0.00172 0.00082
Cl16 -0.00036 0.00030 0.00005
Cl17 -0.02516 0.01080 -0.02287
Cl18 0.02577 -0.01383 0.01420
Cl19 0.00019 0.00010 0.00029
Cl20 -0.00026 -0.00050 0.00002
Cl21 0.00020 0.00032 0.00000
Cl22 -0.00234 0.00111 0.00166
Cl23 -0.00002 -0.00017 -0.00037
Cl24 0.00006 -0.00004 0.00025
Xe1 0.00015 0.00001 0.00015
Xe2 0.00001 -0.00011 -0.00019
Xe3 0.00005 -0.00008 0.00007
Xe4 -0.00018 -0.00026 -0.00016
Xe5 0.00021 -0.00018 -0.00026
Xe6 0.00014 0.00008 -0.00008
Xe7 0.00011 0.00022 -0.00009
Xe8 0.00096 -0.00188 0.00108
Xe9 0.00002 -0.00016 0.00002
Xe10 -0.00024 -0.00005 0.00010

Cl17 moved by -0.00129 -0.00433 -0.01430
Be1 0.00045 -0.00039 0.00051
Be2 -0.00051 -0.00034 0.00077
Cl1 0.00137 -0.00084 -0.00199
Cl2 0.00025 0.00033 -0.00057
Cl3 -0.00043 -0.00126 -0.00189
Cl4 -0.00018 0.00004 -0.00015
Cl5 -0.00014 -0.00029 0.00010
Cl6 0.00052 0.00033 0.00007
Cl7 -0.00068 0.00067 0.00094
Cl8 -0.00063 0.00009 -0.00131
Cl9 0.00011 0.00006 0.00018
Cl10 -0.00021 0.00001 -0.00036
Cl11 0.00099 0.00038 -0.00020
Cl12 -0.00041 -0.00082 0.00045
Cl13 0.00036 0.00128 -0.00048
Cl14 -0.00064 -0.00038 -0.00022
Cl15 0.00075 -0.00097 -0.00029
Cl16 -0.00035 0.00030 0.00004
Cl17 0.02215 -0.01026 0.01938
Cl18 -0.02312 0.01311 -0.01219
Cl19 0.00019 0.00005 0.00031
Cl20 -0.00019 -0.00040 -0.00007
Cl21 -0.00018 0.00175 -0.00104
Cl22 0.00151 -0.00317 -0.00050
Cl23 -0.00002 -0.00011 -0.00039
Cl24 0.00007 -0.00013 0.00030
Xe1 0.00014 0.00003 0.00018
Xe2 0.00001 -0.00011 -0.00019
Xe3 0.00007 0.00008 0.00007
Xe4 -0.00020 -0.00030 -0.00011
Xe5 0.00021 -0.00016 -0.00024
Xe6 0.00011 0.00014 -0.00011
Xe7 0.00009 0.00022 -0.00005
Xe8 -0.00116 0.00120 -0.00102
Xe9 -0.00002 -0.00013 -0.00002
Xe10 -0.00025 -0.00003 0.00010

Cl18 moved by 0.01500 -0.00002 0.00003
Be1 0.00016 -0.00012 0.00063
Be2 -0.00014 -0.00009 0.00070
Cl1 0.00023 -0.00007 -0.00036
Cl2 0.00014 0.00026 -0.00043
Cl3 0.00062 -0.00061 -0.00141
Cl4 -0.00012 0.00000 -0.00017
Cl5 -0.00010 -0.00012 0.00000
Cl6 0.00054 0.00032 0.00006
Cl7 0.00092 -0.00129 -0.00042
Cl8 -0.00030 0.00024 0.00076
Cl9 0.00012 0.00005 0.00017
Cl10 -0.00035 0.00038 -0.00001
Cl11 0.00118 0.00043 -0.00031
Cl12 -0.00042 -0.00081 0.00047
Cl13 0.00037 0.00127 -0.00049
Cl14 -0.00070 -0.00042 -0.00017
Cl15 0.00031 0.00059 0.00041
Cl16 -0.00037 0.00031 0.00004
Cl17 0.16204 -0.09688 0.04013
Cl18 -0.17608 0.10435 -0.04379
Cl19 0.00022 0.00007 0.00029
Cl20 -0.00021 -0.00041 -0.00006
Cl21 -0.00026 0.00174 -0.00107
Cl22 0.00958 -0.00795 0.00568
Cl23 -0.00004 -0.00013 -0.00041
Cl24 0.00006 -0.00012 0.00030
Xe1 0.00014 0.00002 0.00016
Xe2 0.00001 -0.00011 -0.00020
Xe3 0.00007 0.00003 0.00008
Xe4 -0.00021 -0.00029 -0.00017
Xe5 0.00021 -0.00018 -0.00024
Xe6 0.00012 0.00030 -0.00009
Xe7 0.00007 0.00021 -0.00005
Xe8 0.00251 -0.00085 -0.00009
Xe9 -0.00006 -0.00008 -0.00005
Xe10 -0.00027 -0.00004 0.00010

Cl18 moved by -0.01500 0.00002 -0.00003
Be1 0.00004 -0.00043 -0.00058
Be2 0.00000 -0.00033 -0.00063
Cl1 -0.00014 0.00066 0.00095
Cl2 0.00015 0.00015 0.00028
Cl3 -0.00039 0.00045 0.00179
Cl4 -0.00008 0.00053 0.00014
Cl5 0.00027 -0.00028 -0.00029
Cl6 0.00035 0.00058 0.00017
Cl7 -0.00088 0.00067 0.00083
Cl8 0.00005 -0.00021 0.00003
Cl9 0.00009 0.00006 0.00018
Cl10 -0.00034 -0.00040 -0.00042
Cl11 0.00091 0.00036 -0.00014
Cl12 -0.00051 -0.00084 0.00056
Cl13 0.00033 0.00126 -0.00049
Cl14 -0.00064 -0.00036 -0.00023
Cl15 0.00005 0.00021 0.00012
Cl16 -0.00035 0.00028 0.00005
Cl17 -0.15452 0.08941 -0.03907
Cl18 0.16831 -0.09694 0.04141
Cl19 0.00016 0.00008 0.00031
Cl20 -0.00024 -0.00049 0.00002
Cl21 0.00036 0.00037 0.00003
Cl22 -0.01067 0.00586 -0.00467
Cl23 -0.00001 -0.00016 -0.00036
Cl24 0.00006 -0.00005 0.00025
Xe1 0.00014 0.00002 0.00017
Xe2 0.00001 -0.00010 -0.00019
Xe3 0.00005 -0.00003 0.00005
Xe4 -0.00017 -0.00028 -0.00010
Xe5 0.00022 -0.00016 -0.00025
Xe6 0.00013 -0.00008 -0.00010
Xe7 0.00013 0.00023 -0.00009
Xe8 -0.00270 0.00019 0.00014
Xe9 0.00006 -0.00021 0.00005
Xe10 -0.00022 -0.00004 0.00009

Cl18 moved by 0.00016 0.01500 -0.00002
Be1 0.00007 -0.00047 -0.00076
Be2 -0.00004 -0.00032 -0.00078
Cl1 -0.00004 0.00052 0.00100
Cl2 0.00016 0.00015 0.00030
Cl3 -0.00058 0.00018 0.00130
Cl4 -0.00009 0.00055 0.00013
Cl5 0.00065 0.00026 -0.00080
Cl6 0.00028 0.00061 0.00020
Cl7 -0.00123 0.00057 0.00154
Cl8 0.00011 -0.00006 0.00000
Cl9 0.00010 0.00006 0.00017
Cl10 0.00036 0.00120 0.00041
Cl11 0.00090 0.00036 -0.00014
Cl12 -0.00053 -0.00083 0.00057
Cl13 0.00031 0.00125 -0.00051
Cl14 -0.00065 -0.00038 -0.00021
Cl15 0.00010 0.00048 0.00042
Cl16 -0.00036 0.00029 0.00006
Cl17 -0.09359 0.06332 -0.02526
Cl18 0.09768 -0.07094 0.02511
Cl19 0.00016 0.00009 0.00029
Cl20 -0.00027 -0.00055 0.00005
Cl21 0.00074 0.00276 -0.00136
Cl22 -0.00514 -0.00069 -0.00121
Cl23 -0.00001 -0.00017 -0.00036
Cl24 0.00006 -0.00004 0.00025
Xe1 0.00014 0.00002 0.00016
Xe2 0.00000 -0.00011 -0.00018
Xe3 0.00003 -0.00007 0.00006
Xe4 -0.00015 -0.00030 -0.00010
Xe5 0.00022 -0.00017 -0.00025
Xe6 0.00018 0.00163 0.00001
Xe7 0.00014 0.00024 -0.00010
Xe8 0.00043 0.00079 -0.00017
Xe9 0.00006 -0.00021 0.00006
Xe10 -0.00021 -0.00003 0.00010

Cl18 moved by -0.00016 -0.01500 0.00002
Be1 0.00013 -0.00008 0.00082
Be2 -0.00011 -0.00010 0.00085
Cl1 0.00013 0.00008 -0.00041
Cl2 0.00013 0.00026 -0.00045
Cl3 0.00083 -0.00035 -0.00094
Cl4 -0.00011 -0.00001 -0.00017
Cl5 -0.00049 -0.00067 0.00052
Cl6 0.00060 0.00028 0.00002
Cl7 0.00127 -0.00118 -0.00118
Cl8 -0.00036 0.00009 0.00079
Cl9 0.00011 0.00006 0.00018
Cl10 -0.00107 -0.00126 -0.00087
Cl11 0.00120 0.00043 -0.00032
Cl12 -0.00041 -0.00082 0.00045
Cl13 0.00038 0.00128 -0.00048
Cl14 -0.00068 -0.00040 -0.00019
Cl15 0.00025 0.00032 0.00012
Cl16 -0.00036 0.00030 0.00003
Cl17 0.09531 -0.06362 0.02386
Cl18 -0.09967 0.07117 -0.02500
Cl19 0.00022 0.00005 0.00030
Cl20 -0.00018 -0.00034 -0.00010
Cl21 -0.00079 -0.00077 0.00043
Cl22 0.00422 -0.00132 0.00212
Cl23 -0.00004 -0.00012 -0.00040
Cl24 0.00006 -0.00014 0.00031
Xe1 0.00014 0.00002 0.00017
Xe2 0.00001 -0.00010 -0.00020
Xe3 0.00009 0.00007 0.00008
Xe4 -0.00023 -0.00027 -0.00016
Xe5 0.00021 -0.00017 -0.00024
Xe6 0.00007 -0.00133 -0.00018
Xe7 0.00006 0.00019 -0.00004
Xe8 -0.00060 -0.00143 0.00023
Xe9 -0.00006 -0.00008 -0.00006
Xe10 -0.00028 -0.00005 0.00010

Cl18 moved by 0.00129 0.00433 0.01430
Be1 0.00064 -0.00054 0.00038
Be2 -0.00066 -0.00038 0.00056
Cl1 0.00049 0.00018 0.00120
Cl2 0.00018 0.00031 -0.00048
Cl3 -0.00081 0.00059 0.00013
Cl4 -0.00015 0.00015 -0.00015
Cl5 -0.00007 -0.00029 0.00003
Cl6 0.00048 0.00040 0.00010
Cl7 -0.00217 0.00185 0.00403
Cl8 -0.00022 0.00003 -0.00068
Cl9 0.00013 0.00005 0.00015
Cl10 0.00020 0.00106 0.00025
Cl11 0.00111 0.00042 -0.00028
Cl12 -0.00046 -0.00084 0.00051
Cl13 0.00037 0.00128 -0.00051
Cl14 -0.00069 -0.00041 -0.00018
Cl15 0.00004 0.00055 0.00059
Cl16 -0.00037 0.00031 0.00005
Cl17 0.02555 -0.01389 0.01154
Cl18 -0.02509 0.01189 -0.01703
Cl19 0.00021 0.00007 0.00029
Cl20 -0.00022 -0.00043 -0.00005
Cl21 -0.00014 0.00035 -0.00078
Cl22 0.00208 -0.00266 0.00084
Cl23 -0.00004 -0.00014 -0.00039
Cl24 0.00007 -0.00010 0.00029
Xe1 0.00013 0.00004 0.00017
Xe2 0.00000 -0.00011 -0.00019
Xe3 0.00008 0.00000 0.00006
Xe4 -0.00020 -0.00027 -0.00016
Xe5 0.00020 -0.00018 -0.00024
Xe6 0.00014 0.00082 -0.00003
Xe7 0.00008 0.00021 -0.00007
Xe8 -0.00059 -0.00019 -0.00001
Xe9 -0.00005 -0.00008 -0.00005
Xe10 -0.00025 -0.00003 0.00010

Cl18 moved by -0.00129 -0.00433 -0.01430
Be1 -0.00041 -0.00002 -0.00029
Be2 0.00048 -0.00006 -0.00045
Cl1 -0.00038 0.00042 -0.00050
Cl2 0.00011 0.00011 0.00032
Cl3 0.00106 -0.00075 0.00019
Cl4 -0.00005 0.00038 0.00010
Cl5 0.00024 -0.00010 -0.00033
Cl6 0.00041 0.00049 0.00013
Cl7 0.00229 -0.00256 -0.00387
Cl8 -0.00003 -0.00001 0.00149
Cl9 0.00008 0.00007 0.00020
Cl10 -0.00090 -0.00111 -0.00070
Cl11 0.00099 0.00037 -0.00018
Cl12 -0.00047 -0.00081 0.00051
Cl13 0.00033 0.00125 -0.00048
Cl14 -0.00064 -0.00036 -0.00022
Cl15 0.00031 0.00024 -0.00006
Cl16 -0.00034 0.00028 0.00004
Cl17 -0.02851 0.01448 -0.01481
Cl18 0.02758 -0.01236 0.01912
Cl19 0.00017 0.00008 0.00031
Cl20 -0.00024 -0.00047 0.00000
Cl21 0.00014 0.00176 -0.00027
Cl22 -0.00296 0.00057 0.00021
Cl23 -0.00001 -0.00014 -0.00037
Cl24 0.00005 -0.00007 0.00027
Xe1 0.00015 0.00000 0.00016
Xe2 0.00001 -0.00010 -0.00020
Xe3 0.00003 0.00000 0.00007
Xe4 -0.00018 -0.00029 -0.00011
Xe5 0.00022 -0.00016 -0.00026
Xe6 0.00011 -0.00059 -0.00016
Xe7 0.00012 0.00022 -0.00007
Xe8 0.00041 -0.00051 0.00006
Xe9 0.00005 -0.00021 0.00005
Xe10 -0.00024 -0.00004 0.00010

Cl19 moved by 0.01500 -0.00002 0.00003
Be1 -0.00046 -0.00087 0.00047
Be2 0.00052 -0.00076 0.00048
Cl1 0.00008 0.00066 0.00023
Cl2 0.00023 0.00046 -0.00065
Cl3 0.00012 0.00006 -0.00003
Cl4 0.00003 0.00073 -0.00039
Cl5 0.00077 0.00046 -0.00125
Cl6 0.00006 0.00062 0.00048
Cl7 -0.00010 -0.00024 0.00018
Cl8 0.00004 -0.00010 0.00037
Cl9 0.00024 -0.00009 0.00010
Cl10 -0.00028 0.00002 -0.00020
Cl11 0.00115 0.00046 -0.00063
Cl12 -0.00001 -0.00039 0.00015
Cl13 0.00087 0.00074 0.00141
Cl14 -0.00053 0.00001 0.00039
Cl15 0.00021 0.00042 0.00025
Cl16 -0.00061 0.00053 0.00016
Cl17 -0.00100 0.00011 -0.00122
Cl18 0.00079 -0.00013 0.00059
Cl19 -0.13397 -0.09211 0.07950
Cl20 0.12747 0.09440 -0.08157
Cl21 0.00008 0.00115 -0.00057
Cl22 -0.00046 -0.00109 0.00051
Cl23 -0.00010 -0.00017 -0.00050
Cl24 0.00022 -0.00016 0.00044
Xe1 -0.00010 -0.00021 0.00033
Xe2 0.00001 -0.00011 -0.00020
Xe3 -0.00003 -0.00005 0.00012
Xe4 -0.00017 -0.00031 -0.00012
Xe5 0.00023 -0.00018 -0.00028
Xe6 0.00014 0.00011 -0.00010
Xe7 0.00426 -0.00190 0.00197
Xe8 -0.00010 -0.00035 0.00003
Xe9 0.00000 -0.00015 0.00000
Xe10 0.00044 -0.00158 -0.00046

Cl19 moved by -0.01500 0.00002 -0.00003
Be1 0.00069 0.00034 -0.00042
Be2 -0.00069 0.00035 -0.00042
Cl1 0.00002 -0.00007 0.00038
Cl2 0.00006 -0.00004 0.00052
Cl3 0.00014 -0.00023 0.00038
Cl4 -0.00022 -0.00022 0.00035
Cl5 -0.00062 -0.00083 0.00096
Cl6 0.00085 0.00025 -0.00027
Cl7 0.00013 -0.00037 0.00021
Cl8 -0.00030 0.00013 0.00041
Cl9 -0.00003 0.00021 0.00026
Cl10 -0.00041 -0.00003 -0.00022
Cl11 0.00095 0.00033 0.00016
Cl12 -0.00093 -0.00128 0.00087
Cl13 -0.00016 0.00181 -0.00240
Cl14 -0.00078 -0.00077 -0.00079
Cl15 0.00015 0.00038 0.00029
Cl16 -0.00010 0.00006 -0.00007
Cl17 -0.00086 0.00001 -0.00121
Cl18 0.00073 -0.00006 0.00054
Cl19 0.12927 0.08636 -0.07383
Cl20 -0.12299 -0.08945 0.07647
Cl21 -0.00009 0.00093 -0.00045
Cl22 -0.00044 -0.00097 0.00048
Cl23 0.00006 -0.00011 -0.00026
Cl24 -0.00010 -0.00001 0.00012
Xe1 0.00040 0.00026 -0.00001
Xe2 0.00001 -0.00011 -0.00019
Xe3 0.00015 0.00005 0.00001
Xe4 -0.00021 -0.00026 -0.00014
Xe5 0.00020 -0.00016 -0.00022
Xe6 0.00012 0.00012 -0.00008
Xe7 -0.00395 0.00234 -0.00212
Xe8 -0.00010 -0.00033 0.00003
Xe9 0.00000 -0.00014 0.00000
Xe10 -0.00093 0.00150 0.00066

Cl19 moved by 0.00016 0.01500 -0.00002
Be1 -0.00042 -0.00113 0.00034
Be2 0.00050 -0.00106 0.00055
Cl1 0.00009 0.00069 0.00022
Cl2 0.00020 0.00061 -0.00068
Cl3 0.00005 0.00010 -0.00002
Cl4 -0.00084 0.00144 0.00033
Cl5 0.00083 0.00153 -0.00115
Cl6 0.00081 -0.00031 0.00003
Cl7 -0.00006 -0.00025 0.00019
Cl8 0.00000 -0.00007 0.00037
Cl9 0.00006 0.00006 0.00019
Cl10 -0.00032 -0.00001 -0.00019
Cl11 0.00109 0.00049 -0.00051
Cl12 -0.00014 -0.00038 0.00018
Cl13 0.00013 0.00063 -0.00001
Cl14 -0.00041 0.00008 0.00021
Cl15 0.00022 0.00043 0.00024
Cl16 -0.00029 0.00026 0.00002
Cl17 -0.00091 0.00006 -0.00119
Cl18 0.00076 -0.00007 0.00055
Cl19 -0.09282 -0.08379 0.06256
Cl20 0.09574 0.07643 -0.06267
Cl21 -0.00008 0.00096 -0.00034
Cl22 -0.00040 -0.00098 0.00039
Cl23 -0.00006 -0.00009 -0.00044
Cl24 0.00015 -0.00019 0.00037
Xe1 -0.00006 -0.00019 0.00034
Xe2 0.00001 -0.00011 -0.00020
Xe3 -0.00004 -0.00006 0.00016
Xe4 -0.00018 -0.00030 -0.00013
Xe5 0.00021 -0.00017 -0.00025
Xe6 0.00013 0.00011 -0.00012
Xe7 -0.00279 0.00216 -0.00067
Xe8 -0.00010 -0.00034 0.00003
Xe9 0.00000 -0.00015 -0.00001
Xe10 -0.00105 0.00359 0.00130

Cl19 moved by -0.00016 -0.01500 0.00002
Be1 0.00064 0.00060 -0.00028
Be2 -0.00068 0.00065 -0.00048
Cl1 0.00000 -0.00010 0.00038
Cl2 0.00009 -0.00022 0.00053
Cl3 0.00022 -0.00028 0.00036
Cl4 0.00067 -0.00095 -0.00040
Cl5 -0.00067 -0.00191 0.00086
Cl6 0.00008 0.00119 0.00019
Cl7 0.00009 -0.00036 0.00020
Cl8 -0.00026 0.00010 0.00041
Cl9 0.00014 0.00006 0.00016
Cl10 -0.00038 -0.00001 -0.00023
Cl11 0.00101 0.00029 0.00004
Cl12 -0.00079 -0.00128 0.00086
Cl13 0.00056 0.00189 -0.00096
Cl14 -0.00090 -0.00084 -0.00060
Cl15 0.00014 0.00037 0.00029
Cl16 -0.00041 0.00032 0.00007
Cl17 -0.00095 0.00007 -0.00124
Cl18 0.00077 -0.00012 0.00058
Cl19 0.08901 0.08284 -0.05930
Cl20 -0.09208 -0.07631 0.05993
Cl21 0.00007 0.00113 -0.00068
Cl22 -0.00050 -0.00108 0.00060
Cl23 0.00001 -0.00019 -0.00032
Cl24 -0.00003 0.00002 0.00018
Xe1 0.00035 0.00023 -0.00001
Xe2 0.00001 -0.00011 -0.00019
Xe3 0.00016 0.00005 -0.00002
Xe4 -0.00021 -0.00026 -0.00013
Xe5 0.00022 -0.00017 -0.00024
Xe6 0.00012 0.00012 -0.00007
Xe7 0.00309 -0.00177 0.00050
Xe8 -0.00010 -0.00033 0.00004
Xe9 0.00000 -0.00014 0.00001
Xe10 0.00049 -0.00349 -0.00104

Cl19 moved by 0.00129 0.00433 0.01430
Be1 0.00035 -0.00020 -0.00005
Be2 -0.00032 -0.00016 0.00010
Cl1 0.00005 0.00015 0.00029
Cl2 0.00015 0.00026 0.00001
Cl3 0.00008 -0.00011 0.00013
Cl4 -0.00062 0.00033 0.00037
Cl5 -0.00073 -0.00052 0.00022
Cl6 0.00073 0.00033 -0.00003
Cl7 0.00004 -0.00034 0.00021
Cl8 -0.00020 0.00008 0.00039
Cl9 -0.00002 0.00018 0.00024
Cl10 -0.00035 -0.00001 -0.00021
Cl11 0.00159 0.00069 -0.00034
Cl12 -0.00031 -0.00150 0.00168
Cl13 0.00039 0.00087 0.00277
Cl14 -0.00007 0.00010 0.00113
Cl15 0.00018 0.00040 0.00026
Cl16 -0.00011 0.00007 -0.00005
Cl17 -0.00092 0.00006 -0.00122
Cl18 0.00076 -0.00009 0.00055
Cl19 0.03650 0.02586 -0.03933
Cl20 -0.03807 -0.02782 0.03093
Cl21 -0.00005 0.00104 -0.00055
Cl22 -0.00044 -0.00105 0.00052
Cl23 0.00002 -0.00015 -0.00033
Cl24 0.00000 -0.00002 0.00023
Xe1 0.00021 0.00010 0.00010
Xe2 0.00001 -0.00011 -0.00020
Xe3 0.00004 -0.00001 0.00007
Xe4 -0.00017 -0.00030 -0.00014
Xe5 0.00019 -0.00016 -0.00023
Xe6 0.00013 0.00011 -0.00011
Xe7 0.00210 -0.00001 0.00170
Xe8 -0.00010 -0.00034 0.00003
Xe9 0.00001 -0.00014 -0.00001
Xe10 -0.00104 0.00240 0.00086

Cl19 moved by -0.00129 -0.00433 -0.01430
Be1 -0.00014 -0.00035 0.00011
Be2 0.00016 -0.00027 -0.00002
Cl1 0.00004 0.00045 0.00031
Cl2 0.00014 0.00016 -0.00016
Cl3 0.00018 -0.00006 0.00021
Cl4 0.00045 0.00017 -0.00044
Cl5 0.00090 0.00013 -0.00052
Cl6 0.00016 0.00056 0.00025
Cl7 -0.00001 -0.00027 0.00019
Cl8 -0.00005 -0.00005 0.00039
Cl9 0.00022 -0.00006 0.00012
Cl10 -0.00034 0.00000 -0.00021
Cl11 0.00054 0.00012 -0.00011
Cl12 -0.00062 -0.00015 -0.00067
Cl13 0.00024 0.00169 -0.00397
Cl14 -0.00123 -0.00084 -0.00142
Cl15 0.00018 0.00040 0.00028
Cl16 -0.00060 0.00051 0.00014
Cl17 -0.00094 0.00007 -0.00122
Cl18 0.00077 -0.00010 0.00057
Cl19 -0.03573 -0.02573 0.03889
Cl20 0.03725 0.02683 -0.02986
Cl21 0.00005 0.00105 -0.00048
Cl22 -0.00045 -0.00102 0.00048
Cl23 -0.00007 -0.00013 -0.00043
Cl24 0.00013 -0.00015 0.00033
Xe1 0.00007 -0.00006 0.00023
Xe2 0.00001 -0.00011 -0.00018
Xe3 0.00008 0.00001 0.00006
Xe4 -0.00021 -0.00027 -0.00013
Xe5 0.00023 -0.00018 -0.00027
Xe6 0.00012 0.00012 -0.00008
Xe7 -0.00191 0.00042 -0.00178
Xe8 -0.00010 -0.00034 0.00004
Xe9 0.00000 -0.00015 0.00001
Xe10 0.00051 -0.00242 -0.00066

Cl20 moved by 0.01500 -0.00002 0.00003
Be1 0.00059 0.00031 -0.00014
Be2 -0.00060 0.00037 -0.00019
Cl1 0.00002 -0.00012 0.00031
Cl2 0.00013 0.00006 0.00024
Cl3 0.00017 -0.00020 0.00020
Cl4 0.00010 -0.00089 -0.00026
Cl5 0.00002 0.00038 0.00056
Cl6 0.00102 -0.00028 -0.00046
Cl7 0.00005 -0.00035 0.00020
Cl8 -0.00026 0.00008 0.00041
Cl9 0.00002 0.00015 0.00022
Cl10 -0.00034 0.00001 -0.00022
Cl11 0.00123 0.00048 -0.00037
Cl12 -0.00009 -0.00085 0.00130
Cl13 0.00113 0.00149 -0.00123
Cl14 -0.00053 -0.00042 0.00018
Cl15 0.00015 0.00038 0.00028
Cl16 -0.00018 0.00014 -0.00002
Cl17 -0.00100 0.00010 -0.00125
Cl18 0.00078 -0.00014 0.00059
Cl19 0.12301 0.08950 -0.07588
Cl20 -0.13037 -0.09397 0.07935
Cl21 0.00012 0.00129 -0.00072
Cl22 -0.00048 -0.00115 0.00061
Cl23 0.00002 -0.00016 -0.00032
Cl24 -0.00002 -0.00002 0.00019
Xe1 0.00032 0.00017 0.00004
Xe2 0.00001 -0.00010 -0.00019
Xe3 0.00011 0.00002 0.00004
Xe4 -0.00012 -0.00033 -0.00015
Xe5 0.00020 -0.00016 -0.00023
Xe6 0.00012 0.00012 -0.00008
Xe7 0.00451 0.00398 -0.00347
Xe8 -0.00010 -0.00034 0.00003
Xe9 0.00000 -0.00014 0.00000
Xe10 0.00025 0.00062 0.00044

Cl20 moved by -0.01500 0.00002 -0.00003
Be1 -0.00038 -0.00085 0.00021
Be2 0.00045 -0.00078 0.00029
Cl1 0.00007 0.00071 0.00028
Cl2 0.00016 0.00036 -0.00039
Cl3 0.00009 0.00003 0.00014
Cl4 -0.00031 0.00142 0.00022
Cl5 0.00016 -0.00073 -0.00085
Cl6 -0.00010 0.00109 0.00067
Cl7 -0.00002 -0.00026 0.00019
Cl8 0.00000 -0.00005 0.00038
Cl9 0.00019 -0.00004 0.00014
Cl10 -0.00035 -0.00002 -0.00020
Cl11 0.00088 0.00031 -0.00009
Cl12 -0.00084 -0.00082 -0.00027
Cl13 -0.00045 0.00103 0.00021
Cl14 -0.00080 -0.00037 -0.00059
Cl15 0.00020 0.00043 0.00026
Cl16 -0.00053 0.00045 0.00011
Cl17 -0.00087 0.00003 -0.00118
Cl18 0.00075 -0.00005 0.00054
Cl19 -0.12745 -0.09511 0.08143
Cl20 0.13468 0.09885 -0.08433
Cl21 -0.00013 0.00081 -0.00031
Cl22 -0.00041 -0.00091 0.00039
Cl23 -0.00007 -0.00012 -0.00044
Cl24 0.00014 -0.00015 0.00036
Xe1 -0.00003 -0.00013 0.00029
Xe2 0.00001 -0.00011 -0.00020
Xe3 0.00001 -0.00002 0.00009
Xe4 -0.00026 -0.00024 -0.00011
Xe5 0.00022 -0.00018 -0.00026
Xe6 0.00013 0.00010 -0.00011
Xe7 -0.00427 -0.00353 0.00332
Xe8 -0.00011 -0.00034 0.00003
Xe9 0.00000 -0.00015 0.00000
Xe10 -0.00074 -0.00068 -0.00022

Cl20 moved by 0.00016 0.01500 -0.00002
Be1 0.00023 0.00040 -0.00017
Be2 -0.00025 0.00047 -0.00027
Cl1 0.00002 0.00017 0.00035
Cl2 0.00014 0.00002 0.00028
Cl3 0.00018 -0.00027 0.00032
Cl4 0.00002 0.00146 0.00050
Cl5 -0.00040 -0.00160 0.00130
Cl6 0.00040 0.00420 -0.00072
Cl7 0.00003 -0.00035 0.00019
Cl8 -0.00027 0.00007 0.00042
Cl9 0.00002 0.00017 0.00020
Cl10 -0.00030 0.00004 -0.00023
Cl11 0.00124 0.00045 -0.00031
Cl12 -0.00112 -0.00105 0.00018
Cl13 0.00105 0.00183 -0.00132
Cl14 -0.00060 -0.00035 0.00009
Cl15 0.00013 0.00035 0.00030
Cl16 -0.00019 0.00009 -0.00002
Cl17 -0.00110 0.00015 -0.00128
Cl18 0.00080 -0.00020 0.00062
Cl19 0.09173 0.07594 -0.05906
Cl20 -0.09634 -0.08434 0.06191
Cl21 0.00043 0.00166 -0.00117
Cl22 -0.00063 -0.00141 0.00086
Cl23 0.00001 -0.00020 -0.00034
Cl24 0.00002 -0.00004 0.00023
Xe1 0.00028 0.00013 0.00008
Xe2 0.00001 -0.00010 -0.00019
Xe3 0.00013 0.00003 0.00000
Xe4 -0.00009 -0.00040 -0.00014
Xe5 0.00020 -0.00017 -0.00023
Xe6 0.00012 0.00012 -0.00010
Xe7 0.00453 0.00261 -0.00308
Xe8 -0.00009 -0.00035 0.00004
Xe9 0.00000 -0.00014 -0.00001
Xe10 -0.00035 0.00062 0.00077

Cl20 moved by -0.00016 -0.01500 0.00002
Be1 -0.00001 -0.00094 0.00023
Be2 0.00008 -0.00088 0.00035
Cl1 0.00007 0.00041 0.00025
Cl2 0.00015 0.00040 -0.00043
Cl3 0.00008 0.00009 0.00002
Cl4 -0.00020 -0.00106 -0.00059
Cl5 0.00055 0.00119 -0.00156
Cl6 0.00048 -0.00312 0.00090
Cl7 0.00000 -0.00025 0.00020
Cl8 0.00001 -0.00005 0.00037
Cl9 0.00019 -0.00005 0.00015
Cl10 -0.00039 -0.00005 -0.00019
Cl11 0.00087 0.00034 -0.00015
Cl12 0.00019 -0.00060 0.00085
Cl13 -0.00037 0.00069 0.00035
Cl14 -0.00074 -0.00043 -0.00049
Cl15 0.00022 0.00045 0.00024
Cl16 -0.00051 0.00049 0.00011
Cl17 -0.00077 -0.00002 -0.00115
Cl18 0.00072 0.00001 0.00051
Cl19 -0.09533 -0.07680 0.06230
Cl20 0.09989 0.08441 -0.06460
Cl21 -0.00042 0.00044 0.00012
Cl22 -0.00027 -0.00066 0.00015
Cl23 -0.00005 -0.00008 -0.00042
Cl24 0.00011 -0.00013 0.00033
Xe1 0.00001 -0.00009 0.00025
Xe2 0.00001 -0.00011 -0.00020
Xe3 -0.00002 -0.00003 0.00014
Xe4 -0.00029 -0.00017 -0.00013
Xe5 0.00022 -0.00017 -0.00026
Xe6 0.00013 0.00011 -0.00008
Xe7 -0.00431 -0.00218 0.00295
Xe8 -0.00012 -0.00033 0.00003
Xe9 0.00000 -0.00015 0.00000
Xe10 -0.00016 -0.00067 -0.00054

Cl20 moved by 0.00129 0.00433 0.01430
Be1 -0.00025 -0.00056 -0.00002
Be2 0.00031 -0.00051 -0.00004
Cl1 0.00005 0.00070 0.00035
Cl2 0.00014 0.00031 -0.00011
Cl3 0.00013 -0.00007 0.00028
Cl4 -0.00030 0.00195 0.00046
Cl5 0.00069 0.00007 -0.00010
Cl6 0.00006 0.00102 0.00011
Cl7 0.00001 -0.00029 0.00019
Cl8 -0.00011 -0.00001 0.00038
Cl9 0.00015 0.00000 0.00016
Cl10 -0.00034 -0.00001 -0.00022
Cl11 0.00091 0.00038 0.00037
Cl12 0.00059 -0.00032 0.00171
Cl13 0.00069 0.00083 0.00065
Cl14 -0.00103 -0.00065 -0.00012
Cl15 0.00018 0.00040 0.00027
Cl16 -0.00046 0.00037 0.00007
Cl17 -0.00088 0.00004 -0.00119
Cl18 0.00074 -0.00006 0.00054
Cl19 -0.03776 -0.02777 0.03035
Cl20 0.03854 0.02660 -0.03463
Cl21 -0.00004 0.00088 -0.00028
Cl22 -0.00042 -0.00091 0.00037
Cl23 -0.00005 -0.00012 -0.00041
Cl24 0.00010 -0.00014 0.00032
Xe1 0.00009 -0.00001 0.00019
Xe2 0.00001 -0.00011 -0.00020
Xe3 0.00006 0.00001 0.00007
Xe4 -0.00025 -0.00025 -0.00011
Xe5 0.00022 -0.00017 -0.00026
Xe6 0.00014 0.00009 -0.00014
Xe7 -0.00191 -0.00158 0.00034
Xe8 -0.00010 -0.00034 0.00003
Xe9 0.00000 -0.00015 -0.00001
Xe10 0.00010 0.00036 0.00066

Cl20 moved by -0.00129 -0.00433 -0.01430
Be1 0.00047 0.00001 0.00009
Be2 -0.00047 0.00009 0.00012
Cl1 0.00004 -0.00011 0.00025
Cl2 0.00015 0.00011 -0.00004
Cl3 0.00014 -0.00011 0.00006
Cl4 0.00012 -0.00149 -0.00052
Cl5 -0.00051 -0.00040 -0.00024
Cl6 0.00084 -0.00017 0.00012
Cl7 0.00002 -0.00032 0.00021
Cl8 -0.00015 0.00003 0.00041
Cl9 0.00006 0.00011 0.00020
Cl10 -0.00035 -0.00001 -0.00021
Cl11 0.00119 0.00041 -0.00082
Cl12 -0.00158 -0.00135 -0.00073
Cl13 -0.00006 0.00171 -0.00173
Cl14 -0.00031 -0.00013 -0.00021
Cl15 0.00018 0.00040 0.00026
Cl16 -0.00025 0.00022 0.00002
Cl17 -0.00099 0.00009 -0.00125
Cl18 0.00078 -0.00014 0.00059
Cl19 0.03847 0.02799 -0.03086
Cl20 -0.03925 -0.02752 0.03581
Cl21 0.00003 0.00120 -0.00074
Cl22 -0.00047 -0.00115 0.00062
Cl23 0.00000 -0.00016 -0.00035
Cl24 0.00003 -0.00003 0.00024
Xe1 0.00019 0.00005 0.00014
Xe2 0.00001 -0.00011 -0.00019
Xe3 0.00006 -0.00002 0.00007
Xe4 -0.00014 -0.00031 -0.00015
Xe5 0.00020 -0.00016 -0.00024
Xe6 0.00011 0.00013 -0.00004
Xe7 0.00212 0.00201 -0.00048
Xe8 -0.00010 -0.00034 0.00004
Xe9 0.00000 -0.00014 0.00001
Xe10 -0.00060 -0.00042 -0.00044

Cl21 moved by 0.01500 -0.00002 0.00003
Be1 0.00007 0.00019 0.00029
Be2 -0.00003 0.00024 0.00030
Cl1 0.00002 0.00009 0.00029
Cl2 0.00014 0.00015 -0.00025
Cl3 0.00013 -0.00019 0.00006
Cl4 -0.00011 -0.00006 -0.00010
Cl5 0.00170 -0.00269 0.00181
Cl6 0.00391 0.00040 0.00102
Cl7 -0.00012 -0.00030 0.00017
Cl8 -0.00018 -0.00002 0.00043
Cl9 0.00011 0.00009 0.00018
Cl10 0.00000 0.00030 -0.00047
Cl11 0.00114 0.00042 -0.00026
Cl12 -0.00014 -0.00134 0.00048
Cl13 0.00042 0.00148 -0.00066
Cl14 -0.00064 -0.00037 -0.00021
Cl15 0.00003 0.00019 0.00072
Cl16 -0.00031 0.00022 0.00002
Cl17 -0.00039 -0.00108 -0.00071
Cl18 0.00042 0.00069 0.00020
Cl19 0.00027 -0.00001 0.00026
Cl20 -0.00010 -0.00002 -0.00020
Cl21 -0.08753 -0.09485 0.05354
Cl22 0.07881 0.09652 -0.05657
Cl23 -0.00004 -0.00016 -0.00041
Cl24 0.00007 -0.00008 0.00032
Xe1 0.00014 0.00002 0.00016
Xe2 0.00002 -0.00011 -0.00019
Xe3 0.00293 0.00059 -0.00013
Xe4 -0.00069 0.00007 0.00015
Xe5 0.00019 -0.00017 -0.00024
Xe6 0.00013 0.00012 -0.00009
Xe7 -0.00001 0.00016 0.00000
Xe8 -0.00006 -0.00032 0.00001
Xe9 0.00000 -0.00014 0.00000
Xe10 -0.00031 -0.00003 0.00010

Cl21 moved by -0.01500 0.00002 -0.00003
Be1 0.00014 -0.00075 -0.00024
Be2 -0.00012 -0.00068 -0.00022
Cl1 0.00007 0.00051 0.00032
Cl2 0.00015 0.00027 0.00010
Cl3 0.00013 0.00002 0.00028
Cl4 -0.00008 0.00060 0.00007
Cl5 -0.00169 0.00233 -0.00211
Cl6 -0.00301 0.00041 -0.00063
Cl7 0.00014 -0.00030 0.00022
Cl8 -0.00007 0.00005 0.00035
Cl9 0.00011 0.00002 0.00018
Cl10 -0.00070 -0.00031 0.00005
Cl11 0.00096 0.00037 -0.00020
Cl12 -0.00079 -0.00031 0.00054
Cl13 0.00027 0.00105 -0.00032
Cl14 -0.00070 -0.00041 -0.00019
Cl15 0.00034 0.00062 -0.00019
Cl16 -0.00040 0.00037 0.00007
Cl17 -0.00141 0.00115 -0.00169
Cl18 0.00104 -0.00083 0.00090
Cl19 0.00010 0.00015 0.00033
Cl20 -0.00035 -0.00087 0.00015
Cl21 0.08670 0.09295 -0.05225
Cl22 -0.07875 -0.09446 0.05519
Cl23 0.00000 -0.00012 -0.00035
Cl24 0.00005 -0.00009 0.00024
Xe1 0.00014 0.00002 0.00017
Xe2 -0.00001 -0.00010 -0.00020
Xe3 -0.00281 -0.00067 0.00018
Xe4 0.00031 -0.00065 -0.00044
Xe5 0.00023 -0.00017 -0.00025
Xe6 0.00012 0.00011 -0.00010
Xe7 0.00021 0.00028 -0.00014
Xe8 -0.00015 -0.00036 0.00005
Xe9 0.00000 -0.00015 0.00000
Xe10 -0.00018 -0.00005 0.00010

Cl21 moved by 0.00016 0.01500 -0.00002
Be1 0.00000 0.00044 0.00034
Be2 0.00003 0.00050 0.00039
Cl1 0.00015 -0.00027 0.00025
Cl2 0.00016 0.00011 -0.00031
Cl3 0.00012 -0.00029 0.00003
Cl4 -0.00014 -0.00025 -0.00014
Cl5 0.00095 -0.00086 0.00139
Cl6 -0.00235 0.00132 0.00045
Cl7 -0.00024 -0.00030 0.00013
Cl8 -0.00021 -0.00007 0.00050
Cl9 0.00014 0.00009 0.00015
Cl10 0.00026 0.00043 -0.00047
Cl11 0.00121 0.00043 -0.00028
Cl12 -0.00048 -0.00149 0.00070
Cl13 0.00058 0.00186 -0.00079
Cl14 -0.00062 -0.00036 -0.00022
Cl15 -0.00002 0.00030 0.00088
Cl16 -0.00030 0.00021 0.00003
Cl17 0.00047 0.00253 -0.00285
Cl18 0.00142 0.00167 -0.00077
Cl19 0.00029 -0.00001 0.00031
Cl20 0.00001 0.00016 -0.00040
Cl21 -0.09860 -0.14112 0.07100
Cl22 0.09774 0.13328 -0.07425
Cl23 -0.00005 -0.00016 -0.00043
Cl24 0.00007 -0.00010 0.00034
Xe1 0.00015 0.00002 0.00015
Xe2 -0.00001 -0.00010 -0.00018
Xe3 -0.00017 0.00187 0.00225
Xe4 -0.00043 0.00067 0.00189
Xe5 0.00016 -0.00016 -0.00023
Xe6 0.00013 0.00010 -0.00009
Xe7 -0.00007 0.00012 0.00003
Xe8 0.00003 -0.00040 0.00010
Xe9 0.00000 -0.00014 0.00000
Xe10 -0.00038 -0.00003 0.00008

Cl21 moved by -0.00016 -0.01500 0.00002
Be1 0.00021 -0.00101 -0.00030
Be2 -0.00019 -0.00094 -0.00033
Cl1 -0.00005 0.00088 0.00035
Cl2 0.00013 0.00031 0.00017
Cl3 0.00014 0.00012 0.00033
Cl4 -0.00006 0.00080 0.00010
Cl5 -0.00081 0.00044 -0.00173
Cl6 0.00339 -0.00047 -0.00036
Cl7 0.00027 -0.00030 0.00026
Cl8 -0.00003 0.00009 0.00029
Cl9 0.00007 0.00003 0.00021
Cl10 -0.00096 -0.00045 0.00005
Cl11 0.00088 0.00036 -0.00018
Cl12 -0.00047 -0.00015 0.00033
Cl13 0.00011 0.00064 -0.00019
Cl14 -0.00072 -0.00042 -0.00018
Cl15 0.00038 0.00051 -0.00034
Cl16 -0.00041 0.00039 0.00006
Cl17 -0.00214 -0.00240 0.00038
Cl18 0.00005 -0.00186 0.00191
Cl19 0.00008 0.00016 0.00029
Cl20 -0.00047 -0.00107 0.00036
Cl21 0.09193 0.13737 -0.06667
Cl22 -0.09224 -0.12936 0.07010
Cl23 0.00001 -0.00013 -0.00033
Cl24 0.00006 -0.00007 0.00021
Xe1 0.00013 0.00002 0.00018
Xe2 0.00002 -0.00012 -0.00021
Xe3 0.00029 -0.00191 -0.00217
Xe4 0.00006 -0.00126 -0.00214
Xe5 0.00026 -0.00018 -0.00027
Xe6 0.00012 0.00012 -0.00010
Xe7 0.00028 0.00032 -0.00017
Xe8 -0.00024 -0.00028 -0.00004
Xe9 0.00000 -0.00015 0.00000
Xe10 -0.00010 -0.00005 0.00012

Cl21 moved by 0.00129 0.00433 0.01430
Be1 0.00021 -0.00071 -0.00019
Be2 -0.00021 -0.00065 -0.00012
Cl1 0.00019 0.00067 0.00037
Cl2 0.00017 0.00025 0.00009
Cl3 0.00012 -0.00001 0.00027
Cl4 -0.00009 0.00059 0.00004
Cl5 0.00170 0.00296 -0.00070
Cl6 0.00095 -0.00040 0.00333
Cl7 0.00006 -0.00029 0.00020
Cl8 -0.00009 0.00003 0.00037
Cl9 0.00012 0.00002 0.00016
Cl10 -0.00073 -0.00011 0.00057
Cl11 0.00101 0.00039 -0.00022
Cl12 -0.00059 -0.00044 0.00057
Cl13 0.00027 0.00115 -0.00035
Cl14 -0.00069 -0.00040 -0.00019
Cl15 0.00026 0.00033 0.00036
Cl16 -0.00040 0.00036 0.00007
Cl17 -0.00108 -0.00129 -0.00046
Cl18 0.00042 -0.00037 0.00020
Cl19 0.00017 0.00020 0.00022
Cl20 -0.00034 -0.00084 0.00029
Cl21 0.01623 0.01848 -0.02970
Cl22 -0.01865 -0.02262 0.01857
Cl23 -0.00002 -0.00010 -0.00034
Cl24 0.00005 -0.00011 0.00026
Xe1 0.00015 0.00003 0.00016
Xe2 0.00000 -0.00012 -0.00020
Xe3 0.00016 0.00193 0.00216
Xe4 0.00046 0.00137 0.00460
Xe5 0.00022 -0.00018 -0.00027
Xe6 0.00012 0.00010 -0.00009
Xe7 0.00019 0.00026 -0.00013
Xe8 -0.00015 -0.00031 0.00000
Xe9 0.00000 -0.00014 -0.00001
Xe10 -0.00019 -0.00003 0.00012

Cl21 moved by -0.00129 -0.00433 -0.01430
Be1 0.00000 0.00016 0.00026
Be2 0.00006 0.00022 0.00021
Cl1 -0.00010 -0.00007 0.00022
Cl2 0.00012 0.00017 -0.00025
Cl3 0.00014 -0.00016 0.00007
Cl4 -0.00011 -0.00006 -0.00008
Cl5 -0.00154 -0.00335 0.00056
Cl6 -0.00004 0.00124 -0.00304
Cl7 -0.00003 -0.00032 0.00019
Cl8 -0.00016 0.00000 0.00041
Cl9 0.00009 0.00009 0.00019
Cl10 0.00004 0.00010 -0.00098
Cl11 0.00109 0.00040 -0.00023
Cl12 -0.00034 -0.00121 0.00045
Cl13 0.00043 0.00138 -0.00063
Cl14 -0.00064 -0.00038 -0.00021
Cl15 0.00009 0.00047 0.00010
Cl16 -0.00031 0.00023 0.00002
Cl17 -0.00082 0.00145 -0.00196
Cl18 0.00113 0.00018 0.00092
Cl19 0.00021 -0.00006 0.00037
Cl20 -0.00011 -0.00004 -0.00034
Cl21 -0.01560 -0.01557 0.02715
Cl22 0.01708 0.01972 -0.01642
Cl23 -0.00003 -0.00017 -0.00042
Cl24 0.00007 -0.00006 0.00030
Xe1 0.00013 0.00001 0.00017
Xe2 0.00001 -0.00009 -0.00018
Xe3 -0.00001 -0.00200 -0.00206
Xe4 -0.00083 -0.00184 -0.00460
Xe5 0.00020 -0.00016 -0.00023
Xe6 0.00013 0.00012 -0.00009
Xe7 0.00001 0.00017 -0.00001
Xe8 -0.00006 -0.00037 0.00006
Xe9 0.00000 -0.00015 0.00000
Xe10 -0.00030 -0.00005 0.00008

Cl22 moved by 0.01500 -0.00002 0.00003
Be1 0.00045 -0.00074 0.00044
Be2 -0.00048 -0.00069 0.00050
Cl1 0.00035 0.00111 0.00048
Cl2 0.00016 0.00035 -0.00028
Cl3 0.00017 0.00014 -0.00029
Cl4 -0.00011 0.00049 -0.00009
Cl5 0.00078 0.00449 -0.00318
Cl6 0.00010 -0.00012 0.00064
Cl7 0.00031 -0.00041 0.00009
Cl8 -0.00022 0.00011 0.00035
Cl9 0.00010 0.00003 0.00019
Cl10 -0.00069 -0.00039 -0.00091
Cl11 0.00107 0.00039 -0.00022
Cl12 -0.00047 -0.00050 0.00045
Cl13 0.00028 0.00107 -0.00039
Cl14 -0.00063 -0.00035 -0.00022
Cl15 0.00059 0.00112 0.00078
Cl16 -0.00037 0.00034 0.00006
Cl17 0.00246 0.00463 -0.00493
Cl18 0.01082 -0.00461 0.00358
Cl19 0.00018 0.00012 0.00029
Cl20 -0.00026 -0.00063 0.00006
Cl21 0.07824 0.09286 -0.05357
Cl22 -0.09416 -0.09647 0.05625
Cl23 -0.00004 -0.00010 -0.00038
Cl24 0.00006 -0.00014 0.00028
Xe1 0.00014 0.00002 0.00018
Xe2 0.00002 -0.00011 -0.00020
Xe3 0.00060 -0.00080 -0.00004
Xe4 -0.00001 -0.00045 -0.00009
Xe5 0.00022 -0.00017 -0.00024
Xe6 0.00013 0.00012 -0.00007
Xe7 0.00013 0.00022 -0.00009
Xe8 0.00031 -0.00073 0.00047
Xe9 0.00001 -0.00016 0.00001
Xe10 -0.00025 -0.00006 0.00010

Cl22 moved by -0.01500 0.00002 -0.00003
Be1 -0.00025 0.00019 -0.00038
Be2 0.00032 0.00027 -0.00042
Cl1 -0.00024 -0.00050 0.00013
Cl2 0.00014 0.00006 0.00013
Cl3 0.00009 -0.00031 0.00064
Cl4 -0.00008 0.00005 0.00006
Cl5 -0.00062 -0.00484 0.00287
Cl6 0.00081 0.00098 -0.00042
Cl7 -0.00029 -0.00020 0.00030
Cl8 -0.00003 -0.00009 0.00044
Cl9 0.00011 0.00008 0.00016
Cl10 0.00000 0.00038 0.00049
Cl11 0.00103 0.00040 -0.00023
Cl12 -0.00046 -0.00115 0.00058
Cl13 0.00042 0.00146 -0.00059
Cl14 -0.00071 -0.00043 -0.00019
Cl15 -0.00024 -0.00033 -0.00025
Cl16 -0.00034 0.00026 0.00003
Cl17 -0.00474 -0.00464 0.00256
Cl18 -0.00945 0.00495 -0.00277
Cl19 0.00020 0.00002 0.00030
Cl20 -0.00019 -0.00027 -0.00010
Cl21 -0.07931 -0.09458 0.05472
Cl22 0.09490 0.09783 -0.05716
Cl23 -0.00001 -0.00018 -0.00038
Cl24 0.00006 -0.00003 0.00028
Xe1 0.00014 0.00002 0.00015
Xe2 -0.00001 -0.00011 -0.00019
Xe3 -0.00047 0.00078 0.00017
Xe4 -0.00038 -0.00012 -0.00018
Xe5 0.00021 -0.00017 -0.00026
Xe6 0.00012 0.00010 -0.00012
Xe7 0.00007 0.00021 -0.00005
Xe8 -0.00052 0.00006 -0.00041
Xe9 -0.00001 -0.00012 -0.00001
Xe10 -0.00024 -0.00001 0.00010

Cl22 moved by 0.00016 0.01500 -0.00002
Be1 0.00017 -0.00074 0.00003
Be2 -0.00019 -0.00074 0.00005
Cl1 0.00060 0.00106 0.00058
Cl2 0.00016 0.00029 -0.00006
Cl3 0.00017 -0.00010 -0.00001
Cl4 -0.00007 0.00059 0.00000
Cl5 0.00277 0.00534 -0.00434
Cl6 0.00154 -0.00037 -0.00009
Cl7 0.00019 -0.00030 0.00028
Cl8 -0.00010 0.00008 0.00030
Cl9 0.00010 0.00003 0.00019
Cl10 -0.00049 -0.00025 -0.00025
Cl11 0.00096 0.00037 -0.00020
Cl12 -0.00020 -0.00057 0.00024
Cl13 0.00015 0.00113 -0.00031
Cl14 -0.00068 -0.00039 -0.00020
Cl15 0.00044 0.00089 0.00043
Cl16 -0.00039 0.00036 0.00006
Cl17 0.00337 0.00232 -0.00004
Cl18 -0.00618 0.00015 -0.00052
Cl19 0.00012 0.00013 0.00027
Cl20 -0.00035 -0.00082 0.00023
Cl21 0.09353 0.12932 -0.06890
Cl22 -0.09586 -0.13809 0.07272
Cl23 -0.00001 -0.00011 -0.00036
Cl24 0.00006 -0.00010 0.00024
Xe1 0.00014 0.00002 0.00018
Xe2 0.00002 -0.00012 -0.00021
Xe3 0.00008 0.00124 0.00037
Xe4 0.00003 -0.00049 -0.00011
Xe5 0.00024 -0.00017 -0.00027
Xe6 0.00012 0.00008 -0.00010
Xe7 0.00021 0.00027 -0.00013
Xe8 -0.00047 -0.00011 -0.00021
Xe9 -0.00001 -0.00014 -0.00001
Xe10 -0.00017 -0.00004 0.00012

Cl22 moved by -0.00016 -0.01500 0.00002
Be1 0.00005 0.00018 0.00004
Be2 0.00002 0.00030 0.00005
Cl1 -0.00048 -0.00043 0.00003
Cl2 0.00013 0.00013 -0.00010
Cl3 0.00009 -0.00007 0.00033
Cl4 -0.00012 -0.00006 -0.00005
Cl5 -0.00265 -0.00566 0.00406
Cl6 -0.00062 0.00120 0.00028
Cl7 -0.00016 -0.00030 0.00012
Cl8 -0.00016 -0.00005 0.00048
Cl9 0.00011 0.00008 0.00017
Cl10 -0.00021 0.00024 -0.00015
Cl11 0.00115 0.00042 -0.00026
Cl12 -0.00073 -0.00107 0.00079
Cl13 0.00054 0.00139 -0.00067
Cl14 -0.00066 -0.00038 -0.00020
Cl15 -0.00010 -0.00010 0.00009
Cl16 -0.00032 0.00023 0.00003
Cl17 -0.00491 -0.00214 -0.00239
Cl18 0.00743 -0.00052 0.00179
Cl19 0.00025 0.00002 0.00032
Cl20 -0.00010 -0.00007 -0.00027
Cl21 -0.09999 -0.13328 0.07294
Cl22 0.10135 0.14225 -0.07691
Cl23 -0.00004 -0.00017 -0.00040
Cl24 0.00007 -0.00007 0.00031
Xe1 0.00014 0.00002 0.00015
Xe2 0.00000 -0.00009 -0.00018
Xe3 0.00006 -0.00133 -0.00025
Xe4 -0.00041 -0.00008 -0.00016
Xe5 0.00019 -0.00017 -0.00023
Xe6 0.00013 0.00015 -0.00009
Xe7 -0.00001 0.00016 -0.00001
Xe8 0.00026 -0.00056 0.00027
Xe9 0.00001 -0.00015 0.00001
Xe10 -0.00032 -0.00003 0.00008

Cl22 moved by 0.00129 0.00433 0.01430
Be1 -0.00005 0.00000 0.00029
Be2 0.00003 0.00000 0.00026
Cl1 0.00062 0.00049 0.00062
Cl2 0.00015 0.00018 -0.00027
Cl3 0.00018 -0.00017 -0.00001
Cl4 -0.00011 0.00007 -0.00008
Cl5 -0.00193 -0.00334 0.00114
Cl6 0.00091 0.00061 -0.00054
Cl7 0.00003 -0.00031 0.00018
Cl8 -0.00015 0.00003 0.00037
Cl9 0.00010 0.00007 0.00018
Cl10 0.00032 0.00058 0.00150
Cl11 0.00105 0.00039 -0.00022
Cl12 -0.00034 -0.00101 0.00051
Cl13 0.00036 0.00135 -0.00056
Cl14 -0.00064 -0.00037 -0.00022
Cl15 -0.00004 0.00064 0.00164
Cl16 -0.00034 0.00027 0.00003
Cl17 -0.00348 0.00300 -0.00036
Cl18 0.00462 -0.00203 0.00086
Cl19 0.00019 -0.00001 0.00034
Cl20 -0.00016 -0.00023 -0.00018
Cl21 -0.01867 -0.02105 0.01695
Cl22 0.01719 0.02073 -0.02209
Cl23 -0.00002 -0.00013 -0.00040
Cl24 0.00005 -0.00012 0.00028
Xe1 0.00014 0.00001 0.00018
Xe2 0.00001 -0.00011 -0.00019
Xe3 0.00000 0.00114 0.00051
Xe4 -0.00022 -0.00024 -0.00057
Xe5 0.00020 -0.00017 -0.00026
Xe6 0.00013 0.00013 -0.00009
Xe7 0.00006 0.00019 -0.00004
Xe8 0.00006 -0.00043 0.00016
Xe9 0.00000 -0.00015 0.00000
Xe10 -0.00027 -0.00003 0.00008

Cl22 moved by -0.00129 -0.00433 -0.01430
Be1 0.00025 -0.00054 -0.00022
Be2 -0.00018 -0.00042 -0.00018
Cl1 -0.00052 0.00012 -0.00001
Cl2 0.00014 0.00024 0.00011
Cl3 0.00008 0.00000 0.00035
Cl4 -0.00008 0.00045 0.00004
Cl5 0.00208 0.00296 -0.00142
Cl6 -0.00002 0.00027 0.00077
Cl7 -0.00001 -0.00030 0.00022
Cl8 -0.00010 -0.00001 0.00041
Cl9 0.00011 0.00005 0.00018
Cl10 -0.00104 -0.00061 -0.00200
Cl11 0.00105 0.00040 -0.00024
Cl12 -0.00059 -0.00065 0.00051
Cl13 0.00033 0.00118 -0.00043
Cl14 -0.00069 -0.00041 -0.00018
Cl15 0.00038 0.00012 -0.00123
Cl16 -0.00037 0.00032 0.00006
Cl17 0.00151 -0.00281 -0.00216
Cl18 -0.00300 0.00185 0.00027
Cl19 0.00019 0.00015 0.00026
Cl20 -0.00029 -0.00066 0.00014
Cl21 0.01935 0.02395 -0.01905
Cl22 -0.01876 -0.02359 0.02442
Cl23 -0.00003 -0.00015 -0.00036
Cl24 0.00007 -0.00005 0.00028
Xe1 0.00014 0.00002 0.00015
Xe2 0.00000 -0.00011 -0.00020
Xe3 0.00015 -0.00117 -0.00038
Xe4 -0.00017 -0.00033 0.00031
Xe5 0.00022 -0.00017 -0.00024
Xe6 0.00012 0.00010 -0.00010
Xe7 0.00014 0.00024 -0.00009
Xe8 -0.00026 -0.00025 -0.00010
Xe9 0.00000 -0.00014 0.00000
Xe10 -0.00022 -0.00004 0.00012

Cl23 moved by 0.01500 -0.00002 0.00003
Be1 0.00014 -0.00037 0.00021
Be2 -0.00045 -0.00043 -0.00016
Cl1 0.00010 0.00042 0.00022
Cl2 0.00161 0.00041 -0.00035
Cl3 0.00009 -0.00005 0.00012
Cl4 0.00006 0.00029 0.00000
Cl5 0.00020 -0.00031 -0.00021
Cl6 0.00030 0.00067 0.00018
Cl7 0.00010 -0.00033 0.00023
Cl8 -0.00022 0.00002 0.00034
Cl9 0.00088 -0.00091 0.00040
Cl10 -0.00039 -0.00001 -0.00027
Cl11 0.00112 0.00043 -0.00027
Cl12 -0.00046 -0.00085 0.00051
Cl13 0.00035 0.00127 -0.00050
Cl14 -0.00069 -0.00039 -0.00017
Cl15 0.00017 0.00039 0.00027
Cl16 -0.00035 0.00066 0.00062
Cl17 -0.00090 0.00004 -0.00121
Cl18 0.00075 -0.00008 0.00055
Cl19 0.00011 0.00004 0.00037
Cl20 -0.00018 -0.00042 -0.00006
Cl21 -0.00002 0.00102 -0.00050
Cl22 -0.00046 -0.00102 0.00050
Cl23 -0.17896 0.00562 -0.12661
Cl24 0.17370 -0.00422 0.12654
Xe1 0.00230 -0.00069 0.00045
Xe2 0.00000 -0.00011 -0.00019
Xe3 0.00008 0.00001 0.00005
Xe4 0.00106 -0.00088 -0.00108
Xe5 0.00004 -0.00025 -0.00008
Xe6 0.00013 0.00011 -0.00009
Xe7 0.00018 0.00042 0.00003
Xe8 -0.00011 -0.00033 0.00003
Xe9 0.00001 -0.00014 0.00000
Xe10 -0.00028 -0.00002 0.00011

Cl23 moved by -0.01500 0.00002 -0.00003
Be1 0.00006 -0.00019 -0.00011
Be2 0.00030 -0.00001 0.00028
Cl1 -0.00001 0.00018 0.00037
Cl2 -0.00133 0.00003 0.00015
Cl3 0.00017 -0.00012 0.00020
Cl4 -0.00026 0.00025 -0.00005
Cl5 -0.00003 -0.00010 -0.00009
Cl6 0.00059 0.00023 0.00005
Cl7 -0.00007 -0.00027 0.00016
Cl8 -0.00004 0.00001 0.00044
Cl9 -0.00063 0.00102 -0.00008
Cl10 -0.00030 0.00000 -0.00016
Cl11 0.00099 0.00036 -0.00019
Cl12 -0.00047 -0.00080 0.00051
Cl13 0.00035 0.00126 -0.00049
Cl14 -0.00064 -0.00039 -0.00023
Cl15 0.00019 0.00041 0.00027
Cl16 -0.00038 -0.00006 -0.00051
Cl17 -0.00097 0.00009 -0.00122
Cl18 0.00077 -0.00011 0.00058
Cl19 0.00027 0.00011 0.00023
Cl20 -0.00027 -0.00048 0.00001
Cl21 0.00002 0.00108 -0.00053
Cl22 -0.00044 -0.00105 0.00050
Cl23 0.18818 -0.00608 0.13517
Cl24 -0.18281 0.00424 -0.13526
Xe1 -0.00207 0.00073 -0.00011
Xe2 0.00001 -0.00010 -0.00019
Xe3 0.00004 -0.00001 0.00008
Xe4 -0.00144 0.00031 0.00081
Xe5 0.00038 -0.00009 -0.00044
Xe6 0.00013 0.00011 -0.00009
Xe7 0.00002 -0.00001 -0.00017
Xe8 -0.00010 -0.00034 0.00003
Xe9 -0.00001 -0.00015 0.00000
Xe10 -0.00022 -0.00006 0.00009

Cl23 moved by 0.00016 0.01500 -0.00002
Be1 -0.00033 -0.00019 0.00061
Be2 0.00052 -0.00005 0.00074
Cl1 0.00001 0.00002 0.00012
Cl2 -0.00069 0.00083 -0.00215
Cl3 0.00015 -0.00007 -0.00028
Cl4 -0.00017 0.00035 -0.00013
Cl5 0.00000 -0.00011 -0.00017
Cl6 0.00069 0.00026 0.00009
Cl7 0.00009 -0.00033 0.00027
Cl8 -0.00024 0.00002 0.00033
Cl9 -0.00067 0.00041 -0.00073
Cl10 -0.00037 0.00001 -0.00029
Cl11 0.00115 0.00042 -0.00030
Cl12 -0.00051 -0.00080 0.00055
Cl13 0.00034 0.00124 -0.00049
Cl14 -0.00070 -0.00039 -0.00015
Cl15 0.00015 0.00037 0.00027
Cl16 0.00047 0.00118 0.00036
Cl17 -0.00097 0.00008 -0.00125
Cl18 0.00078 -0.00012 0.00057
Cl19 0.00016 0.00012 0.00027
Cl20 -0.00024 -0.00050 0.00001
Cl21 -0.00002 0.00103 -0.00047
Cl22 -0.00041 -0.00100 0.00050
Cl23 0.00333 -0.00863 0.00107
Cl24 -0.00036 -0.00006 -0.00006
Xe1 -0.00137 -0.00007 0.00024
Xe2 0.00000 -0.00011 -0.00019
Xe3 0.00008 0.00001 0.00005
Xe4 -0.00020 0.00203 0.00238
Xe5 0.00006 -0.00003 -0.00094
Xe6 0.00013 0.00011 -0.00009
Xe7 -0.00057 0.00461 -0.00087
Xe8 -0.00010 -0.00034 0.00004
Xe9 -0.00001 -0.00015 0.00001
Xe10 -0.00017 -0.00017 0.00009

Cl23 moved by -0.00016 -0.01500 0.00002
Be1 0.00053 -0.00036 -0.00053
Be2 -0.00067 -0.00038 -0.00065
Cl1 0.00009 0.00058 0.00048
Cl2 0.00099 -0.00041 0.00197
Cl3 0.00010 -0.00010 0.00061
Cl4 -0.00002 0.00018 0.00008
Cl5 0.00017 -0.00029 -0.00013
Cl6 0.00019 0.00064 0.00014
Cl7 -0.00007 -0.00027 0.00013
Cl8 -0.00001 0.00001 0.00045
Cl9 0.00090 -0.00029 0.00110
Cl10 -0.00032 -0.00002 -0.00014
Cl11 0.00095 0.00037 -0.00016
Cl12 -0.00042 -0.00085 0.00047
Cl13 0.00036 0.00129 -0.00050
Cl14 -0.00064 -0.00039 -0.00024
Cl15 0.00021 0.00043 0.00027
Cl16 -0.00126 -0.00067 -0.00027
Cl17 -0.00089 0.00005 -0.00118
Cl18 0.00075 -0.00007 0.00056
Cl19 0.00021 0.00002 0.00032
Cl20 -0.00021 -0.00039 -0.00006
Cl21 0.00002 0.00106 -0.00056
Cl22 -0.00049 -0.00107 0.00050
Cl23 -0.00487 0.00818 -0.00290
Cl24 0.00210 -0.00013 0.00182
Xe1 0.00158 0.00011 0.00007
Xe2 0.00001 -0.00010 -0.00019
Xe3 0.00004 -0.00001 0.00009
Xe4 -0.00014 -0.00264 -0.00272
Xe5 0.00037 -0.00031 0.00044
Xe6 0.00013 0.00011 -0.00009
Xe7 0.00074 -0.00389 0.00069
Xe8 -0.00011 -0.00034 0.00002
Xe9 0.00001 -0.00014 -0.00001
Xe10 -0.00032 0.00009 0.00011

Cl23 moved by 0.00129 0.00433 0.01430
Be1 -0.00014 0.00002 0.00039
Be2 -0.00001 -0.00015 0.00031
Cl1 -0.00005 -0.00004 0.00070
Cl2 0.00083 -0.00039 0.00099
Cl3 0.00008 -0.00010 0.00011
Cl4 0.00003 0.00016 -0.00010
Cl5 0.00009 -0.00018 -0.00021
Cl6 0.00051 0.00048 0.00017
Cl7 0.00005 -0.00031 0.00026
Cl8 -0.00024 -0.00002 0.00034
Cl9 0.00094 -0.00088 -0.00001
Cl10 -0.00033 0.00002 -0.00030
Cl11 0.00115 0.00042 -0.00029
Cl12 -0.00048 -0.00085 0.00052
Cl13 0.00036 0.00128 -0.00050
Cl14 -0.00069 -0.00039 -0.00016
Cl15 0.00014 0.00036 0.00026
Cl16 -0.00051 0.00045 0.00070
Cl17 -0.00091 0.00004 -0.00121
Cl18 0.00074 -0.00008 0.00055
Cl19 0.00006 0.00003 0.00038
Cl20 -0.00017 -0.00043 -0.00005
Cl21 -0.00004 0.00099 -0.00045
Cl22 -0.00043 -0.00100 0.00048
Cl23 -0.13521 0.00064 -0.11245
Cl24 0.13518 -0.00296 0.10337
Xe1 -0.00116 0.00052 0.00170
Xe2 0.00002 -0.00009 -0.00021
Xe3 0.00008 0.00001 0.00005
Xe4 -0.00005 0.00238 0.00272
Xe5 0.00021 -0.00080 0.00216
Xe6 0.00013 0.00011 -0.00010
Xe7 0.00017 0.00130 -0.00028
Xe8 -0.00010 -0.00034 0.00003
Xe9 0.00000 -0.00013 -0.00001
Xe10 -0.00025 -0.00008 0.00011

Cl23 moved by -0.00129 -0.00433 -0.01430
Be1 0.00033 -0.00058 -0.00030
Be2 -0.00014 -0.00027 -0.00021
Cl1 0.00015 0.00063 -0.00010
Cl2 -0.00053 0.00084 -0.00121
Cl3 0.00018 -0.00008 0.00022
Cl4 -0.00023 0.00038 0.00005
Cl5 0.00009 -0.00022 -0.00009
Cl6 0.00036 0.00042 0.00006
Cl7 -0.00002 -0.00030 0.00013
Cl8 -0.00002 0.00004 0.00044
Cl9 -0.00072 0.00100 0.00033
Cl10 -0.00036 -0.00003 -0.00013
Cl11 0.00095 0.00037 -0.00017
Cl12 -0.00045 -0.00080 0.00050
Cl13 0.00034 0.00124 -0.00049
Cl14 -0.00064 -0.00039 -0.00024
Cl15 0.00022 0.00044 0.00027
Cl16 -0.00021 0.00014 -0.00060
Cl17 -0.00095 0.00008 -0.00123
Cl18 0.00078 -0.00011 0.00058
Cl19 0.00032 0.00012 0.00022
Cl20 -0.00028 -0.00047 0.00001
Cl21 0.00004 0.00110 -0.00058
Cl22 -0.00047 -0.00107 0.00052
Cl23 0.14212 -0.00160 0.11467
Cl24 -0.14200 0.00361 -0.10572
Xe1 0.00135 -0.00050 -0.00135
Xe2 0.00000 -0.00012 -0.00017
Xe3 0.00004 -0.00001 0.00008
Xe4 -0.00026 -0.00305 -0.00310
Xe5 0.00022 0.00044 -0.00257
Xe6 0.00013 0.00011 -0.00009
Xe7 0.00003 -0.00088 0.00014
Xe8 -0.00011 -0.00034 0.00003
Xe9 0.00000 -0.00016 0.00001
Xe10 -0.00025 0.00000 0.00008

Cl24 moved by 0.01500 -0.00002 0.00003
Be1 -0.00070 0.00008 0.00043
Be2 0.00109 0.00022 0.00088
Cl1 -0.00008 -0.00013 0.00055
Cl2 0.00174 -0.00025 -0.00008
Cl3 0.00011 -0.00014 -0.00018
Cl4 -0.00019 0.00030 -0.00014
Cl5 0.00008 -0.00020 -0.00014
Cl6 0.00041 0.00042 0.00013
Cl7 0.00001 -0.00032 0.00017
Cl8 -0.00009 0.00004 0.00041
Cl9 0.00032 0.00011 0.00034
Cl10 -0.00034 -0.00001 -0.00016
Cl11 0.00101 0.00038 -0.00020
Cl12 -0.00046 -0.00081 0.00051
Cl13 0.00034 0.00124 -0.00049
Cl14 -0.00063 -0.00039 -0.00024
Cl15 0.00019 0.00041 0.00026
Cl16 0.00043 0.00010 -0.00026
Cl17 -0.00094 0.00006 -0.00122
Cl18 0.00076 -0.00009 0.00057
Cl19 0.00035 0.00016 0.00019
Cl20 -0.00031 -0.00049 0.00004
Cl21 0.00001 0.00105 -0.00053
Cl22 -0.00045 -0.00104 0.00049
Cl23 0.18283 -0.00315 0.13463
Cl24 -0.18934 0.00255 -0.13654
Xe1 0.00198 0.00036 -0.00003
Xe2 0.00001 -0.00011 -0.00019
Xe3 0.00006 0.00000 0.00007
Xe4 0.00172 0.00036 0.00080
Xe5 0.00021 -0.00016 -0.00019
Xe6 0.00013 0.00011 -0.00009
Xe7 0.00011 -0.00013 0.00007
Xe8 -0.00010 -0.00034 0.00003
Xe9 0.00000 -0.00015 0.00000
Xe10 -0.00023 -0.00006 0.00009

Cl24 moved by -0.01500 0.00002 -0.00003
Be1 0.00093 -0.00064 -0.00035
Be2 -0.00127 -0.00065 -0.00080
Cl1 0.00017 0.00073 0.00007
Cl2 -0.00145 0.00071 -0.00012
Cl3 0.00015 -0.00003 0.00053
Cl4 -0.00001 0.00024 0.00010
Cl5 0.00009 -0.00020 -0.00016
Cl6 0.00048 0.00047 0.00009
Cl7 0.00002 -0.00029 0.00022
Cl8 -0.00016 -0.00001 0.00038
Cl9 -0.00011 0.00000 0.00000
Cl10 -0.00035 0.00000 -0.00027
Cl11 0.00109 0.00042 -0.00026
Cl12 -0.00047 -0.00084 0.00051
Cl13 0.00036 0.00129 -0.00049
Cl14 -0.00070 -0.00039 -0.00017
Cl15 0.00017 0.00039 0.00027
Cl16 -0.00115 0.00051 0.00036
Cl17 -0.00093 0.00007 -0.00121
Cl18 0.00076 -0.00010 0.00055
Cl19 0.00003 -0.00001 0.00040
Cl20 -0.00014 -0.00040 -0.00008
Cl21 -0.00001 0.00105 -0.00050
Cl22 -0.00045 -0.00103 0.00051
Cl23 -0.17368 0.00268 -0.12614
Cl24 0.18029 -0.00253 0.12790
Xe1 -0.00171 -0.00033 0.00036
Xe2 0.00001 -0.00010 -0.00020
Xe3 0.00006 0.00000 0.00007
Xe4 -0.00211 -0.00096 -0.00108
Xe5 0.00022 -0.00018 -0.00031
Xe6 0.00013 0.00011 -0.00009
Xe7 0.00009 0.00054 -0.00021
Xe8 -0.00010 -0.00034 0.00003
Xe9 0.00000 -0.00014 0.00000
Xe10 -0.00026 -0.00001 0.00010

Cl24 moved by 0.00016 0.01500 -0.00002
Be1 0.00096 -0.00027 -0.00097
Be2 -0.00138 -0.00050 -0.00126
Cl1 0.00010 0.00070 0.00043
Cl2 0.00129 0.00037 0.00105
Cl3 0.00009 -0.00012 0.00089
Cl4 0.00010 0.00002 0.00028
Cl5 0.00011 -0.00020 -0.00011
Cl6 0.00022 0.00047 0.00007
Cl7 -0.00003 -0.00029 0.00017
Cl8 -0.00008 0.00000 0.00041
Cl9 -0.00046 0.00107 0.00023
Cl10 -0.00032 -0.00001 -0.00018
Cl11 0.00101 0.00037 -0.00020
Cl12 -0.00042 -0.00089 0.00047
Cl13 0.00038 0.00132 -0.00050
Cl14 -0.00064 -0.00038 -0.00022
Cl15 0.00019 0.00042 0.00027
Cl16 -0.00043 0.00131 -0.00100
Cl17 -0.00085 0.00002 -0.00116
Cl18 0.00072 -0.00005 0.00053
Cl19 0.00011 -0.00003 0.00041
Cl20 -0.00016 -0.00040 -0.00010
Cl21 0.00001 0.00103 -0.00053
Cl22 -0.00050 -0.00105 0.00048
Cl23 -0.00340 -0.00005 -0.00285
Cl24 0.00161 -0.00503 0.00051
Xe1 0.00099 0.00122 0.00242
Xe2 0.00001 -0.00011 -0.00019
Xe3 0.00005 0.00000 0.00008
Xe4 -0.00021 0.00026 0.00054
Xe5 0.00029 -0.00014 -0.00046
Xe6 0.00013 0.00011 -0.00009
Xe7 0.00093 0.00132 0.00045
Xe8 -0.00010 -0.00034 0.00003
Xe9 0.00000 -0.00016 0.00000
Xe10 -0.00030 -0.00002 0.00011

Cl24 moved by -0.00016 -0.01500 0.00002
Be1 -0.00075 -0.00028 0.00104
Be2 0.00122 0.00008 0.00134
Cl1 0.00000 -0.00010 0.00018
Cl2 -0.00096 0.00005 -0.00121
Cl3 0.00017 -0.00006 -0.00055
Cl4 -0.00030 0.00051 -0.00032
Cl5 0.00006 -0.00020 -0.00018
Cl6 0.00067 0.00042 0.00015
Cl7 0.00006 -0.00032 0.00023
Cl8 -0.00017 0.00003 0.00038
Cl9 0.00068 -0.00097 0.00012
Cl10 -0.00037 0.00000 -0.00024
Cl11 0.00109 0.00042 -0.00026
Cl12 -0.00051 -0.00077 0.00055
Cl13 0.00032 0.00121 -0.00048
Cl14 -0.00069 -0.00040 -0.00018
Cl15 0.00017 0.00039 0.00026
Cl16 -0.00030 -0.00081 0.00116
Cl17 -0.00102 0.00011 -0.00127
Cl18 0.00080 -0.00015 0.00059
Cl19 0.00026 0.00017 0.00019
Cl20 -0.00029 -0.00049 0.00005
Cl21 0.00000 0.00107 -0.00050
Cl22 -0.00040 -0.00102 0.00052
Cl23 0.00170 -0.00015 0.00086
Cl24 0.00003 0.00473 0.00117
Xe1 -0.00073 -0.00118 -0.00206
Xe2 0.00000 -0.00011 -0.00020
Xe3 0.00007 0.00000 0.00005
Xe4 -0.00011 -0.00081 -0.00082
Xe5 0.00013 -0.00020 -0.00004
Xe6 0.00013 0.00011 -0.00009
Xe7 -0.00067 -0.00077 -0.00056
Xe8 -0.00010 -0.00033 0.00004
Xe9 0.00000 -0.00013 -0.00001
Xe10 -0.00019 -0.00005 0.00008

Cl24 moved by 0.00129 0.00433 0.01430
Be1 0.00022 -0.00076 0.00009
Be2 0.00002 -0.00018 0.00004
Cl1 0.00027 0.00042 0.00237
Cl2 0.00009 -0.00028 0.00105
Cl3 0.00020 -0.00005 0.00024
Cl4 -0.00028 0.00045 -0.00004
Cl5 0.00000 -0.00014 -0.00008
Cl6 0.00051 0.00021 0.00002
Cl7 -0.00001 -0.00030 0.00015
Cl8 -0.00005 0.00003 0.00042
Cl9 -0.00032 -0.00017 0.00085
Cl10 -0.00036 -0.00003 -0.00014
Cl11 0.00097 0.00036 -0.00018
Cl12 -0.00046 -0.00079 0.00050
Cl13 0.00034 0.00124 -0.00049
Cl14 -0.00063 -0.00039 -0.00024
Cl15 0.00021 0.00043 0.00024
Cl16 0.00009 0.00042 -0.00025
Cl17 -0.00095 0.00008 -0.00123
Cl18 0.00078 -0.00011 0.00057
Cl19 0.00034 0.00014 0.00023
Cl20 -0.00029 -0.00049 0.00002
Cl21 0.00004 0.00111 -0.00056
Cl22 -0.00047 -0.00107 0.00050
Cl23 0.14213 -0.00286 0.10529
Cl24 -0.14434 -0.00004 -0.11455
Xe1 0.00166 0.00225 0.00373
Xe2 0.00000 -0.00011 -0.00019
Xe3 0.00004 -0.00002 0.00008
Xe4 -0.00002 0.00118 0.00109
Xe5 0.00020 -0.00029 0.00019
Xe6 0.00013 0.00011 -0.00010
Xe7 0.00029 0.00020 0.00022
Xe8 -0.00010 -0.00034 0.00003
Xe9 0.00000 -0.00015 0.00001
Xe10 -0.00024 -0.00006 0.00010

Cl24 moved by -0.00129 -0.00433 -0.01430
Be1 -0.00003 0.00023 -0.00001
Be2 -0.00016 -0.00023 0.00006
Cl1 -0.00018 0.00017 -0.00187
Cl2 0.00017 0.00071 -0.00125
Cl3 0.00006 -0.00012 0.00009
Cl4 0.00008 0.00008 -0.00001
Cl5 0.00018 -0.00026 -0.00022
Cl6 0.00037 0.00069 0.00021
Cl7 0.00004 -0.00031 0.00024
Cl8 -0.00020 0.00000 0.00037
Cl9 0.00052 0.00028 -0.00050
Cl10 -0.00033 0.00002 -0.00029
Cl11 0.00113 0.00043 -0.00028
Cl12 -0.00047 -0.00086 0.00052
Cl13 0.00036 0.00128 -0.00050
Cl14 -0.00070 -0.00038 -0.00016
Cl15 0.00015 0.00037 0.00029
Cl16 -0.00081 0.00019 0.00035
Cl17 -0.00092 0.00005 -0.00120
Cl18 0.00075 -0.00008 0.00055
Cl19 0.00005 0.00001 0.00037
Cl20 -0.00016 -0.00041 -0.00007
Cl21 -0.00004 0.00099 -0.00047
Cl22 -0.00043 -0.00099 0.00050
Cl23 -0.13528 0.00175 -0.10319
Cl24 0.13766 0.00062 0.11229
Xe1 -0.00144 -0.00216 -0.00328
Xe2 0.00001 -0.00010 -0.00020
Xe3 0.00008 0.00001 0.00006
Xe4 -0.00036 -0.00178 -0.00138
Xe5 0.00023 -0.00005 -0.00069
Xe6 0.00013 0.00011 -0.00009
Xe7 -0.00009 0.00024 -0.00035
Xe8 -0.00010 -0.00034 0.00004
Xe9 0.00000 -0.00014 -0.00001
Xe10 -0.00026 -0.00002 0.00009

Xe1 moved by 0.01500 -0.00002 0.00003
Be1 0.00012 -0.00020 -0.00006
Be2 -0.00010 -0.00014 -0.00005
Cl1 0.00005 0.00026 0.00033
Cl2 0.00017 0.00019 0.00000
Cl3 0.00013 -0.00011 0.00023
Cl4 -0.00010 0.00021 0.00000
Cl5 0.00008 -0.00018 -0.00015
Cl6 0.00048 0.00041 0.00010
Cl7 0.00078 -0.00224 -0.00187
Cl8 -0.00005 0.00075 0.00044
Cl9 0.00010 0.00016 0.00023
Cl10 -0.00007 0.00011 0.00113
Cl11 0.00107 0.00038 -0.00020
Cl12 -0.00047 -0.00082 0.00051
Cl13 0.00035 0.00127 -0.00049
Cl14 -0.00067 -0.00039 -0.00021
Cl15 0.00030 0.00045 0.00014
Cl16 -0.00034 0.00029 0.00000
Cl17 -0.00094 0.00007 -0.00121
Cl18 0.00076 -0.00010 0.00056
Cl19 -0.00006 -0.00013 0.00045
Cl20 -0.00005 -0.00032 -0.00013
Cl21 0.00000 0.00106 -0.00051
Cl22 -0.00045 -0.00104 0.00050
Cl23 0.00216 -0.00167 -0.00149
Cl24 0.00189 0.00074 0.00147
Xe1 -0.01058 0.00027 0.00221
Xe2 0.00003 -0.00010 -0.00020
Xe3 0.00005 -0.00001 0.00008
Xe4 -0.00017 -0.00027 -0.00014
Xe5 0.00293 0.00028 -0.00056
Xe6 0.00013 0.00011 -0.00009
Xe7 0.00281 0.00123 -0.00113
Xe8 -0.00010 -0.00035 0.00003
Xe9 0.00000 -0.00015 0.00000
Xe10 -0.00024 -0.00003 0.00009

Xe1 moved by -0.01500 0.00002 -0.00003
Be1 0.00009 -0.00035 0.00013
Be2 -0.00006 -0.00028 0.00014
Cl1 0.00005 0.00034 0.00027
Cl2 0.00012 0.00023 -0.00016
Cl3 0.00013 -0.00007 0.00011
Cl4 -0.00010 0.00033 -0.00004
Cl5 0.00009 -0.00022 -0.00015
Cl6 0.00041 0.00048 0.00013
Cl7 -0.00076 0.00166 0.00228
Cl8 -0.00019 -0.00071 0.00035
Cl9 0.00012 -0.00004 0.00013
Cl10 -0.00062 -0.00011 -0.00154
Cl11 0.00103 0.00042 -0.00026
Cl12 -0.00046 -0.00083 0.00052
Cl13 0.00034 0.00126 -0.00050
Cl14 -0.00067 -0.00039 -0.00019
Cl15 0.00005 0.00035 0.00040
Cl16 -0.00037 0.00030 0.00009
Cl17 -0.00093 0.00006 -0.00122
Cl18 0.00076 -0.00010 0.00057
Cl19 0.00044 0.00027 0.00014
Cl20 -0.00040 -0.00058 0.00008
Cl21 0.00000 0.00104 -0.00052
Cl22 -0.00045 -0.00103 0.00050
Cl23 -0.00221 0.00132 0.00062
Cl24 -0.00180 -0.00094 -0.00094
Xe1 0.01087 -0.00014 -0.00175
Xe2 -0.00002 -0.00011 -0.00019
Xe3 0.00007 0.00000 0.00006
Xe4 -0.00022 -0.00030 -0.00013
Xe5 -0.00251 -0.00073 0.00012
Xe6 0.00013 0.00011 -0.00009
Xe7 -0.00260 -0.00072 0.00090
Xe8 -0.00010 -0.00033 0.00003
Xe9 0.00000 -0.00014 0.00000
Xe10 -0.00025 -0.00005 0.00010

Xe1 moved by 0.00016 0.01500 -0.00002
Be1 0.00012 -0.00022 0.00000
Be2 -0.00009 -0.00016 0.00001
Cl1 0.00005 0.00027 0.00031
Cl2 0.00016 0.00020 -0.00003
Cl3 0.00013 -0.00010 0.00018
Cl4 -0.00010 0.00022 -0.00002
Cl5 0.00008 -0.00018 -0.00015
Cl6 0.00047 0.00042 0.00010
Cl7 -0.00185 0.00168 0.00279
Cl8 0.00057 0.00014 0.00063
Cl9 0.00007 0.00053 0.00024
Cl10 -0.00024 0.00003 0.00030
Cl11 0.00106 0.00055 -0.00024
Cl12 -0.00047 -0.00083 0.00051
Cl13 0.00035 0.00127 -0.00049
Cl14 -0.00062 -0.00032 -0.00022
Cl15 0.00018 0.00051 0.00016
Cl16 -0.00039 0.00038 0.00004
Cl17 -0.00094 0.00007 -0.00123
Cl18 0.00076 -0.00009 0.00059
Cl19 -0.00005 -0.00014 0.00047
Cl20 -0.00007 -0.00034 -0.00010
Cl21 0.00000 0.00105 -0.00051
Cl22 -0.00045 -0.00103 0.00049
Cl23 -0.00070 -0.00023 0.00022
Cl24 0.00042 0.00112 0.00218
Xe1 0.00023 -0.00903 -0.00121
Xe2 0.00001 -0.00011 -0.00019
Xe3 0.00006 0.00000 0.00008
Xe4 -0.00019 -0.00026 -0.00013
Xe5 0.00068 0.00310 -0.00225
Xe6 0.00013 0.00011 -0.00009
Xe7 0.00100 0.00199 -0.00256
Xe8 -0.00010 -0.00036 0.00002
Xe9 0.00000 -0.00016 0.00000
Xe10 -0.00025 -0.00006 0.00010

Xe1 moved by -0.00016 -0.01500 0.00002
Be1 0.00009 -0.00033 0.00006
Be2 -0.00006 -0.00026 0.00008
Cl1 0.00005 0.00033 0.00029
Cl2 0.00013 0.00021 -0.00013
Cl3 0.00013 -0.00008 0.00015
Cl4 -0.00010 0.00031 -0.00003
Cl5 0.00009 -0.00022 -0.00015
Cl6 0.00042 0.00047 0.00013
Cl7 0.00182 -0.00225 -0.00233
Cl8 -0.00080 -0.00009 0.00017
Cl9 0.00014 -0.00046 0.00011
Cl10 -0.00045 -0.00004 -0.00073
Cl11 0.00104 0.00027 -0.00022
Cl12 -0.00046 -0.00083 0.00051
Cl13 0.00035 0.00126 -0.00050
Cl14 -0.00072 -0.00045 -0.00018
Cl15 0.00018 0.00029 0.00038
Cl16 -0.00032 0.00021 0.00005
Cl17 -0.00093 0.00006 -0.00120
Cl18 0.00076 -0.00010 0.00054
Cl19 0.00043 0.00028 0.00012
Cl20 -0.00038 -0.00055 0.00005
Cl21 0.00000 0.00105 -0.00052
Cl22 -0.00045 -0.00104 0.00051
Cl23 0.00067 -0.00004 -0.00099
Cl24 -0.00030 -0.00129 -0.00167
Xe1 0.00007 0.00911 0.00150
Xe2 0.00000 -0.00010 -0.00019
Xe3 0.00006 0.00000 0.00005
Xe4 -0.00019 -0.00031 -0.00013
Xe5 -0.00027 -0.00354 0.00183
Xe6 0.00013 0.00012 -0.00009
Xe7 -0.00078 -0.00153 0.00237
Xe8 -0.00010 -0.00032 0.00005
Xe9 0.00000 -0.00012 0.00000
Xe10 -0.00024 -0.00002 0.00010

Xe1 moved by 0.00129 0.00433 0.01430
Be1 0.00006 -0.00023 0.00008
Be2 -0.00003 -0.00018 0.00009
Cl1 0.00004 0.00025 0.00029
Cl2 0.00013 0.00020 -0.00024
Cl3 0.00013 -0.00009 0.00012
Cl4 -0.00010 0.00024 -0.00005
Cl5 0.00008 -0.00018 -0.00015
Cl6 0.00046 0.00043 0.00010
Cl7 -0.00264 0.00290 0.00384
Cl8 0.00044 0.00000 0.00066
Cl9 0.00007 0.00030 0.00026
Cl10 0.00043 0.00022 0.00262
Cl11 0.00112 0.00044 -0.00022
Cl12 -0.00048 -0.00083 0.00052
Cl13 0.00035 0.00127 -0.00050
Cl14 -0.00069 -0.00036 -0.00016
Cl15 0.00046 0.00060 0.00021
Cl16 -0.00039 0.00035 0.00006
Cl17 -0.00094 0.00007 -0.00124
Cl18 0.00076 -0.00010 0.00058
Cl19 0.00026 0.00016 0.00023
Cl20 -0.00029 -0.00048 0.00001
Cl21 -0.00001 0.00103 -0.00051
Cl22 -0.00044 -0.00102 0.00051
Cl23 0.00021 -0.00022 0.00116
Cl24 0.00014 0.00242 0.00373
Xe1 0.00121 -0.00394 -0.01347
Xe2 0.00001 -0.00010 -0.00019
Xe3 0.00007 0.00001 0.00004
Xe4 -0.00019 -0.00026 -0.00012
Xe5 0.00037 -0.00114 0.00001
Xe6 0.00013 0.00011 -0.00010
Xe7 -0.00041 -0.00133 0.00171
Xe8 -0.00010 -0.00036 0.00002
Xe9 0.00000 -0.00015 0.00000
Xe10 -0.00024 -0.00004 0.00010

Xe1 moved by -0.00129 -0.00433 -0.01430
Be1 0.00015 -0.00032 -0.00001
Be2 -0.00013 -0.00025 0.00000
Cl1 0.00005 0.00035 0.00031
Cl2 0.00016 0.00022 0.00009
Cl3 0.00013 -0.00009 0.00022
Cl4 -0.00010 0.00029 0.00001
Cl5 0.00009 -0.00021 -0.00014
Cl6 0.00043 0.00046 0.00012
Cl7 0.00256 -0.00338 -0.00331
Cl8 -0.00067 0.00003 0.00014
Cl9 0.00014 -0.00020 0.00009
Cl10 -0.00107 -0.00023 -0.00289
Cl11 0.00098 0.00035 -0.00024
Cl12 -0.00045 -0.00082 0.00050
Cl13 0.00034 0.00126 -0.00049
Cl14 -0.00065 -0.00042 -0.00024
Cl15 -0.00009 0.00021 0.00034
Cl16 -0.00033 0.00024 0.00003
Cl17 -0.00092 0.00006 -0.00120
Cl18 0.00076 -0.00009 0.00055
Cl19 0.00012 -0.00002 0.00036
Cl20 -0.00016 -0.00041 -0.00006
Cl21 0.00001 0.00107 -0.00052
Cl22 -0.00046 -0.00105 0.00049
Cl23 -0.00029 -0.00007 -0.00197
Cl24 0.00000 -0.00270 -0.00333
Xe1 -0.00088 0.00392 0.01373
Xe2 0.00001 -0.00012 -0.00019
Xe3 0.00005 -0.00002 0.00010
Xe4 -0.00019 -0.00031 -0.00014
Xe5 0.00006 0.00081 -0.00052
Xe6 0.00013 0.00011 -0.00009
Xe7 0.00062 0.00180 -0.00187
Xe8 -0.00011 -0.00032 0.00004
Xe9 0.00000 -0.00014 0.00000
Xe10 -0.00025 -0.00004 0.00010

Xe2 moved by 0.01500 -0.00002 0.00003
Be1 0.00011 -0.00028 0.00003
Be2 -0.00008 -0.00021 0.00004
Cl1 0.00005 0.00030 0.00030
Cl2 0.00014 0.00021 -0.00008
Cl3 0.00015 -0.00008 0.00016
Cl4 -0.00010 0.00026 -0.00001
Cl5 0.00008 -0.00020 -0.00014
Cl6 0.00045 0.00044 0.00011
Cl7 0.00001 -0.00030 0.00019
Cl8 -0.00012 0.00001 0.00039
Cl9 0.00013 0.00009 0.00019
Cl10 -0.00034 0.00001 -0.00021
Cl11 0.00105 0.00039 -0.00023
Cl12 -0.00041 -0.00084 0.00055
Cl13 0.00036 0.00127 -0.00050
Cl14 -0.00066 -0.00037 -0.00019
Cl15 0.00024 0.00038 0.00027
Cl16 -0.00034 0.00028 0.00002
Cl17 -0.00094 0.00007 -0.00122
Cl18 0.00076 -0.00010 0.00056
Cl19 0.00019 0.00007 0.00030
Cl20 -0.00023 -0.00045 -0.00002
Cl21 0.00001 0.00104 -0.00052
Cl22 -0.00043 -0.00102 0.00050
Cl23 -0.00003 -0.00015 -0.00037
Cl24 0.00006 -0.00008 0.00027
Xe1 0.00016 0.00003 0.00016
Xe2 -0.01111 -0.00038 -0.00087
Xe3 0.00264 0.00003 0.00010
Xe4 -0.00019 -0.00028 -0.00013
Xe5 0.00322 0.00001 -0.00047
Xe6 0.00316 -0.00024 0.00027
Xe7 0.00010 0.00022 -0.00007
Xe8 -0.00006 -0.00033 0.00004
Xe9 0.00221 0.00023 0.00046
Xe10 -0.00024 -0.00004 0.00010

Xe2 moved by -0.01500 0.00002 -0.00003
Be1 0.00010 -0.00027 0.00003
Be2 -0.00007 -0.00022 0.00004
Cl1 0.00004 0.00030 0.00030
Cl2 0.00015 0.00021 -0.00008
Cl3 0.00011 -0.00009 0.00018
Cl4 -0.00010 0.00027 -0.00003
Cl5 0.00009 -0.00020 -0.00016
Cl6 0.00044 0.00045 0.00012
Cl7 0.00001 -0.00031 0.00020
Cl8 -0.00013 0.00002 0.00039
Cl9 0.00008 0.00002 0.00016
Cl10 -0.00035 -0.00002 -0.00021
Cl11 0.00105 0.00040 -0.00023
Cl12 -0.00052 -0.00082 0.00047
Cl13 0.00033 0.00126 -0.00049
Cl14 -0.00068 -0.00040 -0.00021
Cl15 0.00012 0.00042 0.00027
Cl16 -0.00037 0.00031 0.00007
Cl17 -0.00093 0.00006 -0.00122
Cl18 0.00076 -0.00009 0.00057
Cl19 0.00019 0.00007 0.00030
Cl20 -0.00023 -0.00045 -0.00002
Cl21 -0.00001 0.00106 -0.00051
Cl22 -0.00047 -0.00105 0.00050
Cl23 -0.00002 -0.00014 -0.00039
Cl24 0.00006 -0.00009 0.00028
Xe1 0.00012 0.00001 0.00017
Xe2 0.01112 0.00013 0.00049
Xe3 -0.00252 0.00006 0.00011
Xe4 -0.00019 -0.00028 -0.00013
Xe5 -0.00279 -0.00026 -0.00012
Xe6 -0.00291 0.00037 -0.00036
Xe7 0.00010 0.00022 -0.00007
Xe8 -0.00014 -0.00034 0.00003
Xe9 -0.00221 -0.00058 -0.00054
Xe10 -0.00025 -0.00004 0.00010

Xe2 moved by 0.00016 0.01500 -0.00002
Be1 0.00010 -0.00029 0.00005
Be2 -0.00008 -0.00023 0.00007
Cl1 0.00005 0.00031 0.00030
Cl2 0.00014 0.00021 -0.00009
Cl3 0.00013 -0.00009 0.00016
Cl4 -0.00010 0.00027 -0.00003
Cl5 0.00008 -0.00020 -0.00015
Cl6 0.00045 0.00044 0.00011
Cl7 -0.00001 -0.00031 0.00020
Cl8 -0.00012 -0.00001 0.00039
Cl9 0.00008 0.00014 0.00024
Cl10 -0.00029 0.00001 -0.00024
Cl11 0.00105 0.00039 -0.00024
Cl12 -0.00045 -0.00073 0.00057
Cl13 0.00035 0.00128 -0.00047
Cl14 -0.00066 -0.00039 -0.00020
Cl15 0.00014 0.00047 0.00032
Cl16 -0.00034 0.00029 0.00004
Cl17 -0.00093 0.00004 -0.00121
Cl18 0.00075 -0.00010 0.00056
Cl19 0.00019 0.00007 0.00030
Cl20 -0.00022 -0.00044 -0.00003
Cl21 0.00000 0.00106 -0.00053
Cl22 -0.00045 -0.00105 0.00050
Cl23 -0.00003 -0.00014 -0.00037
Cl24 0.00006 -0.00009 0.00027
Xe1 0.00015 0.00001 0.00018
Xe2 -0.00038 -0.00974 0.00061
Xe3 0.00006 0.00249 0.00226
Xe4 -0.00019 -0.00028 -0.00013
Xe5 0.00042 0.00201 -0.00284
Xe6 -0.00012 0.00240 -0.00260
Xe7 0.00010 0.00022 -0.00007
Xe8 -0.00009 0.00066 0.00006
Xe9 0.00041 0.00133 0.00191
Xe10 -0.00025 -0.00004 0.00009

Xe2 moved by -0.00016 -0.01500 0.00002
Be1 0.00010 -0.00026 0.00001
Be2 -0.00008 -0.00020 0.00002
Cl1 0.00005 0.00029 0.00030
Cl2 0.00015 0.00021 -0.00007
Cl3 0.00013 -0.00009 0.00018
Cl4 -0.00010 0.00026 -0.00001
Cl5 0.00009 -0.00020 -0.00015
Cl6 0.00044 0.00045 0.00012
Cl7 0.00003 -0.00030 0.00019
Cl8 -0.00013 0.00003 0.00039
Cl9 0.00013 -0.00003 0.00011
Cl10 -0.00040 -0.00002 -0.00018
Cl11 0.00105 0.00040 -0.00022
Cl12 -0.00048 -0.00092 0.00046
Cl13 0.00035 0.00125 -0.00052
Cl14 -0.00067 -0.00039 -0.00020
Cl15 0.00022 0.00035 0.00022
Cl16 -0.00037 0.00031 0.00005
Cl17 -0.00094 0.00009 -0.00122
Cl18 0.00077 -0.00009 0.00057
Cl19 0.00019 0.00007 0.00030
Cl20 -0.00023 -0.00045 -0.00002
Cl21 0.00000 0.00104 -0.00050
Cl22 -0.00045 -0.00102 0.00050
Cl23 -0.00002 -0.00014 -0.00040
Cl24 0.00006 -0.00009 0.00028
Xe1 0.00014 0.00002 0.00015
Xe2 0.00039 0.00955 -0.00102
Xe3 0.00006 -0.00244 -0.00205
Xe4 -0.00019 -0.00028 -0.00013
Xe5 0.00002 -0.00231 0.00228
Xe6 0.00038 -0.00222 0.00248
Xe7 0.00010 0.00022 -0.00007
Xe8 -0.00011 -0.00142 0.00001
Xe9 -0.00041 -0.00164 -0.00196
Xe10 -0.00025 -0.00004 0.00010

Xe2 moved by 0.00129 0.00433 0.01430
Be1 0.00009 -0.00029 0.00001
Be2 -0.00007 -0.00023 0.00003
Cl1 0.00005 0.00031 0.00030
Cl2 0.00015 0.00021 -0.00007
Cl3 0.00013 -0.00008 0.00018
Cl4 -0.00009 0.00030 -0.00002
Cl5 0.00007 -0.00020 -0.00013
Cl6 0.00045 0.00044 0.00010
Cl7 0.00001 -0.00030 0.00020
Cl8 -0.00012 0.00000 0.00039
Cl9 0.00016 0.00004 0.00000
Cl10 -0.00033 0.00000 -0.00020
Cl11 0.00105 0.00039 -0.00023
Cl12 -0.00024 -0.00057 0.00108
Cl13 0.00032 0.00124 -0.00069
Cl14 -0.00066 -0.00038 -0.00020
Cl15 0.00017 0.00041 0.00035
Cl16 -0.00040 0.00034 0.00001
Cl17 -0.00093 0.00006 -0.00121
Cl18 0.00076 -0.00009 0.00056
Cl19 0.00019 0.00006 0.00029
Cl20 -0.00022 -0.00044 -0.00003
Cl21 0.00001 0.00106 -0.00054
Cl22 -0.00045 -0.00105 0.00051
Cl23 -0.00002 -0.00014 -0.00040
Cl24 0.00006 -0.00008 0.00028
Xe1 0.00014 0.00002 0.00017
Xe2 -0.00165 -0.00214 -0.00854
Xe3 0.00021 0.00282 0.00228
Xe4 -0.00019 -0.00029 -0.00014
Xe5 0.00032 -0.00189 0.00135
Xe6 0.00054 -0.00180 0.00148
Xe7 0.00010 0.00022 -0.00007
Xe8 -0.00009 0.00000 0.00011
Xe9 0.00076 0.00210 0.00270
Xe10 -0.00024 -0.00005 0.00008

Xe2 moved by -0.00129 -0.00433 -0.01430
Be1 0.00011 -0.00026 0.00005
Be2 -0.00009 -0.00019 0.00006
Cl1 0.00005 0.00029 0.00030
Cl2 0.00014 0.00020 -0.00008
Cl3 0.00013 -0.00010 0.00015
Cl4 -0.00010 0.00024 -0.00003
Cl5 0.00010 -0.00020 -0.00016
Cl6 0.00044 0.00045 0.00013
Cl7 0.00002 -0.00030 0.00019
Cl8 -0.00013 0.00002 0.00039
Cl9 0.00005 0.00007 0.00035
Cl10 -0.00036 -0.00001 -0.00022
Cl11 0.00105 0.00040 -0.00023
Cl12 -0.00068 -0.00107 -0.00001
Cl13 0.00038 0.00129 -0.00030
Cl14 -0.00068 -0.00040 -0.00020
Cl15 0.00019 0.00040 0.00018
Cl16 -0.00031 0.00025 0.00008
Cl17 -0.00094 0.00007 -0.00122
Cl18 0.00077 -0.00010 0.00056
Cl19 0.00020 0.00008 0.00030
Cl20 -0.00023 -0.00046 -0.00001
Cl21 0.00000 0.00104 -0.00050
Cl22 -0.00045 -0.00102 0.00049
Cl23 -0.00002 -0.00014 -0.00036
Cl24 0.00006 -0.00009 0.00028
Xe1 0.00014 0.00002 0.00016
Xe2 0.00168 0.00192 0.00815
Xe3 -0.00007 -0.00273 -0.00209
Xe4 -0.00020 -0.00028 -0.00013
Xe5 0.00009 0.00158 -0.00185
Xe6 -0.00027 0.00199 -0.00166
Xe7 0.00010 0.00022 -0.00007
Xe8 -0.00011 -0.00068 -0.00004
Xe9 -0.00080 -0.00248 -0.00280
Xe10 -0.00025 -0.00003 0.00011

Xe3 moved by 0.01500 -0.00002 0.00003
Be1 -0.00001 -0.00054 0.00001
Be2 0.00001 -0.00046 0.00004
Cl1 0.00005 0.00045 0.00032
Cl2 0.00015 0.00027 -0.00014
Cl3 0.00013 -0.00002 0.00019
Cl4 0.00001 0.00056 0.00001
Cl5 0.00013 -0.00024 0.00073
Cl6 0.00046 0.00046 0.00011
Cl7 0.00049 0.00003 -0.00002
Cl8 -0.00008 -0.00003 0.00044
Cl9 0.00007 0.00007 0.00021
Cl10 0.00104 0.00154 -0.00178
Cl11 0.00095 0.00036 -0.00018
Cl12 -0.00005 -0.00095 0.00174
Cl13 0.00187 0.00317 -0.00271
Cl14 -0.00065 -0.00037 -0.00022
Cl15 0.00288 -0.00087 0.00187
Cl16 -0.00036 0.00030 0.00003
Cl17 -0.00097 0.00006 -0.00123
Cl18 0.00077 -0.00013 0.00060
Cl19 0.00010 -0.00003 0.00031
Cl20 -0.00018 -0.00037 -0.00005
Cl21 0.00287 0.00084 -0.00056
Cl22 0.00009 -0.00103 0.00037
Cl23 -0.00001 -0.00012 -0.00037
Cl24 0.00006 -0.00010 0.00026
Xe1 0.00013 0.00002 0.00018
Xe2 0.00259 -0.00018 -0.00031
Xe3 -0.01264 -0.00200 0.00062
Xe4 -0.00017 -0.00030 -0.00013
Xe5 0.00024 -0.00018 -0.00028
Xe6 0.00017 0.00008 -0.00012
Xe7 0.00014 0.00024 -0.00008
Xe8 -0.00010 -0.00034 0.00003
Xe9 0.00002 -0.00014 0.00000
Xe10 -0.00022 -0.00003 0.00010

Xe3 moved by -0.01500 0.00002 -0.00003
Be1 0.00022 -0.00001 0.00006
Be2 -0.00017 0.00004 0.00005
Cl1 0.00005 0.00014 0.00028
Cl2 0.00014 0.00015 -0.00002
Cl3 0.00013 -0.00015 0.00015
Cl4 -0.00021 -0.00004 -0.00006
Cl5 0.00004 -0.00015 -0.00103
Cl6 0.00042 0.00043 0.00012
Cl7 -0.00045 -0.00063 0.00041
Cl8 -0.00018 0.00006 0.00035
Cl9 0.00014 0.00005 0.00014
Cl10 -0.00171 -0.00151 0.00132
Cl11 0.00115 0.00043 -0.00028
Cl12 -0.00089 -0.00073 -0.00070
Cl13 -0.00119 -0.00068 0.00178
Cl14 -0.00069 -0.00040 -0.00018
Cl15 -0.00253 0.00177 -0.00142
Cl16 -0.00036 0.00029 0.00006
Cl17 -0.00091 0.00008 -0.00121
Cl18 0.00075 -0.00007 0.00053
Cl19 0.00028 0.00017 0.00028
Cl20 -0.00027 -0.00052 0.00000
Cl21 -0.00287 0.00135 -0.00038
Cl22 -0.00098 -0.00104 0.00063
Cl23 -0.00004 -0.00016 -0.00039
Cl24 0.00006 -0.00007 0.00029
Xe1 0.00015 0.00002 0.00015
Xe2 -0.00257 -0.00012 -0.00015
Xe3 0.01275 0.00192 -0.00046
Xe4 -0.00022 -0.00026 -0.00013
Xe5 0.00019 -0.00016 -0.00021
Xe6 0.00008 0.00015 -0.00007
Xe7 0.00006 0.00020 -0.00006
Xe8 -0.00011 -0.00033 0.00003
Xe9 -0.00002 -0.00014 0.00000
Xe10 -0.00027 -0.00005 0.00010

Xe3 moved by 0.00016 0.01500 -0.00002
Be1 0.00000 -0.00038 0.00000
Be2 0.00001 -0.00030 0.00003
Cl1 0.00004 0.00033 0.00030
Cl2 0.00015 0.00023 -0.00011
Cl3 0.00013 -0.00008 0.00021
Cl4 -0.00002 0.00042 0.00001
Cl5 0.00006 -0.00028 -0.00022
Cl6 0.00044 0.00049 0.00002
Cl7 0.00042 -0.00015 0.00007
Cl8 -0.00014 0.00003 0.00040
Cl9 0.00008 0.00007 0.00020
Cl10 0.00015 0.00163 -0.00213
Cl11 0.00099 0.00037 -0.00020
Cl12 -0.00075 0.00036 0.00051
Cl13 0.00230 0.00258 -0.00233
Cl14 -0.00066 -0.00039 -0.00021
Cl15 -0.00007 0.00151 0.00010
Cl16 -0.00036 0.00030 0.00003
Cl17 -0.00113 -0.00005 -0.00125
Cl18 0.00079 -0.00017 0.00058
Cl19 0.00014 0.00002 0.00031
Cl20 -0.00021 -0.00042 -0.00002
Cl21 0.00068 0.00294 0.00094
Cl22 -0.00126 0.00030 0.00141
Cl23 -0.00001 -0.00013 -0.00037
Cl24 0.00006 -0.00009 0.00027
Xe1 0.00014 0.00002 0.00018
Xe2 0.00002 0.00233 0.00194
Xe3 -0.00201 -0.01076 -0.00022
Xe4 -0.00018 -0.00029 -0.00013
Xe5 0.00022 -0.00014 -0.00025
Xe6 0.00016 0.00001 -0.00010
Xe7 0.00012 0.00023 -0.00007
Xe8 -0.00009 -0.00037 0.00004
Xe9 0.00000 -0.00015 0.00000
Xe10 -0.00023 -0.00003 0.00010

Xe3 moved by -0.00016 -0.01500 0.00002
Be1 0.00021 -0.00017 0.00007
Be2 -0.00017 -0.00012 0.00006
Cl1 0.00005 0.00027 0.00029
Cl2 0.00014 0.00018 -0.00004
Cl3 0.00013 -0.00010 0.00013
Cl4 -0.00018 0.00011 -0.00005
Cl5 0.00010 -0.00012 -0.00009
Cl6 0.00044 0.00040 0.00021
Cl7 -0.00039 -0.00046 0.00032
Cl8 -0.00011 0.00000 0.00039
Cl9 0.00014 0.00004 0.00015
Cl10 -0.00084 -0.00159 0.00164
Cl11 0.00111 0.00042 -0.00026
Cl12 -0.00021 -0.00207 0.00056
Cl13 -0.00164 -0.00006 0.00138
Cl14 -0.00067 -0.00039 -0.00019
Cl15 0.00044 -0.00068 0.00042
Cl16 -0.00036 0.00029 0.00006
Cl17 -0.00074 0.00018 -0.00118
Cl18 0.00073 -0.00002 0.00055
Cl19 0.00024 0.00013 0.00028
Cl20 -0.00024 -0.00048 -0.00003
Cl21 -0.00064 -0.00081 -0.00193
Cl22 0.00031 -0.00229 -0.00036
Cl23 -0.00004 -0.00015 -0.00039
Cl24 0.00006 -0.00008 0.00029
Xe1 0.00015 0.00002 0.00015
Xe2 -0.00001 -0.00260 -0.00239
Xe3 0.00221 0.01070 0.00036
Xe4 -0.00021 -0.00027 -0.00013
Xe5 0.00020 -0.00020 -0.00024
Xe6 0.00009 0.00020 -0.00009
Xe7 0.00008 0.00021 -0.00007
Xe8 -0.00012 -0.00031 0.00002
Xe9 0.00000 -0.00014 0.00000
Xe10 -0.00027 -0.00004 0.00010

Xe3 moved by 0.00129 0.00433 0.01430
Be1 0.00016 -0.00006 0.00005
Be2 -0.00011 -0.00001 0.00005
Cl1 0.00005 0.00015 0.00028
Cl2 0.00014 0.00016 -0.00004
Cl3 0.00013 -0.00014 0.00017
Cl4 -0.00018 0.00004 -0.00004
Cl5 0.00121 -0.00039 0.00237
Cl6 0.00041 0.00039 -0.00031
Cl7 -0.00027 -0.00039 0.00027
Cl8 -0.00011 -0.00001 0.00041
Cl9 0.00012 0.00005 0.00016
Cl10 -0.00060 -0.00099 0.00055
Cl11 0.00111 0.00042 -0.00026
Cl12 0.00068 -0.00042 0.00018
Cl13 -0.00122 -0.00011 0.00065
Cl14 -0.00069 -0.00040 -0.00019
Cl15 0.00107 0.00023 0.00045
Cl16 -0.00036 0.00030 0.00004
Cl17 -0.00105 0.00004 -0.00123
Cl18 0.00079 -0.00013 0.00057
Cl19 0.00022 0.00013 0.00028
Cl20 -0.00024 -0.00050 0.00000
Cl21 0.00029 0.00373 0.00140
Cl22 -0.00073 -0.00036 0.00112
Cl23 -0.00003 -0.00016 -0.00039
Cl24 0.00006 -0.00007 0.00028
Xe1 0.00015 0.00003 0.00014
Xe2 0.00021 0.00262 0.00196
Xe3 -0.00108 -0.00356 -0.00962
Xe4 -0.00019 -0.00029 -0.00014
Xe5 0.00021 -0.00004 0.00081
Xe6 0.00012 0.00009 -0.00001
Xe7 0.00009 0.00021 -0.00007
Xe8 -0.00010 -0.00035 0.00004
Xe9 0.00000 -0.00015 0.00000
Xe10 -0.00025 -0.00005 0.00010

Xe3 moved by -0.00129 -0.00433 -0.01430
Be1 0.00005 -0.00049 0.00001
Be2 -0.00004 -0.00041 0.00004
Cl1 0.00005 0.00045 0.00032
Cl2 0.00015 0.00026 -0.00011
Cl3 0.00013 -0.00004 0.00017
Cl4 -0.00002 0.00049 0.00000
Cl5 -0.00099 -0.00002 -0.00253
Cl6 0.00048 0.00050 0.00053
Cl7 0.00030 -0.00021 0.00012
Cl8 -0.00014 0.00003 0.00037
Cl9 0.00009 0.00007 0.00019
Cl10 -0.00009 0.00099 -0.00097
Cl11 0.00099 0.00037 -0.00020
Cl12 -0.00159 -0.00122 0.00085
Cl13 0.00190 0.00262 -0.00164
Cl14 -0.00065 -0.00038 -0.00022
Cl15 -0.00073 0.00057 0.00008
Cl16 -0.00035 0.00030 0.00005
Cl17 -0.00082 0.00009 -0.00121
Cl18 0.00074 -0.00006 0.00056
Cl19 0.00016 0.00001 0.00032
Cl20 -0.00021 -0.00040 -0.00004
Cl21 -0.00027 -0.00154 -0.00238
Cl22 -0.00017 -0.00169 -0.00010
Cl23 -0.00002 -0.00012 -0.00037
Cl24 0.00006 -0.00010 0.00028
Xe1 0.00014 0.00000 0.00019
Xe2 -0.00021 -0.00292 -0.00240
Xe3 0.00118 0.00355 0.00969
Xe4 -0.00019 -0.00028 -0.00013
Xe5 0.00021 -0.00030 -0.00138
Xe6 0.00013 0.00013 -0.00017
Xe7 0.00011 0.00022 -0.00007
Xe8 -0.00011 -0.00033 0.00002
Xe9 0.00000 -0.00013 0.00000
Xe10 -0.00024 -0.00003 0.00010

Xe4 moved by 0.01500 -0.00002 0.00003
Be1 0.00017 0.00003 -0.00009
Be2 -0.00016 0.00008 -0.00016
Cl1 0.00073 0.00000 0.00032
Cl2 -0.00005 0.00014 0.00005
Cl3 0.00018 -0.00017 0.00031
Cl4 -0.00016 0.00005 -0.00002
Cl5 0.00324 -0.00468 -0.00219
Cl6 0.00298 0.00377 0.00117
Cl7 0.00003 -0.00030 0.00020
Cl8 -0.00012 0.00002 0.00039
Cl9 0.00018 0.00011 0.00004
Cl10 -0.00036 -0.00001 -0.00022
Cl11 0.00106 0.00041 -0.00024
Cl12 -0.00017 -0.00124 0.00028
Cl13 0.00042 0.00147 -0.00056
Cl14 -0.00071 -0.00041 -0.00018
Cl15 0.00016 0.00039 0.00029
Cl16 0.00021 -0.00002 0.00068
Cl17 -0.00089 0.00004 -0.00120
Cl18 0.00074 -0.00006 0.00054
Cl19 0.00021 0.00009 0.00031
Cl20 -0.00015 -0.00034 -0.00012
Cl21 -0.00050 0.00082 0.00030
Cl22 -0.00026 -0.00081 0.00039
Cl23 0.00123 -0.00017 -0.00037
Cl24 0.00198 -0.00010 0.00034
Xe1 0.00017 0.00002 0.00017
Xe2 0.00001 -0.00011 -0.00019
Xe3 0.00009 0.00001 0.00006
Xe4 -0.01026 0.00072 0.00034
Xe5 0.00023 -0.00018 -0.00026
Xe6 0.00013 0.00011 -0.00009
Xe7 0.00006 0.00020 -0.00004
Xe8 -0.00010 -0.00034 0.00003
Xe9 0.00000 -0.00015 0.00000
Xe10 -0.00032 0.00062 -0.00029

Xe4 moved by -0.01500 0.00002 -0.00003
Be1 0.00003 -0.00057 0.00016
Be2 0.00000 -0.00050 0.00024
Cl1 -0.00064 0.00062 0.00025
Cl2 0.00034 0.00026 -0.00020
Cl3 0.00008 0.00000 0.00003
Cl4 -0.00004 0.00048 -0.00002
Cl5 -0.00303 0.00419 0.00185
Cl6 -0.00208 -0.00301 -0.00101
Cl7 -0.00001 -0.00030 0.00020
Cl8 -0.00013 0.00001 0.00040
Cl9 0.00003 0.00000 0.00032
Cl10 -0.00033 0.00000 -0.00020
Cl11 0.00104 0.00038 -0.00022
Cl12 -0.00076 -0.00042 0.00074
Cl13 0.00028 0.00107 -0.00043
Cl14 -0.00063 -0.00037 -0.00022
Cl15 0.00020 0.00041 0.00025
Cl16 -0.00092 0.00060 -0.00056
Cl17 -0.00098 0.00009 -0.00123
Cl18 0.00078 -0.00014 0.00059
Cl19 0.00017 0.00006 0.00028
Cl20 -0.00030 -0.00055 0.00007
Cl21 0.00050 0.00128 -0.00130
Cl22 -0.00063 -0.00125 0.00061
Cl23 -0.00127 -0.00010 -0.00039
Cl24 -0.00185 0.00003 0.00029
Xe1 0.00012 0.00002 0.00017
Xe2 0.00001 -0.00011 -0.00020
Xe3 0.00003 -0.00002 0.00008
Xe4 0.00978 -0.00119 -0.00060
Xe5 0.00020 -0.00016 -0.00024
Xe6 0.00012 0.00011 -0.00009
Xe7 0.00014 0.00024 -0.00010
Xe8 -0.00010 -0.00034 0.00003
Xe9 0.00000 -0.00014 -0.00001
Xe10 -0.00017 -0.00069 0.00048

Xe4 moved by 0.00016 0.01500 -0.00002
Be1 0.00002 -0.00031 0.00011
Be2 0.00001 -0.00018 0.00013
Cl1 -0.00005 0.00096 0.00003
Cl2 0.00006 0.00442 -0.00073
Cl3 0.00013 -0.00012 0.00011
Cl4 -0.00009 0.00034 -0.00001
Cl5 -0.00384 0.00302 0.00163
Cl6 0.00343 0.00076 0.00018
Cl7 -0.00001 -0.00030 0.00019
Cl8 -0.00011 0.00001 0.00040
Cl9 0.00011 0.00012 0.00019
Cl10 -0.00034 -0.00001 -0.00020
Cl11 0.00111 0.00042 -0.00027
Cl12 -0.00077 -0.00044 0.00075
Cl13 0.00030 0.00107 -0.00044
Cl14 -0.00077 -0.00044 -0.00013
Cl15 0.00020 0.00042 0.00025
Cl16 -0.00057 0.00056 -0.00030
Cl17 -0.00094 0.00007 -0.00120
Cl18 0.00076 -0.00011 0.00058
Cl19 0.00017 0.00005 0.00029
Cl20 -0.00027 -0.00056 0.00004
Cl21 0.00035 0.00201 0.00085
Cl22 -0.00061 -0.00123 0.00062
Cl23 -0.00061 0.00223 0.00184
Cl24 0.00074 0.00045 0.00163
Xe1 0.00016 0.00004 0.00018
Xe2 0.00001 -0.00011 -0.00020
Xe3 0.00004 -0.00001 0.00007
Xe4 0.00063 -0.01591 -0.00444
Xe5 0.00020 -0.00016 -0.00025
Xe6 0.00012 0.00011 -0.00009
Xe7 0.00014 0.00020 -0.00010
Xe8 -0.00010 -0.00034 0.00004
Xe9 0.00000 -0.00014 0.00001
Xe10 0.00041 0.00311 -0.00177

Xe4 moved by -0.00016 -0.01500 0.00002
Be1 0.00019 -0.00023 -0.00005
Be2 -0.00017 -0.00023 -0.00005
Cl1 0.00015 -0.00034 0.00056
Cl2 0.00023 -0.00378 0.00054
Cl3 0.00013 -0.00006 0.00023
Cl4 -0.00011 0.00018 -0.00004
Cl5 0.00410 -0.00349 -0.00198
Cl6 -0.00257 0.00005 0.00002
Cl7 0.00003 -0.00031 0.00020
Cl8 -0.00014 0.00002 0.00039
Cl9 0.00010 -0.00001 0.00016
Cl10 -0.00035 0.00000 -0.00023
Cl11 0.00099 0.00037 -0.00019
Cl12 -0.00016 -0.00123 0.00027
Cl13 0.00039 0.00146 -0.00054
Cl14 -0.00056 -0.00034 -0.00027
Cl15 0.00016 0.00039 0.00029
Cl16 -0.00015 0.00003 0.00040
Cl17 -0.00093 0.00006 -0.00124
Cl18 0.00077 -0.00008 0.00055
Cl19 0.00021 0.00009 0.00031
Cl20 -0.00018 -0.00033 -0.00009
Cl21 -0.00035 0.00009 -0.00188
Cl22 -0.00028 -0.00083 0.00037
Cl23 0.00055 -0.00245 -0.00253
Cl24 -0.00061 -0.00061 -0.00103
Xe1 0.00013 0.00000 0.00015
Xe2 0.00001 -0.00011 -0.00019
Xe3 0.00008 0.00001 0.00007
Xe4 -0.00104 0.01531 0.00411
Xe5 0.00023 -0.00018 -0.00025
Xe6 0.00013 0.00012 -0.00010
Xe7 0.00006 0.00023 -0.00004
Xe8 -0.00010 -0.00034 0.00003
Xe9 0.00000 -0.00015 -0.00001
Xe10 -0.00093 -0.00332 0.00206

Xe4 moved by 0.00129 0.00433 0.01430
Be1 0.00020 -0.00052 0.00000
Be2 -0.00017 -0.00045 0.00002
Cl1 0.00015 0.00021 0.00061
Cl2 0.00008 0.00116 -0.00031
Cl3 0.00013 -0.00001 0.00015
Cl4 -0.00009 0.00044 0.00001
Cl5 -0.00247 0.00196 0.00034
Cl6 0.00228 0.00100 0.00149
Cl7 0.00001 -0.00030 0.00021
Cl8 -0.00012 0.00001 0.00039
Cl9 0.00023 0.00005 0.00025
Cl10 -0.00035 -0.00002 -0.00022
Cl11 0.00101 0.00038 -0.00021
Cl12 -0.00062 -0.00062 0.00065
Cl13 0.00032 0.00114 -0.00047
Cl14 -0.00062 -0.00037 -0.00023
Cl15 0.00020 0.00041 0.00026
Cl16 0.00001 0.00022 0.00081
Cl17 -0.00085 0.00002 -0.00123
Cl18 0.00073 -0.00007 0.00054
Cl19 0.00019 0.00007 0.00029
Cl20 -0.00025 -0.00048 0.00001
Cl21 0.00034 0.00318 0.00382
Cl22 -0.00044 -0.00106 0.00007
Cl23 -0.00101 0.00304 0.00256
Cl24 0.00134 0.00072 0.00164
Xe1 0.00014 0.00003 0.00018
Xe2 0.00001 -0.00011 -0.00020
Xe3 0.00005 -0.00001 0.00006
Xe4 -0.00033 -0.00879 -0.01150
Xe5 0.00023 -0.00017 -0.00028
Xe6 0.00012 0.00012 -0.00009
Xe7 0.00011 0.00021 -0.00008
Xe8 -0.00011 -0.00033 0.00002
Xe9 0.00000 -0.00014 -0.00001
Xe10 -0.00043 -0.00094 0.00045

Xe4 moved by -0.00129 -0.00433 -0.01430
Be1 0.00000 -0.00003 0.00007
Be2 0.00002 0.00003 0.00007
Cl1 -0.00006 0.00039 -0.00001
Cl2 0.00021 -0.00075 0.00015
Cl3 0.00013 -0.00017 0.00018
Cl4 -0.00011 0.00009 -0.00005
Cl5 0.00267 -0.00238 -0.00063
Cl6 -0.00140 -0.00016 -0.00130
Cl7 0.00001 -0.00031 0.00018
Cl8 -0.00013 0.00002 0.00040
Cl9 0.00000 0.00006 0.00013
Cl10 -0.00034 0.00001 -0.00020
Cl11 0.00109 0.00041 -0.00025
Cl12 -0.00031 -0.00103 0.00037
Cl13 0.00038 0.00138 -0.00051
Cl14 -0.00071 -0.00041 -0.00017
Cl15 0.00016 0.00039 0.00028
Cl16 -0.00072 0.00037 -0.00068
Cl17 -0.00102 0.00011 -0.00120
Cl18 0.00080 -0.00013 0.00059
Cl19 0.00019 0.00008 0.00030
Cl20 -0.00020 -0.00042 -0.00006
Cl21 -0.00034 -0.00118 -0.00509
Cl22 -0.00047 -0.00102 0.00093
Cl23 0.00091 -0.00319 -0.00320
Cl24 -0.00116 -0.00086 -0.00105
Xe1 0.00014 0.00001 0.00015
Xe2 0.00001 -0.00011 -0.00019
Xe3 0.00006 0.00000 0.00007
Xe4 -0.00008 0.00825 0.01129
Xe5 0.00020 -0.00017 -0.00021
Xe6 0.00013 0.00011 -0.00009
Xe7 0.00009 0.00022 -0.00006
Xe8 -0.00009 -0.00035 0.00004
Xe9 0.00000 -0.00015 0.00001
Xe10 -0.00006 0.00086 -0.00026

Xe5 moved by 0.01500 -0.00002 0.00003
Be1 0.00011 -0.00030 0.00010
Be2 -0.00008 -0.00024 0.00012
Cl1 0.00005 0.00032 0.00029
Cl2 0.00014 0.00022 -0.00014
Cl3 0.00013 -0.00008 0.00011
Cl4 -0.00010 0.00028 -0.00003
Cl5 0.00007 -0.00017 -0.00016
Cl6 0.00044 0.00046 0.00012
Cl7 -0.00002 -0.00032 0.00020
Cl8 -0.00016 0.00000 0.00040
Cl9 0.00186 0.00108 0.00252
Cl10 0.00006 -0.00024 -0.00043
Cl11 0.00108 0.00040 -0.00024
Cl12 -0.00048 -0.00087 0.00053
Cl13 0.00036 0.00128 -0.00051
Cl14 -0.00064 -0.00036 -0.00021
Cl15 0.00044 0.00072 0.00076
Cl16 0.00121 -0.00107 -0.00237
Cl17 -0.00092 0.00006 -0.00122
Cl18 0.00076 -0.00009 0.00055
Cl19 0.00020 0.00007 0.00028
Cl20 -0.00024 -0.00046 -0.00001
Cl21 -0.00002 0.00100 -0.00049
Cl22 -0.00044 -0.00101 0.00048
Cl23 -0.00019 -0.00030 -0.00031
Cl24 0.00006 -0.00001 0.00024
Xe1 0.00286 0.00051 -0.00008
Xe2 0.00301 0.00001 -0.00034
Xe3 0.00009 0.00001 0.00006
Xe4 -0.00018 -0.00030 -0.00011
Xe5 -0.00948 -0.00028 -0.00003
Xe6 0.00015 0.00011 -0.00009
Xe7 0.00012 0.00022 -0.00007
Xe8 -0.00010 -0.00034 0.00003
Xe9 -0.00001 -0.00015 -0.00002
Xe10 -0.00015 -0.00017 0.00008

Xe5 moved by -0.01500 0.00002 -0.00003
Be1 0.00010 -0.00025 -0.00004
Be2 -0.00008 -0.00018 -0.00003
Cl1 0.00005 0.00028 0.00031
Cl2 0.00015 0.00019 -0.00002
Cl3 0.00013 -0.00010 0.00023
Cl4 -0.00010 0.00025 -0.00001
Cl5 0.00010 -0.00023 -0.00013
Cl6 0.00045 0.00043 0.00011
Cl7 0.00005 -0.00029 0.00019
Cl8 -0.00010 0.00002 0.00039
Cl9 -0.00165 -0.00102 -0.00224
Cl10 -0.00075 0.00023 0.00001
Cl11 0.00102 0.00039 -0.00022
Cl12 -0.00045 -0.00078 0.00049
Cl13 0.00034 0.00125 -0.00048
Cl14 -0.00070 -0.00041 -0.00019
Cl15 -0.00008 0.00011 -0.00020
Cl16 -0.00190 0.00164 0.00242
Cl17 -0.00095 0.00007 -0.00122
Cl18 0.00077 -0.00010 0.00057
Cl19 0.00018 0.00008 0.00032
Cl20 -0.00022 -0.00044 -0.00004
Cl21 0.00002 0.00110 -0.00055
Cl22 -0.00046 -0.00106 0.00052
Cl23 0.00014 0.00001 -0.00044
Cl24 0.00007 -0.00017 0.00032
Xe1 -0.00258 -0.00036 0.00034
Xe2 -0.00300 -0.00031 0.00005
Xe3 0.00003 -0.00001 0.00007
Xe4 -0.00021 -0.00027 -0.00015
Xe5 0.00987 -0.00001 -0.00041
Xe6 0.00010 0.00011 -0.00009
Xe7 0.00009 0.00021 -0.00006
Xe8 -0.00010 -0.00034 0.00003
Xe9 0.00001 -0.00014 0.00002
Xe10 -0.00034 0.00009 0.00012

Xe5 moved by 0.00016 0.01500 -0.00002
Be1 0.00011 -0.00025 0.00000
Be2 -0.00008 -0.00019 0.00001
Cl1 0.00005 0.00028 0.00030
Cl2 0.00015 0.00020 -0.00004
Cl3 0.00013 -0.00010 0.00020
Cl4 -0.00010 0.00025 -0.00001
Cl5 0.00009 -0.00021 -0.00015
Cl6 0.00045 0.00044 0.00011
Cl7 0.00001 -0.00050 0.00016
Cl8 -0.00015 -0.00001 0.00038
Cl9 0.00100 0.00088 0.00010
Cl10 -0.00090 0.00139 0.00074
Cl11 0.00107 0.00040 -0.00025
Cl12 -0.00046 -0.00080 0.00051
Cl13 0.00034 0.00126 -0.00048
Cl14 -0.00070 -0.00042 -0.00018
Cl15 0.00076 0.00072 0.00037
Cl16 -0.00151 0.00064 0.00121
Cl17 -0.00093 0.00005 -0.00122
Cl18 0.00075 -0.00009 0.00055
Cl19 0.00018 0.00007 0.00031
Cl20 -0.00022 -0.00044 -0.00003
Cl21 0.00000 0.00106 -0.00053
Cl22 -0.00045 -0.00104 0.00050
Cl23 -0.00011 0.00000 -0.00107
Cl24 0.00007 -0.00005 0.00014
Xe1 0.00069 0.00338 -0.00195
Xe2 0.00018 0.00204 -0.00265
Xe3 0.00005 0.00003 0.00019
Xe4 -0.00020 -0.00027 -0.00014
Xe5 -0.00006 -0.01032 0.00288
Xe6 0.00012 0.00011 -0.00009
Xe7 0.00011 0.00022 -0.00007
Xe8 -0.00010 -0.00037 0.00004
Xe9 -0.00008 0.00164 0.00007
Xe10 -0.00029 0.00002 0.00010

Xe5 moved by -0.00016 -0.01500 0.00002
Be1 0.00010 -0.00030 0.00007
Be2 -0.00008 -0.00024 0.00008
Cl1 0.00005 0.00032 0.00029
Cl2 0.00014 0.00022 -0.00011
Cl3 0.00013 -0.00008 0.00014
Cl4 -0.00010 0.00028 -0.00003
Cl5 0.00007 -0.00019 -0.00015
Cl6 0.00044 0.00045 0.00012
Cl7 0.00002 -0.00011 0.00023
Cl8 -0.00011 0.00004 0.00041
Cl9 -0.00079 -0.00078 0.00024
Cl10 0.00018 -0.00134 -0.00112
Cl11 0.00103 0.00039 -0.00021
Cl12 -0.00047 -0.00085 0.00051
Cl13 0.00035 0.00127 -0.00050
Cl14 -0.00064 -0.00036 -0.00022
Cl15 -0.00039 0.00009 0.00017
Cl16 0.00081 -0.00004 -0.00113
Cl17 -0.00094 0.00008 -0.00122
Cl18 0.00077 -0.00010 0.00058
Cl19 0.00020 0.00008 0.00028
Cl20 -0.00023 -0.00045 -0.00002
Cl21 0.00000 0.00104 -0.00051
Cl22 -0.00045 -0.00103 0.00050
Cl23 0.00006 -0.00028 0.00031
Cl24 0.00005 -0.00012 0.00041
Xe1 -0.00039 -0.00325 0.00220
Xe2 -0.00017 -0.00228 0.00233
Xe3 0.00007 -0.00004 -0.00006
Xe4 -0.00019 -0.00030 -0.00013
Xe5 0.00046 0.00999 -0.00337
Xe6 0.00013 0.00011 -0.00010
Xe7 0.00009 0.00022 -0.00007
Xe8 -0.00010 -0.00031 0.00002
Xe9 0.00009 -0.00205 -0.00008
Xe10 -0.00020 -0.00009 0.00010

Xe5 moved by 0.00129 0.00433 0.01430
Be1 0.00010 -0.00024 -0.00002
Be2 -0.00007 -0.00018 -0.00001
Cl1 0.00005 0.00028 0.00031
Cl2 0.00015 0.00020 -0.00004
Cl3 0.00013 -0.00010 0.00021
Cl4 -0.00010 0.00025 -0.00001
Cl5 0.00010 -0.00022 -0.00014
Cl6 0.00045 0.00044 0.00010
Cl7 0.00001 -0.00039 0.00019
Cl8 -0.00011 0.00000 0.00040
Cl9 0.00228 0.00041 0.00026
Cl10 -0.00081 0.00117 0.00069
Cl11 0.00104 0.00040 -0.00023
Cl12 -0.00044 -0.00078 0.00049
Cl13 0.00033 0.00124 -0.00049
Cl14 -0.00070 -0.00042 -0.00018
Cl15 0.00096 0.00082 0.00052
Cl16 -0.00236 0.00123 0.00178
Cl17 -0.00095 0.00006 -0.00123
Cl18 0.00077 -0.00010 0.00057
Cl19 0.00016 0.00007 0.00032
Cl20 -0.00021 -0.00043 -0.00004
Cl21 0.00001 0.00106 -0.00054
Cl22 -0.00044 -0.00105 0.00050
Cl23 0.00011 -0.00075 0.00192
Cl24 0.00012 -0.00027 0.00073
Xe1 0.00019 -0.00093 0.00044
Xe2 0.00013 -0.00192 0.00143
Xe3 0.00002 0.00001 0.00124
Xe4 -0.00020 -0.00028 -0.00017
Xe5 -0.00047 -0.00015 -0.00904
Xe6 0.00013 0.00011 -0.00009
Xe7 0.00011 0.00023 -0.00007
Xe8 -0.00010 -0.00034 0.00004
Xe9 -0.00004 0.00051 0.00006
Xe10 -0.00034 0.00008 0.00012

Xe5 moved by -0.00129 -0.00433 -0.01430
Be1 0.00011 -0.00031 0.00008
Be2 -0.00008 -0.00024 0.00010
Cl1 0.00005 0.00032 0.00029
Cl2 0.00014 0.00022 -0.00012
Cl3 0.00013 -0.00008 0.00013
Cl4 -0.00010 0.00028 -0.00003
Cl5 0.00007 -0.00017 -0.00015
Cl6 0.00044 0.00045 0.00013
Cl7 0.00002 -0.00022 0.00021
Cl8 -0.00015 0.00003 0.00039
Cl9 -0.00212 -0.00033 0.00005
Cl10 0.00010 -0.00113 -0.00108
Cl11 0.00106 0.00039 -0.00023
Cl12 -0.00049 -0.00088 0.00053
Cl13 0.00036 0.00128 -0.00050
Cl14 -0.00063 -0.00036 -0.00022
Cl15 -0.00057 0.00001 0.00003
Cl16 0.00170 -0.00067 -0.00174
Cl17 -0.00092 0.00007 -0.00121
Cl18 0.00076 -0.00009 0.00056
Cl19 0.00022 0.00008 0.00027
Cl20 -0.00024 -0.00046 0.00000
Cl21 0.00000 0.00103 -0.00049
Cl22 -0.00046 -0.00102 0.00051
Cl23 -0.00015 0.00051 -0.00279
Cl24 0.00000 0.00010 -0.00018
Xe1 0.00009 0.00096 -0.00009
Xe2 -0.00011 0.00168 -0.00181
Xe3 0.00010 -0.00001 -0.00102
Xe4 -0.00018 -0.00029 -0.00010
Xe5 0.00088 -0.00020 0.00861
Xe6 0.00013 0.00011 -0.00010
Xe7 0.00009 0.00021 -0.00006
Xe8 -0.00010 -0.00034 0.00003
Xe9 0.00004 -0.00080 -0.00006
Xe10 -0.00015 -0.00016 0.00008

Xe6 moved by 0.01500 -0.00002 0.00003
Be1 0.00010 -0.00030 -0.00004
Be2 -0.00014 -0.00010 0.00012
Cl1 0.00015 0.00031 0.00029
Cl2 0.00011 0.00020 -0.00011
Cl3 0.00203 0.00070 -0.00062
Cl4 -0.00012 0.00026 0.00015
Cl5 0.00004 -0.00014 -0.00011
Cl6 0.00048 0.00041 0.00009
Cl7 0.00002 -0.00029 0.00020
Cl8 -0.00012 0.00001 0.00038
Cl9 0.00010 0.00006 0.00018
Cl10 -0.00035 0.00000 -0.00021
Cl11 0.00105 0.00039 -0.00023
Cl12 -0.00005 -0.00164 -0.00021
Cl13 0.00195 0.00217 0.00190
Cl14 -0.00067 -0.00039 -0.00020
Cl15 0.00018 0.00040 0.00027
Cl16 -0.00036 0.00029 0.00004
Cl17 -0.00094 0.00011 -0.00121
Cl18 0.00076 -0.00004 0.00056
Cl19 0.00020 0.00008 0.00030
Cl20 -0.00023 -0.00046 -0.00001
Cl21 0.00000 0.00105 -0.00052
Cl22 -0.00044 -0.00104 0.00050
Cl23 -0.00002 -0.00014 -0.00038
Cl24 0.00006 -0.00009 0.00028
Xe1 0.00014 0.00002 0.00016
Xe2 0.00304 -0.00035 0.00000
Xe3 0.00010 0.00003 0.00005
Xe4 -0.00019 -0.00029 -0.00013
Xe5 0.00024 -0.00017 -0.00025
Xe6 -0.00936 -0.00077 -0.00133
Xe7 0.00010 0.00022 -0.00007
Xe8 0.00234 -0.00034 0.00005
Xe9 0.00004 -0.00015 0.00001
Xe10 -0.00025 -0.00004 0.00010

Xe6 moved by -0.01500 0.00002 -0.00003
Be1 0.00011 -0.00026 0.00011
Be2 -0.00002 -0.00033 -0.00003
Cl1 -0.00006 0.00029 0.00031
Cl2 0.00018 0.00022 -0.00005
Cl3 -0.00178 -0.00094 0.00102
Cl4 -0.00008 0.00027 -0.00020
Cl5 0.00013 -0.00026 -0.00018
Cl6 0.00041 0.00048 0.00014
Cl7 0.00000 -0.00031 0.00019
Cl8 -0.00013 0.00002 0.00040
Cl9 0.00011 0.00005 0.00018
Cl10 -0.00034 -0.00001 -0.00021
Cl11 0.00105 0.00040 -0.00023
Cl12 -0.00089 -0.00001 0.00125
Cl13 -0.00124 0.00041 -0.00280
Cl14 -0.00067 -0.00039 -0.00020
Cl15 0.00018 0.00040 0.00026
Cl16 -0.00036 0.00030 0.00005
Cl17 -0.00093 0.00002 -0.00122
Cl18 0.00077 -0.00014 0.00057
Cl19 0.00018 0.00006 0.00029
Cl20 -0.00022 -0.00044 -0.00004
Cl21 0.00000 0.00104 -0.00051
Cl22 -0.00046 -0.00103 0.00050
Cl23 -0.00002 -0.00014 -0.00038
Cl24 0.00006 -0.00008 0.00028
Xe1 0.00014 0.00002 0.00016
Xe2 -0.00303 0.00023 -0.00049
Xe3 0.00001 -0.00004 0.00008
Xe4 -0.00020 -0.00028 -0.00013
Xe5 0.00019 -0.00017 -0.00025
Xe6 0.00962 0.00098 0.00119
Xe7 0.00010 0.00022 -0.00007
Xe8 -0.00255 -0.00041 -0.00007
Xe9 -0.00004 -0.00014 -0.00001
Xe10 -0.00025 -0.00004 0.00010

Xe6 moved by 0.00016 0.01500 -0.00002
Be1 0.00005 -0.00023 -0.00005
Be2 -0.00005 -0.00013 0.00004
Cl1 0.00008 0.00029 0.00038
Cl2 0.00014 0.00018 -0.00005
Cl3 0.00097 0.00117 -0.00129
Cl4 -0.00010 0.00045 -0.00081
Cl5 0.00015 -0.00030 -0.00022
Cl6 0.00038 0.00049 0.00015
Cl7 0.00002 -0.00031 0.00019
Cl8 -0.00013 0.00001 0.00038
Cl9 0.00010 0.00006 0.00019
Cl10 -0.00035 -0.00002 -0.00020
Cl11 0.00105 0.00040 -0.00023
Cl12 -0.00176 0.00029 0.00136
Cl13 0.00180 0.00194 0.00089
Cl14 -0.00067 -0.00039 -0.00020
Cl15 0.00020 0.00040 0.00026
Cl16 -0.00036 0.00030 0.00004
Cl17 -0.00099 0.00007 -0.00125
Cl18 0.00095 0.00134 0.00083
Cl19 0.00019 0.00007 0.00029
Cl20 -0.00022 -0.00044 -0.00005
Cl21 0.00001 0.00104 -0.00053
Cl22 -0.00044 -0.00107 0.00053
Cl23 -0.00003 -0.00014 -0.00038
Cl24 0.00006 -0.00009 0.00028
Xe1 0.00014 0.00002 0.00017
Xe2 -0.00026 0.00222 -0.00288
Xe3 0.00002 -0.00009 0.00008
Xe4 -0.00019 -0.00029 -0.00013
Xe5 0.00021 -0.00017 -0.00025
Xe6 -0.00083 -0.00854 0.00034
Xe7 0.00010 0.00022 -0.00007
Xe8 -0.00002 0.00137 0.00210
Xe9 0.00000 -0.00008 0.00001
Xe10 -0.00024 -0.00004 0.00010

Xe6 moved by -0.00016 -0.01500 0.00002
Be1 0.00016 -0.00032 0.00012
Be2 -0.00011 -0.00029 0.00004
Cl1 0.00001 0.00031 0.00022
Cl2 0.00015 0.00024 -0.00010
Cl3 -0.00073 -0.00137 0.00168
Cl4 -0.00010 0.00009 0.00077
Cl5 0.00002 -0.00010 -0.00008
Cl6 0.00050 0.00040 0.00008
Cl7 0.00001 -0.00030 0.00020
Cl8 -0.00012 0.00002 0.00040
Cl9 0.00011 0.00006 0.00017
Cl10 -0.00034 0.00001 -0.00022
Cl11 0.00105 0.00040 -0.00022
Cl12 0.00078 -0.00190 -0.00029
Cl13 -0.00108 0.00059 -0.00186
Cl14 -0.00067 -0.00039 -0.00020
Cl15 0.00016 0.00041 0.00028
Cl16 -0.00035 0.00029 0.00005
Cl17 -0.00088 0.00005 -0.00119
Cl18 0.00057 -0.00162 0.00028
Cl19 0.00019 0.00008 0.00030
Cl20 -0.00023 -0.00045 0.00000
Cl21 0.00000 0.00106 -0.00050
Cl22 -0.00046 -0.00100 0.00047
Cl23 -0.00002 -0.00014 -0.00038
Cl24 0.00006 -0.00009 0.00028
Xe1 0.00014 0.00002 0.00017
Xe2 0.00027 -0.00240 0.00243
Xe3 0.00010 0.00010 0.00006
Xe4 -0.00019 -0.00028 -0.00014
Xe5 0.00021 -0.00017 -0.00025
Xe6 0.00115 0.00881 -0.00049
Xe7 0.00010 0.00022 -0.00007
Xe8 -0.00019 -0.00207 -0.00209
Xe9 0.00000 -0.00021 -0.00001
Xe10 -0.00025 -0.00004 0.00010

Xe6 moved by 0.00129 0.00433 0.01430
Be1 0.00006 -0.00042 0.00012
Be2 -0.00005 -0.00036 0.00011
Cl1 0.00003 0.00039 0.00028
Cl2 0.00016 0.00026 -0.00013
Cl3 -0.00017 -0.00070 0.00084
Cl4 0.00009 -0.00043 0.00258
Cl5 0.00011 -0.00029 -0.00018
Cl6 0.00040 0.00048 0.00014
Cl7 0.00001 -0.00031 0.00020
Cl8 -0.00013 0.00001 0.00039
Cl9 0.00011 0.00006 0.00016
Cl10 -0.00035 -0.00001 -0.00021
Cl11 0.00106 0.00039 -0.00025
Cl12 -0.00149 -0.00003 0.00123
Cl13 0.00301 0.00296 0.00254
Cl14 -0.00068 -0.00040 -0.00020
Cl15 0.00019 0.00041 0.00026
Cl16 -0.00037 0.00031 0.00004
Cl17 -0.00099 0.00010 -0.00122
Cl18 0.00082 0.00042 0.00068
Cl19 0.00018 0.00005 0.00029
Cl20 -0.00021 -0.00046 -0.00008
Cl21 0.00001 0.00105 -0.00052
Cl22 -0.00042 -0.00105 0.00052
Cl23 -0.00002 -0.00014 -0.00038
Cl24 0.00006 -0.00008 0.00028
Xe1 0.00014 0.00002 0.00016
Xe2 0.00047 -0.00187 0.00133
Xe3 0.00003 -0.00003 0.00015
Xe4 -0.00019 -0.00028 -0.00013
Xe5 0.00022 -0.00017 -0.00024
Xe6 -0.00215 -0.00206 -0.01130
Xe7 0.00011 0.00022 -0.00008
Xe8 0.00018 0.00210 0.00271
Xe9 0.00001 -0.00012 -0.00016
Xe10 -0.00024 -0.00004 0.00009

Xe6 moved by -0.00129 -0.00433 -0.01430
Be1 0.00015 -0.00014 -0.00004
Be2 -0.00011 -0.00007 -0.00002
Cl1 0.00007 0.00021 0.00032
Cl2 0.00013 0.00015 -0.00002
Cl3 0.00044 0.00052 -0.00051
Cl4 -0.00028 0.00091 -0.00251
Cl5 0.00006 -0.00011 -0.00011
Cl6 0.00048 0.00041 0.00009
Cl7 0.00001 -0.00030 0.00019
Cl8 -0.00012 0.00002 0.00040
Cl9 0.00010 0.00006 0.00019
Cl10 -0.00034 0.00000 -0.00022
Cl11 0.00104 0.00040 -0.00021
Cl12 0.00053 -0.00159 -0.00018
Cl13 -0.00221 -0.00036 -0.00341
Cl14 -0.00066 -0.00038 -0.00020
Cl15 0.00017 0.00039 0.00027
Cl16 -0.00035 0.00029 0.00005
Cl17 -0.00088 0.00003 -0.00122
Cl18 0.00070 -0.00062 0.00045
Cl19 0.00020 0.00009 0.00031
Cl20 -0.00024 -0.00044 0.00003
Cl21 0.00000 0.00105 -0.00051
Cl22 -0.00047 -0.00102 0.00049
Cl23 -0.00003 -0.00014 -0.00038
Cl24 0.00006 -0.00009 0.00028
Xe1 0.00014 0.00002 0.00017
Xe2 -0.00047 0.00169 -0.00172
Xe3 0.00009 0.00003 -0.00002
Xe4 -0.00019 -0.00028 -0.00013
Xe5 0.00021 -0.00017 -0.00025
Xe6 0.00235 0.00231 0.01095
Xe7 0.00009 0.00021 -0.00006
Xe8 -0.00041 -0.00287 -0.00273
Xe9 -0.00001 -0.00017 0.00015
Xe10 -0.00025 -0.00004 0.00010

Xe7 moved by 0.01500 -0.00002 0.00003
Be1 0.00027 -0.00021 -0.00019
Be2 -0.00026 -0.00012 -0.00022
Cl1 0.00007 0.00025 0.00033
Cl2 0.00065 -0.00088 -0.00123
Cl3 0.00014 -0.00011 0.00027
Cl4 -0.00001 0.00018 0.00052
Cl5 0.00019 0.00023 -0.00032
Cl6 0.00062 0.00024 0.00002
Cl7 0.00007 -0.00034 0.00019
Cl8 -0.00021 0.00011 0.00048
Cl9 0.00008 0.00008 0.00020
Cl10 -0.00039 -0.00002 -0.00021
Cl11 0.00138 0.00083 0.00044
Cl12 -0.00052 -0.00093 0.00056
Cl13 0.00043 0.00139 -0.00052
Cl14 0.00001 -0.00169 -0.00093
Cl15 0.00017 0.00040 0.00027
Cl16 -0.00031 0.00026 0.00001
Cl17 -0.00086 0.00002 -0.00120
Cl18 0.00073 -0.00005 0.00054
Cl19 0.00429 -0.00283 0.00286
Cl20 0.00420 0.00396 -0.00389
Cl21 -0.00011 0.00087 -0.00036
Cl22 -0.00042 -0.00093 0.00042
Cl23 0.00006 -0.00079 -0.00011
Cl24 0.00007 0.00071 0.00023
Xe1 0.00284 0.00083 -0.00082
Xe2 0.00001 -0.00011 -0.00019
Xe3 0.00010 0.00002 0.00004
Xe4 -0.00024 -0.00024 -0.00013
Xe5 0.00023 -0.00016 -0.00024
Xe6 0.00013 0.00012 -0.00009
Xe7 -0.01299 -0.00050 0.00314
Xe8 -0.00011 -0.00033 0.00003
Xe9 0.00000 -0.00014 0.00000
Xe10 -0.00029 -0.00010 0.00008

Xe7 moved by -0.01500 0.00002 -0.00003
Be1 -0.00005 -0.00033 0.00025
Be2 0.00010 -0.00030 0.00030
Cl1 0.00003 0.00035 0.00027
Cl2 -0.00036 0.00128 0.00106
Cl3 0.00012 -0.00006 0.00007
Cl4 -0.00018 0.00035 -0.00056
Cl5 -0.00002 -0.00062 0.00003
Cl6 0.00027 0.00065 0.00020
Cl7 -0.00004 -0.00027 0.00020
Cl8 -0.00005 -0.00009 0.00030
Cl9 0.00013 0.00003 0.00015
Cl10 -0.00031 0.00001 -0.00022
Cl11 0.00073 -0.00001 -0.00087
Cl12 -0.00041 -0.00072 0.00047
Cl13 0.00027 0.00114 -0.00047
Cl14 -0.00133 0.00092 0.00054
Cl15 0.00019 0.00040 0.00026
Cl16 -0.00041 0.00033 0.00008
Cl17 -0.00101 0.00011 -0.00124
Cl18 0.00079 -0.00014 0.00059
Cl19 -0.00391 0.00314 -0.00242
Cl20 -0.00459 -0.00476 0.00376
Cl21 0.00011 0.00122 -0.00067
Cl22 -0.00048 -0.00114 0.00058
Cl23 -0.00011 0.00053 -0.00065
Cl24 0.00005 -0.00089 0.00032
Xe1 -0.00256 -0.00087 0.00125
Xe2 0.00001 -0.00011 -0.00019
Xe3 0.00002 -0.00003 0.00009
Xe4 -0.00015 -0.00032 -0.00014
Xe5 0.00020 -0.00018 -0.00025
Xe6 0.00013 0.00011 -0.00010
Xe7 0.01312 0.00073 -0.00314
Xe8 -0.00010 -0.00035 0.00003
Xe9 0.00000 -0.00014 0.00000
Xe10 -0.00021 0.00002 0.00011

Xe7 moved by 0.00016 0.01500 -0.00002
Be1 0.00013 -0.00016 0.00011
Be2 -0.00007 -0.00020 0.00016
Cl1 -0.00001 0.00029 0.00027
Cl2 -0.00094 0.00130 0.00143
Cl3 0.00015 -0.00012 0.00013
Cl4 -0.00008 0.00032 0.00017
Cl5 0.00019 0.00003 -0.00028
Cl6 0.00049 0.00037 0.00009
Cl7 0.00007 -0.00027 0.00027
Cl8 -0.00007 0.00010 0.00072
Cl9 0.00012 0.00002 0.00018
Cl10 -0.00043 -0.00005 -0.00018
Cl11 0.00185 0.00080 0.00002
Cl12 -0.00049 -0.00088 0.00055
Cl13 0.00038 0.00131 -0.00051
Cl14 -0.00240 0.00396 0.00168
Cl15 0.00020 0.00043 0.00026
Cl16 -0.00037 0.00033 0.00005
Cl17 -0.00088 0.00003 -0.00121
Cl18 0.00075 -0.00007 0.00055
Cl19 -0.00187 0.00207 -0.00034
Cl20 0.00362 0.00196 -0.00303
Cl21 -0.00006 0.00095 -0.00043
Cl22 -0.00044 -0.00098 0.00046
Cl23 0.00019 0.00398 -0.00053
Cl24 -0.00027 0.00093 -0.00003
Xe1 0.00114 0.00177 -0.00209
Xe2 0.00001 -0.00011 -0.00019
Xe3 0.00008 0.00001 0.00006
Xe4 -0.00021 -0.00030 -0.00013
Xe5 0.00022 -0.00017 -0.00023
Xe6 0.00013 0.00011 -0.00009
Xe7 -0.00070 -0.01695 0.00199
Xe8 -0.00011 -0.00033 0.00003
Xe9 0.00000 -0.00015 -0.00001
Xe10 -0.00031 -0.00033 0.00010

Xe7 moved by -0.00016 -0.01500 0.00002
Be1 0.00008 -0.00039 -0.00005
Be2 -0.00009 -0.00022 -0.00007
Cl1 0.00011 0.00030 0.00033
Cl2 0.00126 -0.00090 -0.00164
Cl3 0.00011 -0.00006 0.00021
Cl4 -0.00012 0.00021 -0.00021
Cl5 -0.00002 -0.00043 -0.00002
Cl6 0.00039 0.00053 0.00013
Cl7 -0.00004 -0.00033 0.00013
Cl8 -0.00019 -0.00007 0.00006
Cl9 0.00010 0.00010 0.00018
Cl10 -0.00027 0.00004 -0.00024
Cl11 0.00028 0.00001 -0.00047
Cl12 -0.00045 -0.00077 0.00047
Cl13 0.00032 0.00122 -0.00047
Cl14 0.00098 -0.00455 -0.00199
Cl15 0.00016 0.00037 0.00028
Cl16 -0.00034 0.00027 0.00004
Cl17 -0.00098 0.00010 -0.00122
Cl18 0.00077 -0.00012 0.00058
Cl19 0.00228 -0.00184 0.00089
Cl20 -0.00401 -0.00283 0.00291
Cl21 0.00006 0.00115 -0.00060
Cl22 -0.00045 -0.00109 0.00054
Cl23 -0.00025 -0.00450 -0.00022
Cl24 0.00040 -0.00118 0.00059
Xe1 -0.00088 -0.00175 0.00247
Xe2 0.00001 -0.00010 -0.00019
Xe3 0.00004 -0.00002 0.00008
Xe4 -0.00017 -0.00027 -0.00013
Xe5 0.00021 -0.00017 -0.00026
Xe6 0.00013 0.00011 -0.00010
Xe7 0.00087 0.01745 -0.00214
Xe8 -0.00010 -0.00035 0.00004
Xe9 0.00000 -0.00013 0.00001
Xe10 -0.00019 0.00025 0.00010

Xe7 moved by 0.00129 0.00433 0.01430
Be1 0.00008 -0.00005 0.00037
Be2 -0.00002 -0.00011 0.00042
Cl1 -0.00004 0.00021 0.00022
Cl2 -0.00131 0.00178 0.00174
Cl3 0.00017 -0.00012 -0.00001
Cl4 0.00026 0.00044 0.00137
Cl5 0.00007 -0.00035 -0.00010
Cl6 0.00037 0.00054 0.00015
Cl7 0.00010 -0.00028 0.00048
Cl8 -0.00007 0.00038 0.00176
Cl9 0.00012 0.00004 0.00017
Cl10 -0.00039 -0.00002 -0.00020
Cl11 0.00202 0.00103 0.00017
Cl12 -0.00046 -0.00078 0.00049
Cl13 0.00033 0.00124 -0.00051
Cl14 -0.00190 0.00243 0.00091
Cl15 0.00020 0.00043 0.00025
Cl16 -0.00038 0.00033 0.00007
Cl17 -0.00095 0.00007 -0.00124
Cl18 0.00078 -0.00012 0.00057
Cl19 0.00189 -0.00018 0.00206
Cl20 -0.00201 -0.00223 0.00037
Cl21 0.00004 0.00110 -0.00057
Cl22 -0.00047 -0.00107 0.00053
Cl23 0.00014 0.00029 -0.00040
Cl24 0.00010 0.00075 0.00031
Xe1 -0.00032 -0.00176 0.00202
Xe2 0.00001 -0.00011 -0.00020
Xe3 0.00006 0.00000 0.00006
Xe4 -0.00017 -0.00031 -0.00013
Xe5 0.00021 -0.00017 -0.00025
Xe6 0.00013 0.00011 -0.00010
Xe7 0.00179 -0.00288 -0.01091
Xe8 -0.00011 -0.00034 0.00002
Xe9 0.00000 -0.00016 -0.00001
Xe10 -0.00026 -0.00012 0.00013

Xe7 moved by -0.00129 -0.00433 -0.01430
Be1 0.00013 -0.00050 -0.00032
Be2 -0.00014 -0.00032 -0.00034
Cl1 0.00013 0.00039 0.00038
Cl2 0.00167 -0.00143 -0.00198
Cl3 0.00009 -0.00005 0.00035
Cl4 -0.00048 0.00008 -0.00150
Cl5 0.00010 -0.00005 -0.00020
Cl6 0.00052 0.00036 0.00008
Cl7 -0.00007 -0.00032 -0.00007
Cl8 -0.00018 -0.00033 -0.00089
Cl9 0.00009 0.00008 0.00019
Cl10 -0.00030 0.00001 -0.00022
Cl11 0.00012 -0.00020 -0.00060
Cl12 -0.00047 -0.00087 0.00053
Cl13 0.00037 0.00128 -0.00047
Cl14 0.00053 -0.00313 -0.00129
Cl15 0.00016 0.00038 0.00029
Cl16 -0.00033 0.00026 0.00002
Cl17 -0.00092 0.00006 -0.00120
Cl18 0.00075 -0.00008 0.00056
Cl19 -0.00149 0.00034 -0.00150
Cl20 0.00154 0.00134 -0.00039
Cl21 -0.00004 0.00100 -0.00046
Cl22 -0.00043 -0.00100 0.00047
Cl23 -0.00019 -0.00056 -0.00036
Cl24 0.00002 -0.00095 0.00024
Xe1 0.00060 0.00176 -0.00167
Xe2 0.00001 -0.00011 -0.00019
Xe3 0.00006 -0.00001 0.00007
Xe4 -0.00021 -0.00025 -0.00013
Xe5 0.00021 -0.00017 -0.00025
Xe6 0.00012 0.00011 -0.00009
Xe7 -0.00163 0.00330 0.01081
Xe8 -0.00010 -0.00034 0.00004
Xe9 0.00000 -0.00013 0.00001
Xe10 -0.00023 0.00004 0.00006

Xe8 moved by 0.01500 -0.00002 0.00003
Be1 0.00012 -0.00035 -0.00003
Be2 -0.00010 -0.00029 -0.00002
Cl1 0.00004 0.00037 0.00032
Cl2 0.00014 0.00022 -0.00003
Cl3 0.00016 -0.00007 0.00023
Cl4 -0.00010 0.00033 -0.00001
Cl5 0.00004 -0.00023 -0.00010
Cl6 0.00045 0.00044 0.00011
Cl7 0.00083 0.00147 0.00108
Cl8 0.00044 -0.00068 -0.00089
Cl9 0.00010 0.00007 0.00018
Cl10 -0.00045 -0.00004 -0.00013
Cl11 0.00102 0.00036 -0.00007
Cl12 -0.00045 -0.00082 0.00050
Cl13 0.00035 0.00125 -0.00047
Cl14 -0.00062 -0.00035 -0.00017
Cl15 0.00025 0.00045 0.00022
Cl16 -0.00034 0.00028 0.00006
Cl17 0.00033 -0.00114 0.00016
Cl18 0.00338 0.00034 -0.00029
Cl19 0.00019 0.00007 0.00030
Cl20 -0.00022 -0.00043 -0.00003
Cl21 0.00004 0.00118 -0.00061
Cl22 -0.00003 -0.00141 0.00074
Cl23 -0.00003 -0.00014 -0.00038
Cl24 0.00006 -0.00009 0.00028
Xe1 0.00014 0.00002 0.00017
Xe2 0.00005 -0.00010 -0.00019
Xe3 0.00006 0.00001 0.00007
Xe4 -0.00019 -0.00028 -0.00014
Xe5 0.00021 -0.00017 -0.00025
Xe6 0.00257 0.00021 0.00002
Xe7 0.00010 0.00021 -0.00007
Xe8 -0.01028 -0.00002 -0.00114
Xe9 0.00196 -0.00064 0.00052
Xe10 -0.00025 -0.00004 0.00009

Xe8 moved by -0.01500 0.00002 -0.00003
Be1 0.00009 -0.00020 0.00010
Be2 -0.00006 -0.00013 0.00011
Cl1 0.00005 0.00023 0.00028
Cl2 0.00015 0.00020 -0.00012
Cl3 0.00010 -0.00010 0.00011
Cl4 -0.00010 0.00020 -0.00004
Cl5 0.00012 -0.00017 -0.00020
Cl6 0.00043 0.00045 0.00012
Cl7 -0.00081 -0.00210 -0.00070
Cl8 -0.00068 0.00067 0.00165
Cl9 0.00011 0.00005 0.00017
Cl10 -0.00024 0.00003 -0.00029
Cl11 0.00108 0.00043 -0.00038
Cl12 -0.00048 -0.00084 0.00053
Cl13 0.00035 0.00128 -0.00051
Cl14 -0.00072 -0.00043 -0.00023
Cl15 0.00011 0.00035 0.00032
Cl16 -0.00037 0.00031 0.00003
Cl17 -0.00219 0.00124 -0.00257
Cl18 -0.00183 -0.00063 0.00152
Cl19 0.00019 0.00007 0.00029
Cl20 -0.00023 -0.00046 -0.00002
Cl21 -0.00004 0.00091 -0.00042
Cl22 -0.00086 -0.00066 0.00026
Cl23 -0.00002 -0.00014 -0.00038
Cl24 0.00006 -0.00008 0.00028
Xe1 0.00014 0.00002 0.00016
Xe2 -0.00003 -0.00012 -0.00020
Xe3 0.00006 -0.00002 0.00007
Xe4 -0.00019 -0.00028 -0.00012
Xe5 0.00021 -0.00017 -0.00025
Xe6 -0.00232 0.00009 -0.00012
Xe7 0.00010 0.00022 -0.00007
Xe8 0.01003 -0.00061 0.00110
Xe9 -0.00196 0.00042 -0.00059
Xe10 -0.00024 -0.00003 0.00010

Xe8 moved by 0.00016 0.01500 -0.00002
Be1 0.00010 -0.00023 0.00009
Be2 -0.00008 -0.00016 0.00010
Cl1 0.00005 0.00026 0.00029
Cl2 0.00014 0.00021 -0.00012
Cl3 0.00014 -0.00005 0.00010
Cl4 -0.00010 0.00023 -0.00004
Cl5 0.00011 -0.00017 -0.00019
Cl6 0.00044 0.00045 0.00012
Cl7 0.00215 0.00278 0.00127
Cl8 -0.00113 0.00063 0.00098
Cl9 0.00011 0.00005 0.00018
Cl10 -0.00031 -0.00021 -0.00016
Cl11 0.00102 0.00048 -0.00002
Cl12 -0.00047 -0.00084 0.00051
Cl13 0.00036 0.00128 -0.00049
Cl14 -0.00070 -0.00037 -0.00017
Cl15 0.00024 0.00039 0.00024
Cl16 -0.00036 0.00029 0.00004
Cl17 -0.00107 0.00180 -0.00331
Cl18 0.00029 0.00101 0.00045
Cl19 0.00018 0.00007 0.00030
Cl20 -0.00023 -0.00045 -0.00002
Cl21 0.00002 0.00099 -0.00047
Cl22 -0.00083 -0.00081 0.00037
Cl23 -0.00002 -0.00014 -0.00038
Cl24 0.00006 -0.00009 0.00028
Xe1 0.00013 0.00000 0.00015
Xe2 0.00001 0.00098 -0.00015
Xe3 0.00005 -0.00003 0.00007
Xe4 -0.00019 -0.00028 -0.00012
Xe5 0.00021 -0.00020 -0.00024
Xe6 0.00019 0.00185 0.00201
Xe7 0.00011 0.00023 -0.00008
Xe8 0.00010 -0.01144 0.00011
Xe9 -0.00051 0.00154 -0.00180
Xe10 -0.00024 -0.00003 0.00010

Xe8 moved by -0.00016 -0.01500 0.00002
Be1 0.00010 -0.00032 -0.00002
Be2 -0.00008 -0.00026 -0.00002
Cl1 0.00004 0.00034 0.00030
Cl2 0.00014 0.00021 -0.00003
Cl3 0.00012 -0.00012 0.00024
Cl4 -0.00010 0.00030 0.00000
Cl5 0.00006 -0.00023 -0.00011
Cl6 0.00045 0.00044 0.00011
Cl7 -0.00222 -0.00352 -0.00094
Cl8 0.00090 -0.00062 -0.00021
Cl9 0.00010 0.00006 0.00017
Cl10 -0.00038 0.00020 -0.00027
Cl11 0.00108 0.00032 -0.00044
Cl12 -0.00046 -0.00081 0.00051
Cl13 0.00034 0.00125 -0.00049
Cl14 -0.00064 -0.00040 -0.00024
Cl15 0.00012 0.00041 0.00030
Cl16 -0.00035 0.00030 0.00005
Cl17 -0.00081 -0.00172 0.00094
Cl18 0.00127 -0.00124 0.00071
Cl19 0.00020 0.00008 0.00029
Cl20 -0.00023 -0.00044 -0.00002
Cl21 -0.00002 0.00111 -0.00056
Cl22 -0.00006 -0.00126 0.00063
Cl23 -0.00003 -0.00014 -0.00038
Cl24 0.00006 -0.00008 0.00028
Xe1 0.00015 0.00004 0.00018
Xe2 0.00000 -0.00111 -0.00023
Xe3 0.00006 0.00003 0.00007
Xe4 -0.00019 -0.00028 -0.00014
Xe5 0.00021 -0.00014 -0.00026
Xe6 0.00007 -0.00160 -0.00214
Xe7 0.00009 0.00021 -0.00006
Xe8 -0.00024 0.01086 -0.00007
Xe9 0.00050 -0.00179 0.00175
Xe10 -0.00026 -0.00005 0.00009

Xe8 moved by 0.00129 0.00433 0.01430
Be1 0.00017 -0.00033 0.00011
Be2 -0.00014 -0.00027 0.00012
Cl1 0.00004 0.00037 0.00027
Cl2 0.00014 0.00022 -0.00010
Cl3 0.00013 -0.00004 0.00007
Cl4 -0.00010 0.00029 -0.00006
Cl5 0.00005 -0.00022 -0.00011
Cl6 0.00045 0.00044 0.00010
Cl7 0.00146 0.00169 0.00095
Cl8 -0.00132 0.00086 0.00105
Cl9 0.00010 0.00007 0.00018
Cl10 -0.00040 -0.00012 -0.00011
Cl11 0.00126 0.00073 0.00085
Cl12 -0.00046 -0.00083 0.00050
Cl13 0.00036 0.00125 -0.00049
Cl14 -0.00069 -0.00042 -0.00040
Cl15 0.00026 0.00044 0.00023
Cl16 -0.00034 0.00028 0.00005
Cl17 -0.00062 -0.00144 -0.00012
Cl18 0.00073 0.00009 0.00048
Cl19 0.00019 0.00007 0.00029
Cl20 -0.00022 -0.00044 -0.00003
Cl21 -0.00001 0.00111 -0.00056
Cl22 -0.00011 -0.00124 0.00065
Cl23 -0.00002 -0.00013 -0.00038
Cl24 0.00006 -0.00009 0.00028
Xe1 0.00014 0.00000 0.00016
Xe2 0.00002 0.00022 -0.00011
Xe3 0.00006 0.00000 0.00007
Xe4 -0.00019 -0.00028 -0.00014
Xe5 0.00021 -0.00017 -0.00024
Xe6 0.00041 0.00266 0.00267
Xe7 0.00010 0.00021 -0.00008
Xe8 -0.00196 -0.00344 -0.00746
Xe9 0.00049 -0.00150 0.00123
Xe10 -0.00025 -0.00003 0.00008

Xe8 moved by -0.00129 -0.00433 -0.01430
Be1 0.00004 -0.00022 -0.00004
Be2 -0.00001 -0.00016 -0.00002
Cl1 0.00005 0.00023 0.00032
Cl2 0.00015 0.00020 -0.00005
Cl3 0.00013 -0.00014 0.00028
Cl4 -0.00010 0.00024 0.00002
Cl5 0.00012 -0.00018 -0.00018
Cl6 0.00043 0.00045 0.00012
Cl7 -0.00147 -0.00235 -0.00057
Cl8 0.00110 -0.00087 -0.00030
Cl9 0.00012 0.00005 0.00017
Cl10 -0.00029 0.00011 -0.00032
Cl11 0.00083 0.00004 -0.00138
Cl12 -0.00047 -0.00082 0.00053
Cl13 0.00034 0.00128 -0.00049
Cl14 -0.00065 -0.00035 0.00000
Cl15 0.00010 0.00037 0.00031
Cl16 -0.00037 0.00031 0.00004
Cl17 -0.00124 0.00154 -0.00232
Cl18 0.00080 -0.00027 0.00065
Cl19 0.00019 0.00008 0.00030
Cl20 -0.00023 -0.00045 -0.00001
Cl21 0.00001 0.00099 -0.00047
Cl22 -0.00079 -0.00083 0.00035
Cl23 -0.00003 -0.00015 -0.00038
Cl24 0.00006 -0.00008 0.00028
Xe1 0.00015 0.00004 0.00017
Xe2 0.00000 -0.00043 -0.00027
Xe3 0.00006 0.00000 0.00006
Xe4 -0.00019 -0.00029 -0.00012
Xe5 0.00021 -0.00017 -0.00025
Xe6 -0.00014 -0.00234 -0.00277
Xe7 0.00010 0.00022 -0.00006
Xe8 0.00174 0.00277 0.00754
Xe9 -0.00050 0.00124 -0.00125
Xe10 -0.00025 -0.00005 0.00012

Xe9 moved by 0.01500 -0.00002 0.00003
Be1 0.00011 -0.00028 0.00004
Be2 -0.00008 -0.00022 0.00005
Cl1 0.00005 0.00030 0.00030
Cl2 0.00014 0.00021 -0.00008
Cl3 0.00013 -0.00008 0.00016
Cl4 -0.00010 0.00027 -0.00002
Cl5 0.00008 -0.00019 -0.00015
Cl6 0.00045 0.00044 0.00011
Cl7 0.00002 -0.00030 0.00020
Cl8 -0.00009 0.00003 0.00038
Cl9 0.00026 0.00088 -0.00033
Cl10 -0.00034 -0.00001 -0.00021
Cl11 0.00122 -0.00032 -0.00056
Cl12 -0.00046 -0.00083 0.00051
Cl13 0.00035 0.00126 -0.00049
Cl14 -0.00008 0.00113 0.00149
Cl15 0.00018 0.00040 0.00027
Cl16 -0.00005 -0.00040 0.00110
Cl17 -0.00089 0.00003 -0.00119
Cl18 0.00070 -0.00003 0.00050
Cl19 0.00019 0.00007 0.00030
Cl20 -0.00022 -0.00045 -0.00002
Cl21 0.00000 0.00105 -0.00051
Cl22 -0.00044 -0.00104 0.00050
Cl23 -0.00002 -0.00015 -0.00038
Cl24 0.00006 -0.00008 0.00028
Xe1 0.00014 0.00002 0.00016
Xe2 0.00222 0.00032 0.00035
Xe3 0.00008 0.00000 0.00007
Xe4 -0.00019 -0.00028 -0.00013
Xe5 0.00021 -0.00026 -0.00026
Xe6 0.00017 0.00011 -0.00009
Xe7 0.00010 0.00022 -0.00007
Xe8 0.00186 -0.00090 0.00058
Xe9 -0.00550 -0.00082 -0.00258
Xe10 -0.00024 -0.00009 -0.00027

Xe9 moved by -0.01500 0.00002 -0.00003
Be1 0.00010 -0.00027 0.00002
Be2 -0.00008 -0.00020 0.00004
Cl1 0.00005 0.00029 0.00030
Cl2 0.00015 0.00021 -0.00007
Cl3 0.00013 -0.00009 0.00018
Cl4 -0.00010 0.00026 -0.00002
Cl5 0.00009 -0.00021 -0.00015
Cl6 0.00044 0.00045 0.00012
Cl7 0.00001 -0.00030 0.00019
Cl8 -0.00017 0.00000 0.00040
Cl9 -0.00004 -0.00075 0.00067
Cl10 -0.00035 0.00000 -0.00021
Cl11 0.00089 0.00111 0.00010
Cl12 -0.00047 -0.00082 0.00051
Cl13 0.00035 0.00126 -0.00049
Cl14 -0.00126 -0.00194 -0.00192
Cl15 0.00018 0.00040 0.00027
Cl16 -0.00067 0.00101 -0.00102
Cl17 -0.00098 0.00010 -0.00125
Cl18 0.00082 -0.00016 0.00063
Cl19 0.00019 0.00007 0.00029
Cl20 -0.00023 -0.00045 -0.00002
Cl21 0.00000 0.00105 -0.00052
Cl22 -0.00046 -0.00103 0.00050
Cl23 -0.00003 -0.00013 -0.00038
Cl24 0.00007 -0.00009 0.00028
Xe1 0.00014 0.00002 0.00016
Xe2 -0.00220 -0.00046 -0.00065
Xe3 0.00004 -0.00001 0.00007
Xe4 -0.00019 -0.00028 -0.00014
Xe5 0.00022 -0.00009 -0.00023
Xe6 0.00009 0.00011 -0.00010
Xe7 0.00010 0.00022 -0.00007
Xe8 -0.00206 0.00016 -0.00044
Xe9 0.00549 0.00055 0.00248
Xe10 -0.00025 0.00001 0.00047

Xe9 moved by 0.00016 0.01500 -0.00002
Be1 0.00011 -0.00027 0.00004
Be2 -0.00008 -0.00020 0.00005
Cl1 0.00005 0.00029 0.00030
Cl2 0.00015 0.00021 -0.00008
Cl3 0.00013 -0.00009 0.00017
Cl4 -0.00010 0.00026 -0.00002
Cl5 0.00009 -0.00020 -0.00015
Cl6 0.00045 0.00044 0.00011
Cl7 -0.00002 -0.00031 0.00018
Cl8 -0.00012 -0.00006 0.00040
Cl9 0.00075 0.00063 -0.00012
Cl10 -0.00032 0.00001 -0.00022
Cl11 0.00050 0.00117 0.00007
Cl12 -0.00047 -0.00082 0.00051
Cl13 0.00035 0.00126 -0.00049
Cl14 0.00069 0.00111 0.00172
Cl15 0.00017 0.00037 0.00027
Cl16 -0.00096 0.00088 -0.00107
Cl17 -0.00096 0.00009 -0.00124
Cl18 0.00082 -0.00016 0.00064
Cl19 0.00019 0.00007 0.00030
Cl20 -0.00022 -0.00045 -0.00003
Cl21 0.00000 0.00105 -0.00052
Cl22 -0.00047 -0.00103 0.00050
Cl23 -0.00002 -0.00014 -0.00036
Cl24 0.00006 -0.00010 0.00028
Xe1 0.00014 0.00000 0.00017
Xe2 0.00044 0.00139 0.00175
Xe3 0.00006 -0.00001 0.00006
Xe4 -0.00020 -0.00028 -0.00013
Xe5 0.00021 0.00174 -0.00012
Xe6 0.00013 0.00018 -0.00009
Xe7 0.00010 0.00021 -0.00008
Xe8 -0.00060 0.00131 -0.00183
Xe9 -0.00076 -0.00859 -0.00128
Xe10 -0.00028 0.00003 0.00031

Xe9 moved by -0.00016 -0.01500 0.00002
Be1 0.00010 -0.00028 0.00002
Be2 -0.00007 -0.00022 0.00004
Cl1 0.00005 0.00031 0.00030
Cl2 0.00014 0.00021 -0.00007
Cl3 0.00013 -0.00009 0.00017
Cl4 -0.00010 0.00028 -0.00002
Cl5 0.00008 -0.00020 -0.00014
Cl6 0.00044 0.00045 0.00011
Cl7 0.00005 -0.00030 0.00022
Cl8 -0.00013 0.00007 0.00038
Cl9 -0.00052 -0.00049 0.00045
Cl10 -0.00037 -0.00002 -0.00020
Cl11 0.00163 -0.00041 -0.00055
Cl12 -0.00047 -0.00083 0.00052
Cl13 0.00035 0.00126 -0.00049
Cl14 -0.00207 -0.00192 -0.00218
Cl15 0.00019 0.00043 0.00026
Cl16 0.00023 -0.00028 0.00114
Cl17 -0.00091 0.00004 -0.00120
Cl18 0.00070 -0.00003 0.00049
Cl19 0.00019 0.00007 0.00029
Cl20 -0.00023 -0.00045 -0.00001
Cl21 0.00000 0.00105 -0.00052
Cl22 -0.00043 -0.00104 0.00050
Cl23 -0.00003 -0.00014 -0.00040
Cl24 0.00007 -0.00007 0.00028
Xe1 0.00014 0.00004 0.00016
Xe2 -0.00041 -0.00158 -0.00209
Xe3 0.00006 0.00000 0.00008
Xe4 -0.00019 -0.00029 -0.00014
Xe5 0.00021 -0.00196 -0.00037
Xe6 0.00013 0.00004 -0.00010
Xe7 0.00010 0.00023 -0.00006
Xe8 0.00041 -0.00202 0.00195
Xe9 0.00075 0.00825 0.00130
Xe10 -0.00021 -0.00011 -0.00011

Xe9 moved by 0.00129 0.00433 0.01430
Be1 0.00011 -0.00029 0.00005
Be2 -0.00008 -0.00022 0.00006
Cl1 0.00005 0.00031 0.00029
Cl2 0.00014 0.00021 -0.00009
Cl3 0.00013 -0.00008 0.00014
Cl4 -0.00010 0.00027 -0.00003
Cl5 0.00008 -0.00020 -0.00014
Cl6 0.00044 0.00045 0.00010
Cl7 0.00001 -0.00031 0.00021
Cl8 -0.00013 0.00001 0.00044
Cl9 -0.00018 -0.00002 0.00030
Cl10 -0.00034 0.00000 -0.00021
Cl11 0.00072 0.00099 0.00010
Cl12 -0.00046 -0.00082 0.00049
Cl13 0.00034 0.00125 -0.00049
Cl14 0.00110 0.00176 0.00208
Cl15 0.00017 0.00039 0.00027
Cl16 0.00038 -0.00054 0.00145
Cl17 -0.00091 0.00005 -0.00120
Cl18 0.00072 -0.00005 0.00052
Cl19 0.00019 0.00006 0.00029
Cl20 -0.00023 -0.00045 -0.00003
Cl21 0.00000 0.00105 -0.00052
Cl22 -0.00044 -0.00104 0.00050
Cl23 -0.00003 -0.00013 -0.00038
Cl24 0.00006 -0.00008 0.00028
Xe1 0.00014 0.00001 0.00017
Xe2 0.00081 0.00224 0.00260
Xe3 0.00006 -0.00001 0.00007
Xe4 -0.00019 -0.00028 -0.00014
Xe5 0.00019 0.00043 -0.00017
Xe6 0.00014 0.00014 -0.00025
Xe7 0.00010 0.00021 -0.00008
Xe8 0.00045 -0.00161 0.00124
Xe9 -0.00305 -0.00383 -0.00969
Xe10 -0.00040 0.00012 0.00177

Xe9 moved by -0.00129 -0.00433 -0.01430
Be1 0.00010 -0.00026 0.00002
Be2 -0.00007 -0.00020 0.00003
Cl1 0.00005 0.00029 0.00030
Cl2 0.00015 0.00020 -0.00006
Cl3 0.00013 -0.00009 0.00020
Cl4 -0.00010 0.00026 -0.00001
Cl5 0.00008 -0.00020 -0.00015
Cl6 0.00045 0.00044 0.00012
Cl7 0.00002 -0.00029 0.00018
Cl8 -0.00012 0.00002 0.00034
Cl9 0.00040 0.00013 0.00006
Cl10 -0.00035 -0.00001 -0.00021
Cl11 0.00139 -0.00023 -0.00057
Cl12 -0.00048 -0.00083 0.00053
Cl13 0.00035 0.00127 -0.00049
Cl14 -0.00251 -0.00264 -0.00257
Cl15 0.00018 0.00042 0.00026
Cl16 -0.00111 0.00116 -0.00140
Cl17 -0.00096 0.00008 -0.00124
Cl18 0.00080 -0.00014 0.00061
Cl19 0.00019 0.00008 0.00030
Cl20 -0.00023 -0.00044 -0.00001
Cl21 0.00000 0.00104 -0.00051
Cl22 -0.00045 -0.00103 0.00050
Cl23 -0.00002 -0.00015 -0.00038
Cl24 0.00006 -0.00009 0.00027
Xe1 0.00014 0.00003 0.00016
Xe2 -0.00076 -0.00236 -0.00289
Xe3 0.00006 0.00000 0.00007
Xe4 -0.00020 -0.00029 -0.00012
Xe5 0.00023 -0.00076 -0.00032
Xe6 0.00012 0.00008 0.00007
Xe7 0.00010 0.00023 -0.00006
Xe8 -0.00064 0.00091 -0.00116
Xe9 0.00308 0.00357 0.00982
Xe10 -0.00008 -0.00021 -0.00168

Xe10 moved by 0.01500 -0.00002 0.00003
Be1 0.00016 -0.00028 0.00005
Be2 -0.00013 -0.00022 0.00006
Cl1 0.00005 0.00032 0.00031
Cl2 0.00015 0.00023 -0.00007
Cl3 0.00013 -0.00008 0.00014
Cl4 -0.00009 0.00024 -0.00003
Cl5 0.00025 -0.00015 0.00000
Cl6 0.00114 0.00019 0.00080
Cl7 0.00004 -0.00034 0.00028
Cl8 0.00028 0.00023 0.00009
Cl9 0.00202 -0.00275 -0.00121
Cl10 -0.00043 -0.00006 -0.00020
Cl11 0.00323 0.00291 -0.00246
Cl12 -0.00046 -0.00089 0.00052
Cl13 0.00037 0.00129 -0.00052
Cl14 0.00243 -0.00297 0.00207
Cl15 0.00020 0.00043 0.00026
Cl16 0.00186 0.00200 0.00033
Cl17 -0.00086 0.00002 -0.00120
Cl18 0.00074 -0.00006 0.00055
Cl19 0.00087 -0.00071 -0.00034
Cl20 0.00027 -0.00057 0.00031
Cl21 -0.00007 0.00091 -0.00041
Cl22 -0.00045 -0.00096 0.00045
Cl23 -0.00006 -0.00007 -0.00040
Cl24 0.00007 -0.00014 0.00030
Xe1 0.00015 0.00002 0.00017
Xe2 0.00001 -0.00011 -0.00019
Xe3 0.00008 0.00002 0.00006
Xe4 -0.00027 0.00037 -0.00052
Xe5 0.00030 -0.00022 -0.00034
Xe6 0.00013 0.00011 -0.00009
Xe7 0.00006 0.00016 -0.00006
Xe8 -0.00011 -0.00033 0.00003
Xe9 0.00001 -0.00018 -0.00016
Xe10 -0.01205 0.00162 0.00143

Xe10 moved by -0.01500 0.00002 -0.00003
Be1 0.00005 -0.00027 0.00002
Be2 -0.00002 -0.00020 0.00003
Cl1 0.00005 0.00028 0.00029
Cl2 0.00014 0.00019 -0.00008
Cl3 0.00013 -0.00009 0.00020
Cl4 -0.00010 0.00029 -0.00001
Cl5 -0.00008 -0.00024 -0.00029
Cl6 -0.00026 0.00071 -0.00062
Cl7 -0.00001 -0.00027 0.00011
Cl8 -0.00054 -0.00020 0.00070
Cl9 -0.00183 0.00292 0.00159
Cl10 -0.00026 0.00005 -0.00023
Cl11 -0.00116 -0.00217 0.00205
Cl12 -0.00048 -0.00076 0.00050
Cl13 0.00033 0.00123 -0.00047
Cl14 -0.00375 0.00207 -0.00236
Cl15 0.00016 0.00037 0.00027
Cl16 -0.00259 -0.00131 -0.00018
Cl17 -0.00101 0.00011 -0.00123
Cl18 0.00078 -0.00013 0.00058
Cl19 -0.00050 0.00085 0.00093
Cl20 -0.00072 -0.00037 -0.00039
Cl21 0.00007 0.00119 -0.00062
Cl22 -0.00044 -0.00111 0.00055
Cl23 0.00001 -0.00021 -0.00036
Cl24 0.00005 -0.00003 0.00025
Xe1 0.00014 0.00002 0.00016
Xe2 0.00001 -0.00011 -0.00020
Xe3 0.00003 -0.00002 0.00008
Xe4 -0.00012 -0.00095 0.00026
Xe5 0.00012 -0.00012 -0.00016
Xe6 0.00013 0.00011 -0.00009
Xe7 0.00014 0.00028 -0.00008
Xe8 -0.00009 -0.00035 0.00004
Xe9 -0.00001 -0.00011 0.00015
Xe10 0.01165 -0.00165 -0.00141

Xe10 moved by 0.00016 0.01500 -0.00002
Be1 0.00011 -0.00029 0.00010
Be2 -0.00008 -0.00023 0.00011
Cl1 0.00005 0.00030 0.00029
Cl2 0.00014 0.00023 -0.00013
Cl3 0.00013 -0.00008 0.00012
Cl4 -0.00011 0.00027 -0.00003
Cl5 0.00011 -0.00021 0.00005
Cl6 0.00024 0.00074 -0.00045
Cl7 0.00001 -0.00027 0.00019
Cl8 0.00035 0.00012 0.00024
Cl9 -0.00243 0.00263 0.00148
Cl10 -0.00048 -0.00008 -0.00016
Cl11 0.00277 0.00212 -0.00224
Cl12 -0.00049 -0.00083 0.00052
Cl13 0.00036 0.00127 -0.00053
Cl14 -0.00263 0.00037 -0.00024
Cl15 0.00024 0.00046 0.00023
Cl16 0.00116 0.00025 0.00047
Cl17 -0.00091 0.00005 -0.00122
Cl18 0.00076 -0.00009 0.00057
Cl19 -0.00130 0.00353 0.00184
Cl20 0.00042 0.00018 0.00013
Cl21 0.00001 0.00106 -0.00051
Cl22 -0.00047 -0.00104 0.00051
Cl23 -0.00001 -0.00027 -0.00038
Cl24 0.00004 -0.00007 0.00026
Xe1 0.00015 0.00000 0.00017
Xe2 0.00000 -0.00011 -0.00020
Xe3 0.00007 0.00000 0.00006
Xe4 0.00049 0.00300 -0.00216
Xe5 0.00009 -0.00011 -0.00013
Xe6 0.00013 0.00011 -0.00009
Xe7 0.00004 -0.00007 -0.00006
Xe8 -0.00011 -0.00033 0.00004
Xe9 -0.00005 -0.00008 0.00015
Xe10 0.00123 -0.01255 0.00102

Xe10 moved by -0.00016 -0.01500 0.00002
Be1 0.00010 -0.00026 -0.00004
Be2 -0.00008 -0.00020 -0.00003
Cl1 0.00004 0.00030 0.00031
Cl2 0.00015 0.00019 -0.00003
Cl3 0.00013 -0.00009 0.00022
Cl4 -0.00009 0.00027 -0.00001
Cl5 0.00007 -0.00019 -0.00033
Cl6 0.00064 0.00015 0.00067
Cl7 0.00001 -0.00034 0.00020
Cl8 -0.00060 -0.00009 0.00055
Cl9 0.00258 -0.00245 -0.00108
Cl10 -0.00021 0.00007 -0.00027
Cl11 -0.00070 -0.00136 0.00184
Cl12 -0.00044 -0.00082 0.00051
Cl13 0.00034 0.00126 -0.00046
Cl14 0.00131 -0.00119 -0.00014
Cl15 0.00012 0.00034 0.00030
Cl16 -0.00184 0.00037 -0.00036
Cl17 -0.00096 0.00008 -0.00121
Cl18 0.00077 -0.00010 0.00056
Cl19 0.00176 -0.00356 -0.00133
Cl20 -0.00089 -0.00109 -0.00019
Cl21 0.00000 0.00104 -0.00052
Cl22 -0.00043 -0.00103 0.00049
Cl23 -0.00004 -0.00001 -0.00038
Cl24 0.00009 -0.00010 0.00030
Xe1 0.00013 0.00004 0.00016
Xe2 0.00001 -0.00011 -0.00018
Xe3 0.00005 -0.00001 0.00008
Xe4 -0.00084 -0.00343 0.00180
Xe5 0.00034 -0.00023 -0.00037
Xe6 0.00013 0.00011 -0.00009
Xe7 0.00016 0.00051 -0.00008
Xe8 -0.00010 -0.00035 0.00002
Xe9 0.00005 -0.00021 -0.00016
Xe10 -0.00175 0.01249 -0.00079

Xe10 moved by 0.00129 0.00433 0.01430
Be1 0.00012 -0.00023 0.00003
Be2 -0.00009 -0.00017 0.00004
Cl1 0.00005 0.00027 0.00029
Cl2 0.00014 0.00018 -0.00007
Cl3 0.00013 -0.00010 0.00017
Cl4 -0.00011 0.00023 -0.00002
Cl5 0.00097 -0.00053 0.00174
Cl6 0.00045 0.00048 0.00104
Cl7 0.00004 -0.00030 0.00020
Cl8 -0.00024 -0.00002 0.00045
Cl9 -0.00156 0.00182 0.00069
Cl10 -0.00035 -0.00001 -0.00021
Cl11 0.00028 -0.00074 0.00027
Cl12 -0.00048 -0.00088 0.00049
Cl13 0.00037 0.00127 -0.00055
Cl14 0.00053 -0.00057 0.00079
Cl15 0.00018 0.00040 0.00027
Cl16 0.00026 0.00078 0.00129
Cl17 -0.00092 0.00006 -0.00122
Cl18 0.00076 -0.00009 0.00057
Cl19 -0.00072 0.00213 0.00116
Cl20 0.00031 0.00033 0.00038
Cl21 0.00000 0.00102 -0.00048
Cl22 -0.00045 -0.00101 0.00047
Cl23 -0.00002 -0.00018 -0.00036
Cl24 0.00005 -0.00007 0.00028
Xe1 0.00014 0.00001 0.00017
Xe2 0.00000 -0.00011 -0.00021
Xe3 0.00007 0.00000 0.00006
Xe4 -0.00038 -0.00112 0.00021
Xe5 0.00016 -0.00016 -0.00020
Xe6 0.00013 0.00011 -0.00010
Xe7 0.00007 0.00013 -0.00003
Xe8 -0.00011 -0.00033 0.00001
Xe9 -0.00038 0.00009 0.00177
Xe10 0.00061 -0.00268 -0.00938

Xe10 moved by -0.00129 -0.00433 -0.01430
Be1 0.00009 -0.00031 0.00004
Be2 -0.00006 -0.00025 0.00005
Cl1 0.00005 0.00032 0.00030
Cl2 0.00014 0.00023 -0.00009
Cl3 0.00013 -0.00008 0.00017
Cl4 -0.00009 0.00030 -0.00002
Cl5 -0.00085 0.00016 -0.00215
Cl6 0.00044 0.00041 -0.00085
Cl7 -0.00001 -0.00031 0.00019
Cl8 -0.00001 0.00004 0.00034
Cl9 0.00175 -0.00168 -0.00033
Cl10 -0.00034 0.00000 -0.00021
Cl11 0.00183 0.00152 -0.00074
Cl12 -0.00045 -0.00077 0.00054
Cl13 0.00032 0.00126 -0.00043
Cl14 -0.00186 -0.00022 -0.00118
Cl15 0.00018 0.00040 0.00027
Cl16 -0.00098 -0.00014 -0.00117
Cl17 -0.00095 0.00007 -0.00122
Cl18 0.00076 -0.00010 0.00056
Cl19 0.00112 -0.00203 -0.00058
Cl20 -0.00078 -0.00126 -0.00044
Cl21 0.00000 0.00108 -0.00056
Cl22 -0.00044 -0.00106 0.00053
Cl23 -0.00003 -0.00010 -0.00040
Cl24 0.00007 -0.00010 0.00028
Xe1 0.00014 0.00002 0.00016
Xe2 0.00001 -0.00010 -0.00018
Xe3 0.00005 -0.00001 0.00007
Xe4 -0.00001 0.00055 -0.00046
Xe5 0.00026 -0.00018 -0.00030
Xe6 0.00013 0.00012 -0.00009
Xe7 0.00013 0.00031 -0.00011
Xe8 -0.00010 -0.00035 0.00005
Xe9 0.00036 -0.00036 -0.00167
Xe10 -0.00103 0.00261 0.00961
```

### The modes' shifts

Each relaxed mode's eigenvector was applied to the two cells' dynamical matrices, which gives its frequency in each to first order and keeps the modes paired. The bulk modulus from the two cells is 0.1517/0.02400 = 6.3 GPa. For the highest mode the slope is (702.43 − 699.72)/0.1517 = 17.87 cm⁻¹ per GPa, and its Grüneisen parameter, the modulus times the slope over the frequency, is 6.3 × 17.87/701.1 = 0.16. An error bar is half the difference between the slopes from squeezing and from stretching, so it holds both the noise and the curvature.

| cm⁻¹ | Symmetry | Squeezed | Stretched | Slope (cm⁻¹ per GPa) | Grüneisen parameter | Kinetic energy and motion |
| --- | --- | --- | --- | --- | --- | --- |
| 12.94 | A | 13.22 | 12.72 | 3.29 ± 0.27 | 1.61 | Xe 65%, Cl 34% |
| 13.79 | A | 14.31 | 13.32 | 6.53 ± 0.15 | 3.00 | Xe 74%, Cl 26% |
| 16.69 | A | 17.31 | 16.11 | 7.88 ± 0.11 | 2.98 | Xe 77%, Cl 23% |
| 18.39 | A | 19.20 | 17.61 | 10.45 ± 0.14 | 3.59 | Xe 82%, Cl 17% |
| 19.37 | A | 20.01 | 18.76 | 8.22 ± 0.12 | 2.68 | Xe 66%, Cl 34% |
| 19.95 | A | 20.69 | 19.24 | 9.53 ± 0.16 | 3.02 | Xe 61%, Cl 38% |
| 21.98 | A | 22.72 | 21.27 | 9.52 ± 0.16 | 2.74 | Xe 62%, Cl 37% |
| 23.39 | A | 24.26 | 22.56 | 11.24 ± 0.17 | 3.04 | Xe 68%, Cl 31% |
| 23.90 | A | 24.70 | 23.13 | 10.37 ± 0.21 | 2.74 | Xe 74%, Cl 25% |
| 24.49 | A | 25.26 | 23.76 | 9.88 ± 0.12 | 2.55 | Xe 66%, Cl 34% |
| 25.15 | A | 26.02 | 24.32 | 11.19 ± 0.24 | 2.81 | Xe 67%, Cl 32% |
| 25.65 | A | 26.59 | 24.76 | 12.01 ± 0.23 | 2.96 | Xe 57%, Cl 42% |
| 26.40 | A | 27.27 | 25.57 | 11.18 ± 0.22 | 2.68 | Xe 65%, Cl 35% |
| 27.60 | A | 28.64 | 26.61 | 13.37 ± 0.19 | 3.06 | Xe 66%, Cl 34% |
| 29.46 | A | 30.55 | 28.39 | 14.26 ± 0.35 | 3.06 | Xe 80%, Cl 20% |
| 30.31 | A | 31.28 | 29.40 | 12.41 ± 0.17 | 2.59 | Xe 64%, Cl 36% |
| 30.78 | A | 31.80 | 29.80 | 13.14 ± 0.25 | 2.70 | Xe 64%, Cl 35% |
| 31.44 | A | 32.64 | 30.30 | 15.40 ± 0.29 | 3.10 | Cl 61%, Xe 35% |
| 32.05 | A | 33.10 | 31.03 | 13.61 ± 0.32 | 2.69 | Xe 60%, Cl 39% |
| 32.97 | A | 34.07 | 31.91 | 14.24 ± 0.32 | 2.73 | Xe 58%, Cl 41% |
| 34.17 | A | 35.33 | 33.06 | 14.99 ± 0.25 | 2.77 | Xe 54%, Cl 45% |
| 34.49 | A | 35.70 | 33.34 | 15.59 ± 0.18 | 2.86 | Xe 51%, Cl 49% |
| 35.95 | A | 37.10 | 34.85 | 14.84 ± 0.23 | 2.61 | Cl 50%, Xe 50% |
| 37.00 | A | 38.25 | 35.79 | 16.21 ± 0.37 | 2.77 | Xe 54%, Cl 46% |
| 37.85 | A | 39.05 | 36.68 | 15.58 ± 0.37 | 2.60 | Xe 62%, Cl 38% |
| 38.86 | A | 40.15 | 37.62 | 16.69 ± 0.40 | 2.71 | Xe 69%, Cl 31% |
| 39.42 | A | 40.73 | 38.16 | 16.89 ± 0.30 | 2.71 | Cl 54%, Xe 45% |
| 40.40 | A | 41.76 | 39.09 | 17.61 ± 0.42 | 2.76 | Xe 60%, Cl 40% |
| 41.80 | A | 43.23 | 40.43 | 18.44 ± 0.42 | 2.79 | Cl 53%, Xe 45% |
| 42.58 | A | 44.10 | 41.12 | 19.61 ± 0.34 | 2.91 | Cl 52%, Xe 47% |
| 43.24 | A | 44.66 | 41.86 | 18.41 ± 0.46 | 2.69 | Xe 63%, Cl 36% |
| 44.34 | A | 45.77 | 42.95 | 18.59 ± 0.48 | 2.65 | Cl 54%, Xe 46% |
| 45.10 | A | 46.67 | 43.58 | 20.41 ± 0.53 | 2.86 | Xe 54%, Cl 46% |
| 46.81 | A | 48.22 | 45.44 | 18.30 ± 0.51 | 2.47 | Xe 54%, Cl 45% |
| 47.43 | A | 49.00 | 45.92 | 20.33 ± 0.40 | 2.71 | Xe 61%, Cl 39% |
| 47.63 | A | 49.27 | 46.04 | 21.29 ± 0.56 | 2.83 | Cl 59%, Xe 41% |
| 48.71 | A | 50.26 | 47.21 | 20.14 ± 0.47 | 2.61 | Xe 52%, Cl 47% |
| 49.10 | A | 50.56 | 47.69 | 18.93 ± 0.48 | 2.44 | Cl 55%, Xe 45% |
| 50.18 | A | 51.83 | 48.58 | 21.40 ± 0.52 | 2.70 | Xe 52%, Cl 48% |
| 50.75 | A | 52.32 | 49.23 | 20.39 ± 0.42 | 2.54 | Cl 65%, Xe 35% |
| 51.89 | A | 53.55 | 50.30 | 21.43 ± 0.47 | 2.61 | Cl 55%, Xe 44% |
| 53.24 | A | 54.79 | 51.74 | 20.11 ± 0.48 | 2.39 | Xe 61%, Cl 39% |
| 54.30 | A | 56.03 | 52.63 | 22.44 ± 0.47 | 2.61 | Cl 82%, Xe 18% |
| 56.15 | A | 57.83 | 54.60 | 21.25 ± 0.04 | 2.39 | Cl 80%, Xe 19% |
| 56.69 | A | 58.42 | 55.02 | 22.41 ± 0.56 | 2.50 | Cl 74%, Xe 26% |
| 58.14 | A | 59.93 | 56.43 | 23.05 ± 0.40 | 2.51 | Cl 78%, Xe 22% |
| 59.19 | A | 60.87 | 57.60 | 21.56 ± 0.29 | 2.30 | Cl 82%, Xe 17% |
| 60.05 | A | 61.90 | 58.25 | 24.03 ± 0.62 | 2.53 | Cl 80%, Xe 20% |
| 60.84 | A | 62.54 | 59.22 | 21.89 ± 0.38 | 2.27 | Cl 87% |
| 61.96 | A | 63.89 | 60.10 | 24.98 ± 0.57 | 2.55 | Cl 77%, Xe 23% |
| 62.94 | A | 64.82 | 61.17 | 24.07 ± 0.28 | 2.42 | Cl 84%, Xe 16% |
| 63.11 | A | 64.98 | 61.31 | 24.19 ± 0.59 | 2.42 | Cl 87% |
| 65.26 | A | 66.99 | 63.59 | 22.44 ± 0.49 | 2.17 | Cl 87% |
| 66.10 | A | 68.13 | 64.15 | 26.25 ± 0.60 | 2.51 | Cl 89% |
| 66.86 | A | 68.73 | 65.07 | 24.10 ± 0.38 | 2.28 | Cl 89% |
| 68.19 | A | 70.14 | 66.31 | 25.23 ± 0.52 | 2.34 | Cl 88% |
| 70.83 | A | 72.73 | 69.02 | 24.44 ± 0.43 | 2.18 | Cl 90% |
| 72.65 | A | 74.62 | 70.75 | 25.55 ± 0.63 | 2.22 | Cl 89% |
| 73.36 | A | 75.32 | 71.46 | 25.45 ± 0.55 | 2.19 | Cl 91% |
| 74.54 | A | 76.81 | 72.34 | 29.47 ± 0.66 | 2.50 | Cl 94% |
| 75.76 | A | 78.13 | 73.47 | 30.73 ± 0.74 | 2.56 | Cl 92% |
| 76.48 | A | 78.68 | 74.35 | 28.52 ± 0.78 | 2.36 | Cl 93% |
| 76.93 | A | 78.95 | 75.01 | 25.97 ± 0.40 | 2.13 | Cl 89% |
| 80.09 | A | 82.39 | 77.86 | 29.82 ± 0.77 | 2.35 | Cl 89% |
| 80.82 | A | 82.87 | 78.83 | 26.63 ± 0.69 | 2.08 | Cl 91% |
| 83.08 | A | 85.29 | 80.95 | 28.63 ± 0.67 | 2.18 | Cl 90% |
| 83.69 | A | 86.04 | 81.41 | 30.47 ± 0.79 | 2.30 | Cl 90% |
| 89.08 | A | 90.36 | 87.86 | 16.43 ± 0.27 | 1.17 | Cl 98% |
| 92.63 | A | 94.03 | 91.33 | 17.82 ± 0.14 | 1.22 | Cl 96% |
| 93.20 | A | 95.12 | 91.37 | 24.66 ± 0.37 | 1.67 | Cl 96% |
| 96.52 | A | 98.23 | 94.91 | 21.86 ± 0.27 | 1.43 | Cl 98% |
| 97.82 | A | 99.84 | 95.89 | 26.07 ± 0.45 | 1.68 | Cl 98% |
| 99.37 | A | 101.57 | 97.25 | 28.42 ± 0.62 | 1.81 | Cl 95% |
| 99.82 | A | 102.01 | 97.73 | 28.21 ± 0.51 | 1.79 | Cl 98% |
| 100.82 | A | 102.93 | 98.77 | 27.38 ± 0.70 | 1.72 | Cl 98% |
| 104.15 | A | 106.26 | 102.11 | 27.36 ± 0.70 | 1.66 | Cl 97% |
| 110.48 | A | 112.33 | 108.69 | 24.00 ± 0.55 | 1.37 | Cl 100% |
| 112.05 | A | 114.21 | 109.97 | 27.95 ± 0.62 | 1.58 | Cl 99% |
| 115.06 | A | 116.59 | 113.61 | 19.66 ± 0.24 | 1.08 | Cl 99% |
| 116.53 | A | 117.83 | 115.32 | 16.53 ± 0.11 | 0.90 | Cl 99% |
| 125.11 | A | 125.83 | 124.44 | 9.15 ± 0.03 | 0.46 | Cl 100% |
| 141.36 | A | 142.65 | 140.13 | 16.67 ± 0.31 | 0.75 | Cl 100% |
| 166.89 | A | 167.54 | 166.26 | 8.43 ± 0.11 | 0.32 | Cl 96% |
| 168.26 | A | 168.98 | 167.58 | 9.24 ± 0.13 | 0.35 | Cl 96% |
| 172.96 | A | 173.06 | 172.87 | 1.23 ± 0.08 | 0.04 | Cl 88% |
| 175.37 | A | 175.60 | 175.17 | 2.89 ± 0.03 | 0.10 | Cl 87% |
| 281.69 | A | 282.26 | 281.13 | 7.47 ± 0.28 | 0.17 | Cl 100% |
| 286.54 | A | 286.70 | 286.38 | 2.08 ± 0.01 | 0.05 | Cl 95% |
| 336.13 | A | 336.62 | 335.63 | 6.53 ± 0.22 | 0.12 | Cl 100% |
| 420.55 | A | 421.58 | 419.52 | 13.58 ± 0.58 | 0.20 | Be 87%; stretches Be–Cl |
| 426.43 | A | 427.73 | 425.12 | 17.24 ± 0.76 | 0.26 | Be 86%; stretches Be–Cl |
| 488.18 | A | 488.01 | 488.30 | -1.92 ± 0.16 | -0.02 | Cl 100%; stretches Cl–Cl |
| 490.95 | A | 491.98 | 489.90 | 13.70 ± 0.69 | 0.18 | Be 89%; stretches Be–Cl |
| 495.57 | A | 494.77 | 496.32 | -10.25 ± 0.16 | -0.13 | Cl 100%; stretches Cl–Cl |
| 499.87 | A | 499.49 | 500.18 | -4.56 ± 0.37 | -0.06 | Cl 100%; stretches Cl–Cl |
| 500.80 | A | 499.88 | 501.63 | -11.54 ± 0.09 | -0.15 | Cl 100%; stretches Cl–Cl |
| 504.99 | A | 504.94 | 504.89 | 0.31 ± 1.02 | 0.00 | Cl 100%; stretches Cl–Cl |
| 506.83 | A | 505.88 | 507.74 | -12.27 ± 0.24 | -0.15 | Cl 100%; stretches Cl–Cl |
| 515.93 | A | 514.77 | 517.04 | -14.92 ± 0.28 | -0.18 | Cl 100%; stretches Cl–Cl |
| 524.04 | A | 523.07 | 524.88 | -11.91 ± 0.37 | -0.14 | Cl 100%; stretches Cl–Cl |
| 533.71 | A | 533.52 | 533.89 | -2.41 ± 0.01 | -0.03 | Cl 100%; stretches Cl–Cl |
| 533.92 | A | 533.67 | 534.14 | -3.08 ± 0.13 | -0.04 | Cl 100%; stretches Cl–Cl |
| 616.06 | A | 616.76 | 615.35 | 9.28 ± 0.44 | 0.10 | Be 85%, Cl 15%; stretches Be–Cl |
| 622.58 | A | 623.60 | 621.55 | 13.52 ± 0.63 | 0.14 | Be 85%, Cl 15%; stretches Be–Cl |
| 701.08 | A | 702.43 | 699.72 | 17.87 ± 0.77 | 0.16 | Be 95%; stretches Be–Cl |

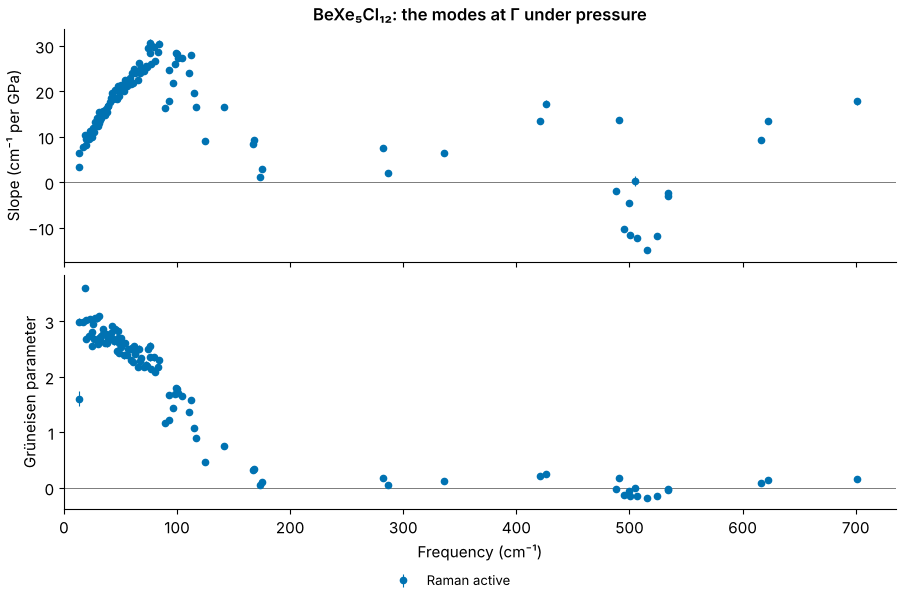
The slope with pressure (top) and the Grüneisen parameter (bottom) of each mode at Γ of polymorph S42 of BeXe5Cl12. An error bar is half the difference between the slopes from squeezing and from stretching.

The error bars are numerical, and rounded up. They leave out the functional's own error, which is usually the larger, and all effects of temperature.


```
Our DFT code, r²SCAN+rVV10, the forces in the squeezed cell: 36 atoms (P1 at rest), 5×2×2 k-points, 500 eV, 4 s (median of 217 runs) on one NVIDIA H100 GPU
Our DFT code, r²SCAN+rVV10, the forces in the stretched cell: 36 atoms (P1 at rest), 5×2×2 k-points, 500 eV, 4 s (median of 217 runs) on one NVIDIA H100 GPU
```

## Optical properties of BeXe5Cl12 in polymorph S42

It is one ordered structure, in space group P1.

#### Set-up

The cell has 36 atoms, and these vectors in Å, which fix the axes x, y and z and all fractional coordinates: a₁ = (5.2094, -0.0079, -0.0756); a₂ = (0.2044, 14.8405, 0.1959); a₃ = (1.7312, 4.8092, 16.6265). The ground state is that of r²SCAN+rVV10 in VASP, at 600 eV on a 3×2×1 mesh, with 252 valence electrons.

```
       N       E                     dE             d eps       ncg     rms          rms(c)
DAV:   1    -0.393534820616E+03   -0.39353E+03   -0.63151E+00  1344   0.811E+00    0.394E+00
DAV:   2    -0.393505185109E+03    0.29636E-01   -0.18886E-01  1528   0.110E+00    0.240E+00
DAV:   3    -0.393502187179E+03    0.29979E-02   -0.74789E-02  1496   0.639E-01    0.464E-01
DAV:   4    -0.393502342524E+03   -0.15534E-03   -0.72333E-03  1464   0.235E-01    0.172E-01
DAV:   5    -0.393502095048E+03    0.24748E-03   -0.14705E-03  1512   0.961E-02    0.102E-01
DAV:   6    -0.393502044996E+03    0.50052E-04   -0.30089E-04  1528   0.558E-02    0.298E-02
DAV:   7    -0.393502036387E+03    0.86090E-05   -0.15938E-04  1440   0.336E-02    0.185E-02
DAV:   8    -0.393502027936E+03    0.84507E-05   -0.43804E-05  1224   0.177E-02
   1 F= -.39350203E+03 E0= -.39350203E+03  d E =-.181521E-11
```

Its density was then held while many empty bands were found on other meshes. ε₂ is the sum of the squared dipoles of all the vertical transitions at each energy, integrated by tetrahedra, and ε₁ follows from it by the Kramers–Kronig relation. This treats electrons and holes as independent, so it has no excitons, no local fields and no transitions that need a phonon. These are the optical run's main settings.

```
ENCUT = 600
NBANDS = 479
ISMEAR = -5
SIGMA = 0.03
METAGGA = R2SCAN
LUSE_VDW = True
BPARAM = 11.95
CPARAM = 0.0093
ICHARG = 11
LOPTICS = True
OMEGAMAX = 120
NEDOS = 12001
CSHIFT = 1e-06
```

#### Convergence

On the 3×2×2 mesh VASP's real part begins with the static tensor:

```
  frequency dependent      REAL DIELECTRIC FUNCTION (independent particle, no local field effects) density-density
     E(ev)        X           Y           Z          XY          YZ          ZX
    0.000000    3.239506    2.981086    2.826043    0.096286   -0.199738   -0.222875
```

On the 6×2×2 mesh VASP's real part begins with the static tensor:

```
  frequency dependent      REAL DIELECTRIC FUNCTION (independent particle, no local field effects) density-density
     E(ev)        X           Y           Z          XY          YZ          ZX
    0.000000    3.159205    2.942712    2.786927    0.089846   -0.191235   -0.205195
```

| Mesh | Distinct points | Bands | Complete to (eV) | Least direct gap (eV) | ε₁(0) along x | Along y | Along z | Mean |
| --- | --- | --- | --- | --- | --- | --- | --- | --- |
| 3×2×2 | 8 | 480 | 23.99 | 2.853 | 3.240 | 2.981 | 2.826 | 3.016 |
| 6×2×2 | 16 | 480 | 23.98 | 2.816 | 3.159 | 2.943 | 2.787 | 2.963 |

A run is complete up to its top band's lowest level, measured from the valence top. VASP rounds the number of bands up to suit its processors, so two meshes can have unlike numbers. The finer mesh is the one used from here on. As a check, the static limit was also summed directly from the dipoles at the mesh's points, as ε = 1 + (8π e²/V) Σ w r²/ΔE, where r² is the squared dipole as a mean over x, y and z, with e² = 14.400 eV Å, V = 1282.38 Å³ and w each point's weight with its spins. That gives 2.933, against 2.963 from VASP. Up to 21 eV, where both runs are complete, this sum is 2.900 on the coarser mesh and 2.900 on the finer. The table shows how this sum and the oscillator strengths build up with the transitions' energy.

| Up to (eV) | ε₁(0) so far | Electrons' worth of strength |
| --- | --- | --- |
| 3 | 1.001 | 0.01 |
| 4 | 1.115 | 1.42 |
| 5 | 1.288 | 4.66 |
| 6 | 1.320 | 5.55 |
| 7 | 1.379 | 7.82 |
| 8 | 1.407 | 9.37 |
| 9 | 1.664 | 26.59 |
| 10 | 1.881 | 45.01 |
| 12 | 2.345 | 96.75 |
| 14 | 2.604 | 136.86 |
| 16 | 2.752 | 167.55 |
| 18 | 2.839 | 190.79 |
| 20 | 2.885 | 206.16 |
| 22 | 2.910 | 216.22 |
| 24 | 2.924 | 222.80 |
| 26 | 2.930 | 226.40 |
| 28 | 2.932 | 227.48 |
| 30 | 2.932 | 227.80 |
| all | 2.933 | 228.45 |

A complete set of bands would give about the cell's 252 electrons, so 24 are missing, all in transitions above 23.98 eV. One electron's strength at the energy ΔE adds (4π e² ħ²/mV)/ΔE² = 1.08 eV²/ΔE² to the static permittivity. So the permittivity here is too low, by at most 24 × 1.08/23.98² = 0.04, and by less as far as those transitions lie higher.

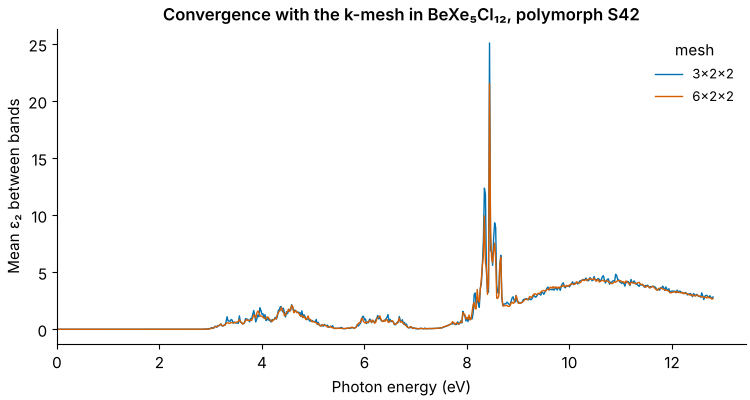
The mean ε₂ of transitions between bands on each k-mesh, as calculated, with no shift and no further smoothing.

#### The gap

The band edges were sought on the finer mesh and in a further run at the held density, at Γ and at the band edges' own points. These are VASP's levels in eV round the gap, where the edges and the least direct gap lie.

```
 k-point     1 :       0.5000    0.5000    0.0000
  band No.  band energies     occupation
    125      -1.6924      2.00000
    126      -1.6158      2.00000
    127       1.1998      0.00000
    128       1.2947      0.00000
 k-point     3 :       0.0000    0.0000    0.5000
  band No.  band energies     occupation
    125      -1.7754      2.00000
    126      -1.7549      2.00000
    127       1.1385      0.00000
    128       1.2923      0.00000
```

So r²SCAN+rVV10 has the valence top at (0.5, 0.5, 0) and the conduction bottom at (0, 0, 0.5), and its gap is 1.1385 − (-1.6158) = 2.754 eV. The least direct gap is 2.816 eV, at (0.5, 0.5, 0).

A semilocal functional tends to make gaps too narrow, so the levels were calculated again in the hybrid HSE06. A gap needs fewer k-points than a spectrum does. It was run at 500 eV on a 3×1×1 mesh, with the band edges' own points added at no weight where the mesh lacks them. r²SCAN was run first with the same settings and no rVV10, to give the starting orbitals and a gap to compare with.

```
 k-point     3 :       0.4000    0.5000    0.5000
  band No.  band energies     occupation
    125      -1.7158      2.00000
    126      -1.6438      1.99999
    127       1.1976      0.00000
    128       1.3076      0.00000
 k-point     4 :       0.0000    0.0000    0.5000
  band No.  band energies     occupation
    125      -1.7754      2.00000
    126      -1.7555      2.00000
    127       1.1491      0.00000
    128       1.3022      0.00000
```

Its gap is 1.1491 − (-1.6438) = 2.793 eV, and its least direct gap among these few points 2.841 eV. The hybrid then took these settings and cycles.

```
ENCUT = 500
NBANDS = 140
GGA = PE
LHFCALC = True
HFSCREEN = 0.20787
PRECFOCK = Fast
```

```
       N       E                     dE             d eps       ncg     rms          rms(c)
DAV:   1    -0.796862114379E+02   -0.79686E+02   -0.60056E+00  1168   0.900E+00    0.666E+00
DAV:   2    -0.797272719435E+02   -0.41061E-01   -0.22523E-01  1196   0.137E+00    0.548E+00
DAV:   3    -0.797208679140E+02    0.64040E-02   -0.86640E-03  1268   0.286E-01    0.420E+00
DAV:   4    -0.797169466060E+02    0.39213E-02   -0.32373E-03  1048   0.136E-01    0.315E+00
DAV:   5    -0.797151954512E+02    0.17512E-02   -0.14954E-03   664   0.949E-02    0.236E+00
DAV:   6    -0.797144109543E+02    0.78450E-03   -0.86665E-04   612   0.715E-02    0.176E+00
DAV:   7    -0.797140726694E+02    0.33828E-03   -0.35698E-04   608   0.489E-02
   1 F= -.79714073E+02 E0= -.79714073E+02  d E =-.211662E-24
```

These are its levels at every point that was run.

```
 k-point     1 :       0.0000    0.0000    0.0000
  band No.  band energies     occupation
    125      -2.4418      2.00000
    126      -2.4193      2.00000
    127       1.8329      0.00000
    128       1.9307      0.00000
 k-point     2 :       0.3333    0.0000    0.0000
  band No.  band energies     occupation
    125      -2.3957      2.00000
    126      -2.3468      2.00000
    127       1.8582      0.00000
    128       1.9436      0.00000
 k-point     3 :       0.4000    0.5000    0.5000
  band No.  band energies     occupation
    125      -2.3662      2.00000
    126      -2.3048      2.00000
    127       1.8778      0.00000
    128       1.9398      0.00000
 k-point     4 :       0.0000    0.0000    0.5000
  band No.  band energies     occupation
    125      -2.4453      2.00000
    126      -2.4218      2.00000
    127       1.8320      0.00000
    128       1.9315      0.00000
```

The valence top lies at (0.4, 0.5, 0.5) and the conduction bottom at (0, 0, 0.5), so the gap is 1.8320 − (-2.3048) = 4.137 eV. Among these points the least direct gap is 4.183 eV, at (0.4, 0.5, 0.5). At the same settings the hybrid thus changes the gap by +1.344 eV. Those settings, with no rVV10, a lower cutoff and fewer points, take the gap from r²SCAN+rVV10's 2.754 to 2.793 eV, which no error bar here covers. Against the gap of the spectrum's own bands, HSE06's lies 4.1368 − 2.7543 = 1.3825 eV higher. Moving all their empty levels up by that puts their least direct gap at 2.816 + 1.383 = 4.20 eV.

For an error bar both were run again on a 2×1×1 mesh. First r²SCAN, then HSE06:

```
 k-point     2 :       0.5000    0.0000    0.0000
  band No.  band energies     occupation
    125      -1.6910      2.00000
    126      -1.6193      2.00000
    127       1.2049      0.00000
    128       1.3058      0.00000
 k-point     4 :       0.0000    0.0000    0.5000
  band No.  band energies     occupation
    125      -1.7750      2.00000
    126      -1.7528      2.00000
    127       1.1445      0.00000
    128       1.3017      0.00000
```

```
 k-point     2 :       0.5000    0.0000    0.0000
  band No.  band energies     occupation
    125      -2.3450      2.00000
    126      -2.2843      2.00000
    127       1.8933      0.00000
    128       1.9345      0.00000
 k-point     4 :       0.0000    0.0000    0.5000
  band No.  band energies     occupation
    125      -2.4469      2.00000
    126      -2.4222      2.00000
    127       1.8283      0.00000
    128       1.9313      0.00000
```

Here the gaps are 1.1445 − (-1.6193) = 2.764 eV and 1.8283 − (-2.2843) = 4.113 eV, so the hybrid's change is +1.349 eV. HSE06's gaps on the two meshes differ by |4.1368 − 4.1126| = 0.0242 eV.

Heavy atoms' orbitals make up part of the band edges, so r²SCAN was also run with spinors and spin–orbit coupling, self-consistently on a 3×1×1 mesh with the band edges' own points added. Without the coupling it gave edges that are already printed above. These are the edges with it, where each level holds one electron.

```
 k-point     4 :       0.4000    0.5000    0.5000
  band No.  band energies     occupation
    249      -1.6890      1.00000
    250      -1.6815      1.00000
    251      -1.6165      1.00000
    252      -1.6084      1.00000
    253       1.1992      0.00000
    254       1.2000      0.00000
    255       1.3119      0.00000
    256       1.3127      0.00000
 k-point     5 :       0.0000    0.0000    0.5000
  band No.  band energies     occupation
    249      -1.7584      1.00000
    250      -1.7584      1.00000
    251      -1.7388      1.00000
    252      -1.7388      1.00000
    253       1.1506      0.00000
    254       1.1506      0.00000
    255       1.3072      0.00000
    256       1.3072      0.00000
```

The gap goes from 1.1491 − (-1.6438) = 2.793 eV to 1.1506 − (-1.6084) = 2.759 eV, a change of -0.034 eV. Added to HSE06's gap, that gives 4.10 eV. The spectrum below leaves the coupling out.

#### Which transitions are allowed

A transition's oscillator strength along an axis is f = ΔE |r|² / (ħ²/2m), with r the dipole between its two states, read from VASP's file WAVEDER. It is added up over degenerate levels, for one spin. ħ²/2m is 3.810 eV Å². Here and below, physical constants are CODATA's. V1 is the highest filled band and C1 the lowest empty one. Here a transition counts as allowed if f reaches 0.05 along some axis, as forbidden if it stays under 0.001, and as weak in between. These are the lowest at the points of the further run, among those from at most the 11 highest filled bands to at most the 7 lowest empty ones, with r²SCAN+rVV10's own energies.

At (0.5, 0.5, 0):

| ΔE (eV) | From | To | r² along x, y, z (Å²) | f along x | f along y | f along z | Kind |
| --- | --- | --- | --- | --- | --- | --- | --- |
| 2.816 | V1 (Cl p 91%) | C1 (Cl p 90%) | 0.0000, 0.0000, 0.0000 | 0.0000 | 0.0000 | 0.0000 | forbidden |
| 2.892 | V2 (Cl p 92%) | C1 (Cl p 90%) | 0.0000, 0.0001, 0.0026 | 0.0000 | 0.0001 | 0.0019 | weak |
| 2.910 | V1 (Cl p 91%) | C2 (Cl p 89%) | 0.0012, 0.0002, 0.0001 | 0.0009 | 0.0001 | 0.0001 | forbidden |
| 2.928 | V3 (Cl p 89% and Xe p 11%) | C1 (Cl p 90%) | 0.0000, 0.0007, 0.0002 | 0.0000 | 0.0005 | 0.0001 | forbidden |
| 2.958 | V1 (Cl p 91%) | C3 (Cl p 86%) | 0.0000, 0.0002, 0.0002 | 0.0000 | 0.0002 | 0.0002 | forbidden |
| 2.966 | V4 (Cl p 84% and Xe p 16%) | C1 (Cl p 90%) | 0.0000, 0.0000, 0.0000 | 0.0000 | 0.0000 | 0.0000 | forbidden |
| 2.972 | V5 (Cl p 92%) | C1 (Cl p 90%) | 0.0025, 0.0017, 0.0000 | 0.0020 | 0.0013 | 0.0000 | weak |
| 2.974 | V1 (Cl p 91%) | C4 (Cl p 85% and Cl s 10%) | 0.0001, 0.0013, 0.0000 | 0.0001 | 0.0010 | 0.0000 | weak |
| 2.987 | V2 (Cl p 92%) | C2 (Cl p 89%) | 0.0000, 0.0023, 0.0001 | 0.0000 | 0.0018 | 0.0001 | weak |
| 2.995 | V6 (Cl p 93%) | C1 (Cl p 90%) | 0.0006, 0.0004, 0.0001 | 0.0004 | 0.0003 | 0.0001 | forbidden |
| 3.009 | V7 (Cl p 95%) | C1 (Cl p 90%) | 0.0030, 0.0004, 0.0035 | 0.0024 | 0.0003 | 0.0027 | weak |
| 3.022 | V8 (Cl p 95%) | C1 (Cl p 90%) | 0.0004, 0.0008, 0.0004 | 0.0003 | 0.0006 | 0.0003 | forbidden |

At (0.4, 0.5, 0.5):

| ΔE (eV) | From | To | r² along x, y, z (Å²) | f along x | f along y | f along z | Kind |
| --- | --- | --- | --- | --- | --- | --- | --- |
| 2.830 | V1 (Cl p 91%) | C1 (Cl p 90%) | 0.0002, 0.0001, 0.0004 | 0.0001 | 0.0001 | 0.0003 | forbidden |
| 2.901 | V2 (Cl p 92%) | C1 (Cl p 90%) | 0.0002, 0.0002, 0.0015 | 0.0002 | 0.0002 | 0.0012 | weak |
| 2.936 | V3 (Cl p 87% and Xe p 13%) | C1 (Cl p 90%) | 0.0002, 0.0001, 0.0003 | 0.0002 | 0.0001 | 0.0002 | forbidden |
| 2.940 | V1 (Cl p 91%) | C2 (Cl p 89%) | 0.0009, 0.0002, 0.0005 | 0.0007 | 0.0001 | 0.0004 | forbidden |
| 2.959 | V4 (Cl p 87% and Xe p 12%) | C1 (Cl p 90%) | 0.0002, 0.0007, 0.0007 | 0.0001 | 0.0006 | 0.0006 | forbidden |
| 2.971 | V5 (Cl p 93%) | C1 (Cl p 90%) | 0.0007, 0.0006, 0.0002 | 0.0005 | 0.0005 | 0.0002 | forbidden |
| 2.982 | V1 (Cl p 91%) | C3 (Cl p 86%) | 0.0002, 0.0002, 0.0006 | 0.0002 | 0.0001 | 0.0005 | forbidden |
| 2.994 | V6 (Cl p 93%) | C1 (Cl p 90%) | 0.0007, 0.0040, 0.0020 | 0.0005 | 0.0032 | 0.0016 | weak |
| 3.010 | V1 (Cl p 91%) | C4 (Cl p 85%) | 0.0004, 0.0011, 0.0002 | 0.0003 | 0.0008 | 0.0001 | forbidden |
| 3.012 | V2 (Cl p 92%) | C2 (Cl p 89%) | 0.0000, 0.0033, 0.0004 | 0.0000 | 0.0026 | 0.0003 | weak |
| 3.026 | V7 (Cl p 93%) | C1 (Cl p 90%) | 0.0005, 0.0002, 0.0007 | 0.0004 | 0.0001 | 0.0006 | forbidden |
| 3.040 | V8 (Cl p 92%) | C1 (Cl p 90%) | 0.0042, 0.0003, 0.0057 | 0.0034 | 0.0002 | 0.0045 | weak |

At (0, 0, 0.5):

| ΔE (eV) | From | To | r² along x, y, z (Å²) | f along x | f along y | f along z | Kind |
| --- | --- | --- | --- | --- | --- | --- | --- |
| 2.893 | V1 (Cl p 94%) | C1 (Cl p 90%) | 0.0000, 0.0001, 0.0064 | 0.0000 | 0.0001 | 0.0049 | weak |
| 2.914 | V2 (Cl p 96%) | C1 (Cl p 90%) | 0.0001, 0.0003, 0.0001 | 0.0001 | 0.0002 | 0.0001 | forbidden |
| 2.936 | V3 (Cl p 92%) | C1 (Cl p 90%) | 0.0000, 0.0006, 0.0000 | 0.0000 | 0.0005 | 0.0000 | forbidden |
| 3.013 | V4 (Cl p 94%) | C1 (Cl p 90%) | 0.0000, 0.0000, 0.0014 | 0.0000 | 0.0000 | 0.0011 | weak |
| 3.037 | V5 (Cl p 91%) | C1 (Cl p 90%) | 0.0000, 0.0043, 0.0025 | 0.0000 | 0.0034 | 0.0020 | weak |
| 3.042 | V6 (Cl p 90%) | C1 (Cl p 90%) | 0.0000, 0.0008, 0.0002 | 0.0000 | 0.0006 | 0.0002 | forbidden |
| 3.047 | V1 (Cl p 94%) | C2 (Cl p 89%) | 0.0013, 0.0001, 0.0019 | 0.0010 | 0.0000 | 0.0015 | weak |
| 3.068 | V2 (Cl p 96%) | C2 (Cl p 89%) | 0.0031, 0.0000, 0.0001 | 0.0025 | 0.0000 | 0.0001 | weak |
| 3.077 | V1 (Cl p 94%) | C3 (Cl p 87%) | 0.0000, 0.0009, 0.0001 | 0.0000 | 0.0007 | 0.0001 | forbidden |
| 3.089 | V3 (Cl p 92%) | C2 (Cl p 89%) | 0.0000, 0.0000, 0.0000 | 0.0000 | 0.0000 | 0.0000 | forbidden |
| 3.098 | V2 (Cl p 96%) | C3 (Cl p 87%) | 0.0003, 0.0008, 0.0000 | 0.0002 | 0.0006 | 0.0000 | forbidden |
| 3.119 | V3 (Cl p 92%) | C3 (Cl p 87%) | 0.0002, 0.0001, 0.0007 | 0.0002 | 0.0001 | 0.0006 | forbidden |

At Γ:

| ΔE (eV) | From | To | r² along x, y, z (Å²) | f along x | f along y | f along z | Kind |
| --- | --- | --- | --- | --- | --- | --- | --- |
| 2.892 | V1 (Cl p 95%) | C1 (Cl p 90%) | 0.0000, 0.0001, 0.0058 | 0.0000 | 0.0001 | 0.0044 | weak |
| 2.912 | V2 (Cl p 94%) | C1 (Cl p 90%) | 0.0001, 0.0002, 0.0003 | 0.0001 | 0.0001 | 0.0002 | forbidden |
| 2.934 | V3 (Cl p 92%) | C1 (Cl p 90%) | 0.0000, 0.0003, 0.0001 | 0.0000 | 0.0002 | 0.0001 | forbidden |
| 3.010 | V4 (Cl p 94%) | C1 (Cl p 90%) | 0.0002, 0.0002, 0.0000 | 0.0002 | 0.0001 | 0.0000 | forbidden |
| 3.036 | V5 (Cl p 91%) | C1 (Cl p 90%) | 0.0001, 0.0040, 0.0007 | 0.0000 | 0.0032 | 0.0006 | weak |
| 3.045 | V1 (Cl p 95%) | C2 (Cl p 89%) | 0.0029, 0.0001, 0.0022 | 0.0023 | 0.0001 | 0.0018 | weak |
| 3.050 | V6 (Cl p 92%) | C1 (Cl p 90%) | 0.0001, 0.0001, 0.0009 | 0.0001 | 0.0001 | 0.0008 | forbidden |
| 3.066 | V2 (Cl p 94%) | C2 (Cl p 89%) | 0.0009, 0.0000, 0.0004 | 0.0008 | 0.0000 | 0.0003 | forbidden |
| 3.074 | V1 (Cl p 95%) | C3 (Cl p 87%) | 0.0000, 0.0004, 0.0000 | 0.0000 | 0.0003 | 0.0000 | forbidden |
| 3.088 | V3 (Cl p 92%) | C2 (Cl p 89%) | 0.0002, 0.0002, 0.0001 | 0.0001 | 0.0002 | 0.0001 | forbidden |
| 3.094 | V2 (Cl p 94%) | C3 (Cl p 87%) | 0.0003, 0.0002, 0.0000 | 0.0002 | 0.0001 | 0.0000 | forbidden |
| 3.116 | V3 (Cl p 92%) | C3 (Cl p 87%) | 0.0000, 0.0004, 0.0017 | 0.0000 | 0.0003 | 0.0014 | weak |

The lowest transition, at (0.5, 0.5, 0), goes from Cl p 91% to Cl p 90%. It is forbidden. None of the transitions listed is allowed.

#### The spectrum

These are rows of VASP's imaginary part, every 0.1 eV and then every 0.5, on the 6×2×2 mesh, from just under the gap, before any shift.

```
  frequency dependent IMAGINARY DIELECTRIC FUNCTION (independent particle, no local field effects) density-density
     E(ev)      X         Y         Z        XY        YZ        ZX
    2.600000    0.000000    0.000000    0.000000    0.000000    0.000000    0.000000
    2.700000    0.000000    0.000000    0.000000    0.000000    0.000000    0.000000
    2.800000    0.000000    0.000000    0.000000    0.000000    0.000000    0.000000
    2.900000    0.008746    0.006661    0.121062    0.003440    0.014344    0.007870
    3.000000    0.050956    0.097187    0.096591    0.029790   -0.052136   -0.011816
    3.100000    0.210324    0.227745    0.192059    0.055135   -0.086787   -0.085768
    3.200000    0.318437    0.720458    0.448607   -0.106225   -0.425528   -0.056656
    3.300000    0.589959    0.564567    0.366736    0.046978   -0.293438   -0.128474
    3.400000    0.767494    0.648935    0.344498   -0.054911   -0.106247   -0.266517
    3.500000    0.748425    0.804511    0.336094   -0.019040   -0.330175   -0.066042
    3.600000    0.652962    0.672747    0.463465    0.048582   -0.337551   -0.151627
    3.700000    1.155557    0.918107    0.722367    0.387782   -0.616428   -0.564038
    3.800000    1.042778    0.793829    0.505650    0.082847   -0.309997   -0.346915
    3.900000    2.082796    1.180854    1.067375    0.477779   -0.900208   -0.864274
    4.000000    1.540466    1.082610    0.743701    0.412019   -0.662402   -0.562181
    4.100000    1.352800    1.274131    0.847446    0.285893   -0.647209   -0.443131
    4.200000    0.801935    0.564694    0.454918   -0.105563   -0.264744   -0.068226
    4.300000    1.818704    0.940171    0.877640    0.128983   -0.420709   -0.478640
    4.400000    2.198874    1.688170    1.668725    0.059297    0.087581   -1.172261
    4.500000    2.152770    1.442408    0.965406   -0.586632    0.103957   -0.766976
    4.600000    2.420363    2.040846    1.173160   -0.084754   -0.096091   -1.244742
    4.700000    1.607255    1.429718    1.124153    0.754171   -0.461099   -0.837632
    4.800000    1.133566    0.727640    0.549605    0.308843   -0.170817   -0.392270
    4.900000    1.852490    1.322897    1.041280    0.783410   -0.705167   -0.980431
    5.000000    0.985372    0.682970    0.468558    0.292869   -0.359500   -0.299690
    5.100000    0.663058    0.424492    0.330665    0.190547   -0.170240   -0.073891
    5.200000    0.560493    0.298819    0.266425    0.182164   -0.126392   -0.173690
    5.300000    0.291337    0.218108    0.099849    0.103078   -0.077246   -0.025688
    5.400000    0.170245    0.097012    0.077503    0.032285   -0.046748    0.008994
    5.500000    0.088173    0.059711    0.072639   -0.008951   -0.045673    0.038214
    5.600000    0.075097    0.049296    0.050825   -0.007600   -0.028216    0.022976
    5.700000    0.079041    0.090468    0.088409   -0.008360   -0.058419    0.029966
    5.800000    0.078144    0.090465    0.082871   -0.019381   -0.072715    0.035336
    5.900000    0.519466    0.716986    0.536776   -0.396883   -0.507398    0.371602
    6.000000    0.334777    0.616755    0.359570   -0.101762   -0.362089    0.115436
    6.100000    0.893231    1.012551    0.673587   -0.235899   -0.665286    0.196269
    6.200000    0.689434    0.422617    0.327785   -0.089784   -0.043341   -0.239925
    6.300000    1.818797    1.062327    0.461207   -0.236197   -0.307391   -0.265105
    6.400000    1.053566    0.712895    0.293333    0.129419   -0.274006   -0.123687
    6.500000    1.216918    0.655283    0.355254    0.166751   -0.292354   -0.337301
    6.600000    0.704925    0.364683    0.215100    0.187536   -0.207436   -0.186892
    6.700000    1.125530    0.480749    0.165932    0.351358   -0.230937   -0.176307
    6.800000    0.561180    0.240157    0.091349    0.262933   -0.122265   -0.161065
    6.900000    0.403811    0.211366    0.108590    0.140190   -0.109642   -0.145147
    7.000000    0.132424    0.058273    0.080119    0.023141   -0.041402    0.029390
    7.100000    0.067291    0.072783    0.038614    0.036296   -0.029135   -0.005000
    7.200000    0.065945    0.047390    0.062600    0.015144   -0.013195    0.019020
    7.300000    0.069592    0.063680    0.056976    0.015482   -0.016748    0.013086
    7.400000    0.080736    0.076286    0.077262    0.006698   -0.010076    0.027506
    7.500000    0.104556    0.134410    0.127287    0.005126   -0.021755    0.017280
    7.600000    0.249530    0.322857    0.271367    0.080697   -0.092286   -0.023877
    7.700000    0.537058    0.459692    0.420025    0.034444   -0.107871    0.055497
    7.800000    0.737017    0.453258    0.530505   -0.071671   -0.070795    0.158550
    7.900000    0.526844    0.642509    0.577733   -0.024994   -0.026154    0.008164
    8.000000    0.691763    1.395022    0.944904    0.213983   -0.315741    0.005574
    8.100000    2.111452    1.198706    0.857420   -0.467811   -0.062062   -0.052996
    8.200000    7.802928    3.154239    1.459072   -2.800062   -0.104984   -1.017980
    8.300000    6.753710    6.423965    3.503727    3.120514   -2.147586   -0.926332
    8.400000    3.316873    2.034216    3.517616   -0.144405    0.665353   -0.471989
    8.500000    8.690019    4.808297    4.455098   -0.532164   -3.078871    0.741689
    8.600000    3.749721    2.683109    1.758936    0.289375   -0.642457   -0.126474
    8.700000    2.591670    2.167943    1.520886   -0.475225   -0.276164    0.187799
    8.800000    2.290190    1.970615    1.769556   -0.054496   -0.052155   -0.112102
    8.900000    2.512360    2.266145    2.050216   -0.082143   -0.181671   -0.094763
    9.000000    2.515517    2.143118    2.183176   -0.091458   -0.087015   -0.025616
    9.100000    2.666665    2.265736    2.328492    0.010847   -0.032464   -0.134038
    9.200000    2.881599    2.342565    2.663565   -0.065057    0.078906   -0.042932
    9.300000    3.427640    2.787497    2.925021   -0.063508    0.127769   -0.058125
    9.400000    3.498007    2.994910    3.045036   -0.072934    0.101101   -0.073000
    9.500000    3.761660    3.118126    3.407662    0.014150    0.116026    0.051068
    9.600000    3.658845    3.112780    3.481877   -0.079001   -0.065347   -0.051468
    9.700000    3.856633    3.407639    3.366241   -0.053855    0.072619    0.103186
    9.800000    3.802936    3.578461    3.314896    0.030569    0.011661   -0.008844
    9.900000    3.729428    4.077255    3.480592    0.171884   -0.038197    0.045396
   10.000000    3.804496    4.222469    3.668119    0.185827    0.101139   -0.000522
   10.100000    3.841996    4.289624    3.729375    0.237201   -0.056058   -0.086225
   10.200000    4.037699    4.179002    3.971606   -0.034024   -0.148751    0.034588
   10.300000    4.402151    4.100932    4.314134    0.035115    0.058625   -0.118323
   10.400000    4.846877    4.174091    4.255444   -0.092959    0.102642    0.133022
   10.500000    4.552275    3.963631    4.395651    0.036939    0.044173    0.177695
   10.600000    4.377299    4.027313    4.139166    0.165709    0.047711   -0.119216
   10.700000    4.445570    4.225366    4.185534    0.012830    0.002639    0.048557
   10.800000    4.127894    4.050192    4.044549    0.146295    0.031630   -0.093567
   10.900000    4.260184    3.973739    4.085727    0.035578    0.054195    0.048829
   11.000000    4.409542    4.032775    4.276972    0.048429    0.081744   -0.008055
   11.100000    4.099916    4.203168    4.440889    0.007283   -0.014496    0.154639
   11.200000    3.986011    4.173427    4.407748    0.036873    0.068526    0.210617
   11.300000    3.941301    3.934401    4.066536    0.051478   -0.000365    0.053346
   11.400000    3.905836    3.842041    3.956953   -0.099185    0.001990    0.218298
   11.500000    3.706376    3.890555    3.696967   -0.108387    0.028980    0.222169
   11.600000    3.677566    3.544019    3.905796   -0.067170    0.013932    0.088641
   11.700000    3.442970    3.616493    3.430306    0.024231    0.235764    0.170444
   11.800000    3.563913    3.786779    3.480605   -0.057532    0.148019    0.171934
   11.900000    3.253364    3.450720    3.445283    0.018330    0.012054    0.209054
   12.000000    3.243648    3.125134    3.403287   -0.003942   -0.023530    0.034804
   12.100000    3.236413    3.497594    3.252096   -0.055114    0.046437   -0.039534
   12.200000    3.176768    3.278469    3.230343   -0.139968    0.091508   -0.073986
   12.300000    3.069060    3.204723    2.998998    0.050495    0.006742    0.004439
   12.400000    2.871287    2.850944    2.868408   -0.164595   -0.057641   -0.038844
   12.500000    2.993701    2.992123    3.005903   -0.136615   -0.007750   -0.091663
   12.600000    2.827784    3.013735    2.934314    0.114870    0.077880   -0.137101
   12.700000    2.810661    2.866584    3.020860    0.071071   -0.068526   -0.098862
   12.800000    2.530741    2.851032    2.704271   -0.006390   -0.048566   -0.117904
   13.000000    2.452912    2.461248    2.566235    0.082604   -0.111857   -0.141354
   13.500000    2.262044    2.278558    2.279088   -0.040063    0.049794   -0.045530
   14.000000    2.194404    2.277415    2.256009   -0.047498    0.082300    0.102843
   14.500000    1.815400    1.872142    1.917737   -0.014085    0.108941    0.099366
   15.000000    1.611406    1.738279    1.882537   -0.125590    0.075430    0.107887
   15.500000    1.405698    1.629512    1.701949   -0.068461    0.146665    0.043943
   16.000000    1.189931    1.555722    1.484587   -0.041697    0.083412    0.054886
   16.500000    1.156897    1.296937    1.497807   -0.012235    0.121134    0.043942
   17.000000    1.036403    1.170799    1.293694   -0.010744    0.114028    0.097794
   17.500000    0.865660    1.082373    1.100682   -0.038571    0.089394    0.110955
   18.000000    0.766354    0.870410    0.957668   -0.007758    0.090148    0.070239
   18.500000    0.666171    0.755785    0.849730   -0.032452    0.054495    0.043792
   19.000000    0.616551    0.756784    0.773255   -0.023287    0.054201    0.067815
   19.500000    0.572773    0.596303    0.643037   -0.018793    0.061749    0.041136
   20.000000    0.450372    0.504464    0.544086   -0.020664    0.034573    0.026429
   20.500000    0.405115    0.419675    0.477981   -0.006889    0.031221    0.033362
   21.000000    0.347926    0.403250    0.443132   -0.011888    0.013582    0.023209
   21.500000    0.308274    0.360312    0.374546   -0.004170    0.023728    0.017049
   22.000000    0.276887    0.304454    0.350473   -0.007726    0.020582    0.024774
   22.500000    0.243849    0.273806    0.298383   -0.008178    0.016250    0.016755
   23.000000    0.213362    0.252378    0.255229   -0.004508    0.018646    0.003824
   23.500000    0.199631    0.221272    0.224811    0.001872    0.001885    0.000658
```

Every transition under 30 eV was moved up by the 1.383 eV that brings the gap to HSE06's, with its dipole kept, and ε₁ was found again. That takes the mean static permittivity from 2.96 to 2.70, with principal values from 2.44 to 2.98.

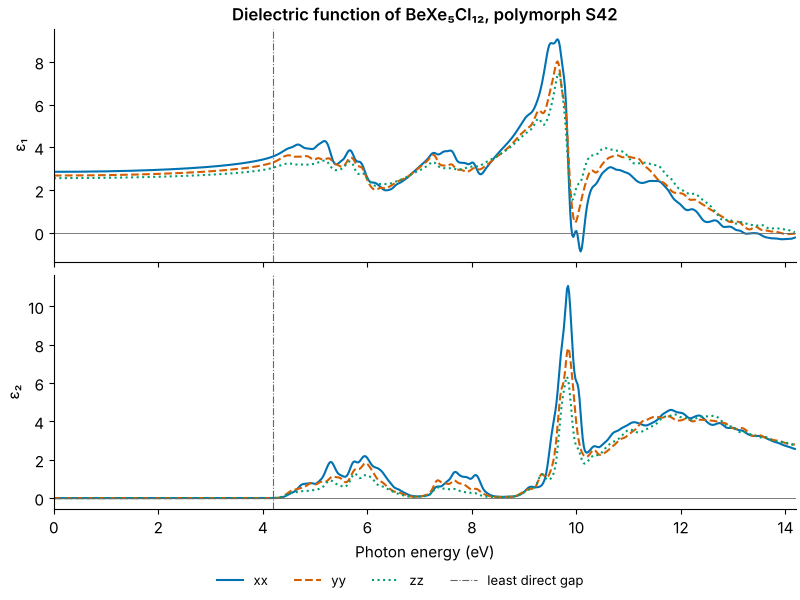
The real (top) and imaginary (bottom) diagonal parts of the dielectric tensor from independent transitions in r²SCAN+rVV10, moved up by 1.38 eV to HSE06's gap, smoothed by 0.05 eV.

The table gives the tensor that results, in the axes above, each value as a mean over 0.02 eV. The complex index is n + ik = √ε, the absorption coefficient is α = 4πk/λ, and the reflectance face on is |(√ε − 1)/(√ε + 1)|². In the table n, k and α are those of the mean of the tensor's diagonal, and R is the mean over its three principal polarisations.

| Energy (eV) | ε₁ xx | ε₁ yy | ε₁ zz | ε₁ xy | ε₁ xz | ε₁ yz | ε₂ xx | ε₂ yy | ε₂ zz | ε₂ xy | ε₂ xz | ε₂ yz | n | k | α (1/µm) | R (%) |
| --- | --- | --- | --- | --- | --- | --- | --- | --- | --- | --- | --- | --- | --- | --- | --- | --- |
| 0.0 | 2.86 | 2.68 | 2.56 | 0.07 | -0.16 | -0.15 | 0.00 | 0.00 | 0.00 | 0.00 | 0.00 | 0.00 | 1.643 | 0.000 | 0.00 | 5.9 |
| 0.5 | 2.86 | 2.69 | 2.56 | 0.07 | -0.16 | -0.15 | 0.00 | 0.00 | 0.00 | 0.00 | 0.00 | 0.00 | 1.644 | 0.000 | 0.00 | 5.9 |
| 1.0 | 2.88 | 2.70 | 2.57 | 0.07 | -0.16 | -0.15 | 0.00 | 0.00 | 0.00 | 0.00 | 0.00 | 0.00 | 1.648 | 0.000 | 0.00 | 6.0 |
| 1.5 | 2.91 | 2.72 | 2.59 | 0.08 | -0.17 | -0.16 | 0.00 | 0.00 | 0.00 | 0.00 | 0.00 | 0.00 | 1.656 | 0.000 | 0.00 | 6.1 |
| 2.0 | 2.95 | 2.76 | 2.62 | 0.08 | -0.18 | -0.17 | 0.00 | 0.00 | 0.00 | 0.00 | 0.00 | 0.00 | 1.666 | 0.000 | 0.00 | 6.2 |
| 2.5 | 3.01 | 2.81 | 2.66 | 0.08 | -0.19 | -0.18 | 0.00 | 0.00 | 0.00 | 0.00 | 0.00 | 0.00 | 1.681 | 0.000 | 0.00 | 6.4 |
| 3.0 | 3.09 | 2.88 | 2.72 | 0.09 | -0.21 | -0.20 | 0.00 | 0.00 | 0.00 | 0.00 | 0.00 | 0.00 | 1.702 | 0.000 | 0.00 | 6.7 |
| 3.2 | 3.14 | 2.92 | 2.75 | 0.09 | -0.22 | -0.21 | 0.00 | 0.00 | 0.00 | 0.00 | 0.00 | 0.00 | 1.713 | 0.000 | 0.00 | 6.9 |
| 3.3 | 3.16 | 2.94 | 2.77 | 0.10 | -0.23 | -0.21 | 0.00 | 0.00 | 0.00 | 0.00 | 0.00 | 0.00 | 1.719 | 0.000 | 0.00 | 7.0 |
| 3.4 | 3.19 | 2.96 | 2.78 | 0.10 | -0.24 | -0.22 | 0.00 | 0.00 | 0.00 | 0.00 | 0.00 | 0.00 | 1.726 | 0.000 | 0.00 | 7.1 |
| 3.5 | 3.22 | 2.98 | 2.80 | 0.10 | -0.24 | -0.23 | 0.00 | 0.00 | 0.00 | 0.00 | 0.00 | 0.00 | 1.733 | 0.000 | 0.00 | 7.2 |
| 3.6 | 3.25 | 3.01 | 2.82 | 0.10 | -0.25 | -0.23 | 0.00 | 0.00 | 0.00 | 0.00 | 0.00 | 0.00 | 1.740 | 0.000 | 0.00 | 7.3 |
| 3.7 | 3.29 | 3.04 | 2.85 | 0.11 | -0.26 | -0.24 | 0.00 | 0.00 | 0.00 | 0.00 | 0.00 | 0.00 | 1.749 | 0.000 | 0.00 | 7.4 |
| 3.8 | 3.33 | 3.08 | 2.87 | 0.11 | -0.27 | -0.25 | 0.00 | 0.00 | 0.00 | 0.00 | 0.00 | 0.00 | 1.759 | 0.000 | 0.00 | 7.5 |
| 3.9 | 3.38 | 3.12 | 2.90 | 0.11 | -0.28 | -0.27 | 0.00 | 0.00 | 0.00 | 0.00 | 0.00 | 0.00 | 1.770 | 0.000 | 0.00 | 7.7 |
| 4.0 | 3.43 | 3.16 | 2.94 | 0.12 | -0.30 | -0.28 | 0.00 | 0.00 | 0.00 | 0.00 | 0.00 | 0.00 | 1.783 | 0.000 | 0.00 | 7.9 |
| 4.1 | 3.49 | 3.22 | 2.98 | 0.12 | -0.32 | -0.30 | 0.00 | 0.00 | 0.00 | 0.00 | 0.00 | 0.00 | 1.798 | 0.000 | 0.00 | 8.1 |
| 4.2 | 3.57 | 3.30 | 3.04 | 0.13 | -0.34 | -0.33 | 0.00 | 0.00 | 0.00 | 0.00 | 0.00 | 0.00 | 1.818 | 0.000 | 0.01 | 8.4 |
| 4.3 | 3.68 | 3.41 | 3.10 | 0.14 | -0.38 | -0.37 | 0.01 | 0.01 | 0.04 | 0.00 | 0.00 | 0.00 | 1.843 | 0.005 | 0.22 | 8.7 |
| 4.4 | 3.83 | 3.58 | 3.22 | 0.15 | -0.44 | -0.43 | 0.05 | 0.11 | 0.12 | 0.03 | -0.02 | -0.06 | 1.882 | 0.025 | 1.11 | 9.3 |
| 4.5 | 3.96 | 3.63 | 3.24 | 0.10 | -0.46 | -0.43 | 0.21 | 0.30 | 0.20 | 0.02 | -0.09 | -0.06 | 1.901 | 0.061 | 2.80 | 9.6 |
| 4.6 | 4.01 | 3.42 | 3.10 | 0.13 | -0.38 | -0.37 | 0.27 | 0.44 | 0.36 | -0.06 | -0.06 | -0.28 | 1.877 | 0.095 | 4.42 | 9.3 |
| 4.7 | 4.18 | 3.54 | 3.21 | 0.12 | -0.53 | -0.32 | 0.67 | 0.64 | 0.39 | 0.05 | -0.15 | -0.34 | 1.915 | 0.148 | 7.05 | 10.0 |
| 4.8 | 3.92 | 3.55 | 3.21 | 0.22 | -0.37 | -0.50 | 0.76 | 0.56 | 0.42 | -0.01 | -0.27 | -0.18 | 1.893 | 0.153 | 7.43 | 9.7 |
| 4.9 | 3.95 | 3.58 | 3.25 | 0.20 | -0.42 | -0.50 | 0.74 | 0.75 | 0.37 | -0.11 | -0.04 | -0.32 | 1.902 | 0.163 | 8.10 | 9.9 |
| 5.0 | 3.90 | 3.35 | 3.19 | 0.40 | -0.63 | -0.34 | 0.55 | 0.54 | 0.34 | -0.03 | -0.09 | -0.24 | 1.870 | 0.128 | 6.48 | 9.3 |
| 5.1 | 4.06 | 3.51 | 3.23 | 0.23 | -0.62 | -0.25 | 0.87 | 1.01 | 0.49 | 0.13 | -0.32 | -0.39 | 1.908 | 0.207 | 10.69 | 10.2 |
| 5.2 | 4.56 | 3.48 | 3.57 | 0.76 | -1.04 | -0.64 | 1.35 | 0.92 | 0.69 | 0.29 | -0.69 | -0.43 | 1.983 | 0.249 | 13.12 | 11.1 |
| 5.3 | 3.77 | 3.53 | 3.10 | 0.29 | -0.32 | -0.27 | 2.35 | 1.29 | 1.12 | 0.90 | -1.08 | -1.04 | 1.908 | 0.416 | 22.32 | 12.0 |
| 5.4 | 3.11 | 3.20 | 2.91 | -0.17 | -0.07 | 0.14 | 1.41 | 1.03 | 0.75 | 0.47 | -0.57 | -0.68 | 1.779 | 0.298 | 16.34 | 9.6 |
| 5.5 | 3.40 | 2.99 | 2.92 | -0.28 | -0.11 | 0.19 | 1.31 | 1.22 | 0.67 | 0.11 | -0.34 | -0.38 | 1.787 | 0.298 | 16.63 | 9.3 |
| 5.6 | 3.73 | 3.33 | 3.27 | -0.02 | -0.50 | 0.04 | 1.11 | 0.74 | 0.60 | 0.05 | -0.27 | -0.35 | 1.868 | 0.219 | 12.42 | 9.7 |
| 5.7 | 3.89 | 3.69 | 3.52 | -0.13 | -0.87 | 0.38 | 1.99 | 1.23 | 1.05 | 0.19 | -0.62 | -0.53 | 1.958 | 0.364 | 21.02 | 11.8 |
| 5.8 | 3.00 | 2.95 | 2.49 | -0.13 | -0.01 | 0.09 | 1.71 | 1.71 | 1.24 | -0.42 | -0.86 | 0.23 | 1.737 | 0.447 | 26.29 | 9.9 |
| 5.9 | 3.18 | 3.12 | 2.90 | 0.45 | -0.19 | -0.09 | 2.35 | 1.74 | 1.13 | -0.32 | -1.06 | 0.01 | 1.815 | 0.480 | 28.68 | 11.4 |
| 6.0 | 2.30 | 2.19 | 2.43 | 0.83 | 0.37 | -0.48 | 1.95 | 1.58 | 1.03 | -0.10 | -0.81 | 0.00 | 1.592 | 0.478 | 29.06 | 9.9 |
| 6.1 | 2.30 | 2.00 | 2.18 | 0.00 | 0.49 | -0.02 | 1.65 | 1.49 | 1.07 | 0.83 | -0.89 | -0.55 | 1.539 | 0.456 | 28.20 | 8.8 |
| 6.2 | 2.29 | 2.04 | 2.22 | 0.07 | 0.54 | -0.12 | 1.68 | 1.01 | 0.67 | 0.10 | -0.56 | -0.09 | 1.522 | 0.368 | 23.13 | 7.0 |
| 6.3 | 1.93 | 2.03 | 2.23 | -0.22 | 0.63 | 0.12 | 1.42 | 0.80 | 0.57 | 0.33 | -0.45 | -0.23 | 1.471 | 0.317 | 20.23 | 6.6 |
| 6.4 | 2.01 | 2.12 | 2.33 | -0.08 | 0.51 | 0.06 | 0.97 | 0.53 | 0.45 | 0.16 | -0.19 | -0.20 | 1.483 | 0.219 | 14.21 | 5.0 |
| 6.5 | 2.02 | 2.23 | 2.33 | -0.05 | 0.35 | 0.05 | 0.52 | 0.37 | 0.28 | 0.11 | -0.05 | -0.12 | 1.486 | 0.131 | 8.64 | 4.2 |
| 6.6 | 2.29 | 2.45 | 2.47 | -0.12 | 0.36 | 0.04 | 0.51 | 0.34 | 0.21 | 0.18 | -0.14 | -0.11 | 1.554 | 0.113 | 7.59 | 5.1 |
| 6.7 | 2.52 | 2.56 | 2.57 | -0.10 | 0.28 | -0.06 | 0.28 | 0.22 | 0.13 | 0.07 | 0.00 | -0.08 | 1.597 | 0.065 | 4.44 | 5.4 |
| 6.8 | 2.65 | 2.68 | 2.67 | -0.07 | 0.19 | -0.08 | 0.12 | 0.07 | 0.05 | 0.02 | 0.00 | -0.03 | 1.634 | 0.025 | 1.70 | 5.8 |
| 6.9 | 2.88 | 2.87 | 2.81 | -0.05 | 0.15 | -0.13 | 0.10 | 0.07 | 0.09 | 0.00 | 0.04 | -0.05 | 1.689 | 0.025 | 1.75 | 6.6 |
| 7.0 | 3.11 | 3.07 | 2.94 | -0.04 | 0.10 | -0.22 | 0.09 | 0.06 | 0.05 | 0.02 | -0.01 | -0.04 | 1.743 | 0.019 | 1.33 | 7.3 |
| 7.1 | 3.34 | 3.30 | 3.07 | -0.09 | 0.12 | -0.29 | 0.12 | 0.18 | 0.09 | -0.10 | 0.06 | -0.07 | 1.799 | 0.035 | 2.55 | 8.2 |
| 7.2 | 3.62 | 3.56 | 3.24 | 0.07 | 0.01 | -0.44 | 0.11 | 0.15 | 0.10 | 0.03 | 0.01 | -0.10 | 1.865 | 0.032 | 2.33 | 9.1 |
| 7.3 | 3.83 | 3.82 | 3.27 | 0.37 | -0.28 | -0.49 | 0.51 | 0.72 | 0.52 | -0.22 | 0.25 | -0.55 | 1.914 | 0.152 | 11.28 | 10.2 |
| 7.4 | 3.71 | 3.12 | 3.04 | 0.09 | -0.23 | 0.00 | 0.46 | 0.67 | 0.50 | -0.07 | 0.10 | -0.50 | 1.821 | 0.150 | 11.22 | 8.9 |
| 7.5 | 3.80 | 3.02 | 2.97 | 0.19 | -0.40 | 0.18 | 0.89 | 0.83 | 0.48 | 0.15 | -0.22 | -0.45 | 1.818 | 0.201 | 15.29 | 9.0 |
| 7.6 | 4.02 | 3.40 | 3.08 | 0.04 | -0.21 | -0.01 | 0.87 | 0.55 | 0.39 | -0.14 | -0.23 | -0.10 | 1.877 | 0.161 | 12.41 | 9.6 |
| 7.7 | 3.12 | 2.72 | 2.93 | 0.37 | -0.11 | 0.11 | 1.46 | 0.90 | 0.47 | -0.25 | -0.41 | -0.08 | 1.732 | 0.273 | 21.27 | 8.3 |
| 7.8 | 3.35 | 3.04 | 3.02 | 0.42 | -0.12 | -0.13 | 1.24 | 0.81 | 0.36 | 0.17 | -0.25 | -0.33 | 1.785 | 0.224 | 17.71 | 8.7 |
| 7.9 | 3.32 | 2.89 | 3.05 | 0.33 | -0.05 | 0.00 | 1.27 | 0.64 | 0.28 | 0.03 | -0.19 | -0.29 | 1.769 | 0.207 | 16.57 | 8.4 |
| 8.0 | 3.43 | 3.01 | 3.13 | 0.33 | -0.11 | -0.01 | 0.83 | 0.33 | 0.27 | 0.32 | -0.31 | -0.23 | 1.792 | 0.132 | 10.73 | 8.4 |
| 8.1 | 2.89 | 2.97 | 3.10 | 0.15 | 0.06 | 0.14 | 1.23 | 0.53 | 0.20 | 0.51 | -0.28 | -0.27 | 1.738 | 0.188 | 15.43 | 8.2 |
| 8.2 | 2.66 | 2.99 | 3.18 | -0.26 | 0.25 | 0.17 | 0.54 | 0.24 | 0.08 | 0.26 | -0.14 | -0.11 | 1.718 | 0.084 | 6.97 | 7.3 |
| 8.3 | 3.05 | 3.17 | 3.34 | -0.13 | 0.17 | 0.09 | 0.36 | 0.19 | 0.08 | 0.10 | -0.10 | -0.08 | 1.786 | 0.058 | 4.92 | 8.0 |
| 8.4 | 3.44 | 3.41 | 3.47 | -0.04 | 0.07 | 0.02 | 0.12 | 0.05 | 0.07 | 0.01 | 0.04 | -0.04 | 1.855 | 0.021 | 1.82 | 9.0 |
| 8.5 | 3.72 | 3.60 | 3.62 | 0.01 | -0.01 | -0.04 | 0.08 | 0.08 | 0.04 | 0.03 | 0.00 | -0.03 | 1.909 | 0.017 | 1.44 | 9.8 |
| 8.6 | 3.99 | 3.79 | 3.78 | 0.04 | -0.04 | -0.09 | 0.07 | 0.05 | 0.06 | 0.01 | 0.02 | -0.01 | 1.963 | 0.015 | 1.33 | 10.6 |
| 8.7 | 4.24 | 3.99 | 3.93 | 0.06 | -0.08 | -0.13 | 0.07 | 0.06 | 0.06 | 0.01 | 0.02 | -0.01 | 2.014 | 0.015 | 1.33 | 11.3 |
| 8.8 | 4.54 | 4.24 | 4.14 | 0.10 | -0.14 | -0.20 | 0.08 | 0.08 | 0.08 | 0.01 | 0.03 | -0.01 | 2.075 | 0.020 | 1.80 | 12.2 |
| 8.9 | 4.94 | 4.56 | 4.39 | 0.17 | -0.21 | -0.30 | 0.12 | 0.16 | 0.15 | 0.01 | 0.01 | -0.03 | 2.151 | 0.033 | 3.01 | 13.3 |
| 9.0 | 5.31 | 4.74 | 4.59 | 0.11 | -0.17 | -0.31 | 0.27 | 0.35 | 0.30 | 0.08 | -0.02 | -0.10 | 2.211 | 0.069 | 6.31 | 14.2 |
| 9.1 | 5.56 | 4.91 | 4.77 | 0.10 | -0.25 | -0.32 | 0.74 | 0.68 | 0.54 | 0.18 | 0.00 | -0.23 | 2.259 | 0.145 | 13.37 | 15.1 |
| 9.2 | 5.73 | 5.31 | 5.01 | 0.19 | -0.45 | -0.46 | 0.54 | 0.47 | 0.50 | -0.02 | 0.06 | -0.04 | 2.315 | 0.108 | 10.10 | 15.8 |
| 9.3 | 6.48 | 6.15 | 5.82 | 0.17 | -0.48 | -1.08 | 0.57 | 1.72 | 1.75 | -0.04 | 0.05 | -1.13 | 2.495 | 0.270 | 25.43 | 18.8 |
| 9.4 | 7.92 | 5.39 | 5.15 | 0.16 | -1.02 | -0.07 | 0.85 | 1.02 | 0.85 | 0.15 | 0.02 | -0.13 | 2.487 | 0.182 | 17.30 | 18.1 |
| 9.5 | 9.45 | 6.79 | 5.77 | -0.07 | -1.25 | -0.59 | 3.80 | 1.49 | 0.92 | -1.16 | -0.17 | -0.02 | 2.735 | 0.378 | 36.43 | 21.9 |
| 9.6 | 7.64 | 7.55 | 6.78 | 3.09 | -1.29 | -1.63 | 4.30 | 2.44 | 1.29 | -1.13 | -0.59 | -0.34 | 2.750 | 0.487 | 47.34 | 23.6 |
| 9.7 | 10.09 | 8.22 | 8.52 | 1.03 | -3.48 | -0.23 | 7.64 | 6.83 | 4.65 | 3.81 | -2.18 | -2.45 | 3.156 | 1.010 | 99.30 | 29.8 |
| 9.8 | 15.46 | 12.51 | 8.57 | 8.88 | -4.74 | -6.65 | 3.99 | 2.50 | 4.97 | 0.13 | -0.47 | 0.96 | 3.532 | 0.541 | 53.71 | 30.4 |
| 9.9 | 0.91 | 3.08 | 1.80 | -3.86 | 1.41 | 2.62 | 9.89 | 5.47 | 4.88 | -1.92 | 1.53 | -3.15 | 2.115 | 1.595 | 160.02 | 35.5 |
| 10.0 | 3.12 | 1.32 | 3.25 | 0.54 | -0.07 | 0.35 | 3.99 | 2.81 | 1.82 | 0.32 | 0.02 | -0.74 | 1.791 | 0.802 | 81.31 | 16.1 |
| 10.1 | -1.04 | 1.79 | 2.54 | -0.76 | 1.22 | 1.40 | 2.34 | 2.18 | 1.58 | -0.29 | 0.07 | -0.26 | 1.306 | 0.779 | 79.76 | 24.0 |
| 10.2 | 1.36 | 2.55 | 3.39 | -0.41 | 0.76 | 0.87 | 2.29 | 1.96 | 1.74 | -0.05 | -0.07 | -0.09 | 1.671 | 0.598 | 61.83 | 12.9 |
| 10.3 | 2.31 | 3.13 | 3.68 | -0.07 | 0.43 | 0.69 | 2.57 | 2.29 | 2.08 | -0.01 | -0.14 | -0.16 | 1.852 | 0.624 | 65.15 | 13.7 |
| 10.4 | 2.35 | 2.75 | 3.61 | -0.50 | 0.67 | 0.92 | 2.60 | 2.11 | 2.13 | -0.08 | -0.05 | -0.02 | 1.816 | 0.628 | 66.18 | 13.7 |
| 10.5 | 2.92 | 3.25 | 4.00 | -0.36 | 0.55 | 0.75 | 2.84 | 2.34 | 2.43 | 0.00 | -0.20 | -0.04 | 1.952 | 0.649 | 69.10 | 15.0 |
| 10.6 | 3.08 | 3.55 | 3.96 | -0.28 | 0.50 | 0.72 | 3.06 | 2.58 | 2.84 | -0.06 | -0.06 | 0.20 | 2.007 | 0.704 | 75.67 | 16.0 |
| 10.7 | 3.06 | 3.52 | 3.88 | -0.19 | 0.53 | 0.33 | 3.52 | 2.84 | 2.97 | -0.08 | 0.02 | 0.02 | 2.020 | 0.770 | 83.48 | 17.0 |
| 10.8 | 2.95 | 3.66 | 3.87 | -0.11 | 0.43 | 0.38 | 3.42 | 2.96 | 3.03 | -0.10 | -0.03 | 0.06 | 2.024 | 0.775 | 84.82 | 17.1 |
| 10.9 | 2.83 | 3.48 | 3.74 | -0.12 | 0.40 | 0.33 | 3.72 | 3.03 | 3.32 | 0.05 | 0.06 | 0.04 | 2.012 | 0.834 | 92.10 | 17.8 |
| 11.0 | 2.87 | 3.59 | 3.57 | -0.11 | 0.40 | 0.35 | 3.91 | 3.33 | 3.70 | 0.01 | 0.02 | -0.09 | 2.037 | 0.896 | 99.88 | 18.9 |
| 11.1 | 2.59 | 3.47 | 3.25 | 0.00 | 0.36 | 0.34 | 4.03 | 3.51 | 3.54 | 0.03 | 0.14 | -0.02 | 1.991 | 0.928 | 104.36 | 19.0 |
| 11.2 | 2.37 | 3.57 | 3.27 | -0.12 | 0.21 | 0.22 | 3.92 | 3.82 | 3.42 | 0.00 | -0.05 | -0.07 | 1.987 | 0.936 | 106.26 | 19.1 |
| 11.3 | 2.37 | 3.04 | 3.31 | -0.06 | 0.27 | 0.29 | 3.76 | 3.95 | 3.47 | 0.15 | 0.06 | -0.04 | 1.954 | 0.954 | 109.30 | 19.1 |
| 11.4 | 2.50 | 2.94 | 3.28 | -0.07 | 0.17 | 0.13 | 3.86 | 4.14 | 3.72 | 0.15 | -0.07 | -0.06 | 1.971 | 0.990 | 114.44 | 19.7 |
| 11.5 | 2.54 | 2.72 | 3.22 | -0.27 | 0.39 | 0.28 | 3.92 | 4.27 | 3.80 | 0.21 | 0.01 | -0.10 | 1.965 | 1.017 | 118.59 | 20.2 |
| 11.6 | 2.53 | 2.40 | 3.18 | -0.16 | 0.22 | 0.34 | 4.16 | 4.07 | 4.12 | 0.03 | 0.02 | -0.18 | 1.953 | 1.053 | 123.86 | 20.7 |
| 11.7 | 2.10 | 2.35 | 2.71 | -0.24 | 0.41 | 0.35 | 4.52 | 4.26 | 4.33 | -0.03 | -0.12 | 0.04 | 1.919 | 1.139 | 135.04 | 22.0 |
| 11.8 | 1.75 | 2.00 | 2.56 | -0.08 | 0.20 | 0.23 | 4.71 | 4.26 | 4.21 | -0.05 | 0.02 | 0.03 | 1.867 | 1.176 | 140.62 | 22.3 |
| 11.9 | 1.44 | 1.90 | 2.18 | -0.14 | 0.23 | 0.33 | 4.41 | 3.91 | 4.33 | 0.00 | 0.12 | 0.08 | 1.794 | 1.175 | 141.71 | 22.0 |
| 12.0 | 1.37 | 1.89 | 2.09 | -0.22 | 0.35 | 0.15 | 4.49 | 4.05 | 4.19 | 0.11 | 0.00 | 0.02 | 1.787 | 1.187 | 144.35 | 22.3 |
| 12.1 | 0.99 | 1.76 | 1.95 | -0.06 | 0.22 | 0.28 | 4.30 | 4.21 | 4.18 | 0.00 | 0.07 | 0.05 | 1.744 | 1.214 | 148.84 | 22.7 |
| 12.2 | 1.16 | 1.47 | 1.79 | -0.14 | 0.39 | 0.14 | 4.16 | 3.92 | 3.96 | 0.09 | -0.02 | -0.03 | 1.696 | 1.184 | 146.34 | 21.9 |
| 12.3 | 0.99 | 1.61 | 1.86 | -0.23 | 0.39 | 0.15 | 4.30 | 4.11 | 4.16 | -0.04 | 0.06 | 0.02 | 1.722 | 1.216 | 151.60 | 22.8 |
| 12.4 | 0.59 | 1.36 | 1.49 | -0.10 | 0.39 | 0.19 | 4.28 | 4.05 | 4.15 | 0.15 | 0.11 | 0.06 | 1.653 | 1.259 | 158.18 | 23.6 |
| 12.5 | 0.46 | 1.17 | 1.35 | -0.14 | 0.22 | 0.21 | 4.03 | 4.15 | 4.38 | 0.02 | 0.01 | -0.07 | 1.627 | 1.286 | 162.91 | 24.2 |
| 12.6 | 0.54 | 1.08 | 1.24 | -0.15 | 0.19 | 0.09 | 3.82 | 4.12 | 4.39 | 0.06 | 0.16 | 0.07 | 1.608 | 1.277 | 163.14 | 23.9 |
| 12.7 | 0.56 | 0.93 | 0.96 | -0.20 | 0.26 | 0.19 | 3.99 | 4.01 | 4.16 | 0.03 | 0.04 | 0.05 | 1.573 | 1.288 | 165.79 | 24.2 |
| 12.8 | 0.18 | 0.81 | 0.56 | -0.14 | 0.12 | 0.19 | 3.93 | 3.95 | 3.94 | -0.05 | 0.21 | 0.02 | 1.498 | 1.315 | 170.56 | 25.0 |
| 12.9 | 0.34 | 0.52 | 0.69 | -0.12 | 0.09 | 0.13 | 3.78 | 3.88 | 3.72 | -0.08 | 0.24 | -0.02 | 1.474 | 1.287 | 168.28 | 24.2 |
| 13.0 | 0.32 | 0.56 | 0.42 | -0.07 | 0.10 | 0.25 | 3.79 | 3.63 | 3.88 | -0.07 | 0.07 | -0.01 | 1.453 | 1.296 | 170.72 | 24.5 |
| 13.1 | 0.19 | 0.61 | 0.49 | -0.15 | 0.10 | 0.11 | 3.41 | 3.53 | 3.35 | 0.00 | 0.21 | 0.10 | 1.393 | 1.230 | 163.27 | 23.1 |
| 13.2 | -0.04 | 0.25 | 0.49 | -0.09 | -0.03 | 0.07 | 3.51 | 3.66 | 3.42 | -0.06 | 0.13 | 0.10 | 1.374 | 1.285 | 171.90 | 24.6 |
| 13.3 | 0.00 | 0.12 | 0.31 | -0.09 | -0.08 | 0.13 | 3.30 | 3.49 | 3.40 | 0.07 | 0.19 | 0.02 | 1.331 | 1.277 | 172.08 | 24.6 |
| 13.4 | 0.02 | 0.37 | 0.32 | -0.11 | -0.12 | 0.17 | 3.30 | 3.13 | 3.31 | 0.04 | -0.01 | -0.02 | 1.322 | 1.228 | 166.81 | 23.4 |
| 13.5 | 0.01 | 0.09 | 0.32 | -0.12 | -0.06 | 0.20 | 3.29 | 3.27 | 3.13 | -0.08 | -0.05 | 0.11 | 1.298 | 1.244 | 170.17 | 24.0 |
| 13.6 | -0.19 | 0.04 | 0.39 | -0.03 | -0.03 | 0.07 | 3.14 | 3.10 | 3.21 | -0.10 | -0.10 | 0.14 | 1.271 | 1.240 | 170.89 | 24.2 |
| 13.7 | -0.25 | 0.01 | 0.18 | -0.15 | 0.05 | 0.03 | 3.09 | 3.10 | 3.03 | -0.01 | 0.03 | 0.03 | 1.235 | 1.243 | 172.66 | 24.6 |
| 13.8 | -0.29 | 0.09 | 0.23 | -0.08 | 0.04 | 0.13 | 2.96 | 3.04 | 2.98 | -0.11 | 0.03 | 0.00 | 1.226 | 1.222 | 170.87 | 24.1 |
| 13.9 | -0.39 | 0.01 | 0.18 | 0.03 | 0.03 | 0.17 | 2.84 | 2.94 | 2.94 | -0.07 | -0.04 | 0.03 | 1.192 | 1.220 | 171.83 | 24.4 |
| 14.0 | -0.31 | -0.07 | 0.17 | -0.07 | 0.10 | 0.03 | 2.72 | 2.82 | 2.85 | 0.05 | -0.08 | 0.05 | 1.168 | 1.198 | 169.98 | 23.9 |
| 14.1 | -0.33 | -0.07 | 0.08 | -0.11 | 0.03 | 0.13 | 2.70 | 2.74 | 2.85 | 0.00 | -0.11 | -0.06 | 1.153 | 1.198 | 171.22 | 24.1 |
| 14.5 | -0.34 | -0.09 | 0.06 | -0.10 | 0.19 | 0.15 | 2.46 | 2.52 | 2.58 | 0.02 | 0.04 | -0.08 | 1.095 | 1.151 | 169.09 | 23.5 |
| 15.0 | -0.31 | -0.22 | -0.07 | -0.11 | 0.07 | 0.20 | 2.26 | 2.20 | 2.33 | 0.02 | -0.02 | -0.06 | 1.019 | 1.112 | 169.11 | 23.4 |
| 15.5 | -0.39 | -0.31 | -0.12 | -0.09 | 0.14 | 0.20 | 1.96 | 2.03 | 2.08 | -0.05 | 0.06 | 0.11 | 0.941 | 1.076 | 168.97 | 24.0 |
| 16.0 | -0.52 | -0.21 | -0.03 | -0.05 | 0.13 | 0.18 | 1.72 | 1.85 | 1.93 | -0.02 | 0.07 | 0.14 | 0.894 | 1.025 | 166.27 | 23.5 |
| 16.5 | -0.44 | -0.08 | -0.11 | -0.01 | 0.09 | 0.04 | 1.52 | 1.70 | 1.79 | -0.07 | 0.06 | 0.10 | 0.858 | 0.973 | 162.67 | 22.4 |
| 17.0 | -0.36 | -0.22 | -0.21 | -0.02 | 0.05 | 0.08 | 1.38 | 1.56 | 1.65 | -0.02 | 0.03 | 0.05 | 0.802 | 0.953 | 164.17 | 23.0 |
| 17.5 | -0.33 | -0.21 | -0.18 | -0.02 | 0.05 | 0.11 | 1.21 | 1.42 | 1.53 | -0.02 | 0.04 | 0.04 | 0.764 | 0.907 | 160.91 | 22.7 |
| 18.0 | -0.33 | -0.25 | -0.27 | 0.01 | 0.06 | 0.07 | 1.10 | 1.34 | 1.35 | 0.02 | 0.08 | 0.12 | 0.710 | 0.888 | 162.02 | 24.0 |
| 18.5 | -0.33 | -0.28 | -0.31 | -0.01 | 0.05 | 0.03 | 1.04 | 1.16 | 1.27 | -0.05 | 0.11 | 0.14 | 0.667 | 0.867 | 162.49 | 24.9 |
| 19.0 | -0.29 | -0.28 | -0.28 | 0.00 | 0.01 | 0.00 | 0.84 | 1.01 | 1.13 | -0.03 | 0.13 | 0.12 | 0.613 | 0.812 | 156.30 | 25.3 |
| 19.5 | -0.20 | -0.23 | -0.26 | -0.01 | -0.01 | -0.02 | 0.74 | 0.84 | 0.94 | -0.02 | 0.08 | 0.09 | 0.565 | 0.743 | 146.94 | 24.9 |
| 20.0 | -0.18 | -0.19 | -0.21 | 0.00 | -0.01 | -0.01 | 0.67 | 0.80 | 0.80 | -0.04 | 0.08 | 0.07 | 0.542 | 0.697 | 141.38 | 24.5 |
| 20.5 | -0.13 | -0.16 | -0.16 | 0.01 | -0.01 | -0.01 | 0.59 | 0.68 | 0.70 | -0.02 | 0.07 | 0.05 | 0.511 | 0.643 | 133.68 | 24.4 |
| 21.0 | -0.09 | -0.12 | -0.12 | 0.01 | -0.03 | -0.02 | 0.49 | 0.59 | 0.62 | -0.02 | 0.04 | 0.06 | 0.484 | 0.586 | 124.64 | 24.0 |
| 21.5 | 0.01 | -0.05 | -0.04 | 0.02 | -0.02 | -0.02 | 0.45 | 0.51 | 0.53 | -0.01 | 0.04 | 0.04 | 0.486 | 0.512 | 111.54 | 21.3 |
| 22.0 | -0.04 | -0.02 | -0.06 | 0.00 | -0.02 | -0.01 | 0.41 | 0.45 | 0.50 | -0.01 | 0.04 | 0.03 | 0.456 | 0.495 | 110.32 | 22.9 |
| 22.5 | 0.05 | 0.03 | 0.02 | -0.01 | -0.02 | -0.02 | 0.34 | 0.39 | 0.43 | -0.01 | 0.02 | 0.02 | 0.461 | 0.420 | 95.72 | 20.2 |
| 23.0 | 0.10 | 0.08 | 0.06 | -0.01 | -0.01 | -0.03 | 0.30 | 0.35 | 0.37 | -0.01 | 0.01 | 0.01 | 0.464 | 0.365 | 85.17 | 18.5 |
| 23.5 | 0.16 | 0.12 | 0.09 | 0.01 | -0.02 | -0.02 | 0.26 | 0.29 | 0.33 | -0.01 | 0.01 | 0.01 | 0.467 | 0.313 | 74.52 | 17.0 |
| 24.0 | 0.18 | 0.17 | 0.14 | 0.00 | -0.02 | -0.02 | 0.23 | 0.27 | 0.28 | -0.01 | 0.02 | 0.00 | 0.484 | 0.265 | 64.54 | 14.8 |
| 24.5 | 0.24 | 0.19 | 0.18 | 0.00 | -0.02 | -0.02 | 0.21 | 0.23 | 0.25 | 0.00 | 0.00 | 0.01 | 0.504 | 0.230 | 57.05 | 12.9 |
| 25.0 | 0.27 | 0.23 | 0.21 | 0.00 | -0.01 | -0.01 | 0.21 | 0.22 | 0.22 | 0.00 | 0.00 | 0.00 | 0.524 | 0.204 | 51.58 | 11.4 |

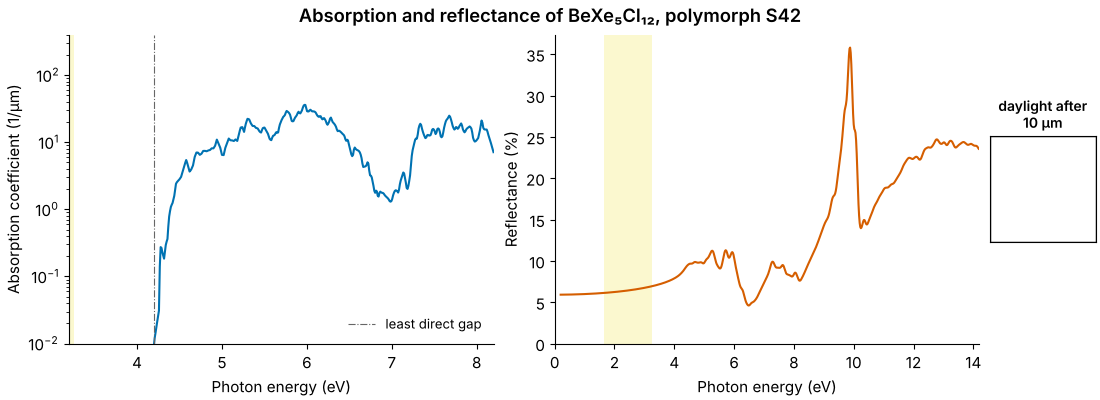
The absorption coefficient of the mean permittivity (left), and the reflectance face on as a mean over polarisations, smoothed by 0.05 eV (middle), moved up by 1.38 eV to HSE06's gap. Yellow marks the visible range. The square is the colour of daylight after 10 µm of the crystal, with no loss to reflection.

Daylight that has passed 10 µm of the crystal has the CIELAB coordinates L* 100, a* 0, b* 0, which is colourless. With no shift it has L* 100, a* -5, b* 8, which is pale yellow-green. Daylight and the eye are the CIE's standards, D65 and the observer of 1931. Excitons, which are left out, absorb below the gap, and so could colour it.

These are the most prominent peaks of the mean ε₂ between bands below 14 eV, after smoothing by 0.1 eV. The shares are those of the transitions within 0.25 eV of each, by the shells on which they start and end.

| Energy (eV) | ε₂ | Largest shares |
| --- | --- | --- |
| 5.94 | 1.60 | Xe p → Cl p 75% and Cl p → Cl p 13% |
| 7.68 | 0.82 | Cl p → Cl p 82% |
| 9.82 | 6.91 | Cl p → Cl p 63% |
| 11.80 | 4.34 | Xe p → Xe d 24%, Cl p → Xe d 15% and Xe p → Cl p 10% |

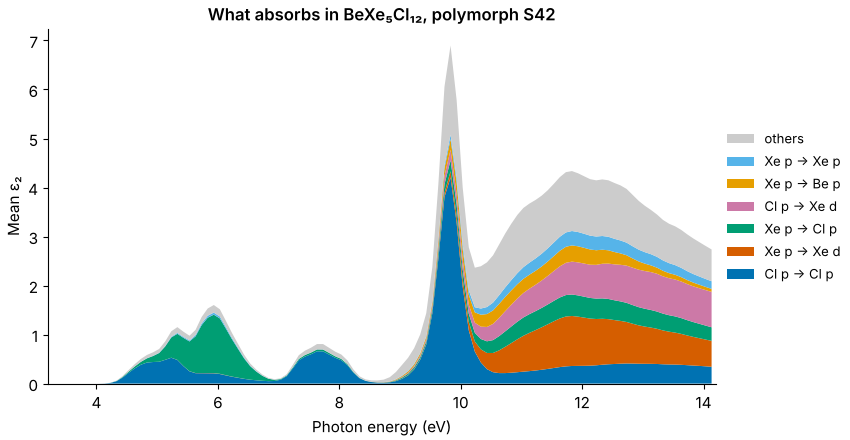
The mean ε₂, moved up by 1.38 eV to HSE06's gap, smoothed by 0.1 eV and split by the shells on which its transitions start and end. The shares are those at the coarser mesh's points, by the states' weights in the atoms' spheres.

#### Energy loss and films

A fast electron loses energy in proportion to −Im(1/ε), which peaks at a plasmon, where ε₁ passes through zero. A peak at which ε₁ stays far from zero comes from transitions between bands, and the main plasmon can lie above the range shown. Local fields, which are left out, move such peaks, and transitions above 30 eV count here only by their static part. The curve is highest near the end of its range, and isn't reliable there, since local fields can damp such a rise strongly and the calculated bands are running out.

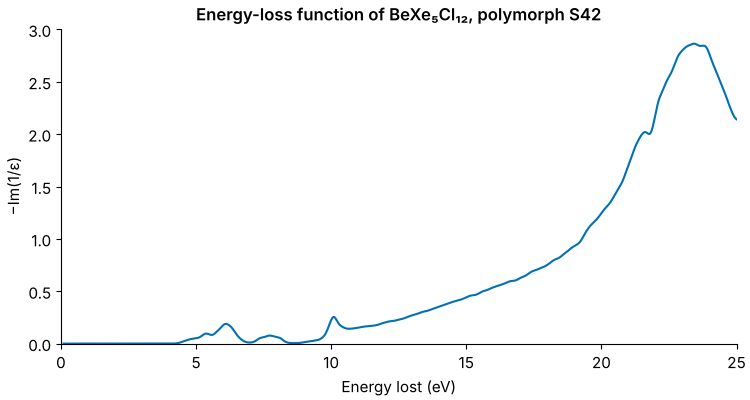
The loss function of the mean permittivity, as fast electrons would see it at small angles, moved up by 1.38 eV to HSE06's gap, smoothed by 0.1 eV.

| Peak (eV) | −Im(1/ε) | ε₁ there | ε₂ there |
| --- | --- | --- | --- |
| 23.44 | 2.86 | 0.12 | 0.30 |

A free-standing film of thickness d passes the share |(1 − r²) e^(iδ) / (1 − r² e^(2iδ))|² of the light, with r = (√ε − 1)/(√ε + 1) and δ = 2π √ε d/λ. The table gives it in %, for the mean permittivity.

| Wavelength (nm) | 50 nm | 200 nm | 1000 nm |
| --- | --- | --- | --- |
| 193 | 49.6 | 6.7 | 0.0 |
| 248 | 61.1 | 23.5 | 0.1 |
| 355 | 75.0 | 99.2 | 86.3 |
| 405 | 77.3 | 82.0 | 77.3 |
| 486 | 81.1 | 79.4 | 98.5 |
| 589 | 85.3 | 95.5 | 82.4 |
| 656 | 87.4 | 99.9 | 98.6 |
| 1064 | 94.4 | 80.9 | 97.4 |
| 1550 | 97.2 | 79.7 | 96.2 |
| 2500 | 98.9 | 87.3 | 84.2 |

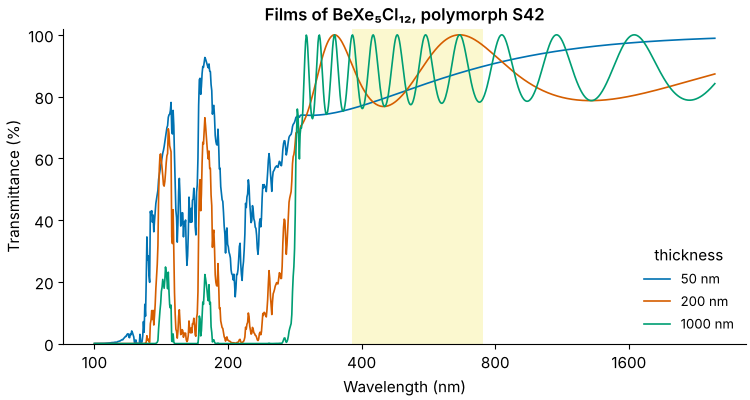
The transmittance of free-standing films of fine grains, with their interference fringes, moved up by 1.38 eV to HSE06's gap. Yellow marks the visible range.

#### Refractive index

Under the gap the principal indices are the roots of the tensor's eigenvalues, and the birefringence is the greatest less the least. The lattice's part, which lowers the index in the infrared, is left out.

| Wavelength (nm) | Least | Middle | Greatest | Mean | Birefringence |
| --- | --- | --- | --- | --- | --- |
| 355 | 1.615 | 1.726 | 1.848 | 1.729 | 0.233 |
| 405 | 1.600 | 1.699 | 1.811 | 1.703 | 0.211 |
| 486 | 1.586 | 1.677 | 1.781 | 1.681 | 0.194 |
| 589 | 1.578 | 1.663 | 1.762 | 1.667 | 0.184 |
| 656 | 1.574 | 1.657 | 1.754 | 1.662 | 0.180 |
| 1064 | 1.566 | 1.644 | 1.737 | 1.649 | 0.171 |
| 1550 | 1.563 | 1.640 | 1.731 | 1.645 | 0.168 |
| 2500 | 1.562 | 1.638 | 1.729 | 1.643 | 0.167 |
| 5000 | 1.561 | 1.637 | 1.727 | 1.642 | 0.166 |

The Abbe number is (n₅₈₉ − 1)/(n₄₈₆ − n₆₅₆) = 0.6673/0.01933 = 35. Infrared phonons and excitons, which are missing, would both lower it.

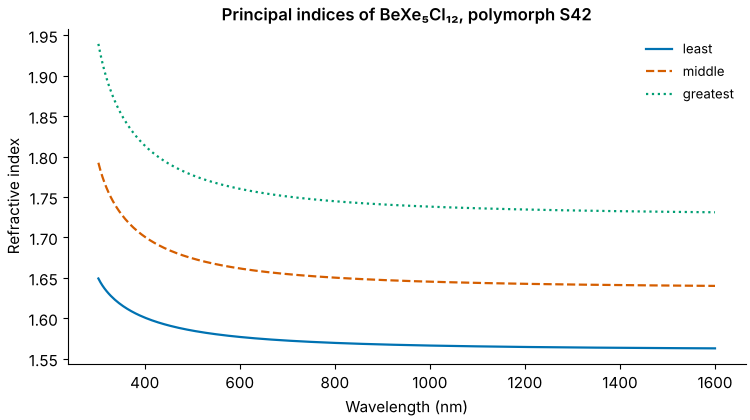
The three principal refractive indices where the crystal doesn't absorb by direct transitions, moved up by 1.38 eV to HSE06's gap. The lattice's part is left out.

Up to 3.15 eV the mean permittivity fits Sellmeier's form n² = 1.9366 + 0.7625 λ²/(λ² − 0.03530), with λ in µm, and misses by 1.6e-04 as a root mean square. From it come the group index, n − λ dn/dλ, and the dispersion of the group velocity, λ³/(2πc²) d²n/dλ². The lattice's part, which turns the dispersion negative in the infrared, is left out.

| Wavelength (nm) | Index | Group index | Dispersion (fs²/mm) |
| --- | --- | --- | --- |
| 405 | 1.705 | 1.862 | 449 |
| 486 | 1.683 | 1.777 | 294 |
| 589 | 1.669 | 1.727 | 205 |
| 656 | 1.663 | 1.708 | 173 |
| 1064 | 1.650 | 1.666 | 90 |
| 1550 | 1.646 | 1.653 | 59 |
| 2500 | 1.644 | 1.647 | 35 |

#### Excitons

The gap is indirect, so this is the exciton between the two band edges, and not the one that light makes directly. The band structure's run gave the edges' curvatures along x, y and z, as inverse masses in units of the free electron's: 0.331, 0.021, 0.005 for holes and 0.042, 0.010, 0.000 for electrons. Their means are 0.119 and 0.017, so the reduced mass is μ = 1/(0.119 + 0.017) = 7.335. With the electronic permittivity ε = 2.70, the hydrogen model binds an exciton by 13.606 eV × μ/ε² = 13701 meV, at a radius of 0.529 Å × ε/μ = 0.2 Å. That radius is under 8 Å, the least at which the model is trusted here, so the number only says that the exciton is tightly bound.

#### Error bars

Each value was found again from the coarser mesh's spectrum, and with the gap raised by its own error bar. Its error bar is the root of the sum of the two changes' squares. That covers the sampling of the Brillouin zone alone, and not along a₂ and a₃, where both meshes have the same count. The last column has each value with r²SCAN+rVV10's own gap, and so shows how much it hangs on the functional. Neither covers excitons, local fields or the lattice's motion.

|  | Finer mesh | Coarser mesh | Gap raised by its error bar | ± | With no shift |
| --- | --- | --- | --- | --- | --- |
| Mean electronic permittivity after the shift | 2.699 | 2.742 | 2.695 | 0.043 | 2.963 |
| Least principal permittivity | 2.436 | 2.460 | 2.433 | 0.024 | 2.626 |
| Greatest principal permittivity | 2.982 | 3.052 | 2.977 | 0.070 | 3.323 |
| Mean index at 589 nm | 1.6673 | 1.6810 | 1.6659 | 0.0138 | 1.7719 |
| Birefringence at 589 nm without local fields | 0.1840 | 0.1972 | 0.1832 | 0.0132 | 0.2462 |
| Abbe number | 34.5 | 34.0 | 34.8 | 0.6 | 15.5 |
| Energy at which absorption first reaches 1 per µm (eV) | 4.393 | 4.381 | 4.417 | 0.027 | 3.051 |
| Absorption 0.5 eV above the least direct gap (1/µm) | 6.96 | 12.05 | 6.92 | 5.09 | 4.83 |
| Absorption 1 eV above the least direct gap (1/µm) | 12.86 | 15.77 | 12.88 | 2.91 | 9.27 |
| Reflectance at 589 nm (%) | 6.27 | 6.47 | 6.25 | 0.20 | 7.77 |

The error bar of HSE06's gaps is the 0.0242 eV between its two meshes, and covers the mesh alone.

#### Limits

The least gap is 0.06 eV under the least direct one, and absorption between the two, which needs a phonon, is left out.

The shift rests on HSE06. Another hybrid can give another gap, which the error bars don't cover.

The exciton's radius is too small for the hydrogen model, so its binding is only a rough size.

Local fields differ between the axes, so they can change the birefringence by far more than its error bar here. A self-consistent response to a field includes them, and this spectrum doesn't.



Further known sources of error: the limited number of empty bands.

## The gap against temperature of BeXe5Cl12 in polymorph S42

Structure: S42 (P1), 36 atoms

Atoms move even at 0 K, and that moves the band edges. The shift is found here by freezing the motion. In a supercell every phonon is given its root mean square amplitude at a temperature, with a random sign, and DFT gives the levels of that one arrangement. Each pattern of signs is calculated forward and reversed, which cancels every term that is odd in the displacements, and several patterns show how much is left of the cross terms between modes. The same signs serve at every temperature. Freezing the atoms is sound between levels that lie far more than a phonon's energy apart, and is rough for closer ones.

The levels are from VASP with r²SCAN+rVV10 at a cutoff of 500 eV. The density is summed at the one wave vector (¼, ¼, ¼) of the supercell, which can split degenerate levels a little, and the wave vectors of the band edges are added with no weight. The weighted point alone sets the Fermi level, so the occupations that VASP prints at the others mean nothing, and the edges are found by counting bands. Only differences from the same supercell at rest are used. A single edge's shift is measured from the cell's mean electrostatic potential, and only the gap's is free of that reference.

### The supercells and their phonons

A displaced supercell samples only the phonons whose waves fit it, so it should be wide in every direction. Among the multiples of the cell of its size, the roundest was taken, and a smaller one to show how much the size matters.

| Supercell | Atoms | Rows, in the cell's vectors | Lengths (Å) | Volume (Å³) |
| --- | --- | --- | --- | --- |
| Main | 72 | 2 0 0; −1 1 0; 0 0 1 | 10.42, 15.67, 17.39 | 2565 |
| Small | 36 | 1 0 0; 0 1 0; 0 0 1 | 5.21, 14.84, 17.39 | 1282 |

The phonons come from PET-MAD, a potential learned from r²SCAN, which is the one meant here unless another is named, by displacements of 0.02 Å at DFT's lattice. Its atoms were first relaxed, and moved by at most 0.325 Å. The modes are then laid on DFT's own positions. The main supercell has 213 modes besides the translations, of which 3 lie under 0.25 THz or are imaginary and are given no amplitude. Their frequencies in THz are:

```
1.00i 0.42i 0.06i 0.33 0.36 0.37 0.46 0.46 0.48 0.52 0.54 0.57 0.59 0.60 0.60 0.64
0.66 0.70 0.70 0.73 0.75 0.75 0.75 0.77 0.78 0.81 0.82 0.84 0.85 0.85 0.89 0.90
0.91 0.93 0.94 0.95 0.96 0.96 0.98 0.99 1.01 1.01 1.02 1.04 1.06 1.08 1.11 1.12
1.14 1.17 1.17 1.18 1.20 1.20 1.21 1.22 1.24 1.25 1.28 1.30 1.31 1.32 1.33 1.35
1.35 1.36 1.38 1.39 1.41 1.41 1.45 1.45 1.46 1.47 1.48 1.51 1.52 1.54 1.56 1.57
1.59 1.60 1.60 1.64 1.64 1.65 1.68 1.69 1.70 1.71 1.71 1.74 1.75 1.75 1.81 1.83
1.85 1.88 1.88 1.89 1.94 1.95 2.00 2.01 2.02 2.05 2.07 2.08 2.10 2.10 2.14 2.14
2.19 2.20 2.20 2.21 2.25 2.30 2.31 2.33 2.36 2.37 2.44 2.46 2.49 2.54 2.55 2.55
2.56 2.61 2.61 2.68 2.72 2.78 2.81 2.86 2.90 2.91 2.97 2.98 3.02 3.02 3.06 3.09
3.12 3.13 3.15 3.15 3.20 3.23 3.25 3.25 3.28 3.29 3.35 3.38 3.41 3.46 3.50 3.61
3.63 3.73 3.90 3.97 4.00 4.06 4.25 4.37 4.94 5.01 5.10 5.20 5.24 5.31 6.28 6.37
8.45 8.56 9.77 9.82 10.06 12.66 12.79 13.20 13.28 14.22 14.39 14.52 14.58 14.62 14.63 14.64
14.67 14.74 14.75 14.78 14.79 14.85 14.99 15.07 15.12 15.19 15.37 15.37 15.45 15.53 17.88 17.90
18.52 18.64 19.16 19.35 20.94
```

A mode of angular frequency ω has the mean square amplitude σ² = (ħ/2ω) coth(ħω/2kT), in coordinates weighted by the square root of the mass. Summed over the modes, that gives each element's root mean square displacement along one axis, in pm:

| T (K) | Be | Cl | Xe |
| --- | --- | --- | --- |
| 0 | 7.6 | 8.1 | 6.3 |
| 75 | 10.0 | 13.6 | 12.9 |
| 150 | 12.7 | 18.8 | 18.1 |
| 300 | 17.1 | 26.4 | 25.5 |
| 600 | 23.8 | 37.2 | 36.0 |

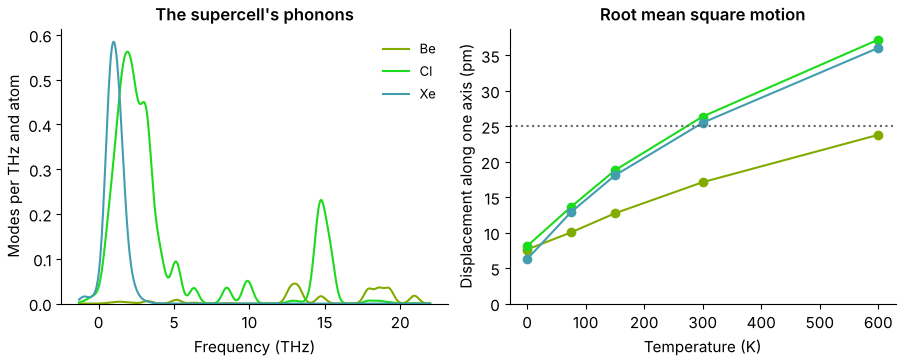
The phonons from which the supercell of 72 atoms is displaced, divided among the elements by their shares of each mode's kinetic energy (left), and each element's harmonic motion (right). Temperatures at which any element passes the dotted line aren't used.

Harmonic motion is taken as a guide only up to 25 pm, and the supercells are displaced as at 0, 75 and 150 K.

### The main supercell, of 72 atoms

At rest its 504 electrons fill 252 bands. VASP's settings, its cycles and its levels round the gap were:

```
ENCUT = 500
EDIFF = 2.16e-05
NBANDS = 317
ISMEAR = 0
SIGMA = 0.02
METAGGA = R2SCAN
LUSE_VDW = True
BPARAM = 11.95
CPARAM = 0.0093
ISYM = -1
```

```
       N       E                     dE             d eps       ncg     rms          rms(c)
DAV:   1    -0.786954623272E+03   -0.78695E+03   -0.11965E+01  2070   0.734E+00    0.556E+00
DAV:   2    -0.786897132811E+03    0.57490E-01   -0.34670E-01  2415   0.993E-01    0.343E+00
DAV:   3    -0.786895641448E+03    0.14914E-02   -0.13929E-01  2310   0.590E-01    0.497E-01
DAV:   4    -0.786895065869E+03    0.57558E-03   -0.12685E-02  2295   0.207E-01    0.201E-01
DAV:   5    -0.786894743886E+03    0.32198E-03   -0.27064E-03  2415   0.843E-02    0.109E-01
DAV:   6    -0.786894682555E+03    0.61330E-04   -0.34580E-04  2400   0.422E-02    0.399E-02
DAV:   7    -0.786894654304E+03    0.28251E-04   -0.18747E-04  2595   0.312E-02    0.183E-02
DAV:   8    -0.786894644977E+03    0.93266E-05   -0.11935E-04  1935   0.177E-02    0.171E-02
DAV:   9    -0.786894636782E+03    0.81951E-05   -0.96940E-06  1470   0.789E-03    0.938E-03
DAV:  10    -0.786894626241E+03    0.10541E-04   -0.99919E-06  1710   0.132E-02    0.380E-03
DAV:  11    -0.786894625011E+03    0.12304E-05   -0.16237E-05  1485   0.651E-03    0.344E-03
DAV:  12    -0.786894624864E+03    0.14687E-06   -0.47869E-06  1245   0.367E-03
   1 F= -.78689462E+03 E0= -.78689462E+03  d E =-.114040E-15
```

```
 k-point     3 :       0.0000    0.0000   -0.5000
  band No.  band energies     occupation
    247      -1.7752      2.00000
    248      -1.7543      2.00000
    249      -1.7518      2.00000
    250      -1.7295      2.00000
    251      -1.6928      2.00000
    252      -1.6158      2.00000
    253       1.1418      0.00000
    254       1.2032      0.00000
    255       1.2945      0.00000
    256       1.2969      0.00000
    257       1.3244      0.00000
    258       1.3446      0.00000
```
The first 16 valence levels, from the gap outwards: −1.6158 −1.6928 −1.7295 −1.7518 −1.7543 −1.7752 −1.7760 −1.7912 −1.7969 −1.7995 −1.8310 −1.8601 −1.8737 −1.8804 −1.8975 −1.9025

In the supercell's zone the valence edge lies at (0, 0, −0.5), and the conduction edge at (0, 0, −0.5). The gap at rest is 1.1418 − (−1.6158) = 2.7576 eV, the energy is −786.8946 eV, and the root mean square force 0.006 eV/Å.

Vibrations mix levels that are closer than a phonon's energy, which here reaches 87 meV. So each edge is followed as the mean of a group of levels, cut off at the widest spacing that starts within 87 meV of the edge and ends beyond 35 meV. That is one level for the valence edge, at −1.6158 eV, and the mean of 2 levels within 0.061 eV for the conduction edge, at 1.1725 eV. Their separation at rest is 2.7883 eV, and its change is taken as the gap's shift.

#### Main supercell at 0 K

Pattern 1, forward: 12 cycles, energy −785.9682 eV, root mean square force 0.386 eV/Å.

```
 k-point     3 :       0.0000    0.0000   -0.5000
  band No.  band energies     occupation
    247      -1.7363      2.00000
    248      -1.7083      2.00000
    249      -1.6753      2.00000
    250      -1.6677      2.00000
    251      -1.6521      2.00000
    252      -1.5334      2.00000
    253       0.8420      0.00000
    254       0.8437      0.00000
    255       0.9325      0.00000
    256       1.0092      0.00000
    257       1.0820      0.00000
    258       1.1540      0.00000
```
The first 16 valence levels, from the gap outwards: −1.5334 −1.6521 −1.6677 −1.6753 −1.7083 −1.7363 −1.7500 −1.7699 −1.7857 −1.8128 −1.8239 −1.8347 −1.8569 −1.8859 −1.9082 −1.9301

Pattern 1, reversed: 12 cycles, energy −785.9843 eV, root mean square force 0.367 eV/Å.

```
 k-point     3 :       0.0000    0.0000   -0.5000
  band No.  band energies     occupation
    247      -1.7670      2.00000
    248      -1.7319      2.00000
    249      -1.7210      2.00000
    250      -1.6992      2.00000
    251      -1.6788      2.00000
    252      -1.6684      2.00000
    253       0.3435      0.00000
    254       0.9895      0.00000
    255       1.0088      0.00000
    256       1.1099      0.00000
    257       1.1340      0.00000
    258       1.1441      0.00000
```
The first 16 valence levels, from the gap outwards: −1.6684 −1.6788 −1.6992 −1.7210 −1.7319 −1.7670 −1.7807 −1.7945 −1.8017 −1.8104 −1.8336 −1.8448 −1.8493 −1.8809 −1.8936 −1.9116

Pattern 2, forward: 12 cycles, energy −786.0003 eV, root mean square force 0.363 eV/Å.

```
 k-point     3 :       0.0000    0.0000   -0.5000
  band No.  band energies     occupation
    247      -1.7393      2.00000
    248      -1.7226      2.00000
    249      -1.7029      2.00000
    250      -1.6916      2.00000
    251      -1.6829      2.00000
    252      -1.6665      2.00000
    253       0.7093      0.00000
    254       0.7995      0.00000
    255       1.0060      0.00000
    256       1.0832      0.00000
    257       1.1399      0.00000
    258       1.1935      0.00000
```
The first 16 valence levels, from the gap outwards: −1.6665 −1.6829 −1.6916 −1.7029 −1.7226 −1.7393 −1.7821 −1.8034 −1.8111 −1.8312 −1.8572 −1.8662 −1.8736 −1.8956 −1.9072 −1.9099

Pattern 2, reversed: 12 cycles, energy −785.9274 eV, root mean square force 0.391 eV/Å.

```
 k-point     3 :       0.0000    0.0000   -0.5000
  band No.  band energies     occupation
    247      -1.7322      2.00000
    248      -1.7250      2.00000
    249      -1.7082      2.00000
    250      -1.6902      2.00000
    251      -1.6560      2.00000
    252      -1.5149      2.00000
    253       0.8731      0.00000
    254       0.8827      0.00000
    255       0.9266      0.00000
    256       0.9681      0.00000
    257       1.1575      0.00000
    258       1.1825      0.00000
```
The first 16 valence levels, from the gap outwards: −1.5149 −1.6560 −1.6902 −1.7082 −1.7250 −1.7322 −1.7512 −1.7801 −1.7846 −1.7943 −1.8176 −1.8391 −1.8490 −1.8739 −1.8877 −1.8984

Pattern 3, forward: 12 cycles, energy −786.0228 eV, root mean square force 0.378 eV/Å.

```
 k-point     3 :       0.0000    0.0000   -0.5000
  band No.  band energies     occupation
    247      -1.7680      2.00000
    248      -1.7486      2.00000
    249      -1.7361      2.00000
    250      -1.7213      2.00000
    251      -1.6747      2.00000
    252      -1.6358      2.00000
    253       0.9166      0.00000
    254       1.0681      0.00000
    255       1.1869      0.00000
    256       1.2217      0.00000
    257       1.2584      0.00000
    258       1.3084      0.00000
```
The first 16 valence levels, from the gap outwards: −1.6358 −1.6747 −1.7213 −1.7361 −1.7486 −1.7680 −1.7746 −1.7839 −1.7891 −1.8076 −1.8135 −1.8220 −1.8332 −1.8594 −1.8700 −1.8851

Pattern 3, reversed: 12 cycles, energy −786.0101 eV, root mean square force 0.346 eV/Å.

```
 k-point     3 :       0.0000    0.0000   -0.5000
  band No.  band energies     occupation
    247      -1.7430      2.00000
    248      -1.7220      2.00000
    249      -1.6933      2.00000
    250      -1.6897      2.00000
    251      -1.6800      2.00000
    252      -1.5763      2.00000
    253       0.6539      0.00000
    254       0.8141      0.00000
    255       0.9154      0.00000
    256       1.0006      0.00000
    257       1.0286      0.00000
    258       1.0456      0.00000
```
The first 16 valence levels, from the gap outwards: −1.5763 −1.6800 −1.6897 −1.6933 −1.7220 −1.7430 −1.7496 −1.7710 −1.7914 −1.8151 −1.8251 −1.8416 −1.8511 −1.8777 −1.9025 −1.9364

| Pattern | Separation, forward (eV) | Reversed (eV) | Their mean (eV) | Less that at rest (meV) | Valence edge's shift (meV) | Conduction edge's shift (meV) |
| --- | --- | --- | --- | --- | --- | --- |
| 1 | 2.3763 | 2.3349 | 2.3556 | −432.7 | +14.9 | −417.8 |
| 2 | 2.4209 | 2.3928 | 2.4068 | −381.4 | +25.1 | −356.3 |
| 3 | 2.6281 | 2.3103 | 2.4692 | −319.1 | +9.7 | −309.3 |

The mean shift of the gap is −377.7 meV, with a standard error of 32.9 meV over the 3 patterns.

#### Main supercell at 75 K

Pattern 1, forward: 12 cycles, energy −785.5943 eV, root mean square force 0.388 eV/Å.

```
 k-point     3 :       0.0000    0.0000   -0.5000
  band No.  band energies     occupation
    247      -1.7228      2.00000
    248      -1.6986      2.00000
    249      -1.6645      2.00000
    250      -1.6497      2.00000
    251      -1.6294      2.00000
    252      -1.5457      2.00000
    253       0.6536      0.00000
    254       0.7346      0.00000
    255       0.7990      0.00000
    256       0.9194      0.00000
    257       1.0337      0.00000
    258       1.0592      0.00000
```
The first 16 valence levels, from the gap outwards: −1.5457 −1.6294 −1.6497 −1.6645 −1.6986 −1.7228 −1.7373 −1.7815 −1.7864 −1.8192 −1.8289 −1.8335 −1.8684 −1.8958 −1.9235 −1.9392

Pattern 1, reversed: 12 cycles, energy −785.6045 eV, root mean square force 0.376 eV/Å.

```
 k-point     3 :       0.0000    0.0000   -0.5000
  band No.  band energies     occupation
    247      -1.7475      2.00000
    248      -1.7303      2.00000
    249      -1.7245      2.00000
    250      -1.6965      2.00000
    251      -1.6766      2.00000
    252      -1.6678      2.00000
    253       0.1767      0.00000
    254       0.9413      0.00000
    255       0.9883      0.00000
    256       1.1072      0.00000
    257       1.1097      0.00000
    258       1.1221      0.00000
```
The first 16 valence levels, from the gap outwards: −1.6678 −1.6766 −1.6965 −1.7245 −1.7303 −1.7475 −1.7732 −1.7861 −1.8035 −1.8156 −1.8215 −1.8428 −1.8639 −1.8863 −1.8948 −1.9143

Pattern 2, forward: 12 cycles, energy −785.4874 eV, root mean square force 0.378 eV/Å.

```
 k-point     3 :       0.0000    0.0000   -0.5000
  band No.  band energies     occupation
    247      -1.7469      2.00000
    248      -1.7422      2.00000
    249      -1.7177      2.00000
    250      -1.7007      2.00000
    251      -1.6830      2.00000
    252      -1.6557      2.00000
    253       0.6794      0.00000
    254       0.7842      0.00000
    255       0.9734      0.00000
    256       1.0188      0.00000
    257       1.0421      0.00000
    258       1.0505      0.00000
```
The first 16 valence levels, from the gap outwards: −1.6557 −1.6830 −1.7007 −1.7177 −1.7422 −1.7469 −1.7950 −1.8108 −1.8225 −1.8270 −1.8452 −1.8811 −1.8947 −1.9084 −1.9153 −1.9285

Pattern 2, reversed: 12 cycles, energy −785.4565 eV, root mean square force 0.410 eV/Å.

```
 k-point     3 :       0.0000    0.0000   -0.5000
  band No.  band energies     occupation
    247      -1.7432      2.00000
    248      -1.7099      2.00000
    249      -1.6872      2.00000
    250      -1.6604      2.00000
    251      -1.6579      2.00000
    252      -1.5057      2.00000
    253       0.6588      0.00000
    254       0.6980      0.00000
    255       0.8361      0.00000
    256       0.9224      0.00000
    257       1.0895      0.00000
    258       1.1630      0.00000
```
The first 16 valence levels, from the gap outwards: −1.5057 −1.6579 −1.6604 −1.6872 −1.7099 −1.7432 −1.7573 −1.7643 −1.7789 −1.7908 −1.8047 −1.8300 −1.8596 −1.8753 −1.8886 −1.9153

Pattern 3, forward: 12 cycles, energy −785.6388 eV, root mean square force 0.393 eV/Å.

```
 k-point     3 :       0.0000    0.0000   -0.5000
  band No.  band energies     occupation
    247      -1.7624      2.00000
    248      -1.7434      2.00000
    249      -1.7330      2.00000
    250      -1.7136      2.00000
    251      -1.6615      2.00000
    252      -1.6178      2.00000
    253       0.8287      0.00000
    254       1.0630      0.00000
    255       1.1591      0.00000
    256       1.1941      0.00000
    257       1.2320      0.00000
    258       1.2592      0.00000
```
The first 16 valence levels, from the gap outwards: −1.6178 −1.6615 −1.7136 −1.7330 −1.7434 −1.7624 −1.7682 −1.7781 −1.7854 −1.7939 −1.8111 −1.8228 −1.8363 −1.8478 −1.8721 −1.8985

Pattern 3, reversed: 12 cycles, energy −785.5598 eV, root mean square force 0.368 eV/Å.

```
 k-point     3 :       0.0000    0.0000   -0.5000
  band No.  band energies     occupation
    247      -1.7562      2.00000
    248      -1.7212      2.00000
    249      -1.7088      2.00000
    250      -1.6958      2.00000
    251      -1.6838      2.00000
    252      -1.5959      2.00000
    253       0.5471      0.00000
    254       0.7513      0.00000
    255       0.8185      0.00000
    256       0.8664      0.00000
    257       0.9622      0.00000
    258       0.9973      0.00000
```
The first 16 valence levels, from the gap outwards: −1.5959 −1.6838 −1.6958 −1.7088 −1.7212 −1.7562 −1.7619 −1.7846 −1.8093 −1.8136 −1.8275 −1.8423 −1.8618 −1.8914 −1.9124 −1.9306

| Pattern | Separation, forward (eV) | Reversed (eV) | Their mean (eV) | Less that at rest (meV) | Valence edge's shift (meV) | Conduction edge's shift (meV) |
| --- | --- | --- | --- | --- | --- | --- |
| 1 | 2.2398 | 2.2268 | 2.2333 | −555.0 | +9.1 | −545.9 |
| 2 | 2.3875 | 2.1841 | 2.2858 | −502.5 | +35.1 | −467.4 |
| 3 | 2.5636 | 2.2451 | 2.4044 | −383.9 | +8.9 | −375.0 |

The mean shift of the gap is −480.5 meV, with a standard error of 50.6 meV over the 3 patterns.

#### Main supercell at 150 K

Pattern 1, forward: 12 cycles, energy −784.8469 eV, root mean square force 0.429 eV/Å.

```
 k-point     3 :       0.0000    0.0000   -0.5000
  band No.  band energies     occupation
    247      -1.7017      2.00000
    248      -1.6900      2.00000
    249      -1.6501      2.00000
    250      -1.6421      2.00000
    251      -1.6032      2.00000
    252      -1.5547      2.00000
    253       0.3961      0.00000
    254       0.5960      0.00000
    255       0.6098      0.00000
    256       0.7170      0.00000
    257       0.8775      0.00000
    258       1.0753      0.00000
```
The first 16 valence levels, from the gap outwards: −1.5547 −1.6032 −1.6421 −1.6501 −1.6900 −1.7017 −1.7330 −1.7808 −1.7914 −1.8163 −1.8263 −1.8411 −1.8711 −1.9125 −1.9225 −1.9626

Pattern 1, reversed: 12 cycles, energy −784.9213 eV, root mean square force 0.396 eV/Å.

```
 k-point     3 :       0.0000    0.0000   -0.5000
  band No.  band energies     occupation
    247      -1.7313      2.00000
    248      -1.7244      2.00000
    249      -1.7192      2.00000
    250      -1.6991      2.00000
    251      -1.6727      2.00000
    252      -1.6524      2.00000
    253      -0.0403      0.00000
    254       0.8979      0.00000
    255       0.9693      0.00000
    256       1.0525      0.00000
    257       1.0704      0.00000
    258       1.1144      0.00000
```
The first 16 valence levels, from the gap outwards: −1.6524 −1.6727 −1.6991 −1.7192 −1.7244 −1.7313 −1.7566 −1.7643 −1.8078 −1.8165 −1.8284 −1.8456 −1.8693 −1.8800 −1.8997 −1.9076

Pattern 2, forward: 12 cycles, energy −784.4024 eV, root mean square force 0.460 eV/Å.

```
 k-point     3 :       0.0000    0.0000   -0.5000
  band No.  band energies     occupation
    247      -1.7666      2.00000
    248      -1.7233      2.00000
    249      -1.7215      2.00000
    250      -1.6817      2.00000
    251      -1.6453      2.00000
    252      -1.5065      2.00000
    253       0.5716      0.00000
    254       0.6196      0.00000
    255       0.7975      0.00000
    256       0.8958      0.00000
    257       0.9486      0.00000
    258       0.9604      0.00000
```
The first 16 valence levels, from the gap outwards: −1.5065 −1.6453 −1.6817 −1.7215 −1.7233 −1.7666 −1.7834 −1.8105 −1.8229 −1.8254 −1.8434 −1.8917 −1.8949 −1.9153 −1.9229 −1.9355

Pattern 2, reversed: 12 cycles, energy −784.5739 eV, root mean square force 0.456 eV/Å.

```
 k-point     3 :       0.0000    0.0000   -0.5000
  band No.  band energies     occupation
    247      -1.7022      2.00000
    248      -1.6948      2.00000
    249      -1.6772      2.00000
    250      -1.6412      2.00000
    251      -1.5867      2.00000
    252      -1.5228      2.00000
    253       0.3459      0.00000
    254       0.3857      0.00000
    255       0.7160      0.00000
    256       0.8912      0.00000
    257       0.9749      0.00000
    258       1.0050      0.00000
```
The first 16 valence levels, from the gap outwards: −1.5228 −1.5867 −1.6412 −1.6772 −1.6948 −1.7022 −1.7490 −1.7659 −1.7812 −1.7947 −1.8121 −1.8225 −1.8467 −1.8571 −1.8909 −1.9198

Pattern 3, forward: 12 cycles, energy −784.9413 eV, root mean square force 0.433 eV/Å.

```
 k-point     3 :       0.0000    0.0000   -0.5000
  band No.  band energies     occupation
    247      -1.7552      2.00000
    248      -1.7423      2.00000
    249      -1.7166      2.00000
    250      -1.7067      2.00000
    251      -1.6368      2.00000
    252      -1.6108      2.00000
    253       0.7286      0.00000
    254       0.8600      0.00000
    255       1.0514      0.00000
    256       1.1158      0.00000
    257       1.1282      0.00000
    258       1.1603      0.00000
```
The first 16 valence levels, from the gap outwards: −1.6108 −1.6368 −1.7067 −1.7166 −1.7423 −1.7552 −1.7735 −1.7802 −1.7893 −1.7925 −1.8100 −1.8253 −1.8417 −1.8535 −1.8748 −1.9032

Pattern 3, reversed: 12 cycles, energy −784.7645 eV, root mean square force 0.411 eV/Å.

```
 k-point     3 :       0.0000    0.0000   -0.5000
  band No.  band energies     occupation
    247      -1.7583      2.00000
    248      -1.7258      2.00000
    249      -1.7153      2.00000
    250      -1.6882      2.00000
    251      -1.6803      2.00000
    252      -1.6022      2.00000
    253       0.3499      0.00000
    254       0.4719      0.00000
    255       0.8223      0.00000
    256       0.8559      0.00000
    257       0.8747      0.00000
    258       0.9080      0.00000
```
The first 16 valence levels, from the gap outwards: −1.6022 −1.6803 −1.6882 −1.7153 −1.7258 −1.7583 −1.7680 −1.7821 −1.8040 −1.8213 −1.8329 −1.8471 −1.8744 −1.9013 −1.9200 −1.9264

| Pattern | Separation, forward (eV) | Reversed (eV) | Their mean (eV) | Less that at rest (meV) | Valence edge's shift (meV) | Conduction edge's shift (meV) |
| --- | --- | --- | --- | --- | --- | --- |
| 1 | 2.0507 | 2.0812 | 2.0660 | −722.3 | +12.2 | −710.1 |
| 2 | 2.1021 | 1.8886 | 1.9953 | −792.9 | +101.1 | −691.8 |
| 3 | 2.4051 | 2.0131 | 2.2091 | −579.2 | +9.3 | −569.9 |

The mean shift of the gap is −698.2 meV, with a standard error of 62.9 meV over the 3 patterns.

### The small supercell, of 36 atoms

At rest its 252 electrons fill 126 bands. VASP's settings, its cycles and its levels round the gap were:

```
ENCUT = 500
EDIFF = 1.08e-05
NBANDS = 159
ISMEAR = 0
SIGMA = 0.02
METAGGA = R2SCAN
LUSE_VDW = True
BPARAM = 11.95
CPARAM = 0.0093
ISYM = -1
```

```
       N       E                     dE             d eps       ncg     rms          rms(c)
DAV:   1    -0.393522198492E+03   -0.39352E+03   -0.60989E+00  1008   0.760E+00    0.394E+00
DAV:   2    -0.393491452259E+03    0.30746E-01   -0.18596E-01  1144   0.107E+00    0.241E+00
DAV:   3    -0.393489086743E+03    0.23655E-02   -0.79865E-02  1120   0.648E-01    0.457E-01
DAV:   4    -0.393489214574E+03   -0.12783E-03   -0.78686E-03  1096   0.239E-01    0.172E-01
DAV:   5    -0.393488932668E+03    0.28191E-03   -0.15095E-03  1136   0.985E-02    0.946E-02
DAV:   6    -0.393488906932E+03    0.25737E-04   -0.39039E-04  1152   0.579E-02    0.256E-02
DAV:   7    -0.393488905075E+03    0.18568E-05   -0.13273E-04  1048   0.288E-02    0.173E-02
DAV:   8    -0.393488894709E+03    0.10365E-04   -0.27125E-05   856   0.170E-02    0.957E-03
DAV:   9    -0.393488887502E+03    0.72075E-05   -0.87196E-06   744   0.170E-02    0.534E-03
DAV:  10    -0.393488887042E+03    0.46020E-06   -0.13597E-05   704   0.105E-02    0.536E-03
DAV:  11    -0.393488886767E+03    0.27520E-06   -0.60663E-06   600   0.608E-03    0.388E-03
DAV:  12    -0.393488885570E+03    0.11966E-05   -0.15534E-06   600   0.400E-03
   1 F= -.39348889E+03 E0= -.39348889E+03  d E =-.533672E-28
```

```
 k-point     2 :       0.4000   -0.5000   -0.5000
  band No.  band energies     occupation
    121      -1.8068      2.00000
    122      -1.7840      2.00000
    123      -1.7725      2.00000
    124      -1.7490      2.00000
    125      -1.7164      2.00000
    126      -1.6423      1.99999
    127       1.1950      0.00000
    128       1.3005      0.00000
    129       1.3434      0.00000
    130       1.3664      0.00000
    131       1.4527      0.00000
    132       1.5173      0.00000
 k-point     3 :       0.0000    0.0000   -0.5000
  band No.  band energies     occupation
    121      -1.9020      2.00000
    122      -1.8966      2.00000
    123      -1.8737      2.00000
    124      -1.7982      2.00000
    125      -1.7755      2.00000
    126      -1.7568      2.00000
    127       1.1462      0.00000
    128       1.2950      0.00000
    129       1.3253      0.00000
    130       1.4124      0.00000
    131       1.4374      0.00000
    132       1.5499      0.00000
```
The first 10 valence levels, from the gap outwards: −1.6423 −1.7164 −1.7490 −1.7725 −1.7840 −1.8068 −1.8406 −1.8530 −1.8705 −1.8927

In the supercell's zone the valence edge lies at (0.4, −0.5, −0.5), and the conduction edge at (0, 0, −0.5). The gap at rest is 1.1462 − (−1.6423) = 2.7885 eV, the energy is −393.4889 eV, and the root mean square force 0.009 eV/Å.

Vibrations mix levels that are closer than a phonon's energy, which here reaches 87 meV. So each edge is followed as the mean of a group of levels, cut off at the widest spacing that starts within 87 meV of the edge and ends beyond 35 meV. That is one level for the valence edge, at −1.6423 eV, and one level for the conduction edge, at 1.1462 eV. Their separation at rest is 2.7885 eV, and its change is taken as the gap's shift.

#### Small supercell at 150 K

Pattern 1, forward: 12 cycles, energy −392.2081 eV, root mean square force 0.470 eV/Å.

```
 k-point     2 :       0.4000   -0.5000   -0.5000
  band No.  band energies     occupation
    121      -1.8538      2.00000
    122      -1.8089      2.00000
    123      -1.7890      2.00000
    124      -1.7811      2.00000
    125      -1.7309      2.00000
    126      -1.6729      2.00000
    127       0.3238      0.00000
    128       0.6520      0.00000
    129       0.8447      0.00000
    130       0.8887      0.00000
    131       1.0466      0.00000
    132       1.4061      0.00000
 k-point     3 :       0.0000    0.0000   -0.5000
  band No.  band energies     occupation
    121      -1.9857      2.00000
    122      -1.9392      2.00000
    123      -1.8930      2.00000
    124      -1.8215      2.00000
    125      -1.8109      2.00000
    126      -1.7717      2.00000
    127       0.3007      0.00000
    128       0.6234      0.00000
    129       0.8834      0.00000
    130       0.9698      0.00000
    131       1.0092      0.00000
    132       1.4504      0.00000
```
The first 10 valence levels, from the gap outwards: −1.6729 −1.7309 −1.7811 −1.7890 −1.8089 −1.8538 −1.8764 −1.8969 −1.9249 −1.9466

Pattern 1, reversed: 12 cycles, energy −392.2765 eV, root mean square force 0.516 eV/Å.

```
 k-point     2 :       0.4000   -0.5000   -0.5000
  band No.  band energies     occupation
    121      -1.7588      2.00000
    122      -1.6925      2.00000
    123      -1.6682      2.00000
    124      -1.6505      2.00000
    125      -1.6357      2.00000
    126      -1.5164      1.99999
    127      -0.1817      0.00000
    128       0.6092      0.00000
    129       1.0099      0.00000
    130       1.0300      0.00000
    131       1.2079      0.00000
    132       1.2615      0.00000
 k-point     3 :       0.0000    0.0000   -0.5000
  band No.  band energies     occupation
    121      -1.9380      2.00000
    122      -1.9113      2.00000
    123      -1.8589      2.00000
    124      -1.7088      2.00000
    125      -1.6950      2.00000
    126      -1.6163      2.00000
    127      -0.2013      0.00000
    128       0.5819      0.00000
    129       1.0547      0.00000
    130       1.0760      0.00000
    131       1.2509      0.00000
    132       1.2682      0.00000
```
The first 10 valence levels, from the gap outwards: −1.5164 −1.6357 −1.6505 −1.6682 −1.6925 −1.7588 −1.8273 −1.8780 −1.8988 −1.9351

Pattern 2, forward: 12 cycles, energy −392.2495 eV, root mean square force 0.510 eV/Å.

```
 k-point     2 :       0.4000   -0.5000   -0.5000
  band No.  band energies     occupation
    121      -1.8814      2.00000
    122      -1.8391      2.00000
    123      -1.7969      2.00000
    124      -1.7684      2.00000
    125      -1.6703      2.00000
    126      -1.5452      2.00000
    127       0.5554      0.00000
    128       0.6601      0.00000
    129       0.7549      0.00000
    130       0.7979      0.00000
    131       1.2217      0.00000
    132       1.3264      0.00000
 k-point     3 :       0.0000    0.0000   -0.5000
  band No.  band energies     occupation
    121      -1.9863      2.00000
    122      -1.9477      2.00000
    123      -1.8500      2.00000
    124      -1.8278      2.00000
    125      -1.8087      2.00000
    126      -1.6884      2.00000
    127       0.5095      0.00000
    128       0.6338      0.00000
    129       0.8397      0.00000
    130       0.9268      0.00000
    131       1.2277      0.00000
    132       1.3303      0.00000
```
The first 10 valence levels, from the gap outwards: −1.5452 −1.6703 −1.7684 −1.7969 −1.8391 −1.8814 −1.8977 −1.9184 −1.9412 −1.9582

Pattern 2, reversed: 12 cycles, energy −392.4964 eV, root mean square force 0.369 eV/Å.

```
 k-point     2 :       0.4000   -0.5000   -0.5000
  band No.  band energies     occupation
    121      -1.8060      2.00000
    122      -1.8007      2.00000
    123      -1.7761      2.00000
    124      -1.7606      2.00000
    125      -1.7408      2.00000
    126      -1.4857      0.00011
    127       0.8679      0.00000
    128       0.9072      0.00000
    129       0.9476      0.00000
    130       1.1412      0.00000
    131       1.3007      0.00000
    132       1.3152      0.00000
 k-point     3 :       0.0000    0.0000   -0.5000
  band No.  band energies     occupation
    121      -1.9900      2.00000
    122      -1.9277      2.00000
    123      -1.8555      2.00000
    124      -1.7967      2.00000
    125      -1.7365      2.00000
    126      -1.6950      2.00000
    127       0.8304      0.00000
    128       0.8790      0.00000
    129       0.9508      0.00000
    130       1.2039      0.00000
    131       1.2672      0.00000
    132       1.4117      0.00000
```
The first 10 valence levels, from the gap outwards: −1.4857 −1.7408 −1.7606 −1.7761 −1.8007 −1.8060 −1.8327 −1.8531 −1.8826 −1.8961

| Pattern | Separation, forward (eV) | Reversed (eV) | Their mean (eV) | Less that at rest (meV) | Valence edge's shift (meV) | Conduction edge's shift (meV) |
| --- | --- | --- | --- | --- | --- | --- |
| 1 | 1.9736 | 1.3151 | 1.6443 | −1144.2 | +47.6 | −1096.5 |
| 2 | 2.0547 | 2.3161 | 2.1854 | −603.1 | +126.9 | −476.3 |

The mean shift of the gap is −873.6 meV, with a standard error of 270.5 meV over the 2 patterns.

### Wider groups of levels

Displacements also make the edge's levels repel those a little further out. That narrows the gap in the real crystal too, but a supercell holds only a few of those levels, and one that happens to lie close can push far too hard. In a flat band the outermost level is also just that of the site which the displacements favour most. The mean of a wider group, cut off at the widest spacing between 0.15 and 0.35 eV from the edge, has none of these effects among its own levels, real or not, though it keeps those with deeper ones, and may take in other bands that move differently. Its difference from the edge's own shift is counted as an error. In the main supercell the wide groups have 16 and 2 of the valence and conduction levels, whose means lie 2.9680 eV apart at rest. In the small supercell the wide groups have 10 and 5 of the valence and conduction levels, whose means lie 3.1160 eV apart at rest.

| Supercell | T (K) | Pattern | Separation, forward (eV) | Reversed (eV) | Their mean less that at rest (meV) |
| --- | --- | --- | --- | --- | --- |
| Main | 0 | 1 | 2.6136 | 2.4582 | −432.1 |
| Main | 0 | 2 | 2.5509 | 2.6468 | −369.2 |
| Main | 0 | 3 | 2.7750 | 2.5131 | −323.9 |
| Main | 75 | 1 | 2.4644 | 2.3493 | −561.2 |
| Main | 75 | 2 | 2.5365 | 2.4427 | −478.4 |
| Main | 75 | 3 | 2.7237 | 2.4365 | −387.9 |
| Main | 150 | 1 | 2.2648 | 2.2147 | −728.3 |
| Main | 150 | 2 | 2.3888 | 2.1199 | −713.7 |
| Main | 150 | 3 | 2.5701 | 2.2014 | −582.3 |
| Small | 150 | 1 | 2.5854 | 2.4986 | −574.0 |
| Small | 150 | 2 | 2.6492 | 2.8097 | −386.6 |

### The amplitudes against DFT's forces

The displaced supercells also test the amplitudes. DFT's forces F do the work W = −F·u against the displacements u, which for harmonic motion is twice the energy E above rest. So 2E − W/2 is the quadratic part of DFT's energy, which should equal the potential's harmonic energy, and W/2 − E is the quartic part.

| T (K) | Pattern | Potential's harmonic energy (eV) | E, mean of the pair (eV) | W, mean of the pair (eV) | Quadratic part (eV) | Quartic part (eV) |
| --- | --- | --- | --- | --- | --- | --- |
| 0 | 1 | 0.922 | 0.918 | 1.844 | 0.915 | 0.003 |
| 0 | 2 | 0.922 | 0.931 | 1.876 | 0.924 | 0.007 |
| 0 | 3 | 0.922 | 0.878 | 1.775 | 0.869 | 0.009 |
| 75 | 1 | 1.218 | 1.295 | 2.688 | 1.246 | 0.049 |
| 75 | 2 | 1.218 | 1.423 | 3.089 | 1.301 | 0.122 |
| 75 | 3 | 1.218 | 1.295 | 2.703 | 1.239 | 0.056 |
| 150 | 1 | 1.745 | 2.010 | 4.427 | 1.808 | 0.203 |
| 150 | 2 | 1.745 | 2.406 | 5.737 | 1.944 | 0.462 |
| 150 | 3 | 1.745 | 2.042 | 4.501 | 1.833 | 0.209 |

The mean work over twice the potential's mean harmonic energy is r = 0.993 at 0 K, r = 1.160 at 75 K and r = 1.401 at 150 K. A ratio above 1, from either part, means that DFT's own amplitudes would be smaller. Their squares, and with them the shift, go as 1/√r at 0 K and nearer to 1/r when warm.

### Along molecular dynamics at 300 K

Harmonic displacements can strain bonds that real motion would keep, both because they run in straight lines and because the potential's modes are laid on DFT's positions, which aren't quite its own. As a check, the main supercell was also run by classical Langevin dynamics in PET-MAD at the static lattice, in steps of 3 fs. Every atom was given a mass of 30 u, which leaves classical averages over positions unchanged. This has the potential's full anharmonicity, and no zero-point motion. The shifts are measured from the potential's own structure at rest, which cancels part of its error in the structure. In DFT that structure lies +0.140 eV from the one used above, with a root mean square force of 0.073 eV/Å, and its levels were:

```
 k-point     3 :       0.0000    0.0000   -0.5000
  band No.  band energies     occupation
    247      -1.7723      2.00000
    248      -1.7656      2.00000
    249      -1.7483      2.00000
    250      -1.7382      2.00000
    251      -1.7157      2.00000
    252      -1.5930      1.99994
    253       0.9853      0.00000
    254       1.0331      0.00000
    255       1.1466      0.00000
    256       1.1727      0.00000
    257       1.2790      0.00000
    258       1.3020      0.00000
```
The first 16 valence levels, from the gap outwards: −1.5930 −1.7157 −1.7382 −1.7483 −1.7656 −1.7723 −1.7816 −1.7914 −1.8109 −1.8228 −1.8535 −1.8796 −1.8940 −1.8982 −1.9059 −1.9384

Its gap is 2.5783 eV, −179.3 meV from that of DFT's structure. As above, the valence edge is the mean of 1 and the conduction edge of 2 of its levels, and their separation is 1.0092 − (−1.5930) = 2.6022 eV.

Snapshot 1, at 3 ps:

```
 k-point     3 :       0.0000    0.0000   -0.5000
  band No.  band energies     occupation
    247      -1.6685      2.00000
    248      -1.6541      2.00000
    249      -1.6300      2.00000
    250      -1.5831      2.00000
    251      -1.4989      2.00000
    252      -1.4528      2.00000
    253       0.7876      0.00000
    254       0.8205      0.00000
    255       1.0266      0.00000
    256       1.1135      0.00000
    257       1.1677      0.00000
    258       1.1866      0.00000
```
The first 16 valence levels, from the gap outwards: −1.4528 −1.4989 −1.5831 −1.6300 −1.6541 −1.6685 −1.7068 −1.7327 −1.7477 −1.7719 −1.7798 −1.7904 −1.7988 −1.8263 −1.8362 −1.8550

Snapshot 2, at 4.2 ps:

```
 k-point     3 :       0.0000    0.0000   -0.5000
  band No.  band energies     occupation
    247      -1.7086      2.00000
    248      -1.7016      2.00000
    249      -1.6709      2.00000
    250      -1.6274      2.00000
    251      -1.5829      2.00000
    252      -1.4079      2.00000
    253       0.8987      0.00000
    254       0.9127      0.00000
    255       0.9583      0.00000
    256       0.9894      0.00000
    257       1.1438      0.00000
    258       1.1640      0.00000
```
The first 16 valence levels, from the gap outwards: −1.4079 −1.5829 −1.6274 −1.6709 −1.7016 −1.7086 −1.7363 −1.7560 −1.7768 −1.7950 −1.8024 −1.8292 −1.8381 −1.8638 −1.8915 −1.9025

Snapshot 3, at 5.4 ps:

```
 k-point     3 :       0.0000    0.0000   -0.5000
  band No.  band energies     occupation
    247      -1.7459      2.00000
    248      -1.7138      2.00000
    249      -1.6758      2.00000
    250      -1.6598      2.00000
    251      -1.6317      2.00000
    252      -1.6061      2.00000
    253       0.2409      0.00000
    254       0.6857      0.00000
    255       0.7646      0.00000
    256       0.9840      0.00000
    257       1.0296      0.00000
    258       1.1035      0.00000
```
The first 16 valence levels, from the gap outwards: −1.6061 −1.6317 −1.6598 −1.6758 −1.7138 −1.7459 −1.7692 −1.7750 −1.8186 −1.8369 −1.8742 −1.8952 −1.9099 −1.9217 −1.9396 −1.9484

Snapshot 4, at 6.6 ps:

```
 k-point     3 :       0.0000    0.0000   -0.5000
  band No.  band energies     occupation
    247      -1.7066      2.00000
    248      -1.6569      2.00000
    249      -1.6280      2.00000
    250      -1.6173      2.00000
    251      -1.5940      2.00000
    252      -1.5300      2.00000
    253       0.7954      0.00000
    254       0.8569      0.00000
    255       1.0510      0.00000
    256       1.0949      0.00000
    257       1.1267      0.00000
    258       1.1441      0.00000
```
The first 16 valence levels, from the gap outwards: −1.5300 −1.5940 −1.6173 −1.6280 −1.6569 −1.7066 −1.7088 −1.7337 −1.7523 −1.7788 −1.7933 −1.8100 −1.8409 −1.8648 −1.8733 −1.8973

Snapshot 5, at 7.8 ps:

```
 k-point     3 :       0.0000    0.0000   -0.5000
  band No.  band energies     occupation
    247      -1.6660      2.00000
    248      -1.6146      2.00000
    249      -1.5604      2.00000
    250      -1.5336      2.00000
    251      -1.5091      2.00000
    252      -1.4151      2.00000
    253       0.5999      0.00000
    254       0.8033      0.00000
    255       0.8603      0.00000
    256       0.8799      0.00000
    257       1.0275      0.00000
    258       1.0966      0.00000
```
The first 16 valence levels, from the gap outwards: −1.4151 −1.5091 −1.5336 −1.5604 −1.6146 −1.6660 −1.6846 −1.6991 −1.7114 −1.7372 −1.7519 −1.8159 −1.8299 −1.8519 −1.8645 −1.8734

Snapshot 6, at 9 ps:

```
 k-point     3 :       0.0000    0.0000   -0.5000
  band No.  band energies     occupation
    247      -1.6515      2.00000
    248      -1.6011      2.00000
    249      -1.5737      2.00000
    250      -1.5557      2.00000
    251      -1.5040      2.00000
    252      -1.4772      2.00000
    253       0.6642      0.00000
    254       0.7945      0.00000
    255       1.1011      0.00000
    256       1.1428      0.00000
    257       1.2055      0.00000
    258       1.2549      0.00000
```
The first 16 valence levels, from the gap outwards: −1.4772 −1.5040 −1.5557 −1.5737 −1.6011 −1.6515 −1.6762 −1.7030 −1.7125 −1.7415 −1.7586 −1.7741 −1.7881 −1.7969 −1.8460 −1.8671

Snapshot 7, at 10.2 ps:

```
 k-point     3 :       0.0000    0.0000   -0.5000
  band No.  band energies     occupation
    247      -1.6708      2.00000
    248      -1.6372      2.00000
    249      -1.6170      2.00000
    250      -1.5950      2.00000
    251      -1.5574      2.00000
    252      -1.4834      2.00000
    253       0.6355      0.00000
    254       0.8389      0.00000
    255       0.9407      0.00000
    256       1.0072      0.00000
    257       1.0788      0.00000
    258       1.2030      0.00000
```
The first 16 valence levels, from the gap outwards: −1.4834 −1.5574 −1.5950 −1.6170 −1.6372 −1.6708 −1.6813 −1.6863 −1.6964 −1.7146 −1.7310 −1.7721 −1.7975 −1.8061 −1.8167 −1.8295

Snapshot 8, at 11.4 ps:

```
 k-point     3 :       0.0000    0.0000   -0.5000
  band No.  band energies     occupation
    247      -1.6477      2.00000
    248      -1.6331      2.00000
    249      -1.5568      2.00000
    250      -1.5165      2.00000
    251      -1.4920      2.00000
    252      -1.4676      2.00000
    253       0.9169      0.00000
    254       1.0288      0.00000
    255       1.1325      0.00000
    256       1.1661      0.00000
    257       1.1961      0.00000
    258       1.2294      0.00000
```
The first 16 valence levels, from the gap outwards: −1.4676 −1.4920 −1.5165 −1.5568 −1.6331 −1.6477 −1.6535 −1.6725 −1.7203 −1.7285 −1.7522 −1.7611 −1.7794 −1.8046 −1.8163 −1.8199

| Snapshot | Potential's energy above rest (eV) | DFT's (eV) | Valence edge (eV) | Conduction edge (eV) | Shift of their separation (meV) | The same by the wide groups (meV) |
| --- | --- | --- | --- | --- | --- | --- |
| 1 | 3.101 | 3.052 | −1.4528 | 0.8040 | −345.3 | −303.7 |
| 2 | 2.681 | 2.522 | −1.4079 | 0.9057 | −288.6 | −167.2 |
| 3 | 2.691 | 2.588 | −1.6061 | 0.4633 | −532.8 | −557.6 |
| 4 | 2.742 | 2.679 | −1.5300 | 0.8261 | −246.0 | −253.3 |
| 5 | 2.774 | 2.668 | −1.4151 | 0.7016 | −485.5 | −419.5 |
| 6 | 3.126 | 2.935 | −1.4772 | 0.7293 | −395.6 | −397.5 |
| 7 | 3.233 | 3.130 | −1.4834 | 0.7372 | −381.6 | −385.6 |
| 8 | 3.532 | 3.306 | −1.4676 | 0.9728 | −161.7 | −166.8 |

The mean shift is −354.7 meV, with a standard error of 43.2 meV over the 8 snapshots. The wide groups, of 16 and 2 levels, give −331.4 meV, and that difference, the standard error and the difference between the two gaps at rest make an error bar of 185.9 meV in quadrature. DFT's mean energy above rest is 0.96 times the potential's. In the snapshots the root mean square displacements along one axis are 17.4 pm for Be, 51.4 pm for Cl and 44.2 pm for Xe, and the farthest that any atom lies from its site is 2.85 Å.

### Polar waves longer than the supercell

A periodic supercell holds no wave longer than itself, and so misses the long-range field of those longitudinal optical phonons, which binds a free electron and a free hole. That part is added by Fröhlich's model, to lowest order, over a sphere of wave vectors with the volume of the supercell's zone. Its radius is q = (6π²/2565)^(1/3) = 0.2848 Å⁻¹. A phonon of energy ħω and strength s moves an edge of mass m into the gap by s (e²k/π) [(n + 1) arctan(q/k) + (n/2) ln|(q − k)/(q + k)|], where k = √(2mω/ħ), n is its Bose occupation and e² = 14.400 eV Å. The second term, for absorption, works against the first, so this part need not grow on warming. Its singularity at q = k is rounded off over a tenth of k.

The phonons and strengths are the poles of the inverse of the direction-averaged permittivity, from this structure's Born charges, modes at Γ and electronic permittivity, ε∞ = 2.582. Those three are taken from the calculation of the permittivity and Born charges, by perturbation theory and finite displacements. The strengths add up to 0.0589, which is 1/ε∞ less the inverse of the static permittivity. The bands' curvatures are second differences of VASP's r²SCAN levels in the relaxed structure, at each edge and 0.05 Å⁻¹ to either side of it:

| Inverse mass (1/mₑ) | Along x | Along y | Along z |
| --- | --- | --- | --- |
| Holes | 0.331 | 0.021 | 0.005 |
| Electrons | 0.042 | 0.010 | 0.000 |

The masses are the inverses of these, and are capped at 50 electron masses. An inverse mass under 0.1 means that the level moves by under 1 meV over that step, or the wrong way, so it shows little more than that the band is flat there. The formula is averaged over 400 directions d, along each of which the inverse mass is the sum of d²/m over x, y and z.

| Phonon (meV) | Strength s | Hole at 0 K (meV) | Electron at 0 K (meV) | Hole at 75 K (meV) | Electron at 75 K (meV) | Hole at 150 K (meV) | Electron at 150 K (meV) | Hole at 300 K (meV) | Electron at 300 K (meV) |
| --- | --- | --- | --- | --- | --- | --- | --- | --- | --- |
| 1.61 | 0.0005 | 0.2 | 0.3 | 0.7 | 0.9 | 1.3 | 1.6 | 2.5 | 3.1 |
| 1.71 | 0.0008 | 0.4 | 0.5 | 1.2 | 1.5 | 2.1 | 2.6 | 4.0 | 4.8 |
| 2.07 | 0.0012 | 0.6 | 0.9 | 1.7 | 2.0 | 2.9 | 3.4 | 5.5 | 6.1 |
| 2.28 | 0.0009 | 0.4 | 0.7 | 1.1 | 1.4 | 2.0 | 2.2 | 3.6 | 3.8 |
| 2.40 | 0.0002 | 0.1 | 0.1 | 0.2 | 0.2 | 0.3 | 0.4 | 0.6 | 0.7 |
| 2.47 | 0.0001 | 0.1 | 0.1 | 0.2 | 0.2 | 0.3 | 0.3 | 0.6 | 0.6 |
| 2.73 | 0.0002 | 0.1 | 0.2 | 0.2 | 0.3 | 0.4 | 0.4 | 0.7 | 0.7 |
| 3.04 | 0.0002 | 0.1 | 0.1 | 0.2 | 0.2 | 0.3 | 0.3 | 0.6 | 0.5 |
| 3.12 | 0.0002 | 0.1 | 0.2 | 0.2 | 0.3 | 0.4 | 0.4 | 0.7 | 0.5 |
| 3.18 | 0.0008 | 0.5 | 0.7 | 0.8 | 0.9 | 1.4 | 1.3 | 2.4 | 1.9 |
| 3.27 | 0.0002 | 0.1 | 0.2 | 0.3 | 0.3 | 0.4 | 0.4 | 0.7 | 0.6 |
| 3.43 | 0.0010 | 0.6 | 0.9 | 1.0 | 1.1 | 1.6 | 1.4 | 2.8 | 2.1 |
| 3.65 | 0.0001 | 0.1 | 0.1 | 0.1 | 0.1 | 0.2 | 0.2 | 0.4 | 0.2 |
| 3.76 | 0.0005 | 0.3 | 0.4 | 0.5 | 0.5 | 0.7 | 0.6 | 1.2 | 0.7 |
| 3.90 | 0.0004 | 0.2 | 0.3 | 0.4 | 0.4 | 0.5 | 0.4 | 0.9 | 0.5 |
| 3.98 | 0.0006 | 0.4 | 0.5 | 0.6 | 0.6 | 0.9 | 0.6 | 1.4 | 0.8 |
| 4.09 | 0.0001 | 0.1 | 0.1 | 0.1 | 0.1 | 0.2 | 0.1 | 0.3 | 0.2 |
| 4.24 | 0.0001 | 0.1 | 0.1 | 0.1 | 0.1 | 0.2 | 0.1 | 0.3 | 0.1 |
| 4.28 | 0.0006 | 0.3 | 0.5 | 0.5 | 0.5 | 0.7 | 0.5 | 1.2 | 0.5 |
| 4.46 | 0.0004 | 0.2 | 0.3 | 0.3 | 0.3 | 0.4 | 0.3 | 0.7 | 0.2 |
| 4.59 | 0.0004 | 0.2 | 0.4 | 0.3 | 0.3 | 0.5 | 0.3 | 0.8 | 0.2 |
| 4.89 | 0.0009 | 0.6 | 0.8 | 0.8 | 0.7 | 1.1 | 0.5 | 1.6 | 0.2 |
| 5.01 | 0.0002 | 0.1 | 0.2 | 0.2 | 0.1 | 0.2 | 0.1 | 0.3 | 0.0 |
| 5.19 | 0.0004 | 0.2 | 0.3 | 0.3 | 0.3 | 0.4 | 0.2 | 0.6 | 0.0 |
| 5.29 | 0.0008 | 0.5 | 0.7 | 0.6 | 0.6 | 0.8 | 0.3 | 1.2 | −0.1 |
| 5.36 | 0.0005 | 0.3 | 0.5 | 0.4 | 0.4 | 0.5 | 0.2 | 0.7 | −0.1 |
| 5.50 | 0.0003 | 0.2 | 0.3 | 0.2 | 0.2 | 0.3 | 0.1 | 0.4 | −0.1 |
| 5.60 | 0.0009 | 0.6 | 0.9 | 0.7 | 0.6 | 0.9 | 0.3 | 1.3 | −0.4 |
| 5.81 | 0.0004 | 0.3 | 0.4 | 0.3 | 0.3 | 0.4 | 0.1 | 0.5 | −0.2 |
| 5.88 | 0.0002 | 0.1 | 0.2 | 0.1 | 0.1 | 0.2 | 0.0 | 0.2 | −0.1 |
| 5.91 | 0.0006 | 0.4 | 0.5 | 0.4 | 0.4 | 0.5 | 0.1 | 0.7 | −0.4 |
| 6.04 | 0.0001 | 0.1 | 0.1 | 0.1 | 0.1 | 0.1 | 0.0 | 0.2 | −0.1 |
| 6.09 | 0.0004 | 0.3 | 0.3 | 0.3 | 0.2 | 0.3 | 0.1 | 0.5 | −0.3 |
| 6.22 | 0.0001 | 0.1 | 0.1 | 0.1 | 0.1 | 0.1 | 0.0 | 0.2 | −0.1 |
| 6.30 | 0.0011 | 0.8 | 1.1 | 0.9 | 0.8 | 1.1 | 0.2 | 1.4 | −1.0 |
| 6.44 | 0.0001 | 0.1 | 0.1 | 0.1 | 0.1 | 0.1 | 0.0 | 0.1 | −0.1 |
| 6.60 | 0.0003 | 0.2 | 0.3 | 0.2 | 0.2 | 0.3 | 0.0 | 0.3 | −0.3 |
| 6.74 | 0.0005 | 0.4 | 0.5 | 0.4 | 0.3 | 0.4 | 0.1 | 0.6 | −0.5 |
| 6.97 | 0.0007 | 0.5 | 0.7 | 0.5 | 0.4 | 0.6 | 0.1 | 0.7 | −0.7 |
| 7.04 | 0.0007 | 0.5 | 0.7 | 0.5 | 0.5 | 0.6 | 0.1 | 0.7 | −0.7 |
| 7.36 | 0.0020 | 1.5 | 2.0 | 1.5 | 1.4 | 1.7 | 0.3 | 1.9 | −2.0 |
| 7.45 | 0.0006 | 0.5 | 0.6 | 0.5 | 0.4 | 0.5 | 0.1 | 0.6 | −0.6 |
| 7.56 | 0.0018 | 1.3 | 1.8 | 1.4 | 1.2 | 1.5 | 0.3 | 1.7 | −1.7 |
| 7.68 | 0.0002 | 0.1 | 0.2 | 0.2 | 0.1 | 0.2 | 0.0 | 0.2 | −0.2 |
| 7.81 | 0.0004 | 0.3 | 0.4 | 0.3 | 0.3 | 0.3 | 0.1 | 0.4 | −0.4 |
| 7.83 | 0.0001 | 0.1 | 0.1 | 0.1 | 0.1 | 0.1 | 0.0 | 0.1 | −0.1 |
| 8.10 | 0.0005 | 0.4 | 0.5 | 0.4 | 0.4 | 0.4 | 0.1 | 0.5 | −0.4 |
| 8.20 | 0.0006 | 0.4 | 0.6 | 0.4 | 0.4 | 0.5 | 0.1 | 0.5 | −0.5 |
| 8.29 | 0.0002 | 0.1 | 0.2 | 0.1 | 0.1 | 0.2 | 0.0 | 0.2 | −0.2 |
| 8.48 | 0.0019 | 1.5 | 2.0 | 1.5 | 1.5 | 1.6 | 0.5 | 1.7 | −1.6 |
| 8.79 | 0.0005 | 0.4 | 0.5 | 0.4 | 0.4 | 0.4 | 0.1 | 0.4 | −0.4 |
| 9.02 | 0.0007 | 0.6 | 0.8 | 0.6 | 0.6 | 0.6 | 0.2 | 0.6 | −0.5 |
| 9.10 | 0.0002 | 0.2 | 0.2 | 0.2 | 0.2 | 0.2 | 0.1 | 0.2 | −0.1 |
| 9.25 | 0.0008 | 0.7 | 0.9 | 0.7 | 0.7 | 0.7 | 0.3 | 0.7 | −0.5 |
| 9.42 | 0.0019 | 1.5 | 2.0 | 1.6 | 1.6 | 1.6 | 0.7 | 1.6 | −1.2 |
| 9.49 | 0.0003 | 0.3 | 0.3 | 0.3 | 0.3 | 0.3 | 0.1 | 0.3 | −0.2 |
| 9.56 | 0.0019 | 1.5 | 2.0 | 1.5 | 1.6 | 1.6 | 0.7 | 1.6 | −1.1 |
| 9.95 | 0.0013 | 1.1 | 1.4 | 1.1 | 1.1 | 1.1 | 0.6 | 1.1 | −0.7 |
| 10.02 | 0.0002 | 0.2 | 0.2 | 0.2 | 0.2 | 0.2 | 0.1 | 0.2 | −0.1 |
| 10.30 | 0.0002 | 0.1 | 0.2 | 0.1 | 0.1 | 0.1 | 0.1 | 0.1 | −0.1 |
| 10.38 | 0.0001 | 0.1 | 0.1 | 0.1 | 0.1 | 0.1 | 0.1 | 0.1 | 0.0 |
| 11.07 | 0.0018 | 1.5 | 1.9 | 1.5 | 1.6 | 1.5 | 1.0 | 1.4 | −0.4 |
| 11.49 | 0.0005 | 0.4 | 0.6 | 0.4 | 0.5 | 0.4 | 0.3 | 0.4 | −0.1 |
| 11.56 | 0.0005 | 0.4 | 0.5 | 0.4 | 0.5 | 0.4 | 0.3 | 0.4 | −0.1 |
| 11.97 | 0.0003 | 0.3 | 0.3 | 0.3 | 0.3 | 0.3 | 0.2 | 0.3 | 0.0 |
| 12.32 | 0.0002 | 0.2 | 0.2 | 0.2 | 0.2 | 0.2 | 0.1 | 0.1 | 0.0 |
| 12.38 | 0.0002 | 0.2 | 0.3 | 0.2 | 0.2 | 0.2 | 0.2 | 0.2 | 0.0 |
| 12.54 | 0.0025 | 2.1 | 2.7 | 2.1 | 2.4 | 2.0 | 1.7 | 1.9 | 0.2 |
| 12.91 | 0.0001 | 0.1 | 0.1 | 0.1 | 0.1 | 0.1 | 0.1 | 0.1 | 0.0 |
| 13.70 | 0.0002 | 0.1 | 0.2 | 0.1 | 0.2 | 0.1 | 0.1 | 0.1 | 0.0 |
| 13.90 | 0.0005 | 0.4 | 0.5 | 0.4 | 0.5 | 0.4 | 0.4 | 0.4 | 0.1 |
| 14.27 | 0.0003 | 0.2 | 0.3 | 0.2 | 0.3 | 0.2 | 0.2 | 0.2 | 0.1 |
| 14.46 | 0.0005 | 0.4 | 0.6 | 0.4 | 0.5 | 0.4 | 0.4 | 0.4 | 0.2 |
| 15.54 | 0.0016 | 1.4 | 1.8 | 1.4 | 1.7 | 1.4 | 1.5 | 1.3 | 0.8 |
| 52.15 | 0.0001 | 0.1 | 0.1 | 0.1 | 0.1 | 0.1 | 0.1 | 0.1 | 0.1 |
| 61.41 | 0.0008 | 0.9 | 1.0 | 0.9 | 1.0 | 0.9 | 1.0 | 0.8 | 1.0 |
| 61.69 | 0.0083 | 9.3 | 10.3 | 9.3 | 10.3 | 9.3 | 10.3 | 9.0 | 10.2 |
| 61.98 | 0.0003 | 0.4 | 0.4 | 0.4 | 0.4 | 0.4 | 0.4 | 0.4 | 0.4 |
| 62.86 | 0.0004 | 0.5 | 0.5 | 0.5 | 0.5 | 0.5 | 0.5 | 0.4 | 0.5 |
| 76.57 | 0.0014 | 1.6 | 1.7 | 1.6 | 1.7 | 1.6 | 1.7 | 1.5 | 1.7 |
| 77.47 | 0.0035 | 4.0 | 4.4 | 4.0 | 4.4 | 4.0 | 4.4 | 3.9 | 4.4 |
| Sum | 0.0589 | 48.8 | 61.8 | 55.7 | 58.9 | 64.6 | 50.1 | 82.1 | 30.7 |

Both edges move into the gap, so its shift is minus their sum. A band isn't parabolic over the whole sphere, so the sum is repeated with every mass halved and doubled, and the larger change is its error bar.

| T (K) | Shift of the gap (meV) | With the masses halved | Doubled | Error bar |
| --- | --- | --- | --- | --- |
| 0 | −110.5 | −95.9 | −123.3 | 14.6 |
| 75 | −114.6 | −113.0 | −114.6 | 1.7 |
| 150 | −114.7 | −135.4 | −98.4 | 20.7 |
| 300 | −112.8 | −180.3 | −64.2 | 67.5 |

Fröhlich's coupling constant, the sum of s e²k/2ħω averaged over directions, is 8.38 for holes and 13.94 for electrons with these masses. The carriers' calculation uses its own bands' thermally averaged masses and one effective phonon, so its constants differ.

### Thermal expansion

The expansion hasn't been calculated up to these temperatures, so the shifts are at a fixed lattice.

### Error bars and the sum

The sampling error is the standard error over the patterns. The error from the choice of levels is the difference from the wide groups' mean shifts, of −375.1 meV at 0 K, −475.8 meV at 75 K and −674.8 meV at 150 K. The error from the size is the difference between the two supercells' wide groups at 150 K, |−674.8 − (−480.3)| = 194.4 meV, or that difference's standard error of 104.6 meV if it is more. It includes the smaller supercell's sampling noise and its coarser sum over the electrons' wave vectors, and tests no direction in which the two are equally long. At another temperature it is multiplied by the ratio of the wide groups' shifts, capped at 2. The error from the amplitudes is the shift times |1/√r − 1| at 0 K, and times |1/r − 1| above.

| T (K) | Sampling (meV) | Choice of levels (meV) | Supercell's size, by the wider groups (meV) | Amplitudes (meV) | In quadrature (meV) | DFT's restoring work over the harmonic one |
| --- | --- | --- | --- | --- | --- | --- |
| 0 | 32.9 | 2.7 | 108.1 | 1.4 | 113.0 | 0.99 |
| 75 | 50.6 | 4.6 | 137.1 | 66.3 | 160.5 | 1.16 |
| 150 | 62.9 | 23.4 | 194.4 | 199.8 | 286.8 | 1.40 |

The parts add up as follows, and their bars in quadrature.

| T (K) | In the supercell (meV) | By longer polar waves (meV) | In all (meV) |
| --- | --- | --- | --- |
| 0 | −378 ± 113 | −111 ± 15 | −489 ± 114 |
| 75 | −480 ± 161 | −115 ± 2 | −595 ± 161 |
| 150 | −698 ± 287 | −115 ± 21 | −813 ± 288 |
| 300, by classical dynamics | −355 ± 186 | −113 ± 67 | −468 ± 198 |

Between 75 and 150 K the slope is (−813 − (−595))/75 = −2.907 meV/K. The patterns' own slopes in the supercell are −2.231, −3.873 and −2.604 meV/K, with a standard error of 0.497. The errors from the levels, the size and the amplitudes change between those temperatures by 0.250, 0.764 and 1.781 meV/K, and all four in quadrature give ±2.016 meV/K.

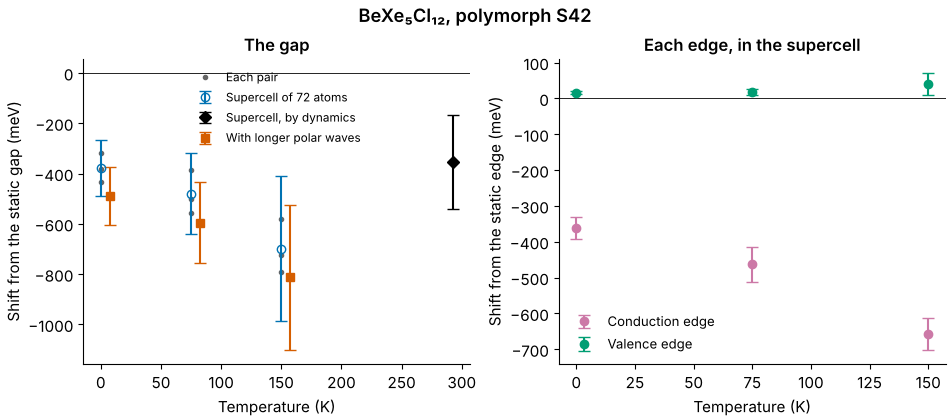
The gap's shift from its value with the atoms at rest, with its error bars (left), and each edge's shift in the main supercell, with its standard error (right). Points of one temperature are set a little apart. The diamond is measured from the potential's own structure at rest.

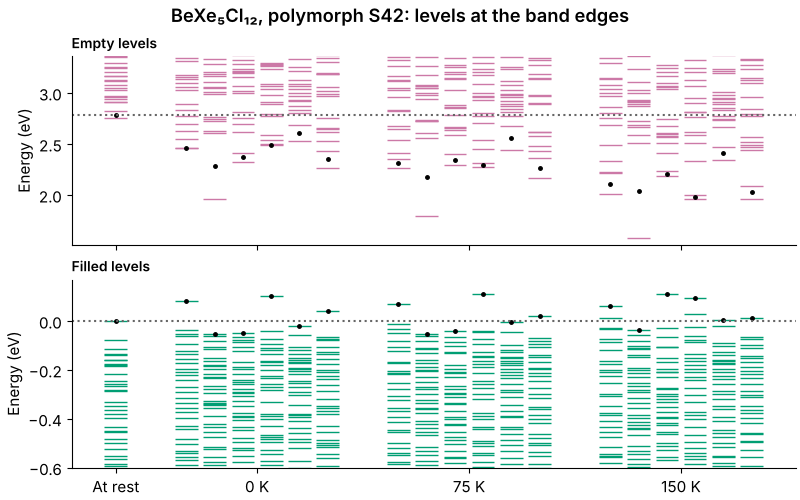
The levels at each band edge's wave vector in the main supercell, at rest and in each displaced arrangement that is used, measured from the highest filled level at rest. Black dots are the means that stand for the edges, and the dotted lines are those at rest.

### Limits

No bar covers the functional's error in the coupling. Self-trapping and spin–orbit coupling are left out. Each edge is followed at one wave vector, and another may pass it.

The valence edge lies among many close levels, so its outermost ones pick out whichever sites the displacements favour. Reversal doesn't cancel that, and it grows with the supercell. Its wider group moves by +14, +13 and +17 meV, which that edge's standard errors don't cover, and the error from the choice of levels is one-sided, towards a smaller shift.

3 of the supercell's 213 modes are imaginary or under 0.25 THz in the potential. They are given no amplitude, so their part of the harmonic shift is missing and no bar covers it.

The phonons are those of the potential's own structure, whose atoms lie up to 0.32 Å from DFT's.

At 150 K DFT's restoring work is over 1.25 times the harmonic one. The amplitudes' error is then one-sided, towards a smaller shift.

The row by dynamics has 8 snapshots of the potential's anharmonic motion, in which DFT's energy above rest is 0.96 times the potential's and atoms lie up to 2.85 Å from their sites. It is measured from the potential's own structure, whose gap is 2.578 eV and on which DFT's root mean square force is 0.07 eV/Å. Its bar covers that gap's difference from DFT's structure's, sampling and the choice of levels. It lacks the supercell's zero-point motion, so it can't be set against the row at 0 K.

Fröhlich's coupling constant is 8.4 for holes and 13.9 for electrons, from the masses at the very edges and summed over all polar phonons (thermally averaged masses and one effective phonon, as used for mobility, give other values). The longer polar waves are taken only to lowest order, which no bar covers.

The longer polar waves' part is for a free electron and a free hole, and would be smaller for a bound pair. Its bar is from halving and doubling the masses.

Thermal expansion is left out.

Harmonic motion would pass 25 pm at 300 K, so no harmonic displacements were made above 150 K.

### Wall time and hardware

Phonons by finite displacements in PET-MAD, supercells of 72 and 36 atoms: 94 s of wall time on 16 virtual x86-64 CPUs (AMD EPYC), loading included
Molecular dynamics in PET-MAD, 72 atoms, 3800 steps: 913 s of wall time on 16 virtual x86-64 CPUs (Intel(R) Xeon(R) Processor), loading included

Further known sources of error: a numerical error that none of the above covers.

## Ion migration in BeXe5Cl12, polymorph S42

Barriers to a vacancy's hops by the climbing-image nudged elastic band, in a learned interatomic potential that is given the cell's charge. It asks whether any ion moves easily enough to conduct. Only single vacancies are followed. Interstitials, the cost of making a vacancy, its trapping by dopants, grain boundaries and electronic conduction are left out, and the nuclei are classical. No run with vacancies was made. One hop of Cl was checked in DFT.

### The cell

The hops below are between the numbered atoms of the cell as the potential relaxed it.

Relaxed again in the learned potential, the cell has 36 atoms, with a = 5.156, b = 15.365 and c = 17.431 Å, α = 73.3°, β = 85.7° and γ = 89.4°. Its volume is 36.636 Å³ per atom, 2.8% more than in r²SCAN+rVV10. This is the smallest cell with its shortest edges, and all directions below refer to it.

(This table is printed above, under “Molecular dynamics of BeXe5Cl12, polymorph S42”.)

### Hops of a Cl vacancy

Taking out one Cl ion leaves a cell of charge +1, by the nominal charges, and that was given to the potential. The box was 3×1×1 cells, with 108 sites and a width of 14.7 Å. All energies are differences at one charge. In P1 the cell's 24 Cl sites are of 24 kinds, with 250 distinct hops of up to 6.5 Å. The shortest, and any others needed to join the sites, were calculated, 48 in all. A longer hop, or a way through another element's sites, can be easier, so the barriers below are upper bounds in that respect.

For each hop both ends were relaxed, and a band of seven images between them was relaxed with its highest image climbing to the saddle, until no nudged force was over 0.03 eV/Å. Each band follows, with the moving ion's fractional coordinates. Energies are measured from the lowest point of all the bands, which is the vacancy's lowest form and can lie between two sites. A band can settle on a ridge or fail to converge, so those that failed, and those within 0.25 eV of the highest crossing, were tried twice more from other starts. The lowest is kept.

In hops 7 and 10 the ends merged: once they were relaxed, no atom differed by 0.5 Å between them. There is then no real hop, since the two sites share one split vacancy, and such a pair counts as joined.

Hop 1 takes the ion from the site of atom 26 in cell [0 0 0] to that of atom 25. At the highest image its neighbours are Cl at 3.53, Cl at 3.62, Cl at 3.67, Xe at 3.72, Cl at 3.79, Cl at 3.88 Å.

| Path (Å) | x | y | z | Energy (eV) |
| --- | --- | --- | --- | --- |
| 0.00 | 0.185 | 0.361 | 0.688 | 1.118 |
| 0.34 | 0.203 | 0.365 | 0.688 | 1.115 |
| 0.69 | 0.246 | 0.364 | 0.699 | 1.128 |
| 0.99 | 0.257 | 0.376 | 0.703 | 1.112 |
| 1.29 | 0.278 | 0.382 | 0.708 | 1.092 |
| 1.58 | 0.313 | 0.375 | 0.716 | 1.091 |
| 1.87 | 0.353 | 0.368 | 0.724 | 1.095 |
| 2.16 | 0.396 | 0.363 | 0.732 | 1.099 |
| 2.46 | 0.432 | 0.358 | 0.738 | 1.107 |

Hop 2 takes the ion from the site of atom 24 in cell [1 0 0] to that of atom 23. At the highest image its neighbours are Cl at 2.86, Cl at 3.33, Cl at 3.69, Cl at 3.79, Cl at 3.82, Cl at 3.83 Å.

| Path (Å) | x | y | z | Energy (eV) |
| --- | --- | --- | --- | --- |
| 0.00 | 1.018 | 0.311 | 0.349 | 1.064 |
| 0.25 | 1.003 | 0.306 | 0.350 | 1.057 |
| 0.50 | 0.992 | 0.304 | 0.358 | 1.061 |
| 0.74 | 0.977 | 0.300 | 0.367 | 1.045 |
| 0.99 | 0.956 | 0.292 | 0.371 | 1.020 |
| 1.23 | 0.929 | 0.283 | 0.371 | 1.012 |
| 1.46 | 0.900 | 0.274 | 0.370 | 1.008 |
| 1.69 | 0.870 | 0.267 | 0.369 | 1.005 |
| 1.92 | 0.844 | 0.261 | 0.370 | 1.009 |

Hop 3 takes the ion from the site of atom 10 in cell [0 0 −1] to that of atom 9. At the highest image its neighbours are Cl at 2.86, Cl at 2.92, Cl at 3.24, Xe at 3.76, Cl at 3.97, Cl at 4.04 Å.

| Path (Å) | x | y | z | Energy (eV) |
| --- | --- | --- | --- | --- |
| 0.00 | 0.380 | 0.559 | 0.001 | 0.942 |
| 0.30 | 0.400 | 0.551 | -0.004 | 0.947 |
| 0.58 | 0.421 | 0.543 | -0.010 | 0.934 |
| 0.87 | 0.445 | 0.537 | -0.012 | 0.914 |
| 1.15 | 0.468 | 0.534 | -0.007 | 0.913 |
| 1.43 | 0.493 | 0.531 | -0.003 | 0.907 |
| 1.71 | 0.522 | 0.527 | 0.002 | 0.899 |
| 2.00 | 0.553 | 0.523 | 0.008 | 0.890 |
| 2.28 | 0.581 | 0.520 | 0.013 | 0.888 |

Hop 4 takes the ion from the site of atom 18 in cell [1 0 0] to that of atom 11. At the highest image its neighbours are Cl at 3.24, Xe at 3.48, Cl at 3.83, Cl at 3.88, Xe at 4.03, Xe at 4.07 Å.

| Path (Å) | x | y | z | Energy (eV) |
| --- | --- | --- | --- | --- |
| 0.00 | 1.207 | 0.088 | 0.767 | 1.166 |
| 0.39 | 1.199 | 0.087 | 0.769 | 1.159 |
| 0.78 | 1.169 | 0.102 | 0.774 | 1.187 |
| 1.39 | 1.087 | 0.114 | 0.793 | 1.152 |
| 2.02 | 0.991 | 0.126 | 0.805 | 1.130 |
| 2.65 | 0.928 | 0.144 | 0.811 | 1.111 |
| 3.29 | 0.890 | 0.159 | 0.821 | 1.107 |
| 3.92 | 0.849 | 0.158 | 0.843 | 1.101 |
| 4.54 | 0.840 | 0.164 | 0.851 | 1.102 |

Hop 5 takes the ion from the site of atom 15 in cell [0 0 0] to that of atom 14. At the highest image its neighbours are Cl at 2.82, Cl at 3.15, Xe at 3.46, Cl at 3.68, Cl at 3.89, Cl at 3.93 Å.

| Path (Å) | x | y | z | Energy (eV) |
| --- | --- | --- | --- | --- |
| 0.00 | 0.761 | 0.849 | 0.423 | 0.976 |
| 0.37 | 0.788 | 0.863 | 0.417 | 0.975 |
| 0.74 | 0.799 | 0.878 | 0.414 | 0.998 |
| 1.11 | 0.831 | 0.886 | 0.420 | 1.046 |
| 1.49 | 0.866 | 0.900 | 0.421 | 1.044 |
| 1.87 | 0.899 | 0.919 | 0.418 | 1.044 |
| 2.25 | 0.928 | 0.937 | 0.409 | 1.066 |
| 2.72 | 0.914 | 0.939 | 0.397 | 1.037 |
| 3.20 | 0.918 | 0.948 | 0.394 | 1.045 |

Hop 6 takes the ion from the site of atom 8 in cell [0 0 0] to that of atom 7. At the highest image its neighbours are Cl at 2.85, Cl at 2.86, Cl at 3.24, Xe at 3.80, Cl at 3.85, Cl at 3.85 Å.

| Path (Å) | x | y | z | Energy (eV) |
| --- | --- | --- | --- | --- |
| 0.00 | 0.273 | 0.082 | 0.492 | 0.811 |
| 0.50 | 0.282 | 0.079 | 0.491 | 0.823 |
| 1.01 | 0.284 | 0.077 | 0.491 | 0.858 |
| 1.52 | 0.283 | 0.079 | 0.489 | 0.922 |
| 2.04 | 0.292 | 0.076 | 0.479 | 0.952 |
| 2.57 | 0.304 | 0.075 | 0.475 | 0.938 |
| 3.09 | 0.312 | 0.073 | 0.475 | 0.898 |
| 3.61 | 0.307 | 0.073 | 0.476 | 0.888 |
| 4.12 | 0.318 | 0.069 | 0.475 | 0.889 |

Hop 8 takes the ion from the site of atom 22 in cell [1 0 0] to that of atom 21. At the highest image its neighbours are Xe at 3.12, Cl at 3.21, Cl at 3.52, Cl at 3.65, Cl at 3.87, Xe at 4.04 Å.

| Path (Å) | x | y | z | Energy (eV) |
| --- | --- | --- | --- | --- |
| 0.00 | 1.259 | 0.790 | 0.606 | 1.010 |
| 0.61 | 1.238 | 0.788 | 0.605 | 1.019 |
| 1.22 | 1.212 | 0.780 | 0.611 | 1.067 |
| 1.82 | 1.158 | 0.771 | 0.623 | 1.111 |
| 2.41 | 1.112 | 0.762 | 0.630 | 1.123 |
| 3.11 | 1.093 | 0.761 | 0.632 | 1.036 |
| 3.83 | 0.983 | 0.749 | 0.639 | 1.042 |
| 4.55 | 0.899 | 0.736 | 0.640 | 0.991 |
| 5.26 | 0.844 | 0.720 | 0.635 | 0.994 |

Hop 9 takes the ion from the site of atom 16 in cell [1 0 0] to that of atom 13. At the highest image its neighbours are Cl at 2.95, Cl at 3.30, Cl at 3.52, Xe at 3.78, Cl at 4.05, Xe at 4.09 Å.

| Path (Å) | x | y | z | Energy (eV) |
| --- | --- | --- | --- | --- |
| 0.00 | 1.144 | 0.709 | 0.840 | 0.960 |
| 0.23 | 1.125 | 0.703 | 0.843 | 0.956 |
| 0.47 | 1.102 | 0.698 | 0.846 | 0.956 |
| 0.70 | 1.078 | 0.693 | 0.848 | 0.955 |
| 0.94 | 1.051 | 0.687 | 0.850 | 0.955 |
| 1.18 | 1.021 | 0.682 | 0.852 | 0.962 |
| 1.42 | 0.992 | 0.684 | 0.854 | 0.980 |
| 1.67 | 0.966 | 0.689 | 0.856 | 0.998 |
| 1.92 | 0.940 | 0.695 | 0.861 | 1.005 |

Hop 11 takes the ion from the site of atom 5 in cell [0 0 0] to that of atom 4. At the highest image its neighbours are Be at 1.94, Be at 1.94, Cl at 3.33, Cl at 3.35, Cl at 3.35, Cl at 3.47 Å. The tries that converged had saddles at 0.235, 0.232 and 0.238 eV.

| Path (Å) | x | y | z | Energy (eV) |
| --- | --- | --- | --- | --- |
| 0.00 | 0.818 | 0.590 | 0.385 | 0.194 |
| 1.08 | 0.817 | 0.555 | 0.387 | 0.194 |
| 2.15 | 0.819 | 0.511 | 0.400 | 0.199 |
| 3.21 | 0.816 | 0.465 | 0.426 | 0.208 |
| 4.26 | 0.807 | 0.432 | 0.463 | 0.214 |
| 5.31 | 0.794 | 0.420 | 0.509 | 0.222 |
| 6.35 | 0.780 | 0.434 | 0.547 | 0.232 |
| 7.54 | 0.769 | 0.461 | 0.575 | 0.200 |
| 8.73 | 0.771 | 0.491 | 0.587 | 0.178 |

Hop 12 takes the ion from the site of atom 6 in cell [0 0 0] to that of atom 3. At the highest image its neighbours are Be at 1.92, Be at 1.92, Cl at 3.20, Cl at 3.20, Cl at 3.44, Cl at 3.52 Å. The tries that converged had saddles at 0.444, 0.454 and 0.466 eV.

| Path (Å) | x | y | z | Energy (eV) |
| --- | --- | --- | --- | --- |
| 0.00 | 0.288 | 0.643 | 0.506 | 0.223 |
| 0.89 | 0.289 | 0.650 | 0.481 | 0.243 |
| 1.78 | 0.295 | 0.646 | 0.453 | 0.309 |
| 2.69 | 0.306 | 0.630 | 0.422 | 0.400 |
| 3.60 | 0.314 | 0.594 | 0.398 | 0.444 |
| 4.54 | 0.314 | 0.546 | 0.402 | 0.400 |
| 5.48 | 0.309 | 0.500 | 0.421 | 0.303 |
| 6.42 | 0.304 | 0.465 | 0.444 | 0.240 |
| 7.37 | 0.302 | 0.440 | 0.464 | 0.220 |

Hop 17 takes the ion from the site of atom 22 in cell [0 −1 0] to that of atom 7. At the highest image its neighbours are Cl at 2.02, Cl at 2.83, Cl at 3.18, Cl at 3.61, Cl at 3.65, Cl at 3.71 Å.

| Path (Å) | x | y | z | Energy (eV) |
| --- | --- | --- | --- | --- |
| 0.00 | 0.088 | -0.095 | 0.575 | 0.811 |
| 1.14 | 0.114 | -0.087 | 0.572 | 0.889 |
| 2.28 | 0.167 | -0.053 | 0.558 | 1.002 |
| 3.41 | 0.113 | -0.066 | 0.563 | 1.073 |
| 4.45 | 0.117 | -0.059 | 0.562 | 0.978 |
| 5.49 | 0.133 | -0.042 | 0.535 | 0.953 |
| 6.52 | 0.260 | -0.049 | 0.522 | 0.993 |
| 7.55 | 0.356 | -0.031 | 0.505 | 0.973 |
| 8.58 | 0.460 | 0.010 | 0.487 | 0.990 |

Hop 18 takes the ion from the site of atom 23 in cell [0 0 0] to that of atom 7. At the highest image its neighbours are Cl at 1.99, Cl at 3.40, Cl at 3.50, Cl at 3.64, Cl at 3.69, Xe at 3.75 Å.

| Path (Å) | x | y | z | Energy (eV) |
| --- | --- | --- | --- | --- |
| 0.00 | 0.688 | 0.202 | 0.405 | 0.812 |
| 0.87 | 0.677 | 0.197 | 0.406 | 0.904 |
| 1.74 | 0.610 | 0.170 | 0.423 | 1.030 |
| 2.62 | 0.594 | 0.156 | 0.429 | 1.003 |
| 3.50 | 0.583 | 0.136 | 0.440 | 1.022 |
| 4.38 | 0.591 | 0.094 | 0.457 | 1.106 |
| 4.99 | 0.564 | 0.067 | 0.470 | 1.094 |
| 5.61 | 0.523 | 0.041 | 0.481 | 1.065 |
| 6.24 | 0.508 | 0.025 | 0.488 | 1.064 |

Hop 19 takes the ion from the site of atom 6 in cell [0 0 0] to that of atom 4. At the highest image its neighbours are Be at 1.83, Be at 3.25, Cl at 3.30, Cl at 3.37, Cl at 3.61, Be at 3.68 Å. The tries that converged had saddles at 0.638, 0.638 and 0.644 eV.

| Path (Å) | x | y | z | Energy (eV) |
| --- | --- | --- | --- | --- |
| 0.00 | 0.294 | 0.633 | 0.503 | 0.197 |
| 0.69 | 0.325 | 0.618 | 0.510 | 0.202 |
| 1.37 | 0.388 | 0.602 | 0.527 | 0.419 |
| 2.04 | 0.478 | 0.600 | 0.539 | 0.597 |
| 2.70 | 0.567 | 0.578 | 0.552 | 0.638 |
| 3.31 | 0.646 | 0.562 | 0.551 | 0.545 |
| 3.93 | 0.710 | 0.537 | 0.556 | 0.279 |
| 4.57 | 0.738 | 0.510 | 0.567 | 0.220 |
| 5.22 | 0.763 | 0.495 | 0.574 | 0.220 |

Hop 20 takes the ion from the site of atom 6 in cell [1 0 0] to that of atom 4. At the highest image its neighbours are Be at 1.82, Cl at 3.34, Cl at 3.35, Be at 3.43, Be at 3.56, Cl at 3.58 Å. The tries that converged had saddles at 0.641, 0.635 and 0.643 eV.

| Path (Å) | x | y | z | Energy (eV) |
| --- | --- | --- | --- | --- |
| 0.00 | 1.281 | 0.633 | 0.504 | 0.202 |
| 0.55 | 1.260 | 0.626 | 0.505 | 0.192 |
| 1.11 | 1.232 | 0.609 | 0.515 | 0.207 |
| 1.69 | 1.175 | 0.592 | 0.531 | 0.397 |
| 2.27 | 1.095 | 0.589 | 0.543 | 0.603 |
| 2.86 | 1.008 | 0.572 | 0.557 | 0.635 |
| 3.64 | 0.903 | 0.553 | 0.556 | 0.535 |
| 4.43 | 0.824 | 0.520 | 0.562 | 0.236 |
| 5.21 | 0.782 | 0.493 | 0.573 | 0.212 |

Hop 21 takes the ion from the site of atom 4 in cell [−1 0 0] to that of atom 3. At the highest image its neighbours are Be at 1.82, Be at 3.25, Cl at 3.28, Cl at 3.29, Cl at 3.36, Be at 3.66 Å. The tries that converged had saddles at 0.722, 0.717 and 0.722 eV.

| Path (Å) | x | y | z | Energy (eV) |
| --- | --- | --- | --- | --- |
| 0.00 | -0.228 | 0.498 | 0.578 | 0.223 |
| 0.68 | -0.198 | 0.487 | 0.564 | 0.238 |
| 1.36 | -0.162 | 0.474 | 0.544 | 0.315 |
| 2.02 | -0.093 | 0.457 | 0.528 | 0.598 |
| 2.68 | -0.006 | 0.443 | 0.521 | 0.717 |
| 3.36 | 0.099 | 0.441 | 0.504 | 0.660 |
| 4.04 | 0.197 | 0.452 | 0.495 | 0.397 |
| 4.73 | 0.265 | 0.453 | 0.475 | 0.210 |
| 5.42 | 0.301 | 0.448 | 0.465 | 0.199 |

Hop 22 takes the ion from the site of atom 5 in cell [−1 0 0] to that of atom 3. At the highest image its neighbours are Be at 1.82, Cl at 3.32, Cl at 3.37, Be at 3.38, Cl at 3.53, Be at 3.64 Å. The tries that converged had saddles at 0.637, 0.643 and 0.653 eV.

| Path (Å) | x | y | z | Energy (eV) |
| --- | --- | --- | --- | --- |
| 0.00 | -0.179 | 0.591 | 0.394 | 0.224 |
| 0.67 | -0.158 | 0.582 | 0.401 | 0.216 |
| 1.34 | -0.131 | 0.556 | 0.412 | 0.271 |
| 2.00 | -0.058 | 0.534 | 0.413 | 0.566 |
| 2.65 | 0.027 | 0.520 | 0.411 | 0.637 |
| 3.41 | 0.130 | 0.499 | 0.426 | 0.589 |
| 4.17 | 0.226 | 0.491 | 0.443 | 0.251 |
| 4.95 | 0.263 | 0.462 | 0.462 | 0.168 |
| 5.73 | 0.290 | 0.448 | 0.470 | 0.178 |

Hop 23 takes the ion from the site of atom 5 in cell [0 0 0] to that of atom 3. At the highest image its neighbours are Be at 1.83, Be at 3.23, Cl at 3.30, Cl at 3.35, Cl at 3.43, Be at 3.60 Å. The tries that converged had saddles at 0.660, 0.656 and 0.659 eV.

| Path (Å) | x | y | z | Energy (eV) |
| --- | --- | --- | --- | --- |
| 0.00 | 0.812 | 0.591 | 0.394 | 0.223 |
| 0.69 | 0.784 | 0.576 | 0.404 | 0.225 |
| 1.38 | 0.751 | 0.550 | 0.416 | 0.271 |
| 2.07 | 0.689 | 0.521 | 0.426 | 0.513 |
| 2.75 | 0.599 | 0.505 | 0.425 | 0.656 |
| 3.46 | 0.493 | 0.486 | 0.439 | 0.604 |
| 4.17 | 0.393 | 0.481 | 0.453 | 0.286 |
| 4.89 | 0.342 | 0.459 | 0.466 | 0.175 |
| 5.61 | 0.307 | 0.448 | 0.468 | 0.183 |

Hop 24 takes the ion from the site of atom 26 in cell [1 0 0] to that of atom 4. At the highest image its neighbours are Be at 2.02, Be at 2.02, Cl at 3.10, Cl at 3.38, Cl at 3.39, Cl at 3.39 Å.

| Path (Å) | x | y | z | Energy (eV) |
| --- | --- | --- | --- | --- |
| 0.00 | 1.183 | 0.346 | 0.696 | 0.198 |
| 0.95 | 1.129 | 0.388 | 0.686 | 0.232 |
| 1.91 | 1.068 | 0.426 | 0.677 | 0.252 |
| 2.88 | 0.992 | 0.450 | 0.664 | 0.189 |
| 3.86 | 0.920 | 0.464 | 0.641 | 0.135 |
| 4.84 | 0.882 | 0.466 | 0.613 | 0.000 |
| 5.85 | 0.874 | 0.468 | 0.605 | 0.362 |
| 6.85 | 0.797 | 0.491 | 0.581 | 1.126 |
| 8.24 | 0.791 | 0.494 | 0.579 | 1.105 |

Hop 25 takes the ion from the site of atom 6 in cell [0 0 0] to that of atom 5. At the highest image its neighbours are Be at 1.82, Cl at 3.30, Cl at 3.31, Cl at 3.33, Be at 3.45, Be at 3.47 Å. The tries that converged had saddles at 0.701, 0.707 and 0.699 eV.

| Path (Å) | x | y | z | Energy (eV) |
| --- | --- | --- | --- | --- |
| 0.00 | 0.278 | 0.631 | 0.511 | 0.177 |
| 0.76 | 0.314 | 0.627 | 0.496 | 0.198 |
| 1.51 | 0.356 | 0.622 | 0.471 | 0.276 |
| 2.25 | 0.450 | 0.626 | 0.448 | 0.611 |
| 2.98 | 0.561 | 0.629 | 0.431 | 0.699 |
| 3.65 | 0.660 | 0.617 | 0.425 | 0.623 |
| 4.32 | 0.743 | 0.603 | 0.419 | 0.307 |
| 4.99 | 0.784 | 0.593 | 0.403 | 0.230 |
| 5.66 | 0.820 | 0.586 | 0.391 | 0.214 |

Hop 26 takes the ion from the site of atom 4 in cell [0 0 0] to that of atom 3. At the highest image its neighbours are Be at 1.82, Cl at 3.32, Cl at 3.34, Be at 3.39, Be at 3.56, Cl at 3.62 Å. The tries that converged had saddles at 0.686, 0.681 and 0.688 eV.

| Path (Å) | x | y | z | Energy (eV) |
| --- | --- | --- | --- | --- |
| 0.00 | 0.774 | 0.496 | 0.578 | 0.222 |
| 0.71 | 0.746 | 0.491 | 0.566 | 0.226 |
| 1.42 | 0.719 | 0.480 | 0.547 | 0.283 |
| 2.12 | 0.646 | 0.463 | 0.534 | 0.583 |
| 2.83 | 0.553 | 0.449 | 0.528 | 0.681 |
| 3.55 | 0.450 | 0.452 | 0.512 | 0.618 |
| 4.28 | 0.361 | 0.460 | 0.493 | 0.280 |
| 5.01 | 0.328 | 0.455 | 0.473 | 0.206 |
| 5.77 | 0.302 | 0.447 | 0.466 | 0.201 |

Hop 27 takes the ion from the site of atom 6 in cell [1 0 0] to that of atom 5. At the highest image its neighbours are Be at 1.82, Cl at 3.32, Cl at 3.35, Be at 3.46, Be at 3.55, Cl at 3.62 Å. The tries that converged had saddles at 0.704, 0.714 and 0.705 eV.

| Path (Å) | x | y | z | Energy (eV) |
| --- | --- | --- | --- | --- |
| 0.00 | 1.290 | 0.632 | 0.509 | 0.176 |
| 0.77 | 1.256 | 0.629 | 0.493 | 0.194 |
| 1.52 | 1.223 | 0.625 | 0.469 | 0.274 |
| 2.27 | 1.134 | 0.633 | 0.448 | 0.630 |
| 3.01 | 1.028 | 0.635 | 0.430 | 0.704 |
| 3.67 | 0.938 | 0.622 | 0.424 | 0.632 |
| 4.33 | 0.863 | 0.606 | 0.419 | 0.316 |
| 5.00 | 0.836 | 0.594 | 0.402 | 0.234 |
| 5.67 | 0.813 | 0.586 | 0.389 | 0.216 |

Hop 28 takes the ion from the site of atom 13 in cell [−1 0 0] to that of atom 10. At the highest image its neighbours are Cl at 2.01, Cl at 2.93, Cl at 3.35, Cl at 3.83, Xe at 3.88, Cl at 3.88 Å.

| Path (Å) | x | y | z | Energy (eV) |
| --- | --- | --- | --- | --- |
| 0.00 | -0.144 | 0.700 | 0.876 | 0.888 |
| 0.89 | -0.039 | 0.670 | 0.893 | 0.895 |
| 1.79 | 0.069 | 0.650 | 0.919 | 0.908 |
| 2.69 | 0.183 | 0.650 | 0.923 | 0.834 |
| 3.60 | 0.204 | 0.640 | 0.934 | 0.774 |
| 4.51 | 0.166 | 0.633 | 0.930 | 0.865 |
| 5.43 | 0.224 | 0.614 | 0.949 | 1.010 |
| 6.35 | 0.289 | 0.598 | 0.959 | 1.026 |
| 7.92 | 0.391 | 0.587 | 0.971 | 0.961 |

Hop 29 takes the ion from the site of atom 24 in cell [0 0 0] to that of atom 19. At the highest image its neighbours are Cl at 1.99, Cl at 3.44, Cl at 3.51, Cl at 3.51, Cl at 3.55, Cl at 3.69 Å.

| Path (Å) | x | y | z | Energy (eV) |
| --- | --- | --- | --- | --- |
| 0.00 | 0.088 | 0.309 | 0.330 | 0.854 |
| 0.86 | 0.128 | 0.329 | 0.324 | 0.901 |
| 1.72 | 0.196 | 0.360 | 0.310 | 0.950 |
| 2.58 | 0.214 | 0.378 | 0.304 | 0.903 |
| 3.43 | 0.243 | 0.389 | 0.300 | 0.958 |
| 4.28 | 0.348 | 0.388 | 0.290 | 1.063 |
| 4.97 | 0.434 | 0.394 | 0.284 | 1.029 |
| 5.67 | 0.515 | 0.415 | 0.274 | 1.005 |
| 6.38 | 0.604 | 0.439 | 0.268 | 1.008 |

Hop 30 takes the ion from the site of atom 15 in cell [0 0 0] to that of atom 6. At the highest image its neighbours are Cl at 2.66, Cl at 3.13, Xe at 3.67, Cl at 3.70, Be at 3.77, Cl at 3.78 Å.

| Path (Å) | x | y | z | Energy (eV) |
| --- | --- | --- | --- | --- |
| 0.00 | 0.737 | 0.823 | 0.446 | 0.219 |
| 0.94 | 0.685 | 0.805 | 0.458 | 0.220 |
| 1.90 | 0.590 | 0.787 | 0.464 | 0.288 |
| 2.84 | 0.469 | 0.756 | 0.483 | 2.418 |
| 3.66 | 0.410 | 0.716 | 0.487 | 2.329 |
| 4.48 | 0.404 | 0.688 | 0.472 | 1.863 |
| 5.31 | 0.320 | 0.660 | 0.472 | 1.517 |
| 6.16 | 0.298 | 0.641 | 0.494 | 1.058 |
| 7.01 | 0.291 | 0.634 | 0.504 | 1.046 |

Hop 31 takes the ion from the site of atom 12 in cell [1 0 0] to that of atom 9. At the highest image its neighbours are Cl at 2.01, Cl at 2.91, Cl at 3.15, Cl at 3.51, Xe at 3.67, Cl at 3.70 Å.

| Path (Å) | x | y | z | Energy (eV) |
| --- | --- | --- | --- | --- |
| 0.00 | 1.126 | 0.361 | 0.123 | 0.947 |
| 1.75 | 1.065 | 0.377 | 0.127 | 0.908 |
| 3.50 | 0.858 | 0.437 | 0.098 | 0.923 |
| 5.26 | 0.817 | 0.447 | 0.088 | 0.899 |
| 7.02 | 0.815 | 0.405 | 0.102 | 0.910 |
| 8.79 | 0.748 | 0.424 | 0.099 | 0.856 |
| 10.56 | 0.736 | 0.440 | 0.091 | 0.894 |
| 12.32 | 0.637 | 0.482 | 0.059 | 1.015 |
| 13.71 | 0.591 | 0.494 | 0.050 | 1.001 |

Hop 32 takes the ion from the site of atom 15 in cell [0 −1 0] to that of atom 7. At the highest image its neighbours are Cl at 2.02, Cl at 2.79, Cl at 3.16, Cl at 3.31, Cl at 3.79, Xe at 3.92 Å.

| Path (Å) | x | y | z | Energy (eV) |
| --- | --- | --- | --- | --- |
| 0.00 | 0.588 | -0.078 | 0.460 | 0.811 |
| 0.90 | 0.649 | -0.058 | 0.460 | 0.836 |
| 1.79 | 0.669 | -0.038 | 0.460 | 0.888 |
| 2.69 | 0.626 | -0.032 | 0.469 | 0.936 |
| 3.60 | 0.590 | -0.015 | 0.469 | 0.986 |
| 4.52 | 0.509 | 0.006 | 0.481 | 1.045 |
| 5.45 | 0.486 | 0.019 | 0.485 | 1.053 |
| 6.04 | 0.506 | 0.020 | 0.477 | 1.044 |
| 6.63 | 0.508 | 0.020 | 0.477 | 1.040 |

Hop 33 takes the ion from the site of atom 25 in cell [0 0 0] to that of atom 11. At the highest image its neighbours are Cl at 1.99, Cl at 3.48, Cl at 3.61, Cl at 3.67, Xe at 3.68, Xe at 3.90 Å.

| Path (Å) | x | y | z | Energy (eV) |
| --- | --- | --- | --- | --- |
| 0.00 | 0.499 | 0.323 | 0.764 | 1.165 |
| 1.08 | 0.533 | 0.306 | 0.764 | 1.170 |
| 2.16 | 0.599 | 0.263 | 0.765 | 1.222 |
| 3.49 | 0.545 | 0.265 | 0.758 | 1.122 |
| 4.84 | 0.596 | 0.239 | 0.776 | 1.153 |
| 6.18 | 0.675 | 0.216 | 0.791 | 1.070 |
| 7.52 | 0.775 | 0.187 | 0.800 | 1.079 |
| 8.85 | 0.840 | 0.155 | 0.822 | 1.095 |
| 10.18 | 0.877 | 0.136 | 0.839 | 1.119 |

Hop 35 takes the ion from the site of atom 24 in cell [0 0 0] to that of atom 20. At the highest image its neighbours are Cl at 1.99, Cl at 3.64, Cl at 3.70, Xe at 3.73, Cl at 3.74, Cl at 3.79 Å.

| Path (Å) | x | y | z | Energy (eV) |
| --- | --- | --- | --- | --- |
| 0.00 | 0.136 | 0.316 | 0.327 | 0.863 |
| 0.88 | 0.158 | 0.333 | 0.320 | 0.873 |
| 1.76 | 0.214 | 0.363 | 0.308 | 0.958 |
| 2.63 | 0.231 | 0.367 | 0.304 | 0.888 |
| 3.51 | 0.262 | 0.367 | 0.300 | 0.864 |
| 4.36 | 0.268 | 0.404 | 0.288 | 0.921 |
| 5.20 | 0.232 | 0.455 | 0.269 | 0.999 |
| 6.05 | 0.255 | 0.494 | 0.258 | 1.000 |
| 6.91 | 0.291 | 0.516 | 0.246 | 1.007 |

Hop 36 takes the ion from the site of atom 19 in cell [0 0 0] to that of atom 9. At the highest image its neighbours are Cl at 1.99, Cl at 3.08, Cl at 3.45, Cl at 3.64, Cl at 3.71, Xe at 3.73 Å.

| Path (Å) | x | y | z | Energy (eV) |
| --- | --- | --- | --- | --- |
| 0.00 | 0.615 | 0.443 | 0.265 | 0.947 |
| 0.79 | 0.618 | 0.448 | 0.234 | 0.957 |
| 1.59 | 0.621 | 0.459 | 0.197 | 0.961 |
| 2.38 | 0.608 | 0.472 | 0.176 | 0.965 |
| 3.17 | 0.559 | 0.488 | 0.162 | 0.978 |
| 4.25 | 0.484 | 0.503 | 0.154 | 0.848 |
| 5.34 | 0.471 | 0.508 | 0.135 | 0.846 |
| 6.43 | 0.470 | 0.515 | 0.106 | 0.884 |
| 7.53 | 0.460 | 0.520 | 0.088 | 0.853 |

Hop 37 takes the ion from the site of atom 17 in cell [0 0 0] to that of atom 9. At the highest image its neighbours are Cl at 2.01, Cl at 2.83, Cl at 3.10, Cl at 3.44, Cl at 3.67, Xe at 3.72 Å.

| Path (Å) | x | y | z | Energy (eV) |
| --- | --- | --- | --- | --- |
| 0.00 | 0.812 | 0.280 | 0.149 | 0.948 |
| 1.48 | 0.719 | 0.319 | 0.135 | 0.918 |
| 2.97 | 0.654 | 0.384 | 0.108 | 0.890 |
| 4.45 | 0.742 | 0.435 | 0.095 | 0.862 |
| 5.92 | 0.687 | 0.454 | 0.082 | 0.917 |
| 7.37 | 0.605 | 0.494 | 0.052 | 0.991 |
| 8.81 | 0.625 | 0.508 | 0.039 | 1.004 |
| 9.73 | 0.615 | 0.498 | 0.046 | 0.997 |
| 10.66 | 0.618 | 0.495 | 0.051 | 1.000 |

Hop 39 takes the ion from the site of atom 22 in cell [1 0 0] to that of atom 15. At the highest image its neighbours are Cl at 1.99, Cl at 3.67, Cl at 3.81, Xe at 3.92, Xe at 3.96, Cl at 4.05 Å.

| Path (Å) | x | y | z | Energy (eV) |
| --- | --- | --- | --- | --- |
| 0.00 | 1.168 | 0.828 | 0.587 | 1.045 |
| 2.24 | 0.917 | 0.835 | 0.519 | 0.961 |
| 4.48 | 1.111 | 0.839 | 0.544 | 0.997 |
| 6.74 | 1.101 | 0.848 | 0.498 | 1.154 |
| 9.01 | 1.075 | 0.869 | 0.432 | 1.255 |
| 11.28 | 0.975 | 0.886 | 0.397 | 1.317 |
| 14.86 | 0.930 | 0.862 | 0.456 | 0.307 |
| 18.44 | 0.970 | 0.819 | 0.536 | 0.128 |
| 22.01 | 0.830 | 0.835 | 0.480 | 0.992 |

Hop 43 takes the ion from the site of atom 23 in cell [0 0 0] to that of atom 19. At the highest image its neighbours are Cl at 2.02, Cl at 2.81, Cl at 3.47, Cl at 3.55, Cl at 3.62, Cl at 3.68 Å.

| Path (Å) | x | y | z | Energy (eV) |
| --- | --- | --- | --- | --- |
| 0.00 | 0.750 | 0.224 | 0.379 | 0.852 |
| 0.71 | 0.715 | 0.242 | 0.370 | 0.913 |
| 1.43 | 0.688 | 0.275 | 0.360 | 0.908 |
| 2.14 | 0.708 | 0.314 | 0.347 | 0.841 |
| 2.86 | 0.744 | 0.348 | 0.327 | 0.816 |
| 3.57 | 0.748 | 0.366 | 0.320 | 0.851 |
| 4.29 | 0.739 | 0.379 | 0.315 | 0.944 |
| 5.01 | 0.666 | 0.406 | 0.300 | 1.068 |
| 6.14 | 0.610 | 0.430 | 0.281 | 1.062 |

Hop 44 takes the ion from the site of atom 22 in cell [0 0 0] to that of atom 6. At the highest image its neighbours are Be at 2.02, Be at 2.02, Cl at 3.11, Cl at 3.37, Cl at 3.39, Cl at 3.39 Å.

| Path (Å) | x | y | z | Energy (eV) |
| --- | --- | --- | --- | --- |
| 0.00 | 0.178 | 0.822 | 0.591 | 0.219 |
| 1.30 | 0.225 | 0.786 | 0.566 | 0.213 |
| 2.60 | 0.241 | 0.739 | 0.532 | 0.233 |
| 3.90 | 0.212 | 0.682 | 0.504 | 0.137 |
| 5.21 | 0.208 | 0.658 | 0.495 | 0.063 |
| 6.51 | 0.195 | 0.645 | 0.524 | 0.343 |
| 7.82 | 0.272 | 0.629 | 0.508 | 0.378 |
| 9.12 | 0.297 | 0.634 | 0.505 | 0.404 |
| 10.42 | 0.301 | 0.635 | 0.504 | 0.994 |

Hop 46 takes the ion from the site of atom 22 in cell [0 −1 0] to that of atom 8. At the highest image its neighbours are Cl at 2.01, Cl at 2.82, Cl at 3.41, Cl at 3.66, Cl at 3.77, Cl at 3.82 Å.

| Path (Å) | x | y | z | Energy (eV) |
| --- | --- | --- | --- | --- |
| 0.00 | 0.126 | -0.106 | 0.565 | 0.895 |
| 1.75 | 0.131 | -0.087 | 0.564 | 1.018 |
| 3.49 | 0.148 | -0.062 | 0.570 | 0.935 |
| 5.22 | 0.182 | -0.057 | 0.562 | 1.038 |
| 6.78 | 0.160 | -0.049 | 0.554 | 0.958 |
| 8.32 | 0.164 | -0.047 | 0.537 | 0.932 |
| 9.87 | 0.181 | -0.062 | 0.565 | 0.926 |
| 11.41 | 0.131 | 0.001 | 0.564 | 0.976 |
| 12.94 | 0.168 | 0.065 | 0.538 | 0.992 |

A hop's forward barrier is its saddle less its start, and its backward one the saddle less its end. The last column is the furthest that any other atom ends from where it began, which is large when the hop rearranges its surroundings.

| Hop | Length (Å) | Start (eV) | Saddle (eV) | End (eV) | Forward (eV) | Back (eV) | Steps | Others move (Å) |
| --- | --- | --- | --- | --- | --- | --- | --- | --- |
| 1 | 1.99 | 1.118 | 1.128 | 1.107 | 0.010 | 0.021 | 45 | 0.39 |
| 2 | 1.99 | 1.064 | 1.064 | 1.009 | 0.000 | 0.054 | 43 | 0.45 |
| 3 | 1.99 | 0.942 | 0.947 | 0.888 | 0.005 | 0.059 | 42 | 0.65 |
| 4 | 1.99 | 1.166 | 1.187 | 1.102 | 0.022 | 0.085 | 110 | 0.47 |
| 5 | 1.99 | 0.976 | 1.066 | 1.045 | 0.090 | 0.021 | 78 | 0.58 |
| 6 | 1.99 | 0.811 | 0.952 | 0.889 | 0.141 | 0.062 | 40 | 1.94 |
| 7 | 1.99 | 0.853 | ends merged | 0.861 |  |  |  | 0.26 |
| 8 | 1.99 | 1.010 | 1.123 | 0.994 | 0.112 | 0.128 | 105 | 1.10 |
| 9 | 1.99 | 0.960 | 1.005 | 1.005 | 0.044 | 0.000 | 56 | 0.44 |
| 10 | 1.99 | 0.999 | ends merged | 1.000 |  |  |  | 0.18 |
| 11 | 3.10 | 0.194 | 0.232 | 0.178 | 0.038 | 0.055 | 140 | 1.21 |
| 12 | 3.11 | 0.223 | 0.444 | 0.220 | 0.221 | 0.224 | 118 | 1.15 |
| 13 | 3.21 | did not converge |  |  |  |  |  |  |
| 14 | 3.30 | did not converge |  |  |  |  |  |  |
| 15 | 3.33 | did not converge |  |  |  |  |  |  |
| 16 | 3.34 | did not converge |  |  |  |  |  |  |
| 17 | 3.36 | 0.811 | 1.073 | 0.990 | 0.262 | 0.083 | 89 | 1.88 |
| 18 | 3.37 | 0.812 | 1.106 | 1.064 | 0.294 | 0.042 | 84 | 1.83 |
| 19 | 3.37 | 0.197 | 0.638 | 0.220 | 0.441 | 0.418 | 70 | 0.94 |
| 20 | 3.38 | 0.202 | 0.635 | 0.212 | 0.432 | 0.423 | 86 | 0.96 |
| 21 | 3.38 | 0.223 | 0.717 | 0.199 | 0.494 | 0.518 | 75 | 1.03 |
| 22 | 3.38 | 0.224 | 0.637 | 0.178 | 0.413 | 0.458 | 85 | 1.03 |
| 23 | 3.38 | 0.223 | 0.656 | 0.183 | 0.433 | 0.473 | 73 | 1.03 |
| 24 | 3.39 | 0.198 | 1.126 | 1.105 | 0.928 | 0.021 | 178 | 0.72 |
| 25 | 3.39 | 0.177 | 0.699 | 0.214 | 0.522 | 0.484 | 78 | 1.10 |
| 26 | 3.39 | 0.222 | 0.681 | 0.201 | 0.459 | 0.480 | 87 | 0.98 |
| 27 | 3.40 | 0.176 | 0.704 | 0.216 | 0.528 | 0.488 | 70 | 1.08 |
| 28 | 3.44 | 0.888 | 1.026 | 0.961 | 0.138 | 0.066 | 143 | 0.99 |
| 29 | 3.48 | 0.854 | 1.063 | 1.008 | 0.209 | 0.055 | 75 | 1.33 |
| 30 | 3.49 | 0.219 | 2.418 | 1.046 | 2.199 | 1.372 | 203 | 0.65 |
| 31 | 3.57 | 0.947 | 1.015 | 1.001 | 0.068 | 0.015 | 391 | 1.17 |
| 32 | 3.58 | 0.811 | 1.053 | 1.040 | 0.241 | 0.012 | 152 | 1.32 |
| 33 | 3.60 | 1.165 | 1.222 | 1.119 | 0.057 | 0.103 | 250 | 0.35 |
| 34 | 3.61 | did not converge |  |  |  |  |  |  |
| 35 | 3.61 | 0.863 | 1.007 | 1.007 | 0.144 | 0.000 | 132 | 0.82 |
| 36 | 3.62 | 0.947 | 0.978 | 0.853 | 0.030 | 0.125 | 120 | 1.36 |
| 37 | 3.62 | 0.948 | 1.004 | 1.000 | 0.055 | 0.004 | 231 | 1.01 |
| 38 | 3.63 | did not converge |  |  |  |  |  |  |
| 39 | 3.66 | 1.045 | 1.317 | 0.992 | 0.272 | 0.325 | 395 | 0.59 |
| 40 | 3.67 | did not converge |  |  |  |  |  |  |
| 41 | 3.69 | did not converge |  |  |  |  |  |  |
| 42 | 3.70 | did not converge |  |  |  |  |  |  |
| 43 | 3.71 | 0.852 | 1.068 | 1.062 | 0.216 | 0.006 | 102 | 1.27 |
| 44 | 3.72 | 0.219 | 0.994 | 0.994 | 0.775 | 0.000 | 212 | 0.94 |
| 45 | 3.72 | did not converge |  |  |  |  |  |  |
| 46 | 3.72 | 0.895 | 1.038 | 0.992 | 0.144 | 0.047 | 387 | 1.11 |
| 47 | 3.73 | did not converge |  |  |  |  |  |  |
| 48 | 3.73 | did not converge |  |  |  |  |  |  |

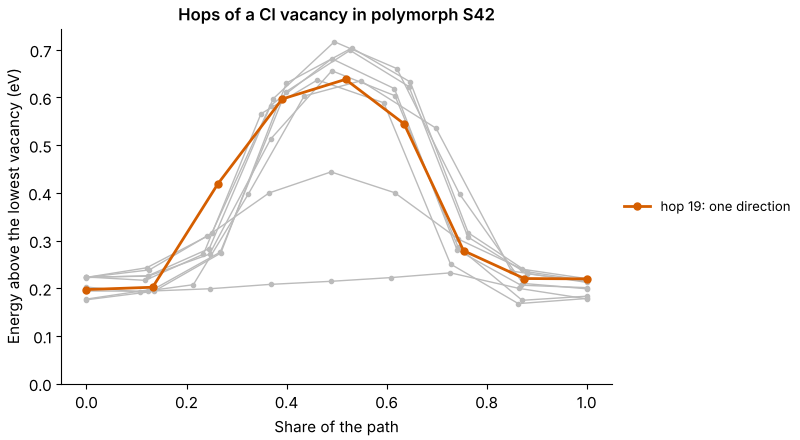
The energy along the ten lowest hops of a Cl vacancy in polymorph S42, with a point for each image of the band. Those whose ends merged are left out. The coloured ones are those that first open a way across the crystal.

The ends also give a vacancy's energy on each kind of site. Where the lowest and highest differ, the vacancy can relax in more than one way.

| Atoms | Lowest end (eV) | Highest end (eV) |
| --- | --- | --- |
| 5 | 0.176 | 0.183 |
| 4 | 0.194 | 0.202 |
| 6 | 0.212 | 0.220 |
| 3 | 0.222 | 0.224 |
| 7 | 0.811 | 0.812 |
| 19 | 0.852 | 0.854 |
| 20 | 0.861 | 0.863 |
| 10 | 0.888 | 0.888 |
| 8 | 0.889 | 0.895 |
| 9 | 0.942 | 0.948 |
| 13 | 0.960 | 0.961 |
| 14 | 0.976 | 0.976 |
| 22 | 0.990 | 0.994 |
| 12 | 0.999 | 1.001 |
| 17 | 1.000 | 1.000 |
| 16 | 1.005 | 1.005 |
| 24 | 1.007 | 1.009 |
| 21 | 1.010 | 1.010 |
| 15 | 1.040 | 1.046 |
| 23 | 1.062 | 1.064 |
| 18 | 1.102 | 1.102 |
| 26 | 1.105 | 1.107 |
| 25 | 1.118 | 1.119 |
| 11 | 1.165 | 1.166 |

An easy hop may only rattle a vacancy between two sites. So the hops and their copies under the symmetry were added in order of their saddles, until they joined a site to its own image in another cell. That saddle, measured from the lowest vacancy, is the barrier to crossing the crystal.

| Crosses | Barrier (eV) | Set by hop |
| --- | --- | --- |
| along [1 0 0] | 0.638 | 19 |

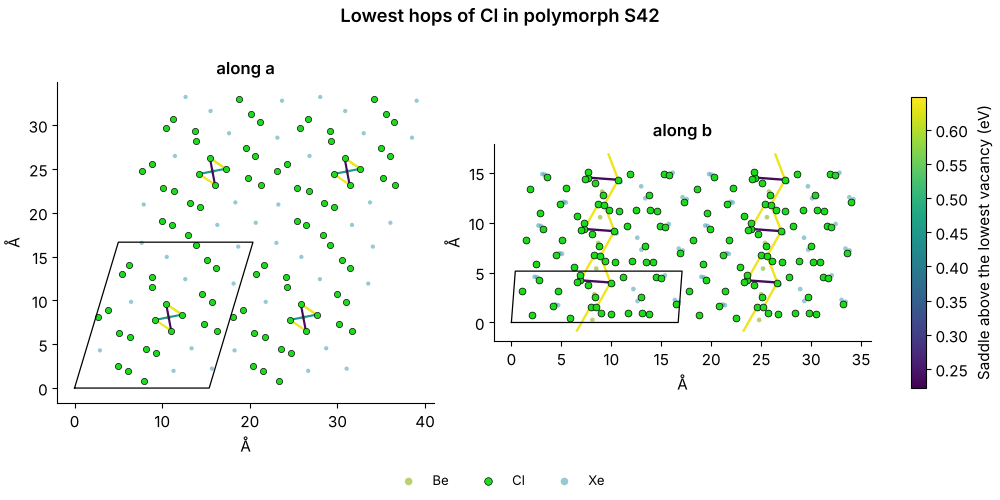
The Cl sites of polymorph S42 (outlined) and the hops between them whose saddles lie at most 0.64 eV above the lowest vacancy, drawn as straight lines and coloured by that height. They cross the crystal along [1 0 0]. The black outline is the smallest cell (a, b, c = 5.16, 15.36, 17.43 Å; α, β, γ = 73°, 86°, 89°), whose axes needn't be the conventional cell's. Hops that overlap in projection may lie at different depths.

A vacancy's strain and charge reach its images, so the limiting hop was found again in 4×2×1 cells (288 sites, 16.6 Å wide). The largest of the changes in a hop's forward barrier, its backward barrier and its saddle's height above the band's lowest point is taken as the error, or 0.01 eV if it's less.

| Hop | The band's energies in the larger box (eV) | Forward and back there (eV) | In the first box (eV) |
| --- | --- | --- | --- |
| 19 | 0.000, 0.004, 0.201, 0.367, 0.406, 0.333, 0.073, 0.019, 0.026 | 0.406, 0.380 | 0.441, 0.418 |

A Cl vacancy crosses the crystal along [1 0 0] over 0.64 ± 0.04 eV. The error is the change in the limiting hop's own barrier in a larger box,
  though a way in more directions may need an earlier row's hop too, and share its error. It leaves out any change in that hop's height above the lowest vacancy, and the potential's own error. The barrier in another direction isn't known, as the bands that would join the sites that way did not converge. Of the 48 bands, 12 did not converge and are left out, so an easier way may exist.

### A check in DFT

Hop 19, which sets a crossing, was found again in 2×1×1 cells (71 atoms, 10.3 Å wide). VASP then gave the energies of its lower end and its saddle in r²SCAN+rVV10, at 600 eV on a 2×1×1 mesh, with the same charge and without relaxing again. The forces that DFT finds there show how far the geometries are from its own.

| Point | Energy (eV) | Gap (eV) | Largest force (eV/Å) | Root mean square (eV/Å) | On the ion (eV/Å) |
| --- | --- | --- | --- | --- | --- |
| Lower end | -777.4653 | 2.70 | 0.190 | 0.110 | 0.167 |
| Saddle | -776.9140 | 2.68 | 0.184 | 0.107 | 0.090 |

In the potential, that box's band has energies of 0.000, 0.001, 0.140, 0.484, 0.553, 0.392, 0.088, 0.032, 0.029 eV, so its barrier is 0.553 − (0.000) = 0.553 eV. DFT's is -776.9140 − (-777.4653) = 0.551 eV.

For one limiting hop in a box of 71 atoms, r²SCAN+rVV10 gives 0.55 eV at the potential's geometries, where the potential gives 0.55. This is the hop's own barrier, from its lower end, which in the first box was 0.44 eV.

### Hops of a Be vacancy

Taking out one Be ion leaves a cell of charge -2, by the nominal charges, and that was given to the potential. The box was 3×1×1 cells, with 108 sites and a width of 14.7 Å. All energies are differences at one charge. In P1 the cell's 2 Be sites are of 2 kinds, with 4 distinct hops of up to 6.5 Å. All were calculated. A longer hop, or a way through another element's sites, can be easier, so the barriers below are upper bounds in that respect.

For each hop both ends were relaxed, and a band of seven images between them was relaxed with its highest image climbing to the saddle, until no nudged force was over 0.03 eV/Å. Each band follows, with the moving ion's fractional coordinates. Energies are measured from the lowest point of all the bands, which is the vacancy's lowest form and can lie between two sites. A band can settle on a ridge or fail to converge, so those that failed, and those within 0.25 eV of the highest crossing, were tried twice more from other starts. The lowest is kept.

Hop 1 takes the ion from the site of atom 2 in cell [0 0 0] to that of atom 1. At the highest image its neighbours are Cl at 1.84, Cl at 1.85, Cl at 2.84, Cl at 2.89, Cl at 3.36, Cl at 3.50 Å. The tries that converged had saddles at 0.538, 0.543 and 0.540 eV.

| Path (Å) | x | y | z | Energy (eV) |
| --- | --- | --- | --- | --- |
| 0.00 | 0.533 | 0.539 | 0.481 | 0.098 |
| 0.56 | 0.531 | 0.537 | 0.481 | 0.090 |
| 1.11 | 0.498 | 0.542 | 0.470 | 0.137 |
| 1.64 | 0.431 | 0.545 | 0.465 | 0.293 |
| 2.15 | 0.343 | 0.543 | 0.468 | 0.538 |
| 2.71 | 0.250 | 0.544 | 0.464 | 0.256 |
| 3.26 | 0.182 | 0.542 | 0.469 | 0.081 |
| 3.80 | 0.137 | 0.538 | 0.479 | 0.005 |
| 4.36 | 0.117 | 0.541 | 0.480 | 0.000 |

Hop 2 takes the ion from the site of atom 2 in cell [−1 0 0] to that of atom 1. At the highest image its neighbours are Cl at 1.85, Cl at 1.85, Cl at 2.79, Cl at 2.84, Cl at 3.48, Cl at 3.55 Å. The tries that converged had saddles at 0.495, 0.485 and 0.495 eV.

| Path (Å) | x | y | z | Energy (eV) |
| --- | --- | --- | --- | --- |
| 0.00 | -0.383 | 0.538 | 0.482 | 0.096 |
| 0.74 | -0.369 | 0.535 | 0.478 | 0.076 |
| 1.47 | -0.353 | 0.537 | 0.477 | 0.085 |
| 2.20 | -0.293 | 0.522 | 0.474 | 0.166 |
| 2.92 | -0.173 | 0.523 | 0.475 | 0.485 |
| 3.48 | -0.076 | 0.519 | 0.476 | 0.195 |
| 4.05 | -0.010 | 0.520 | 0.478 | 0.054 |
| 4.62 | 0.034 | 0.531 | 0.481 | 0.001 |
| 5.20 | 0.040 | 0.531 | 0.481 | 0.001 |

A hop's forward barrier is its saddle less its start, and its backward one the saddle less its end. The last column is the furthest that any other atom ends from where it began, which is large when the hop rearranges its surroundings.

| Hop | Length (Å) | Start (eV) | Saddle (eV) | End (eV) | Forward (eV) | Back (eV) | Steps | Others move (Å) |
| --- | --- | --- | --- | --- | --- | --- | --- | --- |
| 1 | 2.57 | 0.098 | 0.538 | 0.000 | 0.440 | 0.538 | 96 | 0.58 |
| 2 | 2.58 | 0.096 | 0.485 | 0.001 | 0.389 | 0.484 | 116 | 0.91 |
| 3 | 5.16 | did not converge |  |  |  |  |  |  |
| 4 | 5.16 | did not converge |  |  |  |  |  |  |

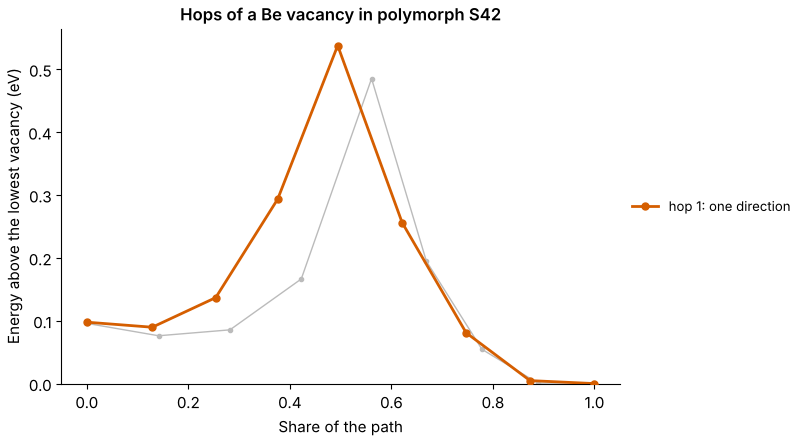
The energy along 2 hops of a Be vacancy in polymorph S42, with a point for each image of the band. The coloured ones are those that first open a way across the crystal.

The ends also give a vacancy's energy on each kind of site. Where the lowest and highest differ, the vacancy can relax in more than one way.

| Atoms | Lowest end (eV) | Highest end (eV) |
| --- | --- | --- |
| 2 | 0.000 | 0.001 |
| 1 | 0.096 | 0.098 |

An easy hop may only rattle a vacancy between two sites. So the hops and their copies under the symmetry were added in order of their saddles, until they joined a site to its own image in another cell. That saddle, measured from the lowest vacancy, is the barrier to crossing the crystal.

| Crosses | Barrier (eV) | Set by hop |
| --- | --- | --- |
| along [1 0 0] | 0.538 | 1 |

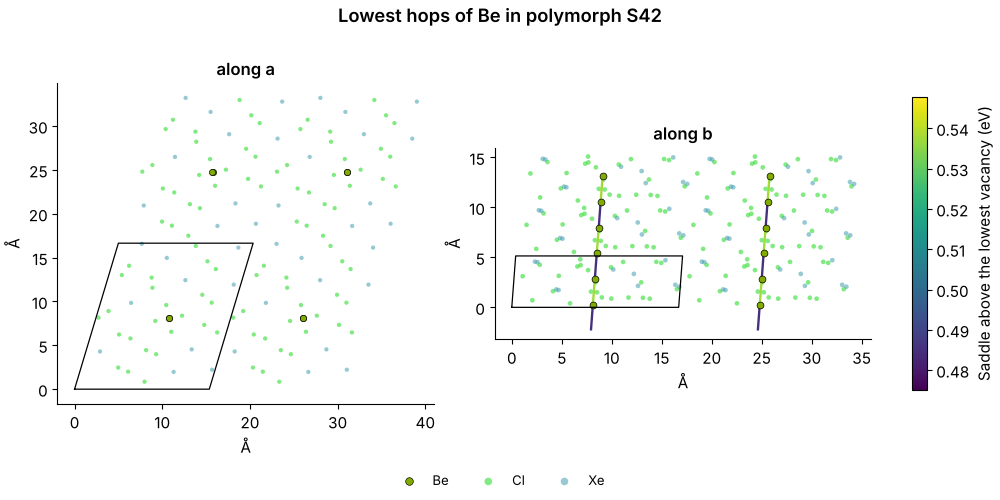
The Be sites of polymorph S42 (outlined) and the hops between them whose saddles lie at most 0.54 eV above the lowest vacancy, drawn as straight lines and coloured by that height. They cross the crystal along [1 0 0]. The black outline is the smallest cell (a, b, c = 5.16, 15.36, 17.43 Å; α, β, γ = 73°, 86°, 89°), whose axes needn't be the conventional cell's. Hops that overlap in projection may lie at different depths.

A vacancy's strain and charge reach its images, so the limiting hop was found again in 4×2×1 cells (288 sites, 16.6 Å wide). The largest of the changes in a hop's forward barrier, its backward barrier and its saddle's height above the band's lowest point is taken as the error, or 0.01 eV if it's less.

| Hop | The band's energies in the larger box (eV) | Forward and back there (eV) | In the first box (eV) |
| --- | --- | --- | --- |
| 1 | 0.000, -0.021, 0.003, 0.079, 0.371, 0.024, -0.046, -0.066, -0.045 | 0.371, 0.416 | 0.440, 0.538 |

A Be vacancy crosses the crystal along [1 0 0] over 0.54 ± 0.12 eV. The error is the change in the limiting hop's own barrier in a larger box,
  though a way in more directions may need an earlier row's hop too, and share its error. It leaves out any change in that hop's height above the lowest vacancy, and the potential's own error. No chain of the hops tried crosses it in another direction. Of the 4 bands, 2 did not converge and are left out, so an easier way may exist.

### Hops of an Xe vacancy

Taking out one Xe ion leaves a cell of charge -2, by the nominal charges, and that was given to the potential. The box was 3×1×1 cells, with 108 sites and a width of 14.7 Å. All energies are differences at one charge. In P1 the cell's 10 Xe sites are of 10 kinds, with 37 distinct hops of up to 6.5 Å. The shortest, and any others needed to join the sites, were calculated, 31 in all. A longer hop, or a way through another element's sites, can be easier, so the barriers below are upper bounds in that respect.

For each hop both ends were relaxed, and a band of seven images between them was relaxed with its highest image climbing to the saddle, until no nudged force was over 0.03 eV/Å. Each band follows, with the moving ion's fractional coordinates. Energies are measured from the lowest point of all the bands, which is the vacancy's lowest form and can lie between two sites. A band can settle on a ridge or fail to converge, so those that failed, and those within 0.25 eV of the highest crossing, were tried twice more from other starts. The lowest is kept.

Hop 3 takes the ion from the site of atom 34 in cell [−1 0 0] to that of atom 32. At the highest image its neighbours are Cl at 3.65, Cl at 3.97, Cl at 4.08, Cl at 4.10, Cl at 4.18, Cl at 4.19 Å.

| Path (Å) | x | y | z | Energy (eV) |
| --- | --- | --- | --- | --- |
| 0.00 | -0.093 | 0.694 | 0.134 | 0.126 |
| 1.38 | -0.054 | 0.692 | 0.146 | 0.170 |
| 2.76 | -0.055 | 0.692 | 0.145 | 0.253 |
| 4.35 | -0.044 | 0.695 | 0.148 | 0.224 |
| 5.95 | -0.037 | 0.698 | 0.150 | 0.166 |
| 7.56 | -0.018 | 0.699 | 0.148 | 0.136 |
| 9.19 | 0.046 | 0.712 | 0.154 | 0.031 |
| 10.83 | 0.203 | 0.752 | 0.210 | 0.049 |
| 12.46 | 0.297 | 0.769 | 0.249 | 0.041 |

Hop 4 takes the ion from the site of atom 31 in cell [0 0 0] to that of atom 27. At the highest image its neighbours are Cl at 3.55, Cl at 3.66, Cl at 3.85, Cl at 3.89, Cl at 4.00, Xe at 4.06 Å.

| Path (Å) | x | y | z | Energy (eV) |
| --- | --- | --- | --- | --- |
| 0.00 | 0.426 | 0.183 | 0.992 | 0.096 |
| 1.16 | 0.499 | 0.212 | 0.989 | 0.122 |
| 2.32 | 0.530 | 0.222 | 0.989 | 0.229 |
| 3.48 | 0.562 | 0.229 | 0.987 | 0.275 |
| 4.65 | 0.598 | 0.242 | 0.989 | 0.649 |
| 5.81 | 0.604 | 0.243 | 0.991 | 0.709 |
| 6.97 | 0.735 | 0.296 | 0.966 | 0.754 |
| 8.12 | 0.823 | 0.356 | 0.939 | 0.734 |
| 9.27 | 0.896 | 0.406 | 0.920 | 0.698 |

Hop 7 takes the ion from the site of atom 29 in cell [0 1 0] to that of atom 28. At the highest image its neighbours are Cl at 3.66, Cl at 3.73, Cl at 3.94, Cl at 4.08, Cl at 4.12, Xe at 4.28 Å.

| Path (Å) | x | y | z | Energy (eV) |
| --- | --- | --- | --- | --- |
| 0.00 | 0.364 | 1.101 | 0.255 | 0.098 |
| 1.61 | 0.465 | 1.073 | 0.255 | 0.073 |
| 3.23 | 0.472 | 1.070 | 0.251 | 0.134 |
| 4.85 | 0.502 | 1.061 | 0.250 | 0.182 |
| 6.73 | 0.468 | 1.076 | 0.247 | 0.072 |
| 8.61 | 0.479 | 1.083 | 0.242 | 0.015 |
| 10.50 | 0.589 | 1.055 | 0.218 | 0.000 |
| 12.38 | 0.771 | 1.009 | 0.169 | 0.063 |
| 14.27 | 0.846 | 0.986 | 0.145 | 0.143 |

Hop 11 takes the ion from the site of atom 32 in cell [0 0 0] to that of atom 28. At the highest image its neighbours are Cl at 3.87, Cl at 3.94, Cl at 4.03, Xe at 4.04, Xe at 4.04, Xe at 4.09 Å. The tries that converged had saddles at 0.385 and 0.176 eV.

| Path (Å) | x | y | z | Energy (eV) |
| --- | --- | --- | --- | --- |
| 0.00 | 0.325 | 0.791 | 0.273 | 0.093 |
| 1.91 | 0.498 | 0.833 | 0.246 | 0.112 |
| 3.82 | 0.470 | 0.826 | 0.249 | 0.086 |
| 5.72 | 0.611 | 0.884 | 0.211 | 0.176 |
| 7.10 | 0.724 | 0.927 | 0.180 | 0.131 |
| 8.48 | 0.758 | 0.941 | 0.170 | 0.119 |
| 9.87 | 0.793 | 0.955 | 0.160 | 0.078 |
| 11.26 | 0.807 | 0.962 | 0.158 | 0.034 |
| 12.64 | 0.854 | 0.969 | 0.140 | 0.078 |

Hop 15 takes the ion from the site of atom 33 in cell [0 0 0] to that of atom 27. At the highest image its neighbours are Cl at 3.68, Cl at 3.80, Cl at 3.94, Cl at 3.94, Xe at 4.00, Cl at 4.01 Å.

| Path (Å) | x | y | z | Energy (eV) |
| --- | --- | --- | --- | --- |
| 0.00 | 0.433 | 0.577 | 0.752 | 0.108 |
| 0.83 | 0.499 | 0.562 | 0.769 | 0.097 |
| 1.64 | 0.594 | 0.534 | 0.793 | 0.126 |
| 2.46 | 0.649 | 0.519 | 0.807 | 0.189 |
| 3.30 | 0.659 | 0.519 | 0.809 | 0.362 |
| 4.12 | 0.668 | 0.516 | 0.810 | 0.384 |
| 4.94 | 0.749 | 0.483 | 0.838 | 0.400 |
| 5.95 | 0.837 | 0.436 | 0.872 | 0.376 |
| 6.97 | 0.925 | 0.391 | 0.895 | 0.352 |

Hop 21 takes the ion from the site of atom 34 in cell [0 0 0] to that of atom 28. At the highest image its neighbours are Xe at 3.96, Xe at 4.04, Xe at 4.06, Xe at 4.26, Cl at 4.43, Cl at 4.57 Å. The tries that converged had saddles at 0.371 and 0.555 eV.

| Path (Å) | x | y | z | Energy (eV) |
| --- | --- | --- | --- | --- |
| 0.00 | 0.884 | 0.684 | 0.115 | 0.044 |
| 1.05 | 0.898 | 0.711 | 0.100 | 0.048 |
| 2.11 | 0.917 | 0.758 | 0.077 | 0.089 |
| 3.18 | 0.925 | 0.817 | 0.064 | 0.165 |
| 4.25 | 0.924 | 0.865 | 0.064 | 0.294 |
| 5.31 | 0.923 | 0.867 | 0.065 | 0.371 |
| 6.59 | 0.906 | 0.936 | 0.085 | 0.313 |
| 7.87 | 0.887 | 0.977 | 0.115 | 0.229 |
| 9.16 | 0.871 | 0.993 | 0.133 | 0.210 |

Hop 24 takes the ion from the site of atom 29 in cell [−1 0 0] to that of atom 29. At the highest image its neighbours are Cl at 3.68, Cl at 3.79, Cl at 3.85, Xe at 4.01, Cl at 4.19, Cl at 4.22 Å.

| Path (Å) | x | y | z | Energy (eV) |
| --- | --- | --- | --- | --- |
| 0.00 | -0.648 | 0.109 | 0.254 | 0.159 |
| 3.22 | -0.340 | 0.077 | 0.236 | 0.276 |
| 6.45 | 0.223 | 0.109 | 0.240 | 0.335 |
| 9.69 | -0.048 | 0.082 | 0.236 | 0.468 |
| 13.45 | -0.447 | 0.076 | 0.249 | 0.093 |
| 17.20 | -0.645 | 0.102 | 0.266 | 0.165 |
| 20.96 | -0.522 | 0.082 | 0.262 | 0.131 |
| 24.72 | 0.097 | 0.087 | 0.259 | 0.205 |
| 28.49 | 0.382 | 0.094 | 0.261 | 0.089 |

Hop 26 takes the ion from the site of atom 32 in cell [−1 0 0] to that of atom 32. At the highest image its neighbours are Cl at 3.90, Cl at 3.95, Cl at 3.95, Cl at 4.06, Xe at 4.09, Cl at 4.10 Å.

| Path (Å) | x | y | z | Energy (eV) |
| --- | --- | --- | --- | --- |
| 0.00 | -0.681 | 0.781 | 0.275 | 0.093 |
| 2.53 | -0.464 | 0.809 | 0.277 | 0.170 |
| 5.06 | -0.001 | 0.813 | 0.286 | 0.266 |
| 7.60 | 0.280 | 0.797 | 0.276 | 0.126 |
| 10.12 | 0.254 | 0.804 | 0.283 | 0.371 |
| 12.62 | 0.264 | 0.802 | 0.281 | 0.312 |
| 15.11 | 0.285 | 0.783 | 0.268 | 0.380 |
| 18.13 | 0.320 | 0.786 | 0.271 | 0.249 |
| 21.14 | 0.366 | 0.785 | 0.271 | 0.096 |

Hop 30 takes the ion from the site of atom 31 in cell [−1 0 0] to that of atom 31. At the highest image its neighbours are Cl at 3.65, Cl at 3.82, Xe at 3.94, Xe at 3.96, Cl at 4.38, Cl at 4.45 Å.

| Path (Å) | x | y | z | Energy (eV) |
| --- | --- | --- | --- | --- |
| 0.00 | -0.616 | 0.174 | 0.992 | 0.473 |
| 2.33 | -0.485 | 0.174 | 0.983 | 0.453 |
| 4.65 | -0.115 | 0.185 | 0.986 | 0.639 |
| 7.22 | 0.304 | 0.181 | 0.992 | 0.431 |
| 9.78 | 0.338 | 0.182 | 0.996 | 0.230 |
| 12.36 | 0.336 | 0.186 | 0.998 | 0.123 |
| 14.94 | 0.313 | 0.177 | 0.994 | 0.228 |
| 17.51 | 0.304 | 0.175 | 0.991 | 0.326 |
| 20.10 | 0.412 | 0.174 | 0.993 | 0.283 |

Hop 31 takes the ion from the site of atom 36 in cell [0 0 0] to that of atom 33. At the highest image its neighbours are Cl at 3.61, Cl at 3.69, Cl at 3.69, Cl at 3.72, Cl at 3.93, Cl at 3.95 Å.

| Path (Å) | x | y | z | Energy (eV) |
| --- | --- | --- | --- | --- |
| 0.00 | 0.651 | 0.953 | 0.716 | 0.667 |
| 2.08 | 0.561 | 0.929 | 0.724 | 0.779 |
| 4.16 | 0.496 | 0.885 | 0.727 | 0.965 |
| 6.23 | 0.480 | 0.780 | 0.732 | 1.139 |
| 8.16 | 0.488 | 0.844 | 0.730 | 0.270 |
| 10.08 | 0.510 | 0.851 | 0.735 | 0.461 |
| 12.00 | 0.494 | 0.730 | 0.748 | 0.503 |
| 13.92 | 0.518 | 0.633 | 0.741 | 0.333 |
| 15.85 | 0.482 | 0.592 | 0.740 | 0.304 |

A hop's forward barrier is its saddle less its start, and its backward one the saddle less its end. The last column is the furthest that any other atom ends from where it began, which is large when the hop rearranges its surroundings.

| Hop | Length (Å) | Start (eV) | Saddle (eV) | End (eV) | Forward (eV) | Back (eV) | Steps | Others move (Å) |
| --- | --- | --- | --- | --- | --- | --- | --- | --- |
| 1 | 4.09 | did not converge |  |  |  |  |  |  |
| 2 | 4.14 | did not converge |  |  |  |  |  |  |
| 3 | 4.15 | 0.126 | 0.253 | 0.041 | 0.126 | 0.212 | 302 | 0.97 |
| 4 | 4.16 | 0.096 | 0.754 | 0.698 | 0.658 | 0.056 | 179 | 1.72 |
| 5 | 4.16 | did not converge |  |  |  |  |  |  |
| 6 | 4.17 | did not converge |  |  |  |  |  |  |
| 7 | 4.18 | 0.098 | 0.182 | 0.143 | 0.085 | 0.039 | 370 | 0.66 |
| 8 | 4.20 | did not converge |  |  |  |  |  |  |
| 9 | 4.20 | did not converge |  |  |  |  |  |  |
| 10 | 4.22 | did not converge |  |  |  |  |  |  |
| 11 | 4.22 | 0.093 | 0.176 | 0.078 | 0.083 | 0.099 | 352 | 0.76 |
| 12 | 4.22 | did not converge |  |  |  |  |  |  |
| 13 | 4.23 | did not converge |  |  |  |  |  |  |
| 14 | 4.24 | did not converge |  |  |  |  |  |  |
| 15 | 4.29 | 0.108 | 0.400 | 0.352 | 0.292 | 0.048 | 96 | 0.88 |
| 16 | 4.30 | did not converge |  |  |  |  |  |  |
| 17 | 4.32 | did not converge |  |  |  |  |  |  |
| 18 | 4.35 | did not converge |  |  |  |  |  |  |
| 19 | 4.38 | did not converge |  |  |  |  |  |  |
| 20 | 4.38 | did not converge |  |  |  |  |  |  |
| 21 | 4.39 | 0.044 | 0.371 | 0.210 | 0.327 | 0.161 | 148 | 1.02 |
| 22 | 4.91 | did not converge |  |  |  |  |  |  |
| 23 | 5.05 | did not converge |  |  |  |  |  |  |
| 24 | 5.16 | 0.159 | 0.468 | 0.089 | 0.309 | 0.379 | 333 | 1.00 |
| 25 | 5.16 | did not converge |  |  |  |  |  |  |
| 26 | 5.16 | 0.093 | 0.380 | 0.096 | 0.288 | 0.285 | 283 | 1.32 |
| 27 | 5.16 | did not converge |  |  |  |  |  |  |
| 28 | 5.16 | did not converge |  |  |  |  |  |  |
| 29 | 5.16 | did not converge |  |  |  |  |  |  |
| 30 | 5.16 | 0.473 | 0.639 | 0.283 | 0.167 | 0.357 | 370 | 0.82 |
| 31 | 5.67 | 0.667 | 1.139 | 0.304 | 0.472 | 0.835 | 164 | 1.28 |

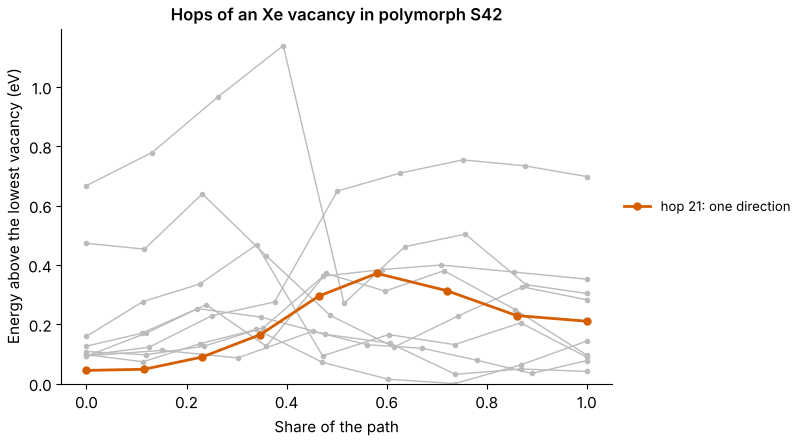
The energy along 10 hops of an Xe vacancy in polymorph S42, with a point for each image of the band. The coloured ones are those that first open a way across the crystal.

The ends also give a vacancy's energy on each kind of site. Where the lowest and highest differ, the vacancy can relax in more than one way.

| Atoms | Lowest end (eV) | Highest end (eV) |
| --- | --- | --- |
| 34 | 0.041 | 0.210 |
| 28 | 0.044 | 0.098 |
| 32 | 0.078 | 0.126 |
| 29 | 0.089 | 0.159 |
| 27 | 0.096 | 0.108 |
| 31 | 0.283 | 0.698 |
| 36 | 0.304 | 0.304 |
| 33 | 0.352 | 0.667 |

An easy hop may only rattle a vacancy between two sites. So the hops and their copies under the symmetry were added in order of their saddles, until they joined a site to its own image in another cell. That saddle, measured from the lowest vacancy, is the barrier to crossing the crystal.

| Crosses | Barrier (eV) | Set by hop |
| --- | --- | --- |
| along [1 0 0] | 0.371 | 21 |

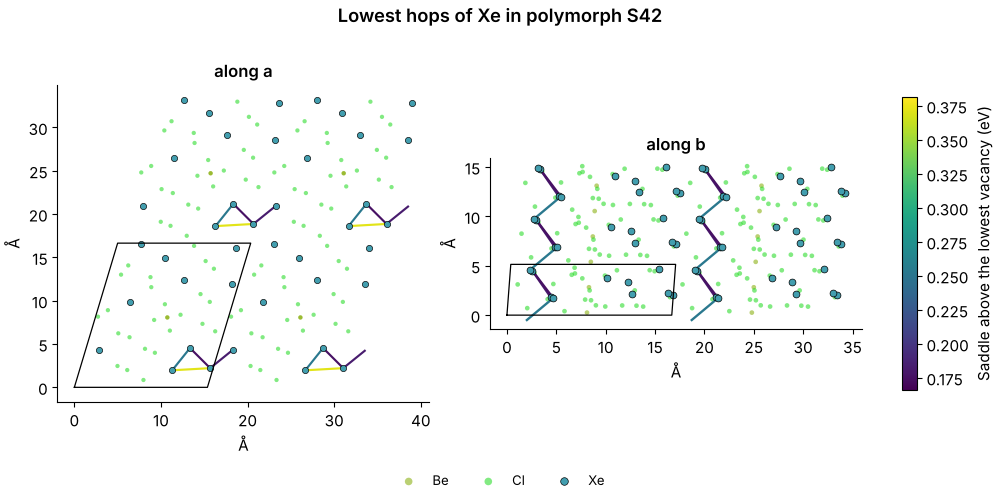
The Xe sites of polymorph S42 (outlined) and the hops between them whose saddles lie at most 0.37 eV above the lowest vacancy, drawn as straight lines and coloured by that height. They cross the crystal along [1 0 0]. The black outline is the smallest cell (a, b, c = 5.16, 15.36, 17.43 Å; α, β, γ = 73°, 86°, 89°), whose axes needn't be the conventional cell's. Hops that overlap in projection may lie at different depths.

A vacancy's strain and charge reach its images, so the limiting hop was found again in 4×2×1 cells (288 sites, 16.6 Å wide). The largest of the changes in a hop's forward barrier, its backward barrier and its saddle's height above the band's lowest point is taken as the error, or 0.01 eV if it's less.

| Hop | The band's energies in the larger box (eV) | Forward and back there (eV) | In the first box (eV) |
| --- | --- | --- | --- |
| 21 | 0.000, 0.071, 0.611, 1.843, 1.930, 1.875, 0.836, 0.611, 0.591 | 1.930, 1.339 | 0.327, 0.161 |

In hop 21 the difference between the ends, or the band's dip below its start, changes by over 0.1 eV, so the vacancy relaxed differently in the larger box.

An Xe vacancy crosses the crystal along [1 0 0] over 0.37 ± 1.60 eV. The error is the change in the limiting hop's own barrier in a larger box,
  though a way in more directions may need an earlier row's hop too, and share its error. It leaves out any change in that hop's height above the lowest vacancy, and the potential's own error. The barrier in another direction isn't known, as the bands that would join the sites that way did not converge. Of the 31 bands, 21 did not converge and are left out, so an easier way may exist.

No run with vacancies was made. The crystal didn't hold at two temperatures.

The bands of polymorph S42 start from the undistorted cell, and in molecular dynamics at 300 K the atoms leave this cell's arrangement (mean order 0.01), and 213 of 216 move over 2 Å once the run has settled.

Xe sits here as unbonded atoms, so the cell's charge of -2, taken from its nominal one, amounts to added electrons, and its barrier is neither an ion's nor a neutral vacancy's.

Cl has a bond to Cl at 20 of its 24 sites, so the cell's charge, taken from its nominal one, needn't be that of a vacancy there.

